# Simulated properties of CaTi2V4O15, polymorph S12 (part 1 of 2)

The nominal charges in CaTi2V4O15 are Ca +2, Ti +4, V +5 and O -2. A structure search gave the polymorphs and their orderings their names. “The learned potential” is the interatomic potential of that search. PET-MAD and PET-OMat are open learned potentials, and are named wherever they're used. Our DFT code, like VASP, is a plane-wave DFT code. These logs supplement a report on the compound, whose other calculations supply the inputs that aren't derived here.

S12, an ordered state, as relaxed in r²SCAN+rVV10 with no U, in fractional coordinates:
C2; a 15.128, b 5.340, c 9.061, α 90.0, β 121.5, γ 90.0
Ca 2a 0.000 0.389 0.000
Ti 4c 0.074 0.508 0.398
V 4c 0.085 0.974 0.860
V 4c 0.781 0.018 0.337
O 4c 0.850 0.808 0.496
O 4c 0.378 0.551 0.943
O 4c 0.807 0.978 0.171
O 4c 0.181 0.305 0.575
O 2b 0.000 0.533 0.500
O 4c 0.653 0.988 0.265
O 4c 0.003 0.201 0.261
O 4c 0.028 0.680 0.821
Ca has 8 O at 2.37–2.55 Å; Ti has 6 O at 1.79–2.10 Å; V has 4 O at 1.62–1.80 Å.
By those neighbours, no two Ca share an anion; the Ti polyhedra share corners with one another and form isolated groups; the V polyhedra share corners with one another and form isolated groups. All the bonds between cations and anions together form a three-dimensional network.

A calculation below may use another cell or other axes, or relax the structure again.

## Elastic constants of CaTi2V4O15, polymorph S12

The elastic tensor says how hard the crystal is to deform in each way, and so whether it is mechanically stable, how stiff a polycrystal or a film of it would be, and how fast sound travels in it. It is found here by straining the cell a little, relaxing the atoms and reading the stress.

### The set-up

The calculations are in VASP, with the projector augmented-wave method, plane waves up to 600 eV and r²SCAN+rVV10. The cell has 22 atoms, and its k-mesh is 4×3×2, centred on Γ. There is no spin polarisation or spin–orbit coupling. Every distorted cell keeps that mesh and the same Fourier grids, of which the finer is 80×120×128, so that the errors of the grids cancel between cells. VASP calculates one fixed geometry at a time, which is called a point, and a quasi-Newton optimiser outside it moves the atoms between points, with a first guess at the curvatures that it corrects as it goes. The first point of a run starts from rough orbitals in PBE.

These settings move the minimum a little, so the cell was relaxed again, from where an earlier relaxation had ended, and then the atoms alone. The points' volumes were 312.14, 318.41, 311.76, 312.09, 312.09, 312.09, 312.09, 312.09, 312.09 and 312.09 Å³. The second is a deliberate change, which tests the stress against the energy. A soft crystal's stress depends strongly on where its atoms sit, so the limit on forces is 3 meV/Å, or 6 after eight points. VASP's input for the last of these points was:

```
ENCUT = 600
PREC = Normal
LASPH = True
GGA_COMPAT = False
LMAXMIX = 6
LREAL = False
ISIF = 2
ALGO = Normal
EDIFF = 1.1e-06
NELM = 100
NELMIN = 14
NBANDS = 108
ISMEAR = 0
SIGMA = 0.03
NGXF = 80
NGYF = 120
NGZF = 128
NGX = 36
NGY = 50
NGZ = 54
AMIX = 0.4
AMIX_MAG = 0.6
BMIX_MAG = 0.3
AMIN = 0.1
METAGGA = R2SCAN
LUSE_VDW = True
IVDW_NL = 2
BPARAM = 11.95
CPARAM = 0.0093
```

At the first point the electrons settled in these cycles, whose columns are the step, the energy in eV, its change, the change of the band energy, the number of evaluations, and the residuals of the orbitals and of the density:

```
DAV:   1    -0.254592132267E+03   -0.25459E+03   -0.44488E+00  5584   0.250E+01    0.302E+00
DAV:   2    -0.254545460469E+03    0.46672E-01   -0.12128E+00  5584   0.214E+01    0.268E+00
DAV:   3    -0.254449220380E+03    0.96240E-01   -0.29587E-01  5576   0.117E+01    0.900E-01
DAV:   4    -0.254452890614E+03   -0.36702E-02   -0.64833E-02  5832   0.246E+00    0.547E-01
DAV:   5    -0.254453163965E+03   -0.27335E-03   -0.11932E-02  6000   0.108E+00    0.361E-01
DAV:   6    -0.254453596079E+03   -0.43211E-03   -0.38847E-03  5712   0.614E-01    0.135E-01
DAV:   7    -0.254453638412E+03   -0.42333E-04   -0.14529E-03  5528   0.584E-01    0.771E-02
DAV:   8    -0.254453615457E+03    0.22955E-04   -0.43713E-04  5736   0.284E-01    0.301E-02
DAV:   9    -0.254453624869E+03   -0.94124E-05   -0.13883E-04  5560   0.984E-02    0.148E-02
DAV:  10    -0.254453627766E+03   -0.28974E-05   -0.41022E-05  4424   0.486E-02    0.832E-03
DAV:  11    -0.254453627811E+03   -0.44151E-07   -0.14716E-05  3352   0.313E-02    0.410E-03
DAV:  12    -0.254453627600E+03    0.21020E-06   -0.60068E-06  2984   0.225E-02
```

For each point the next listing has VASP's last cycle, its energy in eV and its stress, and then the largest force. The stress is in kbar, in the order xx, yy, zz, xy, yz, zx, and is positive in compression. Below, stresses are multiplied by −0.1, to be in GPa and positive in tension, and are put in the order xx, yy, zz, yz, xz, xy.

```
point 1
DAV:  12    -0.254453627600E+03    0.21020E-06   -0.60068E-06  2984   0.225E-02
   1 F= -.25445363E+03 E0= -.25445363E+03  d E =-.561729E-14
  in kB      -6.65150    -6.83598    -7.01088     0.00000     0.00000    -0.19709
  largest force 33.1 meV/Å
point 2
DAV:  14    -0.254427663386E+03   -0.85034E-06   -0.66295E-06  3096   0.244E-02
   1 F= -.25442766E+03 E0= -.25442766E+03  d E =-.344451E-50
  in kB     -14.38879   -15.47804   -14.54623    -0.00000     0.00000    -0.32739
  largest force 72.2 meV/Å
point 3
DAV:  15    -0.254452752791E+03   -0.30267E-06   -0.22262E-06  2680   0.167E-02
   1 F= -.25445275E+03 E0= -.25445275E+03  d E =-.213638E-41
  in kB      -7.53486    -7.45976    -7.51066     0.00000     0.00000     0.32656
  largest force 25.3 meV/Å
point 4
DAV:  12    -0.254454323614E+03    0.38656E-06   -0.29532E-06  2744   0.255E-02
   1 F= -.25445432E+03 E0= -.25445432E+03  d E =-.185833E-31
  in kB      -7.66249    -7.76166    -7.73925     0.00000     0.00000    -0.03631
  largest force 9.2 meV/Å
point 5
DAV:   5    -0.254454323703E+03   -0.16767E-07   -0.29642E-07  2352   0.885E-03
   1 F= -.25445432E+03 E0= -.25445432E+03  d E =-.105382E-26
  in kB      -7.64746    -7.71449    -7.70124    -0.00000    -0.00000    -0.02601
  largest force 4.5 meV/Å
point 6
DAV:   9    -0.254454252351E+03   -0.52164E-06   -0.39554E-06  2968   0.233E-02
   1 F= -.25445425E+03 E0= -.25445425E+03  d E =-.107227E-19
  in kB      -7.58483    -7.34661    -7.66584    -0.00000    -0.00000     0.01529
  largest force 10.3 meV/Å
point 7
DAV:   8    -0.254454344085E+03   -0.78668E-06   -0.84748E-06  3632   0.371E-02
   1 F= -.25445434E+03 E0= -.25445434E+03  d E =-.111836E-18
  in kB      -7.61951    -7.51966    -7.68330    -0.00000    -0.00000    -0.01210
  largest force 5.7 meV/Å
point 8
DAV:   8    -0.254454302907E+03   -0.34318E-06   -0.45796E-06  3128   0.341E-02
   1 F= -.25445430E+03 E0= -.25445430E+03  d E =-.509004E-17
  in kB      -7.61357    -7.45288    -7.75523    -0.00000    -0.00000    -0.03881
  largest force 10.8 meV/Å
point 9
DAV:  14    -0.254454344901E+03   -0.29999E-07   -0.30186E-07  2016   0.925E-03
   1 F= -.25445434E+03 E0= -.25445434E+03  d E =-.176031E-14
  in kB      -7.63217    -7.57609    -7.71698    -0.00000    -0.00000    -0.03716
  largest force 1.4 meV/Å
point 10
DAV:  14    -0.254454345064E+03   -0.53260E-08   -0.56574E-08  1992   0.385E-03
   1 F= -.25445435E+03 E0= -.25445435E+03  d E =-.172264E-11
  in kB      -7.63857    -7.58006    -7.72404    -0.00000    -0.00000    -0.03613
  largest force 1.9 meV/Å
```

The last point's cell, and its atoms' positions in Å and forces in eV/Å, follow. The atoms are in the order 15 O, 1 Ca, 2 Ti and 4 V.

```
  volume of cell :      312.09
      direct lattice vectors                 reciprocal lattice vectors
     0.000000000 -5.337491998 -0.000000000    -0.066092475 -0.187353911 -0.040473652
    -7.565371430  2.668745999  0.000348849    -0.132178983 -0.000000000  0.048439277
    -2.832296219  2.668745999 -7.728646149    -0.000005966  0.000000000 -0.129386581

 POSITION                                       TOTAL-FORCE (eV/Angst)
 -----------------------------------------------------------------------------------
     -7.45842      1.64038     -3.89556        -0.000073     -0.000367      0.000003
     -1.56871      0.27498     -0.44007        -0.000072     -0.000134     -0.000481
     -8.82895      0.27498     -7.28822         0.000072     -0.000134      0.000481
     -6.56986      2.54876     -6.41620        -0.000314     -0.000178     -0.000004
     -2.93925      1.64038     -3.83274         0.000073     -0.000367     -0.000003
     -2.83060     -1.04371     -3.28297        -0.000304     -0.000181      0.000105
     -5.19883      0.18698     -3.86415         0.000000     -0.000188     -0.000000
     -3.82780     -2.78873     -1.31210         0.000314     -0.000178      0.000004
     -9.33374      2.60878     -5.68375        -0.000136      0.000243     -0.000466
     -1.06393     -2.72871     -2.04454         0.000136      0.000243      0.000466
     -4.03015     -1.59838     -5.70327        -0.000306      0.000338     -0.000434
     -6.29038      0.96277     -1.38393        -0.000104     -0.000066      0.000064
     -7.56706     -1.04371     -4.44533         0.000304     -0.000181     -0.000105
     -6.36752     -1.59838     -2.02503         0.000306      0.000338      0.000434
     -4.10729      0.96277     -6.34437         0.000104     -0.000066     -0.000064
      0.00000     -3.25662     -0.00000         0.000000      0.000050      0.000000
     -3.59557      0.04088     -4.65596        -0.000059      0.000054      0.000152
     -6.80210      0.04088     -3.07234         0.000059      0.000054     -0.000152
     -5.61300     -2.80593     -1.07934        -0.001248     -0.000286     -0.001334
     -7.74621      2.76064     -5.12417         0.000275      0.000645      0.001547
     -4.78467      2.53156     -6.64895         0.001248     -0.000286      0.001334
     -2.65146     -2.57685     -2.60412        -0.000275      0.000645     -0.001547
 -----------------------------------------------------------------------------------
    total drift:                               -0.000102      0.000735     -0.000027
```

This is the unstrained structure of polymorph S12. Reduced by its symmetry, with the conventional cell in Å and degrees and one atom of each site, it is:

```
C2; a 15.131, b 5.337, c 9.063, α 90.0, β 121.5, γ 90.0
Ca 2a 0.000 0.390 0.000
Ti 4c 0.074 0.508 0.398
V 4c 0.085 0.974 0.860
V 4c 0.781 0.017 0.337
O 4c 0.849 0.807 0.496
O 4c 0.379 0.552 0.943
O 4c 0.806 0.978 0.170
O 4c 0.180 0.304 0.575
O 2b 0.000 0.535 0.500
O 4c 0.653 0.989 0.265
O 4c 0.003 0.201 0.262
O 4c 0.028 0.680 0.821
Ca has 8 O at 2.36–2.56 Å; Ti has 6 O at 1.79–2.10 Å; V has 4 O at 1.62–1.80 Å.
```

Tensors and directions refer to the frame that has x along a and y along b. In it the conventional cell's vectors, in Å, are:

```
a = 15.1307 0.0000 -0.0007
b = 0.0000 5.3375 0.0000
c = -4.7331 0.0000 7.7290
```

### The strained cells

Hooke's law in Voigt's notation is σ = C ε, where the indices 1 to 6 stand for xx, yy, zz, yz, xz and xy, and a shear is the engineering strain, twice the tensor's entry. The symmetry of this cell leaves 13 independent constants. Each strain gives six stresses, and 4 strains fix them all. Each is taken with both signs, and half the difference of the two stresses is used, which cancels the stress at rest and the term of second order. In each run the first point has the atoms carried along by the strain, and the later ones relax them at a fixed cell. The last geometry is calculated again, from its own orbitals, since the stress settles later than the energy. The forces' change between such repeats is their noise, and can take them a little over the limit.

Strain 1 is ε₁ = 1%.

```
point 1
DAV:  12    -0.254423685672E+03   -0.14526E-07   -0.70687E-06  3000   0.223E-02
   1 F= -.25442369E+03 E0= -.25442369E+03  d E =-.771342E-59
  in kB     -38.76454   -14.19048   -17.96708    -0.00000    -0.00000     3.10451
  largest force 373.6 meV/Å
point 2
DAV:  12    -0.254436471199E+03   -0.23075E-06   -0.35103E-06  2768   0.241E-02
   1 F= -.25443647E+03 E0= -.25443647E+03  d E =-.810142E-65
  in kB     -24.56219   -10.50629   -10.55988    -0.00000    -0.00000     1.25471
  largest force 36.8 meV/Å
point 3
DAV:  12    -0.254435869016E+03   -0.33058E-06   -0.73888E-06  3128   0.295E-02
   1 F= -.25443587E+03 E0= -.25443587E+03  d E =-.248031E-13
  in kB     -24.00287   -13.04024   -10.77834    -0.00000    -0.00000     1.79930
  largest force 33.9 meV/Å
point 4
DAV:  11    -0.254437327118E+03    0.52068E-06   -0.91387E-06  3408   0.422E-02
   1 F= -.25443733E+03 E0= -.25443733E+03  d E =-.424849E-38
  in kB     -24.95004   -11.56637   -11.04869    -0.00000    -0.00000     1.49236
  largest force 18.8 meV/Å
point 5
DAV:  14    -0.254437193254E+03   -0.83983E-07   -0.45460E-07  2352   0.112E-02
   1 F= -.25443719E+03 E0= -.25443719E+03  d E =-.110818E-14
  in kB     -24.92903   -12.31092   -11.19638    -0.00000    -0.00000     1.74629
  largest force 11.6 meV/Å
point 6
DAV:  14    -0.254437442060E+03   -0.15552E-07   -0.30933E-07  2352   0.849E-03
   1 F= -.25443744E+03 E0= -.25443744E+03  d E =-.622120E-14
  in kB     -24.86137   -11.71266   -11.04342    -0.00000    -0.00000     1.57704
  largest force 2.4 meV/Å
point 7
DAV:  14    -0.254437442235E+03   -0.80909E-08   -0.60049E-08  2016   0.356E-03
   1 F= -.25443744E+03 E0= -.25443744E+03  d E =-.268898E-12
  in kB     -24.85307   -11.70102   -11.02879    -0.00000    -0.00000     1.57863
  largest force 2.2 meV/Å
```

The last point's cell, positions and forces are:

```
  volume of cell :      315.21
      direct lattice vectors                 reciprocal lattice vectors
     0.000000000 -5.337492000 -0.000000000    -0.065438094 -0.187353911 -0.040473652
    -7.641025100  2.668746000  0.000348800    -0.130870281 -0.000000000  0.048439278
    -2.860619200  2.668746000 -7.728646100    -0.000005906  0.000000000 -0.129386582

 POSITION                                       TOTAL-FORCE (eV/Angst)
 -----------------------------------------------------------------------------------
     -7.53622      1.63111     -3.90362        -0.001181      0.000229      0.001897
     -1.59428      0.27797     -0.42825        -0.000837      0.000199      0.001057
     -8.90736      0.27797     -7.30005         0.000837      0.000199     -0.001057
     -6.62353      2.55242     -6.39902         0.000508     -0.001964      0.000915
     -2.96543      1.63111     -3.82468         0.001181      0.000229     -0.001897
     -2.85812     -1.05071     -3.28884        -0.000889      0.001285      0.000606
     -5.25082      0.18144     -3.86415         0.000000      0.000795      0.000000
     -3.87811     -2.78507     -1.32928        -0.000508     -0.001964     -0.000915
     -9.42063      2.61015     -5.68314        -0.000096     -0.000277     -0.000060
     -1.08102     -2.72734     -2.04515         0.000096     -0.000277      0.000060
     -4.06654     -1.59469     -5.70037         0.000292     -0.000454      0.000850
     -6.35937      0.96937     -1.39356        -0.000871     -0.000094      0.000114
     -7.64352     -1.05071     -4.43946         0.000889      0.001285     -0.000606
     -6.43510     -1.59469     -2.02793        -0.000292     -0.000454     -0.000850
     -4.14227      0.96937     -6.33474         0.000871     -0.000094     -0.000114
      0.00000     -3.25902     -0.00000         0.000000     -0.000388      0.000000
     -3.63709      0.04229     -4.64817        -0.000260      0.000077     -0.001284
     -6.86456      0.04229     -3.08013         0.000260      0.000077      0.001284
     -5.66656     -2.80239     -1.09193         0.000269      0.000805      0.001091
     -7.82901      2.75763     -5.12808         0.000108     -0.000010     -0.000633
     -4.83508      2.53511     -6.63636        -0.000269      0.000805     -0.001091
     -2.67264     -2.57986     -2.60022        -0.000108     -0.000010      0.000633
 -----------------------------------------------------------------------------------
    total drift:                               -0.000070     -0.001526      0.000045
```

Strain 1 reversed is ε₁ = −1%.

```
point 1
DAV:  12    -0.254421639709E+03   -0.30836E-06   -0.56818E-06  2944   0.210E-02
   1 F= -.25442164E+03 E0= -.25442164E+03  d E =-.536996E-31
  in kB      25.66791    -0.67804     3.22803    -0.00000     0.00000    -3.52725
  largest force 416.8 meV/Å
point 2
DAV:  12    -0.254434230052E+03   -0.34416E-06   -0.48410E-06  2976   0.281E-02
   1 F= -.25443423E+03 E0= -.25443423E+03  d E =-.225475E-56
  in kB       9.75934    -5.45050    -5.60532    -0.00000    -0.00000    -1.67528
  largest force 55.7 meV/Å
point 3
DAV:  13    -0.254430610655E+03   -0.37488E-06   -0.64064E-06  3176   0.250E-02
   1 F= -.25443061E+03 E0= -.25443061E+03  d E =-.346564E-33
  in kB       7.66117    -1.70262    -5.22613    -0.00000    -0.00000    -1.13365
  largest force 89.4 meV/Å
point 4
DAV:  13    -0.254436078157E+03   -0.31971E-07   -0.36393E-06  2768   0.232E-02
   1 F= -.25443608E+03 E0= -.25443608E+03  d E =-.142209E-22
  in kB      10.61874    -2.79587    -3.87472    -0.00000    -0.00000    -1.86393
  largest force 14.0 meV/Å
point 5
DAV:  14    -0.254435782965E+03   -0.47621E-08   -0.52441E-07  2352   0.107E-02
   1 F= -.25443578E+03 E0= -.25443578E+03  d E =-.486493E-17
  in kB      10.53565    -2.63583    -4.00257    -0.00000    -0.00000    -1.73519
  largest force 15.2 meV/Å
point 6
DAV:  14    -0.254436253970E+03   -0.20453E-07   -0.36478E-07  2352   0.978E-03
   1 F= -.25443625E+03 E0= -.25443625E+03  d E =-.101229E-13
  in kB      10.43104    -2.96448    -4.05320    -0.00000    -0.00000    -1.89313
  largest force 2.6 meV/Å
point 7
DAV:  14    -0.254436264712E+03   -0.27481E-07   -0.30256E-07  2016   0.834E-03
   1 F= -.25443626E+03 E0= -.25443626E+03  d E =-.608623E-12
  in kB      10.40835    -2.86432    -4.13901    -0.00000    -0.00000    -1.84430
  largest force 2.3 meV/Å
point 8
DAV:  14    -0.254436264885E+03   -0.82982E-08   -0.59097E-08  1992   0.368E-03
   1 F= -.25443626E+03 E0= -.25443626E+03  d E =-.147490E-11
  in kB      10.39916    -2.87351    -4.14971    -0.00000    -0.00000    -1.84306
  largest force 2.1 meV/Å
```

The last point's cell, positions and forces are:

```
  volume of cell :      308.97
      direct lattice vectors                 reciprocal lattice vectors
    -0.000000000 -5.337492000 -0.000000000    -0.066760075 -0.187353911 -0.040473653
    -7.489717700  2.668746000  0.000348800    -0.133514125 -0.000000000  0.048439277
    -2.803973200  2.668746000 -7.728646100    -0.000006026  0.000000000 -0.129386582

 POSITION                                       TOTAL-FORCE (eV/Angst)
 -----------------------------------------------------------------------------------
     -7.37953      1.64953     -3.88756        -0.000051     -0.000602      0.000327
     -1.54239      0.27037     -0.45254        -0.001178      0.000731      0.000818
     -8.75130      0.27037     -7.27576         0.001178      0.000731     -0.000818
     -6.51454      2.54608     -6.43359        -0.000211      0.000490      0.000368
     -2.91416      1.64953     -3.84074         0.000051     -0.000602     -0.000327
     -2.80270     -1.03654     -3.27790        -0.000520      0.001054      0.001512
     -5.14685      0.19199     -3.86415         0.000000     -0.000176     -0.000000
     -3.77916     -2.79141     -1.29471         0.000211      0.000490     -0.000368
     -9.24363      2.60732     -5.68582         0.001626      0.000422     -0.001170
     -1.05006     -2.73018     -2.04248        -0.001626      0.000422      0.001170
     -3.99285     -1.60117     -5.70729         0.000316     -0.000684      0.000073
     -6.22197      0.95608     -1.37505         0.000527     -0.000796      0.001644
     -7.49099     -1.03654     -4.45039         0.000520      0.001054     -0.001512
     -6.30084     -1.60117     -2.02101        -0.000316     -0.000684     -0.000073
     -4.07173      0.95608     -6.35325        -0.000527     -0.000796     -0.001644
     -0.00000     -3.25434     -0.00000         0.000000      0.001610      0.000000
     -3.55443      0.03947     -4.66349        -0.001153     -0.000250     -0.000382
     -6.73926      0.03947     -3.06481         0.001153     -0.000250      0.000382
     -5.56074     -2.80961     -1.06662        -0.000932     -0.000526      0.000562
     -7.66137      2.76400     -5.12028        -0.001226     -0.000556      0.001553
     -4.73296      2.52789     -6.66167         0.000932     -0.000526     -0.000562
     -2.63232     -2.57349     -2.60801         0.001226     -0.000556     -0.001553
 -----------------------------------------------------------------------------------
    total drift:                               -0.000096      0.003013     -0.000111
```

Strain 2 is ε₂ = 1%.

```
point 1
DAV:  12    -0.254425569560E+03   -0.52030E-07   -0.72364E-06  3152   0.224E-02
   1 F= -.25442557E+03 E0= -.25442557E+03  d E =-.108199E-10
  in kB     -14.15771   -36.73828   -20.50456    -0.00000    -0.00000    -3.12479
  largest force 435.9 meV/Å
point 2
DAV:  14    -0.254440101695E+03    0.51191E-06   -0.73757E-06  3352   0.261E-02
   1 F= -.25444010E+03 E0= -.25444010E+03  d E =-.299851E-50
  in kB     -11.30822   -16.58534   -10.00663    -0.00000    -0.00000     0.56623
  largest force 64.8 meV/Å
point 3
DAV:  14    -0.254440008542E+03   -0.27322E-06   -0.49808E-06  2760   0.266E-02
   1 F= -.25444001E+03 E0= -.25444001E+03  d E =-.100843E-23
  in kB     -11.57071   -14.83526    -7.06170    -0.00000    -0.00000     2.71955
  largest force 137.9 meV/Å
point 4
DAV:  13    -0.254443272339E+03    0.81257E-06   -0.75126E-06  3280   0.299E-02
   1 F= -.25444327E+03 E0= -.25444327E+03  d E =-.151832E-11
  in kB     -11.85346   -17.44258    -9.55245    -0.00000    -0.00000     0.68361
  largest force 13.9 meV/Å
point 5
DAV:  14    -0.254443665980E+03    0.28740E-07   -0.10629E-06  2376   0.159E-02
   1 F= -.25444367E+03 E0= -.25444367E+03  d E =-.540896E-62
  in kB     -11.93380   -18.33727   -10.08838    -0.00000    -0.00000     0.91502
  largest force 14.5 meV/Å
point 6
DAV:  14    -0.254443939192E+03   -0.28602E-07   -0.35048E-07  2352   0.998E-03
   1 F= -.25444394E+03 E0= -.25444394E+03  d E =-.163416E-14
  in kB     -12.03476   -18.31244   -10.01512    -0.00000    -0.00000     1.04144
  largest force 8.5 meV/Å
point 7
DAV:  14    -0.254443949058E+03   -0.35223E-07   -0.29688E-07  2024   0.899E-03
   1 F= -.25444395E+03 E0= -.25444395E+03  d E =-.175250E-12
  in kB     -11.98177   -18.15265    -9.72096    -0.00000    -0.00000     1.02206
  largest force 6.3 meV/Å
point 8
DAV:  14    -0.254443956472E+03   -0.13839E-07   -0.29025E-07  2016   0.823E-03
   1 F= -.25444396E+03 E0= -.25444396E+03  d E =-.125649E-11
  in kB     -12.00502   -18.22444    -9.84383    -0.00000    -0.00000     1.05966
  largest force 1.3 meV/Å
point 9
DAV:  14    -0.254443956621E+03   -0.80072E-08   -0.59533E-08  1808   0.353E-03
   1 F= -.25444396E+03 E0= -.25444396E+03  d E =-.572177E-11
  in kB     -12.01472   -18.23049    -9.85514    -0.00000    -0.00000     1.06084
  largest force 1.0 meV/Å
```

The last point's cell, positions and forces are:

```
  volume of cell :      315.21
      direct lattice vectors                 reciprocal lattice vectors
    -0.000000018 -5.390866900 -0.000000011    -0.066092475 -0.185498922 -0.040473653
    -7.565371391  2.695433475  0.000348805    -0.132178984  0.000000000  0.048439278
    -2.832296191  2.695433475 -7.728646095    -0.000005965  0.000000000 -0.129386582

 POSITION                                       TOTAL-FORCE (eV/Angst)
 -----------------------------------------------------------------------------------
     -7.45272      1.63860     -3.90814         0.001024      0.000022     -0.000019
     -1.55964      0.27104     -0.43938        -0.000619      0.000054      0.000384
     -8.83802      0.27104     -7.28891         0.000619      0.000054     -0.000384
     -6.55189      2.58758     -6.40354         0.000422      0.000707      0.000304
     -2.94495      1.63860     -3.82016        -0.001024      0.000022      0.000019
     -2.83117     -1.07741     -3.30563         0.000528      0.000876      0.000093
     -5.19883      0.16692     -3.86415        -0.000000     -0.000221     -0.000000
     -3.84578     -2.80328     -1.32476        -0.000422      0.000707     -0.000304
     -9.32194      2.63794     -5.68575         0.000419     -0.000459     -0.000119
     -1.07573     -2.75292     -2.04255        -0.000419     -0.000459      0.000119
     -4.01822     -1.59631     -5.72036         0.000088      0.000088     -0.000024
     -6.30202      0.98966     -1.39674         0.000343     -0.000265      0.000296
     -7.56649     -1.07741     -4.42267        -0.000528      0.000876     -0.000093
     -6.37945     -1.59631     -2.00794        -0.000088      0.000088      0.000024
     -4.09565      0.98966     -6.33156        -0.000343     -0.000265     -0.000296
     -0.00000     -3.28453     -0.00000        -0.000000     -0.000975     -0.000000
     -3.59301      0.04222     -4.65610         0.000200      0.000145     -0.000504
     -6.80465      0.04222     -3.07219        -0.000200      0.000145      0.000504
     -5.63111     -2.82661     -1.08424         0.000175     -0.000483     -0.000041
     -7.73728      2.78499     -5.11691         0.000050     -0.000087      0.000277
     -4.76656      2.56425     -6.64406        -0.000175     -0.000483      0.000041
     -2.66039     -2.60587     -2.61139        -0.000050     -0.000087     -0.000277
 -----------------------------------------------------------------------------------
    total drift:                               -0.000036     -0.004098      0.000034
```

Strain 2 reversed is ε₂ = −1%.

```
point 1
DAV:  12    -0.254423480677E+03    0.28300E-07   -0.56503E-06  2976   0.217E-02
   1 F= -.25442348E+03 E0= -.25442348E+03  d E =-.328946E-13
  in kB      -0.64334    23.27714     5.96846    -0.00000    -0.00000     3.35701
  largest force 464.9 meV/Å
point 2
DAV:  15    -0.254429904047E+03   -0.14914E-06   -0.43077E-06  2904   0.250E-02
   1 F= -.25442990E+03 E0= -.25442990E+03  d E =-.676690E-40
  in kB      -6.42148    -3.67519    -9.15129    -0.00000    -0.00000    -1.55268
  largest force 118.1 meV/Å
point 3
DAV:  15    -0.254424775483E+03   -0.40435E-06   -0.47952E-06  2912   0.305E-02
   1 F= -.25442478E+03 E0= -.25442478E+03  d E =-.343997E-12
  in kB      -4.79293    -5.33077   -10.81370    -0.00000    -0.00000    -1.96581
  largest force 246.9 meV/Å
point 4
DAV:  14    -0.254440862180E+03   -0.97731E-06   -0.88681E-06  3640   0.257E-02
   1 F= -.25444086E+03 E0= -.25444086E+03  d E =-.455833E-14
  in kB      -2.70747     3.45662    -3.99353    -0.00000    -0.00000    -0.79144
  largest force 52.7 meV/Å
point 5
DAV:  14    -0.254442634633E+03   -0.13661E-06   -0.51107E-07  2360   0.137E-02
   1 F= -.25444263E+03 E0= -.25444263E+03  d E =-.543186E-12
  in kB      -3.10284     2.61921    -5.20327    -0.00000    -0.00000    -0.94835
  largest force 16.2 meV/Å
point 6
DAV:  14    -0.254442782701E+03    0.16436E-07   -0.40696E-07  2352   0.128E-02
   1 F= -.25444278E+03 E0= -.25444278E+03  d E =-.503370E-11
  in kB      -3.14137     2.82322    -5.66048    -0.00000    -0.00000    -1.07471
  largest force 9.8 meV/Å
point 7
DAV:  14    -0.254442809396E+03   -0.26088E-07   -0.21707E-07  2016   0.751E-03
   1 F= -.25444281E+03 E0= -.25444281E+03  d E =-.887536E-11
  in kB      -3.11995     3.02149    -5.41291    -0.00000    -0.00000    -1.00762
  largest force 5.0 meV/Å
point 8
DAV:  14    -0.254442810671E+03   -0.27107E-07   -0.29265E-07  1968   0.783E-03
   1 F= -.25444281E+03 E0= -.25444281E+03  d E =-.655037E-65
  in kB      -3.12112     3.06244    -5.41985    -0.00000    -0.00000    -0.97803
  largest force 3.4 meV/Å
point 9
DAV:  14    -0.254442813339E+03   -0.23061E-07   -0.24592E-07  1776   0.775E-03
   1 F= -.25444281E+03 E0= -.25444281E+03  d E =-.393153E-64
  in kB      -3.09522     3.06945    -5.41833    -0.00000    -0.00000    -1.01023
  largest force 2.0 meV/Å
point 10
DAV:  15    -0.254439805535E+03    0.21714E-06   -0.13984E-06  2376   0.185E-02
   1 F= -.25443981E+03 E0= -.25443981E+03  d E =-.211798E-61
  in kB      -2.16784     3.06442    -5.27843    -0.00000    -0.00000    -2.21742
  largest force 103.7 meV/Å
point 11
DAV:  14    -0.254442812833E+03    0.19908E-06   -0.51766E-06  3088   0.209E-02
   1 F= -.25444281E+03 E0= -.25444281E+03  d E =-.122962E-62
  in kB      -2.98830     3.14593    -5.31528    -0.00000    -0.00000    -1.01029
  largest force 4.9 meV/Å
point 12
DAV:  14    -0.254442812963E+03   -0.11984E-07   -0.12291E-07  2024   0.520E-03
   1 F= -.25444281E+03 E0= -.25444281E+03  d E =-.703113E-62
  in kB      -3.05392     3.09553    -5.39110    -0.00000    -0.00000    -1.02652
  largest force 2.0 meV/Å
```

The last point's cell, positions and forces are:

```
  volume of cell :      308.97
      direct lattice vectors                 reciprocal lattice vectors
     0.000000017 -5.284117100  0.000000011    -0.066092474 -0.189246374 -0.040473652
    -7.565371409  2.642058525  0.000348795    -0.132178984 -0.000000000  0.048439278
    -2.832296209  2.642058525 -7.728646105    -0.000005965 -0.000000000 -0.129386582

 POSITION                                       TOTAL-FORCE (eV/Angst)
 -----------------------------------------------------------------------------------
     -7.46702      1.64239     -3.88206        -0.000052     -0.000134     -0.000360
     -1.57849      0.27843     -0.43892         0.000358     -0.000214      0.000678
     -8.81917      0.27843     -7.28938        -0.000358     -0.000214     -0.000678
     -6.58759      2.50705     -6.42713        -0.000105     -0.000105     -0.000069
     -2.93065      1.64239     -3.84623         0.000052     -0.000134      0.000360
     -2.83217     -1.00998     -3.25926        -0.000927     -0.000076      0.000368
     -5.19883      0.21250     -3.86415         0.000000     -0.000873      0.000000
     -3.81008     -2.77707     -1.30117         0.000105     -0.000105      0.000069
     -9.34553      2.57954     -5.68168         0.000229      0.000157      0.000667
     -1.05214     -2.70458     -2.04662        -0.000229      0.000157     -0.000667
     -4.04384     -1.59977     -5.68446        -0.000314     -0.000250     -0.000070
     -6.27951      0.93576     -1.37200         0.000205      0.000121      0.000193
     -7.56549     -1.00998     -4.46904         0.000927     -0.000076     -0.000368
     -6.35383     -1.59977     -2.04384         0.000314     -0.000250      0.000070
     -4.11816      0.93576     -6.35630        -0.000205      0.000121     -0.000193
      0.00000     -3.22847      0.00000        -0.000000      0.001651     -0.000000
     -3.59824      0.04001     -4.65478        -0.000323      0.000492      0.000459
     -6.79942      0.04001     -3.07351         0.000323      0.000492     -0.000459
     -5.59508     -2.78550     -1.07644        -0.000430     -0.000197      0.000581
     -7.75527      2.73587     -5.13086        -0.000915     -0.000183      0.001734
     -4.80259      2.49862     -6.65186         0.000430     -0.000197     -0.000581
     -2.64240     -2.54825     -2.59743         0.000915     -0.000183     -0.001734
 -----------------------------------------------------------------------------------
    total drift:                                0.000029      0.004341      0.000008
```

Strain 3 is ε₃ = 1%, ε₄ = 1.5%.

```
point 1
DAV:  12    -0.254401231041E+03    0.20726E-07   -0.65795E-06  3008   0.250E-02
   1 F= -.25440123E+03 E0= -.25440123E+03  d E =-.430999E-14
  in kB     -17.78429   -19.97668   -34.63576    -4.76957   -17.81987     0.97665
  largest force 769.1 meV/Å
point 2
DAV:  13    -0.254439197974E+03   -0.24400E-06   -0.57875E-06  3096   0.277E-02
   1 F= -.25443920E+03 E0= -.25443920E+03  d E =-.174891E-50
  in kB     -10.65747    -8.88669   -14.02790     1.11749    -4.25511     0.85178
  largest force 95.1 meV/Å
point 3
DAV:  14    -0.254435966791E+03    0.31319E-06   -0.52729E-06  3136   0.254E-02
   1 F= -.25443597E+03 E0= -.25443597E+03  d E =-.477905E-46
  in kB     -10.63486    -9.64136   -11.70682     1.07626    -3.70414     1.55689
  largest force 98.5 meV/Å
point 4
DAV:  13    -0.254441158287E+03    0.53239E-06   -0.42279E-06  2912   0.294E-02
   1 F= -.25444116E+03 E0= -.25444116E+03  d E =-.272587E-28
  in kB     -10.76992    -9.40156   -13.60371     1.20165    -4.38992     0.78838
  largest force 17.4 meV/Å
point 5
DAV:  14    -0.254441205672E+03   -0.21355E-08   -0.48781E-07  2352   0.106E-02
   1 F= -.25444121E+03 E0= -.25444121E+03  d E =-.260887E-21
  in kB     -10.95497    -9.75455   -13.78594     0.93446    -4.55375     0.93345
  largest force 14.1 meV/Å
point 6
DAV:  14    -0.254441306393E+03   -0.37591E-07   -0.35292E-07  2352   0.967E-03
   1 F= -.25444131E+03 E0= -.25444131E+03  d E =-.545415E-16
  in kB     -10.94747    -9.84142   -13.81227     0.95793    -4.52502     0.92566
  largest force 6.1 meV/Å
point 7
DAV:  14    -0.254441313822E+03   -0.29413E-07   -0.31282E-07  2352   0.891E-03
   1 F= -.25444131E+03 E0= -.25444131E+03  d E =-.126427E-12
  in kB     -10.85576    -9.62523   -13.71566     1.01893    -4.54119     0.88719
  largest force 6.9 meV/Å
point 8
DAV:  14    -0.254441340270E+03   -0.29759E-07   -0.29733E-07  2120   0.822E-03
   1 F= -.25444134E+03 E0= -.25444134E+03  d E =-.484214E-11
  in kB     -10.91126    -9.73765   -13.77933     1.00683    -4.52381     0.90441
  largest force 2.1 meV/Å
point 9
DAV:  14    -0.254441340439E+03   -0.50495E-08   -0.55915E-08  1920   0.361E-03
   1 F= -.25444134E+03 E0= -.25444134E+03  d E =-.921471E-63
  in kB     -10.90998    -9.73324   -13.77761     1.00681    -4.52436     0.90438
  largest force 1.6 meV/Å
```

The last point's cell, positions and forces are:

```
  volume of cell :      315.19
      direct lattice vectors                 reciprocal lattice vectors
     0.000000000 -5.337492000 -0.040031200    -0.066092474 -0.187063782 -0.038683837
    -7.565371400  2.668748600  0.020367900    -0.132178984 -0.000359718  0.047962352
    -2.832296200  2.610781200 -7.785917000    -0.000005966  0.000960845 -0.128112661

 POSITION                                       TOTAL-FORCE (eV/Angst)
 -----------------------------------------------------------------------------------
     -7.45712      1.62642     -3.91363         0.000213     -0.001114     -0.000632
     -1.57328      0.30939     -0.40693         0.000268      0.000107     -0.000469
     -8.83379      0.19939     -7.39296        -0.000026     -0.000142      0.000339
     -6.56271      2.53354     -6.42471        -0.000637      0.000159     -0.000303
     -2.93209      1.58138     -3.84693        -0.000316     -0.000157      0.000077
     -2.83437     -1.10086     -3.34512         0.000976     -0.000031     -0.000678
     -5.20306      0.14940     -3.91335         0.000358     -0.000307      0.000162
     -3.83555     -2.82398     -1.36969        -0.000257      0.000536      0.000867
     -9.32578      2.57313     -5.71787         0.000091      0.000327     -0.000399
     -1.06475     -2.75936     -2.09156         0.000432     -0.000366      0.000223
     -4.01713     -1.63691     -5.76495         0.000106      0.000144     -0.000229
     -6.29532      0.94544     -1.41070         0.000499     -0.000223      0.000078
     -7.58129     -1.05610     -4.49064        -0.000340      0.000118      0.000137
     -6.36829     -1.61527     -2.07191        -0.000101      0.000072     -0.000142
     -4.10186      0.92702     -6.38821         0.000088     -0.000069      0.000363
    -10.38526      2.03752     -7.78214        -0.000033      0.000684     -0.000127
     -3.59735      0.00391     -4.70462        -0.000132     -0.000047     -0.000559
     -6.80546      0.01549     -3.10991         0.000185      0.000044     -0.000242
     -5.61975     -2.82608     -1.12896         0.001044     -0.000342      0.000692
     -7.74697      2.74854     -5.14019        -0.000814      0.000909      0.000033
     -4.78004      2.50144     -6.67244        -0.000766      0.000408     -0.000405
     -2.65193     -2.62876     -2.65896        -0.000841     -0.000708      0.001212
 -----------------------------------------------------------------------------------
    total drift:                                0.001761      0.007024      0.002569
```

Strain 3 reversed is ε₃ = −1%, ε₄ = −1.5%.

```
point 1
DAV:  12    -0.254398026910E+03    0.23436E-06   -0.53203E-06  2952   0.246E-02
   1 F= -.25439803E+03 E0= -.25439803E+03  d E =-.101099E-15
  in kB       3.40965     6.52007    21.40817     5.26912    18.94320    -0.94979
  largest force 854.6 meV/Å
point 2
DAV:  14    -0.254431541470E+03   -0.65445E-06   -0.55328E-06  3056   0.278E-02
   1 F= -.25443154E+03 E0= -.25443154E+03  d E =-.737833E-27
  in kB      -6.34516    -7.98086    -2.12342    -1.25770     4.15042    -1.15140
  largest force 142.1 meV/Å
point 3
DAV:  14    -0.254426014984E+03   -0.51624E-06   -0.88872E-06  3456   0.349E-02
   1 F= -.25442601E+03 E0= -.25442601E+03  d E =-.102217E-13
  in kB      -5.05698    -6.35988    -6.21802    -2.64850     0.97595    -0.78855
  largest force 270.6 meV/Å
point 4
DAV:  14    -0.254438857376E+03   -0.34811E-06   -0.49879E-06  3008   0.249E-02
   1 F= -.25443886E+03 E0= -.25443886E+03  d E =-.313866E-12
  in kB      -4.32551    -5.81618    -1.20548    -1.64699     4.10809    -0.81702
  largest force 47.6 meV/Å
point 5
DAV:  14    -0.254438647024E+03   -0.19481E-07   -0.69268E-07  2384   0.152E-02
   1 F= -.25443865E+03 E0= -.25443865E+03  d E =-.326560E-63
  in kB      -3.73782    -5.12491    -1.32835    -0.78648     4.62176    -1.02871
  largest force 53.9 meV/Å
point 6
DAV:  14    -0.254439690960E+03    0.47290E-07   -0.58631E-07  2360   0.144E-02
   1 F= -.25443969E+03 E0= -.25443969E+03  d E =-.687138E-62
  in kB      -4.25928    -5.72122    -1.26735    -1.46582     4.29393    -0.89290
  largest force 18.5 meV/Å
point 7
DAV:  14    -0.254440166129E+03   -0.38031E-07   -0.49080E-07  2352   0.124E-02
   1 F= -.25444017E+03 E0= -.25444017E+03  d E =-.142670E-58
  in kB      -4.13807    -5.56135    -1.30265    -1.01779     4.59935    -1.07072
  largest force 15.9 meV/Å
point 8
DAV:  14    -0.254440190221E+03   -0.32323E-07   -0.41570E-07  2352   0.109E-02
   1 F= -.25444019E+03 E0= -.25444019E+03  d E =-.515360E-58
  in kB      -3.93594    -5.17282    -1.09813    -1.12687     4.63030    -1.02883
  largest force 10.0 meV/Å
point 9
DAV:  14    -0.254440265607E+03   -0.31796E-07   -0.38347E-07  2352   0.102E-02
   1 F= -.25444027E+03 E0= -.25444027E+03  d E =-.268379E-57
  in kB      -4.03178    -5.40990    -1.19857    -1.05125     4.76290    -1.03218
  largest force 5.5 meV/Å
point 10
DAV:  14    -0.254440238703E+03   -0.23516E-07   -0.26672E-07  2352   0.809E-03
   1 F= -.25444024E+03 E0= -.25444024E+03  d E =-.467142E-56
  in kB      -4.12039    -5.36449    -1.23702    -1.01527     4.72777    -0.97409
  largest force 11.7 meV/Å
point 11
DAV:  14    -0.254440279118E+03   -0.24982E-07   -0.25299E-07  2304   0.818E-03
   1 F= -.25444028E+03 E0= -.25444028E+03  d E =-.362931E-56
  in kB      -3.98793    -5.30576    -1.13297    -1.02197     4.71751    -1.08664
  largest force 4.9 meV/Å
point 12
DAV:  14    -0.254440279286E+03   -0.58353E-08   -0.57726E-08  1680   0.356E-03
   1 F= -.25444028E+03 E0= -.25444028E+03  d E =-.853077E-56
  in kB      -3.99008    -5.30096    -1.12925    -1.02163     4.71849    -1.08425
  largest force 4.1 meV/Å
```

The last point's cell, positions and forces are:

```
  volume of cell :      308.95
      direct lattice vectors                 reciprocal lattice vectors
    -0.000000000 -5.337492000  0.040031200    -0.066092475 -0.187671193 -0.042304228
    -7.565371400  2.668743400 -0.019670300    -0.132178984  0.000366985  0.048931344
    -2.832296200  2.726710800 -7.671375200    -0.000005965 -0.000980257 -0.130700944

 POSITION                                       TOTAL-FORCE (eV/Angst)
 -----------------------------------------------------------------------------------
     -7.46254      1.65396     -3.87669        -0.000076     -0.000303     -0.000253
     -1.56514      0.24071     -0.47101         0.001316      0.000702      0.000593
     -8.82263      0.35113     -7.18613        -0.001735     -0.001301     -0.000096
     -6.57713      2.56281     -6.40655        -0.000058      0.000563     -0.000970
     -2.94626      1.70083     -3.81974         0.002705      0.001162     -0.001135
     -2.82736     -0.98568     -3.22084        -0.000644      0.000007      0.000863
     -5.19459      0.22990     -3.81362         0.000276     -0.000328     -0.001043
     -3.81918     -2.75578     -1.25619         0.000101     -0.001526      0.001463
     -9.34221      2.64818     -5.64875        -0.000048     -0.000458      0.000679
     -1.06263     -2.70014     -1.99896         0.000263      0.000685     -0.001390
     -4.04326     -1.55863     -5.64051        -0.001303      0.000574      0.001509
     -6.28636      0.97791     -1.35508        -0.000806     -0.000090     -0.001702
     -7.54965     -1.03136     -4.40140        -0.000406     -0.001221      0.001030
     -6.36419     -1.58465     -1.98286         0.000970     -0.000220      0.000728
     -4.11347      0.99924     -6.29921        -0.000045     -0.000465      0.000117
     -0.01373     -3.27353      0.01807         0.000395      0.001144     -0.001085
     -3.59433      0.07903     -4.60571         0.001130      0.000288      0.000179
     -6.79928      0.06636     -3.03507        -0.000031     -0.001294     -0.000508
     -5.60543     -2.78782     -1.03202         0.001092      0.001864      0.001683
     -7.74609      2.77242     -5.10783        -0.000182      0.000622     -0.002178
     -4.78978      2.56198     -6.62308        -0.000227     -0.000413     -0.001547
     -2.65029     -2.52455     -2.55024        -0.002689      0.000006      0.003064
 -----------------------------------------------------------------------------------
    total drift:                               -0.001518     -0.007092     -0.001896
```

Strain 4 is ε₅ = 1.5%, ε₆ = 1.5%.

```
point 1
DAV:  12    -0.254418528827E+03    0.35231E-06   -0.58573E-06  2904   0.252E-02
   1 F= -.25441853E+03 E0= -.25441853E+03  d E =-.158909E-14
  in kB      -2.31606   -12.13208    -5.89009   -10.54976    -4.89065   -13.59066
  largest force 553.9 meV/Å
point 2
DAV:  14    -0.254435821626E+03   -0.26714E-06   -0.54802E-06  2936   0.268E-02
   1 F= -.25443582E+03 E0= -.25443582E+03  d E =-.780154E-42
  in kB      -7.00270    -7.60126    -7.69745    -3.32566     1.94316    -3.03854
  largest force 104.0 meV/Å
point 3
DAV:  16    -0.254431999359E+03   -0.55306E-06   -0.32850E-06  2984   0.208E-02
   1 F= -.25443200E+03 E0= -.25443200E+03  d E =-.623931E-33
  in kB      -4.99794    -3.29214    -4.85876    -3.25920     2.21611    -1.84905
  largest force 202.7 meV/Å
point 4
DAV:  13    -0.254440424979E+03    0.37788E-06   -0.70020E-06  3080   0.351E-02
   1 F= -.25444042E+03 E0= -.25444042E+03  d E =-.121302E-21
  in kB      -5.08678    -5.93496    -6.06036    -3.98987     1.44191    -3.55158
  largest force 25.6 meV/Å
point 5
DAV:  14    -0.254441180772E+03   -0.67157E-07   -0.77894E-07  2376   0.155E-02
   1 F= -.25444118E+03 E0= -.25444118E+03  d E =-.344696E-20
  in kB      -5.20789    -6.25835    -6.38208    -4.52871     0.78843    -3.76672
  largest force 22.1 meV/Å
point 6
DAV:  14    -0.254441314080E+03   -0.90098E-07   -0.70035E-07  2352   0.138E-02
   1 F= -.25444131E+03 E0= -.25444131E+03  d E =-.112669E-16
  in kB      -5.04495    -5.84697    -6.11823    -4.41946     1.09546    -3.92463
  largest force 17.7 meV/Å
point 7
DAV:  14    -0.254441316050E+03    0.19659E-06   -0.14912E-06  2368   0.213E-02
   1 F= -.25444132E+03 E0= -.25444132E+03  d E =-.789965E-14
  in kB      -4.95512    -5.96201    -5.98321    -4.44390     1.09310    -3.84375
  largest force 14.0 meV/Å
point 8
DAV:  14    -0.254441375378E+03   -0.27190E-07   -0.33515E-07  2352   0.989E-03
   1 F= -.25444138E+03 E0= -.25444138E+03  d E =-.411720E-65
  in kB      -5.15671    -6.30099    -6.27352    -4.50143     1.05941    -3.79267
  largest force 10.5 meV/Å
point 9
DAV:  14    -0.254441414746E+03    0.21204E-06   -0.11430E-06  2352   0.166E-02
   1 F= -.25444141E+03 E0= -.25444141E+03  d E =-.229717E-55
  in kB      -5.05967    -6.12118    -6.20480    -4.47398     1.02077    -3.87546
  largest force 17.4 meV/Å
point 10
DAV:  14    -0.254441483896E+03   -0.41768E-07   -0.34060E-07  2352   0.977E-03
   1 F= -.25444148E+03 E0= -.25444148E+03  d E =-.132380E-12
  in kB      -5.00806    -5.92740    -6.11684    -4.42871     1.01476    -3.97261
  largest force 8.1 meV/Å
point 11
DAV:  14    -0.254441489389E+03   -0.36038E-07   -0.25405E-07  2256   0.773E-03
   1 F= -.25444149E+03 E0= -.25444149E+03  d E =-.420483E-12
  in kB      -5.06531    -5.99830    -6.17389    -4.48987     0.99662    -3.88118
  largest force 5.5 meV/Å
point 12
DAV:  14    -0.254441495052E+03   -0.28569E-07   -0.28501E-07  2024   0.812E-03
   1 F= -.25444150E+03 E0= -.25444150E+03  d E =-.660261E-12
  in kB      -5.11440    -6.04791    -6.20284    -4.43948     1.03281    -3.92651
  largest force 2.9 meV/Å
point 13
DAV:  14    -0.254441495230E+03   -0.71632E-08   -0.59631E-08  1680   0.370E-03
   1 F= -.25444150E+03 E0= -.25444150E+03  d E =-.958518E-12
  in kB      -5.11695    -6.05238    -6.20611    -4.44120     1.03201    -3.92711
  largest force 2.6 meV/Å
```

The last point's cell, positions and forces are:

```
  volume of cell :      312.05
      direct lattice vectors                 reciprocal lattice vectors
    -0.040031200 -5.337492000 -0.000000000    -0.064391011 -0.186870978 -0.039990720
    -7.545353200  2.612005700 -0.056391500    -0.132557191  0.000994179  0.049433458
    -2.870245500  2.647503800 -7.749888300     0.000964543 -0.000007234 -0.129393817

 POSITION                                       TOTAL-FORCE (eV/Angst)
 -----------------------------------------------------------------------------------
     -7.49575      1.60461     -3.93546        -0.001633     -0.001461     -0.000605
     -1.54068      0.27117     -0.44977        -0.000110     -0.000157     -0.000793
     -8.91731      0.19739     -7.36733        -0.000053     -0.000034      0.000622
     -6.57406      2.50179     -6.45223        -0.000286     -0.001542     -0.000271
     -2.94497      1.59571     -3.84163         0.001323      0.000039     -0.000492
     -2.89428     -1.08633     -3.29706        -0.000298      0.000231     -0.000998
     -5.23716      0.16970     -3.92147        -0.000261      0.001799      0.000378
     -3.86905     -2.85463     -1.32932        -0.001048      0.001393     -0.001291
     -9.33922      2.54085     -5.75724        -0.000059      0.001200     -0.000108
     -1.10960     -2.74255     -2.04862         0.000652      0.001351      0.000611
     -4.06874     -1.61703     -5.73548        -0.000245      0.000013      0.000247
     -6.31355      0.91227     -1.44362         0.000997      0.000197      0.000376
     -7.61458     -1.08053     -4.50723         0.001349     -0.001041      0.000814
     -6.38081     -1.64672     -2.09062        -0.000879     -0.000483     -0.000456
     -4.11861      0.94389     -6.37002         0.000959      0.000623      0.000660
     -7.56617     -0.63055     -0.05818         0.000275     -0.000611      0.000608
     -3.62129      0.00772     -4.67886        -0.000906     -0.000502     -0.000442
     -6.83920     -0.00467     -3.13251         0.000473     -0.000740      0.001198
     -5.65839     -2.86487     -1.13474         0.000482     -0.000874     -0.000382
     -7.76220      2.71693     -5.17524         0.000092      0.000566     -0.000773
     -4.78846      2.51084     -6.67830        -0.000617      0.002360      0.000989
     -2.69762     -2.61804     -2.61740        -0.000207     -0.002325      0.000110
 -----------------------------------------------------------------------------------
    total drift:                               -0.000596      0.005744      0.003982
```

Strain 4 reversed is ε₅ = −1.5%, ε₆ = −1.5%.

```
point 1
DAV:  12    -0.254419052895E+03   -0.46224E-07   -0.61706E-06  2960   0.233E-02
   1 F= -.25441905E+03 E0= -.25441905E+03  d E =-.168944E-60
  in kB     -12.26180    -2.41143    -8.78762    10.67353     5.14168    13.40701
  largest force 570.2 meV/Å
point 2
DAV:  14    -0.254436192040E+03   -0.49953E-06   -0.68108E-06  3192   0.267E-02
   1 F= -.25443619E+03 E0= -.25443619E+03  d E =-.529164E-21
  in kB     -11.27434   -10.22030    -9.83847     3.98039    -0.78644     3.22702
  largest force 99.1 meV/Å
point 3
DAV:  15    -0.254426300934E+03   -0.45033E-06   -0.71788E-06  3440   0.285E-02
   1 F= -.25442630E+03 E0= -.25442630E+03  d E =-.330338E-16
  in kB      -8.40365   -10.61906    -9.10414     2.55458    -2.82340     0.91883
  largest force 264.8 meV/Å
point 4
DAV:  14    -0.254441197501E+03   -0.94474E-06   -0.71306E-06  3384   0.310E-02
   1 F= -.25444120E+03 E0= -.25444120E+03  d E =-.138281E-14
  in kB     -10.15390    -8.63297    -8.57251     4.10488    -1.45210     3.56773
  largest force 30.2 meV/Å
point 5
DAV:  14    -0.254441616225E+03    0.74030E-06   -0.14031E-06  2400   0.197E-02
   1 F= -.25444162E+03 E0= -.25444162E+03  d E =-.481782E-12
  in kB     -10.24215    -8.95453    -9.03413     4.38244    -0.98924     4.05519
  largest force 14.7 meV/Å
point 6
DAV:  14    -0.254441751684E+03   -0.15280E-07   -0.46978E-07  2352   0.110E-02
   1 F= -.25444175E+03 E0= -.25444175E+03  d E =-.685695E-11
  in kB     -10.29815    -9.34087    -9.34650     4.68207    -0.75263     3.94624
  largest force 10.0 meV/Å
point 7
DAV:  14    -0.254441853762E+03   -0.30192E-07   -0.30483E-07  2352   0.887E-03
   1 F= -.25444185E+03 E0= -.25444185E+03  d E =-.151867E-61
  in kB     -10.24738    -8.99019    -9.04381     4.64371    -0.90539     3.88506
  largest force 7.2 meV/Å
point 8
DAV:  14    -0.254441891518E+03   -0.32578E-07   -0.39682E-07  2280   0.102E-02
   1 F= -.25444189E+03 E0= -.25444189E+03  d E =-.505128E-58
  in kB     -10.26927    -8.99123    -9.07075     4.46338    -1.02322     3.96532
  largest force 3.4 meV/Å
point 9
DAV:  14    -0.254441888719E+03   -0.22308E-07   -0.24810E-07  2080   0.872E-03
   1 F= -.25444189E+03 E0= -.25444189E+03  d E =-.408818E-15
  in kB     -10.27645    -9.06719    -9.09067     4.54581    -0.90982     3.89299
  largest force 4.2 meV/Å
point 10
DAV:  14    -0.254441899113E+03   -0.30897E-07   -0.30704E-07  2024   0.852E-03
   1 F= -.25444190E+03 E0= -.25444190E+03  d E =-.130049E-13
  in kB     -10.26096    -9.06531    -9.11307     4.51122    -0.97675     3.92236
  largest force 2.9 meV/Å
point 11
DAV:  14    -0.254441899287E+03   -0.65520E-08   -0.64632E-08  1680   0.397E-03
   1 F= -.25444190E+03 E0= -.25444190E+03  d E =-.251708E-12
  in kB     -10.26498    -9.06820    -9.11682     4.51175    -0.97773     3.92200
  largest force 2.8 meV/Å
```

The last point's cell, positions and forces are:

```
  volume of cell :      312.05
      direct lattice vectors                 reciprocal lattice vectors
     0.040031200 -5.337492000 -0.000000000    -0.067808810 -0.187862477 -0.040982218
    -7.585389600  2.725486300  0.057089100    -0.131830520 -0.000988729  0.047450548
    -2.794346900  2.689988200 -7.707403900    -0.000976475 -0.000007324 -0.129393905

 POSITION                                       TOTAL-FORCE (eV/Angst)
 -----------------------------------------------------------------------------------
     -7.42014      1.67590     -3.85579        -0.000301      0.001673      0.000749
     -1.59786      0.27857     -0.42911        -0.000538      0.000769      0.000207
     -8.73896      0.35063     -7.21036        -0.000161     -0.001467      0.000145
     -6.56560      2.59737     -6.37877         0.000264     -0.000285      0.000528
     -2.93318      1.68638     -3.82480         0.000338     -0.000704      0.000721
     -2.76574     -0.99925     -3.26832         0.000231      0.000158      0.000183
     -5.15904      0.20329     -3.80525        -0.000149     -0.000811      0.000031
     -3.78782     -2.72306     -1.29697        -0.000139      0.001240     -0.000564
     -9.32754      2.67536     -5.61151         0.000006     -0.000889     -0.000052
     -1.01933     -2.71424     -2.04017        -0.000467     -0.000204      0.000290
     -3.99134     -1.57851     -5.67022        -0.000249      0.000441      0.000038
     -6.26750      1.01196     -1.32501         0.000625     -0.000086      0.000155
     -7.51996     -1.00661     -4.38363        -0.000684     -0.000150     -0.001706
     -6.35621     -1.55118     -1.95923        -0.000152      0.000737      0.000765
     -4.09658      0.98296     -6.31601         0.000347     -0.001014     -0.000420
      0.02069     -3.27253     -0.00026         0.000195     -0.000278      0.000288
     -3.56892      0.07490     -4.63212         0.000050     -0.000749     -0.000702
     -6.76420      0.08585     -3.01321        -0.001107      0.000702     -0.000731
     -5.56825     -2.74830     -1.02580         0.000428      0.001584     -0.001271
     -7.73072      2.80413     -5.07274         0.000997      0.001338      0.002193
     -4.78115      2.55325     -6.61775         0.001036     -0.001053     -0.001086
     -2.60532     -2.53432     -2.59127        -0.000570     -0.000952      0.000241
 -----------------------------------------------------------------------------------
    total drift:                                0.000752     -0.010045     -0.005708
```

### From the stresses to their changes

With a finite basis, VASP's normal stresses carry an offset, which its energies don't, and which falls as one over the volume. It can be read from any strain that changes the volume, provided that both its cells settled and stayed in the same state. Between the two signs, Simpson's rule gives the work per volume as (σ₊ + 4σ₀ + σ₋)·ε/3, and the excess of that over the rise in energy per volume, divided by the change in relative volume, is the offset.

| strain | work (MPa) | rise in energy (MPa) | change in relative volume | offset (GPa) |
| --- | --- | --- | --- | --- |
| 1 | 15.00 | -0.60 | 0.020 | 0.780 |
| 2 | 15.15 | -0.59 | 0.020 | 0.787 |
| 3 | 15.17 | -0.54 | 0.020 | 0.786 |

Their median, 0.786 GPa, times the unstrained volume over the cell's own, is taken off every normal stress from here on. The values span 0.007 GPa. That leaves the unstrained cell with a stress of -0.022 -0.028 -0.013 0.000 0.004 0.000 GPa.

Strain 1. Less the offset, the relaxed stress is 1.707 0.392 0.325 0.000 -0.158 0.000 GPa, and the opposite strain's -1.834 -0.506 -0.379 0.000 0.184 0.000. Half their difference is 1.770 0.449 0.352 0.000 -0.171 0.000 GPa. From the first points, with the atoms clamped, it is 3.229 0.683 1.068 0.000 -0.332 0.000 GPa. The atoms relaxed away from where the strain put them. Taking half the difference between the two signs, the root mean square and the largest shift of each element are, in mÅ: O 12.6 and 20.8; Ca 2.3 and 2.3; Ti 9.5 and 9.5; V 11.2 and 13.5.

Strain 2. Less the offset, the relaxed stress is 0.423 1.045 0.208 0.000 -0.106 0.000 GPa, and the opposite strain's -0.488 -1.103 -0.255 0.000 0.103 0.000. Half their difference is 0.456 1.074 0.231 0.000 -0.104 0.000 GPa. From the first points, with the atoms clamped, it is 0.684 3.009 1.332 0.000 0.324 0.000 GPa. The atoms relaxed away from where the strain put them. Taking half the difference between the two signs, the root mean square and the largest shift of each element are, in mÅ: O 23.9 and 32.9; Ca 4.5 and 4.5; Ti 2.8 and 2.8; V 16.4 and 19.9.

Strain 3. Less the offset, the relaxed stress is 0.313 0.195 0.600 0.452 -0.090 -0.101 GPa, and the opposite strain's -0.395 -0.264 -0.681 -0.472 0.108 0.102. Half their difference is 0.354 0.229 0.640 0.462 -0.099 -0.101 GPa. From the first points, with the atoms clamped, it is 1.068 1.333 2.810 1.838 -0.096 0.502 GPa. The atoms relaxed away from where the strain put them. Taking half the difference between the two signs, the root mean square and the largest shift of each element are, in mÅ: O 29.9 and 51.1; Ca 21.7 and 21.7; Ti 6.5 and 8.0; V 29.3 and 33.8.

Strain 4. Less the offset, the relaxed stress is -0.274 -0.181 -0.165 -0.103 0.393 0.444 GPa, and the opposite strain's 0.241 0.121 0.126 0.098 -0.392 -0.451. Half their difference is -0.257 -0.151 -0.146 -0.100 0.392 0.448 GPa. From the first points, with the atoms clamped, it is -0.497 0.486 -0.145 0.502 1.350 1.061 GPa. The atoms relaxed away from where the strain put them. Taking half the difference between the two signs, the root mean square and the largest shift of each element are, in mÅ: O 29.3 and 40.4; Ca 15.4 and 15.4; Ti 15.1 and 18.0; V 25.0 and 31.4.

### Checks

The energies give a second estimate of each strain's stiffness, ε·Cε/|ε|², which owes nothing to the stresses. It can be much noisier, since the number of plane waves changes in steps with the cell, and so is only a check against gross errors. The sag is the work done on a cell, by the trapezoid rule, less its rise in energy, as a mean over the two signs. It is near zero if the response is linear, and large if the atoms or electrons fell into another state.

| strain | stiffness from the stresses (GPa) | from the energies (GPa) | mean sag (meV/atom) | largest shift of an atom (mÅ) | largest stress that the fit misses (GPa) |
| --- | --- | --- | --- | --- | --- |
| 1 | 177.0 | 179.6 | -0.011 | 21.3 | 0.003 |
| 2 | 107.4 | 112.5 | -0.023 | 33.3 | 0.003 |
| 3 | 41.0 | 42.8 | -0.025 | 52.0 | 0.002 |
| 4 | 28.0 | 28.9 | -0.017 | 40.4 | 0.002 |

To test the k-mesh, strain 1's relaxed cells were calculated again on a 5×4×3 mesh, without relaxing further. Less the offset, the stress came out, in GPa, as:

```
strain 1          1.7084 0.3931 0.3262 0.0000 -0.1578 0.0000
strain 1 reversed -1.8346 -0.5064 -0.3795 0.0000 0.1854 0.0000
```

Divided by the strain's smallest component, 1%, the change in half their difference moves a constant by at most 0.11 GPa.

To test the strain's size, strain 4 was repeated at half of it.

For ε₅ = 0.75%, ε₆ = 0.75%, the points were:

```
point 1
DAV:  12    -0.254445171417E+03   -0.22952E-07   -0.65944E-06  2984   0.252E-02
   1 F= -.25444517E+03 E0= -.25444517E+03  d E =-.129592E-24
  in kB      -5.07150    -9.93372    -6.90899    -5.28938    -2.47801    -6.79315
  largest force 278.6 meV/Å
point 2
DAV:  12    -0.254449656671E+03   -0.53738E-06   -0.97409E-06  3632   0.368E-02
   1 F= -.25444966E+03 E0= -.25444966E+03  d E =-.642320E-53
  in kB      -6.96620    -7.48212    -7.49454    -1.78265     0.78416    -1.52218
  largest force 49.6 meV/Å
point 3
DAV:  14    -0.254449676912E+03    0.28735E-06   -0.16943E-06  2472   0.192E-02
   1 F= -.25444968E+03 E0= -.25444968E+03  d E =-.737965E-48
  in kB      -6.27446    -5.34166    -6.28948    -2.00617     0.73133    -1.33436
  largest force 80.3 meV/Å
point 4
DAV:  11    -0.254450850837E+03    0.31158E-06   -0.42173E-06  2872   0.316E-02
   1 F= -.25445085E+03 E0= -.25445085E+03  d E =-.914927E-37
  in kB      -6.20924    -6.77740    -6.88337    -2.44800     0.36251    -2.22977
  largest force 27.4 meV/Å
point 5
DAV:  14    -0.254450722801E+03   -0.55534E-07   -0.40546E-07  2352   0.118E-02
   1 F= -.25445072E+03 E0= -.25445072E+03  d E =-.229266E-20
  in kB      -6.43587    -6.97600    -7.01137    -2.34692     0.33789    -1.96026
  largest force 15.2 meV/Å
point 6
DAV:  14    -0.254450875850E+03   -0.17204E-07   -0.28747E-07  2352   0.860E-03
   1 F= -.25445088E+03 E0= -.25445088E+03  d E =-.705186E-59
  in kB      -6.30234    -6.40344    -6.76684    -2.24374     0.45702    -1.86502
  largest force 11.3 meV/Å
point 7
DAV:  14    -0.254450901731E+03   -0.15771E-07   -0.25916E-07  2352   0.931E-03
   1 F= -.25445090E+03 E0= -.25445090E+03  d E =-.482037E-15
  in kB      -6.37245    -6.67832    -6.92847    -2.23293     0.52380    -1.93400
  largest force 5.5 meV/Å
point 8
DAV:  14    -0.254450906935E+03   -0.22079E-07   -0.29102E-07  2352   0.845E-03
   1 F= -.25445091E+03 E0= -.25445091E+03  d E =-.424104E-13
  in kB      -6.36999    -6.85153    -7.01212    -2.30882     0.45188    -1.99497
  largest force 4.0 meV/Å
point 9
DAV:  14    -0.254450911051E+03   -0.33346E-07   -0.30808E-07  2352   0.881E-03
   1 F= -.25445091E+03 E0= -.25445091E+03  d E =-.351223E-12
  in kB      -6.30140    -6.64883    -6.89071    -2.25684     0.46015    -1.98955
  largest force 3.2 meV/Å
point 10
DAV:  14    -0.254450911236E+03   -0.45402E-08   -0.60403E-08  1824   0.379E-03
   1 F= -.25445091E+03 E0= -.25445091E+03  d E =-.640140E-12
  in kB      -6.30300    -6.65255    -6.89369    -2.25672     0.46248    -1.98857
  largest force 3.2 meV/Å
```

For ε₅ = −0.75%, ε₆ = −0.75%, the points were:

```
point 1
DAV:  12    -0.254445521121E+03    0.34778E-06   -0.61525E-06  3000   0.265E-02
   1 F= -.25444552E+03 E0= -.25444552E+03  d E =-.288276E-65
  in kB     -10.03108    -5.06263    -8.34597     5.32247     2.53586     6.70294
  largest force 282.2 meV/Å
point 2
DAV:  12    -0.254450068223E+03   -0.58593E-06   -0.67184E-06  3128   0.300E-02
   1 F= -.25445007E+03 E0= -.25445007E+03  d E =-.111831E-40
  in kB      -9.09684    -8.48595    -8.51041     1.94557    -0.48730     1.64689
  largest force 41.3 meV/Å
point 3
DAV:  12    -0.254449229115E+03   -0.60289E-06   -0.79560E-06  3200   0.311E-02
   1 F= -.25444923E+03 E0= -.25444923E+03  d E =-.230388E-18
  in kB      -8.35826    -8.93095    -8.50160     1.75874    -0.96418     1.08461
  largest force 107.4 meV/Å
point 4
DAV:  12    -0.254451009542E+03   -0.36718E-06   -0.39957E-06  2744   0.227E-02
   1 F= -.25445101E+03 E0= -.25445101E+03  d E =-.451402E-12
  in kB      -8.97337    -8.13387    -8.21497     2.10011    -0.64047     1.87404
  largest force 14.5 meV/Å
point 5
DAV:  14    -0.254450703609E+03   -0.57753E-07   -0.64456E-07  2352   0.129E-02
   1 F= -.25445070E+03 E0= -.25445070E+03  d E =-.188326E-57
  in kB      -8.95541    -8.25186    -8.46289     2.20804    -0.55401     1.97299
  largest force 22.5 meV/Å
point 6
DAV:  14    -0.254451175256E+03   -0.12336E-07   -0.46377E-07  2352   0.107E-02
   1 F= -.25445118E+03 E0= -.25445118E+03  d E =-.153916E-14
  in kB      -8.93933    -8.32058    -8.38742     2.14229    -0.56638     1.84248
  largest force 7.5 meV/Å
point 7
DAV:  14    -0.254451184383E+03   -0.36554E-07   -0.31839E-07  2352   0.858E-03
   1 F= -.25445118E+03 E0= -.25445118E+03  d E =-.383870E-14
  in kB      -8.97003    -8.34336    -8.38143     2.23335    -0.48132     1.98985
  largest force 6.4 meV/Å
point 8
DAV:  14    -0.254451202376E+03   -0.13151E-07   -0.26828E-07  2176   0.856E-03
   1 F= -.25445120E+03 E0= -.25445120E+03  d E =-.796461E-14
  in kB      -8.92886    -8.14632    -8.28909     2.28141    -0.45275     2.06416
  largest force 7.0 meV/Å
point 9
DAV:  14    -0.254451205676E+03   -0.24804E-07   -0.28344E-07  2000   0.885E-03
   1 F= -.25445121E+03 E0= -.25445121E+03  d E =-.122922E-13
  in kB      -8.95281    -8.24438    -8.35842     2.27889    -0.45317     1.96325
  largest force 3.9 meV/Å
point 10
DAV:  14    -0.254451205820E+03   -0.62428E-08   -0.52074E-08  1752   0.347E-03
   1 F= -.25445121E+03 E0= -.25445121E+03  d E =-.152395E-13
  in kB      -8.94994    -8.23908    -8.35393     2.27794    -0.45248     1.96452
  largest force 2.8 meV/Å
```

Less the offset, the relaxed stress is -0.155 -0.121 -0.096 -0.046 0.199 0.226 GPa, and the opposite strain's 0.109 0.038 0.050 0.045 -0.196 -0.228. Half their difference is -0.132 -0.079 -0.073 -0.046 0.198 0.227 GPa. Doubled, that is -0.265 -0.159 -0.146 -0.091 0.395 0.453 GPa, against the whole strain's -0.257 -0.151 -0.146 -0.100 0.392 0.448. The difference has a part of 0.0052 GPa that is common to the three normal stresses, and at most 0.0090 GPa besides. The first is read as noise in the pressure, which any strain would have, and over a normal strain of 1% it is 0.52 GPa in a constant. The second holds noise as well as any curvature, and over the whole strain's smallest component, 1.5%, it is 0.60 GPa.

### The tensor

A least-squares fit of a tensor with the crystal's symmetry to all these stresses has 7 to spare. It leaves at most 0.33 GPa unexplained in a constant, and a standard deviation of 0.23 GPa. With the atoms relaxed it is, in GPa:

```
   177.0     45.3     35.3      0.0    -17.1      0.0
    45.3    107.4     23.0      0.0    -10.2      0.0
    35.3     23.0     64.0      0.0     -9.8      0.0
     0.0      0.0      0.0     30.8      0.0     -6.7
   -17.1    -10.2     -9.8      0.0     26.2      0.0
     0.0      0.0      0.0     -6.7      0.0     29.8
```

With the atoms clamped it is:

```
   322.9     68.4    106.8      0.0    -33.2      0.0
    68.4    300.9    133.2      0.0     32.4      0.0
   106.8    133.2    281.0      0.0     -9.7      0.0
     0.0      0.0      0.0    122.5      0.0     33.5
   -33.2     32.4     -9.7      0.0     90.0      0.0
     0.0      0.0      0.0     33.5      0.0     70.7
```

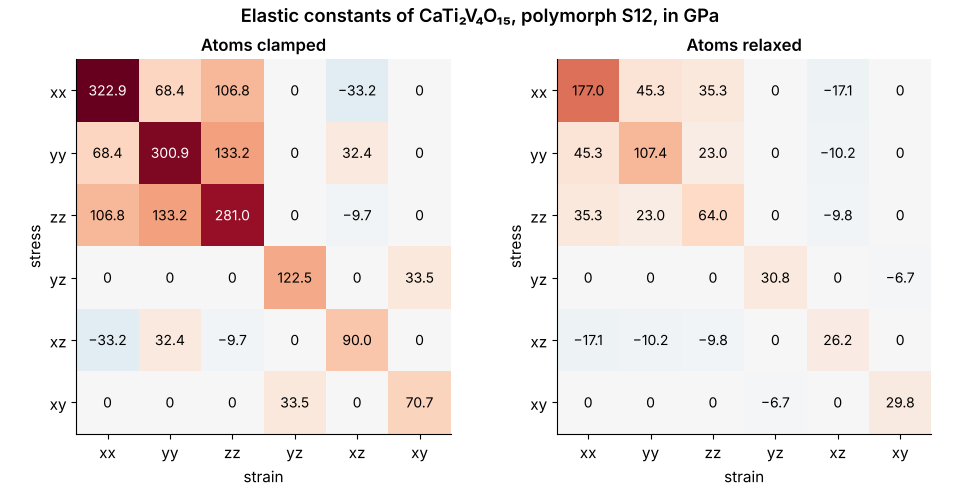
The elastic constants of polymorph S12 in GPa, with the atoms carried along by the strain (left) and after they relax (right). The atoms' own relaxation lowers the six diagonal constants by 45 to 77%.

The error bar of a constant is taken as the root of the summed squares of the fit's scatter, the change with the mesh and the change with the size of the strain, which is √(0.23² + 0.11² + 0.60²) = 0.65 GPa. A constant with an index of 1, 2 or 3 also has the noise in the pressure, which makes √(0.65² + 0.52²) = 0.83 GPa. It covers those alone, as far as the runs here test them. It leaves out the cutoff, the Fourier grids, the limit on forces, the stress left in the unstrained cell, the functional's error and the effect of temperature.

A crystal is mechanically stable if every strain costs energy, which needs all six eigenvalues to be positive in Kelvin's form, where each shear's row and column is multiplied by √2. They are 43.1, 47.2, 54.7, 74.1, 86.0 and 217.0 GPa. It is mechanically stable, since the tensor's least eigenvalue is 43.1 GPa, for a strain in the proportions ε₃ = 0.47, ε₅ = 1. This tests uniform strains only. The atoms relax within each strained cell's own size and symmetry, so an unstable vibration need not show.

### A polycrystal's moduli

The compliance is the tensor's inverse. In 1/TPa it is:

```
    6.99    -2.11    -2.67     0.00     2.76     0.00
   -2.11    10.91    -2.47     0.00     1.94     0.00
   -2.67    -2.47    18.63     0.00     4.25     0.00
    0.00     0.00     0.00    34.14     0.00     7.70
    2.76     1.94     4.25     0.00    42.37     0.00
    0.00     0.00     0.00     7.70     0.00    35.24
```

Voigt's bound gives every grain the same strain. With A = C₁₁ + C₂₂ + C₃₃ = 348.5, B = C₁₂ + C₁₃ + C₂₃ = 103.6 and D = C₄₄ + C₅₅ + C₆₆ = 86.8 GPa, the bulk modulus is (A + 2B)/9 = 61.7 GPa and the shear modulus (A − B + 3D)/15 = 33.7 GPa. Reuss's bound gives every grain the same stress. The same sums of the compliance are A′ = 36.52, B′ = -7.25 and D′ = 111.76 per TPa, so the bulk modulus is 1/(A′ + 2B′) = 45.4 GPa and the shear modulus 15/(4A′ − 4B′ + 3D′) = 29.4 GPa.

Hill's means of the two bounds are K = 53.6 GPa and G = 31.5 GPa. Young's modulus is then 9KG/(3K + G) = 79.1 GPa, and Poisson's ratio (3K − 2G)/(6K + 2G) = 0.254. The universal index of anisotropy comes from the ratios of the bounds, as 5 × 33.692/29.392 + 61.736/45.388 − 6 = 1.09, where an isotropic solid has 0. The bounds are so far apart that the means are only a rough guide.

Pugh's ratio K/G is 1.70. The larger it is, the more easily the crystal shears for its resistance to compression.

### How it depends on direction

Written with four indices, C_ijkl is the entry of Voigt's matrix, and S_ijkl is that of the compliance above, halved for each of its two pairs of indices that is a shear. Along a unit vector n, Young's modulus is 1/(S_ijkl n_i n_j n_k n_l), and the linear compressibility, by which a pressure shortens that direction, is S_ijkk n_i n_j. The shear modulus and Poisson's ratio also depend on a second direction at right angles, so the table has their ranges. The squares of the three sound speeds are the eigenvalues of C_ijkl n_j n_l over the density. The directions are those of the conventional cell.

| direction | Young's modulus (GPa) | linear compressibility (1/TPa) | shear modulus (GPa) | Poisson's ratio | sound speeds (km/s) |
| --- | --- | --- | --- | --- | --- |
| [1 0 0] | 143.1 | 2.21 | 23.6 to 28.4 | 0.30 to 0.38 | 2.80, 3.11, 7.62 |
| [0 1 0] | 91.7 | 6.34 | 23.6 to 37.1 | 0.12 to 0.30 | 2.77, 3.47, 5.90 |
| [0 0 1] | 70.0 | 6.43 | 29.0 to 36.3 | 0.23 to 0.32 | 3.22, 3.44, 6.05 |
| [1 1 0] | 114.8 | 2.66 | 24.0 to 33.5 | 0.26 to 0.44 | 2.80, 3.35, 7.36 |
| [1 0 1] | 59.2 | 10.51 | 23.7 to 30.6 | 0.08 to 0.30 | 2.77, 2.99, 5.97 |
| [1 0 −1] | 127.8 | 0.67 | 28.0 to 33.4 | 0.36 to 0.56 | 3.02, 3.35, 7.61 |
| [0 1 1] | 79.1 | 6.40 | 27.1 to 33.2 | 0.19 to 0.30 | 3.02, 3.48, 6.04 |
| [1 1 1] | 57.2 | 9.90 | 25.2 to 35.0 | 0.13 to 0.31 | 2.91, 3.27, 5.78 |
| [1 1 −1] | 120.3 | 1.00 | 26.5 to 37.2 | 0.29 to 0.59 | 2.95, 3.48, 7.48 |

Over all directions, given as Cartesian unit vectors, Young's modulus runs from 47.0 GPa along (0.45, 0.00, 0.89) to 150.3 GPa along (0.99, 0.00, -0.12), and the linear compressibility runs from 0.65 per TPa along (0.94, 0.00, -0.33) to 15.05 per TPa along (0.33, 0.00, 0.94). The shear modulus runs from 23.5 to 45.3 GPa, and Poisson's ratio from 0.07 to 0.60.

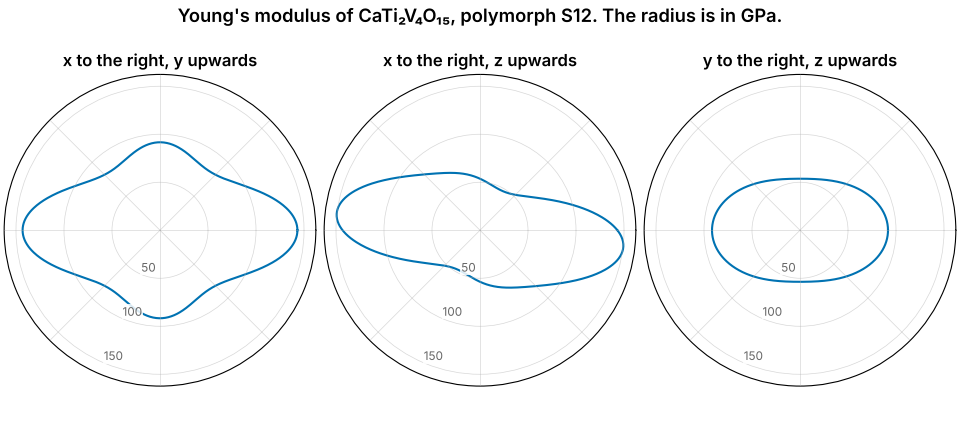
Young's modulus of polymorph S12 along each direction in the three Cartesian planes. An isotropic solid would give three equal circles. Over all directions, in these planes or not, it runs from 47.0 to 150.3 GPa.

### Sound and the Debye temperature

With the standard atomic masses, the cell's 579.56 u in 312.09 Å³ make a density ρ of 3.084 g/cm³. In a polycrystal the longitudinal speed is √((K + 4G/3)/ρ) = 5.568 km/s and the transverse √(G/ρ) = 3.198 km/s. With these as v_l and v_t, Debye's mean speed is v = [(2/v_t³ + 1/v_l³)/3]^(−1/3) = 3.552 km/s. Averaging the single crystal's own 1/v³ over directions gives 3.471 km/s instead. With 22 atoms in the cell, Debye's wave number is k_D = (6π² N/V)^(1/3) = 1.6101 per Å, and the Debye temperature is ħ k_D v/k_B = 437 K. It governs the lattice's heat capacity at low temperatures, and ignores the optical branches.

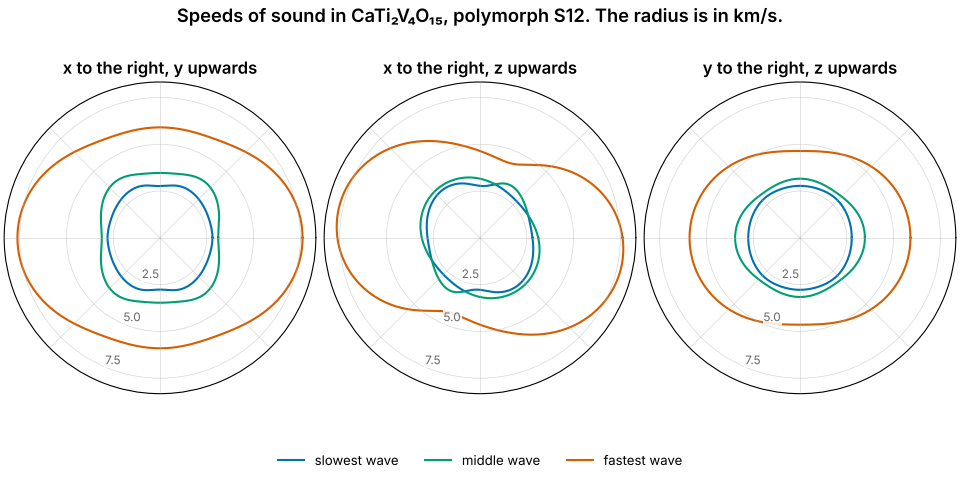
The phase speeds of the three sound waves of polymorph S12 along each direction in the three Cartesian planes. In these planes the slowest falls to 2.77 km/s, and the fastest reaches 7.71 km/s.

For error bars, the working above was repeated on 1,000 tensors. In each, every independent constant was shifted by a Gaussian draw with a standard deviation of 0.65 GPa. The noise in the pressure, 0.52 GPa, was drawn once for all the constants whose indices are both at most 3, and separately for each that has one such index. Half the range that holds the middle 68% of the results gives K = 53.6 ± 0.6 GPa, G = 31.5 ± 0.3 GPa, a Young's modulus of 79.1 ± 0.6 GPa, a Poisson's ratio of 0.254 ± 0.003, a longitudinal speed of 5.57 ± 0.02 km/s, a transverse speed of 3.20 ± 0.01 km/s and a Debye temperature of 437 ± 2 K. These leave out the uncertainty of Hill's mean itself, which the bounds put within ±8.2 GPa for K and ±2.1 GPa for G.

### Films

A film that is held to a substrate has an equal strain e in its plane and no stress on its faces. Its energy per volume is M e², where M is the plane's biaxial modulus, and its strain along the normal is proportional to e. The tensor gives these for the low-index planes:

| plane | biaxial modulus (GPa) | normal strain over e | energy at a misfit of 2% (meV/atom) |
| --- | --- | --- | --- |
| (1 0 0) | 108.8 | -0.61 | 3.9 |
| (0 1 0) | 134.1 | -0.64 | 4.7 |
| (0 0 1) | 154.1 | -0.80 | 5.5 |
| (1 1 0) | 113.9 | -0.78 | 4.0 |
| (1 0 1) | 157.2 | -1.01 | 5.6 |
| (1 0 −1) | 83.3 | -0.67 | 2.9 |
| (0 1 1) | 141.6 | -0.66 | 5.0 |
| (1 1 1) | 133.5 | -0.88 | 4.7 |
| (1 1 −1) | 116.4 | -0.59 | 4.1 |

### How far to trust it

These are the constants of a perfect crystal at 0 K without vibrations. Warming usually softens a crystal, and pores soften a polycrystal much more. No error bar here covers the functional's own error. The cell has no centre of inversion, so a strain may polarise it. These constants are at zero electric field, and the sound speeds leave out the stiffening that such a polarisation would bring.

## Compression and biaxial strain of CaTi2V4O15, polymorph S12

The elastic constants hold for small strains. These calculations go further, to see how the crystal stiffens under pressure, which of its bonds give way, and what it would cost to hold it to a substrate. They also follow its gap.

### The set-up

The settings and the unstrained structure are those of the elastic constants: VASP with plane waves up to 600 eV and r²SCAN+rVV10, in a cell of 22 atoms with a 4×3×2 k-mesh. There is no spin polarisation or spin–orbit coupling. Normal stresses first have the finite basis's offset taken off, which the strained cells put at 0.786 GPa, with tension positive, times the unstrained volume over the cell's own. The unstrained cell keeps a stress of -0.022 -0.028 -0.013 0.000 0.004 0.000 GPa, with tension positive and in the order xx, yy, zz, yz, xz, xy. All pressures, stresses and energies here are counted from the unstrained cell's. A gap is the least over the k-mesh and the two k-points at which an earlier k-mesh had its band edges, so an edge that moved elsewhere, or to another k-point that was equivalent before the strain, would be missed. The k-points are in the calculated cell's reciprocal vectors. A relaxation starts from a guess in the open learned potential PET-OMat, as far as that stays near the start, and DFT takes it to forces under 10 meV/Å, or 20 after eight points. One that doesn't get there may end by repeating its best geometry. For each point the listings have VASP's last cycle, its energy in eV and its stress, and then the largest force. The stress is in kbar, in the order xx, yy, zz, xy, yz, zx, and is positive in compression, so a tenth of the mean of the first three is a pressure in GPa. The unstrained cell's last point was:

```
DAV:  14    -0.254454345064E+03   -0.53260E-08   -0.56574E-08  1992   0.385E-03
   1 F= -.25445435E+03 E0= -.25445435E+03  d E =-.172264E-11
  in kB      -7.63857    -7.58006    -7.72404    -0.00000    -0.00000    -0.03613
```

The levels, in eV, are:

```
on the mesh  k = 0.0000 0.3333 0.0000  highest filled 0.9607  lowest empty 3.8995
on the mesh  k = 0.0000 0.0000 0.5000  highest filled 0.8278  lowest empty 3.8289
at an edge   k = 0.0000 0.5000 0.0000  highest filled 0.9779  lowest empty 3.8987
at an edge   k = 0.0000 0.0000 -0.5000  highest filled 0.8278  lowest empty 3.8290
```

The gap is 3.8289 − 0.9779 = 2.8510 eV.

### Under pressure

At each pressure the cell and the atoms relax to the least enthalpy, E + PV. The cell keeps its atoms and whatever symmetry it has, so a transition that needs a larger or less symmetric one would not show. Space groups are those found within 0.01 Å.

At a target of -1.50 GPa the points were:

```
point 1
DAV:  12    -0.254454344662E+03   -0.10992E-06   -0.59378E-06  2936   0.205E-02
   1 F= -.25445434E+03 E0= -.25445434E+03  d E =-.286428E-63
  in kB      -7.63736    -7.57781    -7.71965    -0.00000     0.00000    -0.03552
  largest force 3.1 meV/Å
point 2
DAV:  15    -0.254400843495E+03   -0.33811E-06   -0.45927E-06  2936   0.190E-02
   1 F= -.25440084E+03 E0= -.25440084E+03  d E =-.101951E-30
  in kB     -21.68516   -22.62994   -20.92508     0.00000     0.00000    -0.01325
  largest force 122.5 meV/Å
point 3
DAV:  14    -0.254375828757E+03   -0.43200E-06   -0.89920E-06  3120   0.278E-02
   1 F= -.25437583E+03 E0= -.25437583E+03  d E =-.105996E-19
  in kB     -27.91508   -26.49927   -23.80594     0.00000     0.00000     1.19697
  largest force 89.4 meV/Å
point 4
DAV:  13    -0.254397559379E+03    0.51662E-06   -0.84578E-06  3216   0.357E-02
   1 F= -.25439756E+03 E0= -.25439756E+03  d E =-.243730E-13
  in kB     -23.05354   -22.59334   -22.32104    -0.00000     0.00000     0.68061
  largest force 67.9 meV/Å
point 5
DAV:  13    -0.254405007553E+03    0.56201E-06   -0.58262E-06  3144   0.285E-02
   1 F= -.25440501E+03 E0= -.25440501E+03  d E =-.997734E-62
  in kB     -20.56286   -20.23519   -21.78630    -0.00000     0.00000    -0.70666
  largest force 72.6 meV/Å
point 6
DAV:  11    -0.254400952009E+03   -0.26902E-06   -0.10678E-05  3528   0.334E-02
   1 F= -.25440095E+03 E0= -.25440095E+03  d E =-.311192E-14
  in kB     -22.17672   -22.14864   -22.26149    -0.00000     0.00000     0.11943
  largest force 13.0 meV/Å
point 7
DAV:  10    -0.254399750637E+03    0.32657E-06   -0.61252E-06  3616   0.332E-02
   1 F= -.25439975E+03 E0= -.25439975E+03  d E =-.751088E-12
  in kB     -22.56426   -22.38354   -22.39740    -0.00000    -0.00000     0.05190
  largest force 21.3 meV/Å
point 8
DAV:  10    -0.254400680581E+03   -0.26106E-07   -0.19911E-06  2560   0.242E-02
   1 F= -.25440068E+03 E0= -.25440068E+03  d E =-.103725E-50
  in kB     -22.40476   -22.37339   -22.48062     0.00000     0.00000    -0.03406
  largest force 10.0 meV/Å
point 9
DAV:   8    -0.254400191378E+03   -0.25042E-06   -0.96019E-06  3880   0.447E-02
   1 F= -.25440019E+03 E0= -.25440019E+03  d E =-.186624E-47
  in kB     -22.44923   -22.41651   -22.47628     0.00000     0.00000    -0.05820
  largest force 11.4 meV/Å
```

The last point's cell, positions and forces are:

```
  volume of cell :      323.34
      direct lattice vectors                 reciprocal lattice vectors
    -0.000000000 -5.389041309 -0.000000000    -0.065542154 -0.185561762 -0.039091896
    -7.593910779  2.694520655 -0.058291597    -0.132055837 -0.000000000  0.048381721
    -2.902895610  2.694520655 -7.923329352     0.000971529  0.000000000 -0.126565513

 POSITION                                       TOTAL-FORCE (eV/Angst)
 -----------------------------------------------------------------------------------
     -7.53184      1.61761     -4.05562         0.002423     -0.001242     -0.002248
     -1.54038      0.28967     -0.37532         0.002928     -0.003128      0.004180
     -8.95643      0.28967     -7.60630        -0.002928     -0.003128     -0.004180
     -6.58607      2.58073     -6.52253         0.000769     -0.000264      0.003016
     -2.96497      1.61761     -3.92601        -0.002423     -0.001242      0.002248
     -2.86839     -1.09266     -3.43015         0.000423      0.000716     -0.002693
     -5.24840      0.16509     -3.99081         0.000000     -0.000684     -0.000000
     -3.91074     -2.80831     -1.45909        -0.000769     -0.000264     -0.003016
     -9.37331      2.62839     -5.87473         0.002251     -0.003061      0.002293
     -1.12349     -2.76066     -2.10689        -0.002251     -0.003061     -0.002293
     -4.05514     -1.58678     -5.84992        -0.003286     -0.000083     -0.000525
     -6.37518      0.99968     -1.52160        -0.001192      0.001169     -0.001849
     -7.62842     -1.09266     -4.55147        -0.000423      0.000716      0.002693
     -6.44166     -1.58678     -2.13170         0.003286     -0.000083      0.000525
     -4.12163      0.99968     -6.46002         0.001192      0.001169      0.001849
     -0.00000     -3.24186     -0.00000        -0.000000      0.000688     -0.000000
     -3.63186      0.03719     -4.77629         0.000532      0.000800      0.000179
     -6.86494      0.03719     -3.20533        -0.000532      0.000800     -0.000179
     -5.69497     -2.81697     -1.21015         0.006460      0.002550      0.009029
     -7.80215      2.77311     -5.26375        -0.001571      0.002543     -0.008403
     -4.80184      2.57207     -6.77147        -0.006460      0.002550     -0.009029
     -2.69465     -2.61593     -2.71787         0.001571      0.002543      0.008403
 -----------------------------------------------------------------------------------
    total drift:                                0.000130      0.012114      0.000126
```

The levels, in eV, are:

```
on the mesh  k = 0.0000 0.3333 0.0000  highest filled 0.6854  lowest empty 3.6022
on the mesh  k = 0.0000 0.0000 0.5000  highest filled 0.5787  lowest empty 3.5377
at an edge   k = 0.0000 0.5000 0.0000  highest filled 0.7012  lowest empty 3.5965
at an edge   k = 0.0000 0.0000 -0.5000  highest filled 0.5787  lowest empty 3.5380
```

The gap is 3.5377 − 0.7012 = 2.8365 eV.

At a target of 1.50 GPa the points were:

```
point 1
DAV:  12    -0.253742799540E+03    0.23533E-06   -0.75406E-06  3008   0.243E-02
   1 F= -.25374280E+03 E0= -.25374280E+03  d E =-.262541E-42
  in kB       2.46709    -4.39008    -1.98108    -0.00000    -0.00000    -2.25910
  largest force 473.8 meV/Å
point 2
DAV:  15    -0.254046556849E+03   -0.38685E-06   -0.67312E-06  3048   0.234E-02
   1 F= -.25404656E+03 E0= -.25404656E+03  d E =-.281183E-36
  in kB       3.68362     8.90271     6.62092    -0.00000     0.00000    -2.71797
  largest force 249.5 meV/Å
point 3
DAV:  15    -0.254218528947E+03   -0.34106E-06   -0.65022E-06  3096   0.244E-02
   1 F= -.25421853E+03 E0= -.25421853E+03  d E =-.813295E-58
  in kB      -4.59048    -1.90118    -4.40441    -0.00000    -0.00000     1.36975
  largest force 280.9 meV/Å
point 4
DAV:  15    -0.254314802882E+03    0.24233E-07   -0.50489E-06  2904   0.252E-02
   1 F= -.25431480E+03 E0= -.25431480E+03  d E =-.276456E-14
  in kB       2.20191     3.72114     0.57126    -0.00000     0.00000    -0.74802
  largest force 183.1 meV/Å
point 5
DAV:  15    -0.254378921163E+03   -0.41385E-06   -0.58551E-06  2888   0.233E-02
   1 F= -.25437892E+03 E0= -.25437892E+03  d E =-.838699E-41
  in kB       3.69484     5.42212    -2.96978     0.00000     0.00000     1.03507
  largest force 137.3 meV/Å
point 6
DAV:  15    -0.254397519211E+03   -0.39625E-06   -0.81147E-06  3088   0.272E-02
   1 F= -.25439752E+03 E0= -.25439752E+03  d E =-.213705E-20
  in kB       3.41435     2.77115     2.97119     0.00000     0.00000     1.34337
  largest force 265.7 meV/Å
point 7
DAV:  13    -0.254385662956E+03   -0.74638E-06   -0.56343E-06  3176   0.242E-02
   1 F= -.25438566E+03 E0= -.25438566E+03  d E =-.673151E-30
  in kB      12.20280    12.65415    15.84402    -0.00000     0.00000     1.14456
  largest force 165.7 meV/Å
point 8
DAV:  13    -0.254385500276E+03    0.20960E-06   -0.53302E-06  3064   0.244E-02
   1 F= -.25438550E+03 E0= -.25438550E+03  d E =-.617776E-24
  in kB       9.73069    10.25822     7.85055    -0.00000     0.00000    -2.91217
  largest force 299.9 meV/Å
point 9
DAV:  13    -0.254398710820E+03    0.37569E-07   -0.52766E-06  3040   0.257E-02
   1 F= -.25439871E+03 E0= -.25439871E+03  d E =-.703967E-18
  in kB       6.92984     7.54634     8.77151     0.00000     0.00000     1.06960
  largest force 54.0 meV/Å
point 10
DAV:  11    -0.254404379266E+03    0.13828E-06   -0.38924E-06  2872   0.281E-02
   1 F= -.25440438E+03 E0= -.25440438E+03  d E =-.149085E-15
  in kB       7.16838     7.15199     6.86886    -0.00000     0.00000    -0.27425
  largest force 31.8 meV/Å
point 11
DAV:  10    -0.254405755500E+03    0.63761E-06   -0.96982E-06  3440   0.417E-02
   1 F= -.25440576E+03 E0= -.25440576E+03  d E =-.110569E-12
  in kB       6.31011     6.48504     6.94039    -0.00000     0.00000     0.24037
  largest force 35.9 meV/Å
point 12
DAV:   9    -0.254409250292E+03    0.94373E-06   -0.43712E-06  3048   0.381E-02
   1 F= -.25440925E+03 E0= -.25440925E+03  d E =-.503403E-12
  in kB       6.63853     6.61033     6.80172    -0.00000     0.00000     0.33755
  largest force 34.2 meV/Å
point 13
DAV:   8    -0.254408660823E+03   -0.10629E-05   -0.63673E-06  3280   0.346E-02
   1 F= -.25440866E+03 E0= -.25440866E+03  d E =-.858461E-12
  in kB       7.11638     7.06483     7.01110    -0.00000     0.00000    -0.17579
  largest force 24.9 meV/Å
point 14
DAV:   9    -0.254408460291E+03    0.30970E-06   -0.47994E-06  3296   0.218E-02
   1 F= -.25440846E+03 E0= -.25440846E+03  d E =-.682963E-11
  in kB       6.95296     7.36032     7.26080    -0.00000     0.00000     0.05074
  largest force 13.6 meV/Å
```

The last point's cell, positions and forces are:

```
  volume of cell :      302.45
      direct lattice vectors                 reciprocal lattice vectors
     0.000000000 -5.287221352 -0.000000000    -0.066529029 -0.189135263 -0.041646296
    -7.544338242  2.643610676  0.046042410    -0.132253168 -0.000000000  0.048593604
    -2.779719136  2.643610676 -7.565330277    -0.000804889  0.000000000 -0.131886196

 POSITION                                       TOTAL-FORCE (eV/Angst)
 -----------------------------------------------------------------------------------
     -7.40753      1.66031     -3.75828         0.002042     -0.007159      0.009212
     -1.59607      0.26304     -0.49343         0.003990      0.003022     -0.005943
     -8.72799      0.26304     -7.02585        -0.003990      0.003022      0.005943
     -6.56235      2.51094     -6.32540        -0.002216      0.001302      0.001730
     -2.91652      1.66031     -3.76101        -0.002042     -0.007159     -0.009212
     -2.81159     -0.99901     -3.15700        -0.003497      0.004288     -0.001284
     -5.16203      0.22341     -3.75964         0.000000     -0.001640     -0.000000
     -3.76170     -2.77628     -1.19389         0.002216      0.001302     -0.001730
     -9.30596      2.59202     -5.52005         0.000234      0.001069     -0.003438
     -1.01809     -2.69520     -1.99924        -0.000234      0.001069      0.003438
     -4.01670     -1.60682     -5.57910         0.003451      0.001892      0.005479
     -6.22545      0.92729     -1.26732        -0.003198      0.001516      0.001923
     -7.51247     -0.99901     -4.36229         0.003497      0.004288      0.001284
     -6.30736     -1.60682     -1.94018        -0.003451      0.001892     -0.005479
     -4.09861      0.92729     -6.25197         0.003198      0.001516     -0.001923
      0.00000     -3.27442     -0.00000         0.000000      0.006796      0.000000
     -3.57091      0.04513     -4.55584        -0.010203     -0.002383      0.008565
     -6.75315      0.04513     -2.96345         0.010203     -0.002383     -0.008565
     -5.54656     -2.79534     -0.97397         0.006509     -0.006245     -0.010234
     -7.70479      2.74600     -5.00708        -0.006899      0.000121     -0.007852
     -4.77750      2.49188     -6.54532        -0.006509     -0.006245      0.010234
     -2.61927     -2.54122     -2.51220         0.006899      0.000121      0.007852
 -----------------------------------------------------------------------------------
    total drift:                                0.000019     -0.016060      0.000129
```

The levels, in eV, are:

```
on the mesh  k = 0.0000 0.3333 0.0000  highest filled 1.2177  lowest empty 4.1768
on the mesh  k = 0.0000 0.0000 0.5000  highest filled 1.0654  lowest empty 4.1040
at an edge   k = 0.0000 0.5000 0.0000  highest filled 1.2356  lowest empty 4.1833
at an edge   k = 0.0000 0.0000 -0.5000  highest filled 1.0653  lowest empty 4.1041
```

The gap is 4.1040 − 1.2356 = 2.8684 eV.

At a target of 3.00 GPa the points were:

```
point 1
DAV:  12    -0.253638513254E+03    0.11070E-07   -0.69217E-06  2992   0.218E-02
   1 F= -.25363851E+03 E0= -.25363851E+03  d E =-.340214E-14
  in kB      13.74435     7.22696     5.72632    -0.00000     0.00000    -1.23289
  largest force 501.8 meV/Å
point 2
DAV:  15    -0.253942241702E+03   -0.44991E-07   -0.59775E-06  3016   0.242E-02
   1 F= -.25394224E+03 E0= -.25394224E+03  d E =-.395996E-47
  in kB      17.71050    22.91204    20.17136     0.00000     0.00000    -2.92557
  largest force 249.8 meV/Å
point 3
DAV:  15    -0.254136912701E+03    0.47476E-08   -0.54094E-06  3032   0.235E-02
   1 F= -.25413691E+03 E0= -.25413691E+03  d E =-.905693E-15
  in kB       9.41569    13.15580     9.17037     0.00000     0.00000     1.25278
  largest force 290.7 meV/Å
point 4
DAV:  15    -0.254245594989E+03    0.10905E-06   -0.59474E-06  2992   0.281E-02
   1 F= -.25424559E+03 E0= -.25424559E+03  d E =-.651367E-61
  in kB      17.17774    18.16360    16.38304     0.00000     0.00000    -1.21762
  largest force 171.7 meV/Å
point 5
DAV:  15    -0.254257210594E+03   -0.53266E-06   -0.81695E-06  3160   0.247E-02
   1 F= -.25425721E+03 E0= -.25425721E+03  d E =-.449828E-32
  in kB      15.56708    17.87625    15.00860     0.00000    -0.00000     2.79062
  largest force 196.7 meV/Å
point 6
DAV:  13    -0.254261773577E+03   -0.82127E-07   -0.39369E-06  2960   0.248E-02
   1 F= -.25426177E+03 E0= -.25426177E+03  d E =-.106923E-34
  in kB      24.01862    24.52687    27.93156    -0.00000    -0.00000     2.79672
  largest force 241.5 meV/Å
point 7
DAV:  14    -0.254259969450E+03   -0.40039E-06   -0.66779E-06  3416   0.269E-02
   1 F= -.25425997E+03 E0= -.25425997E+03  d E =-.397393E-25
  in kB      25.09889    23.78361    23.45847     0.00000     0.00000    -3.02816
  largest force 197.5 meV/Å
point 8
DAV:  14    -0.254279584798E+03   -0.15430E-06   -0.29078E-06  2688   0.237E-02
   1 F= -.25427958E+03 E0= -.25427958E+03  d E =-.237238E-20
  in kB      22.01158    21.53008    22.53789    -0.00000    -0.00000     0.31720
  largest force 78.1 meV/Å
point 9
DAV:  11    -0.254287309000E+03   -0.57699E-06   -0.10986E-05  3392   0.420E-02
   1 F= -.25428731E+03 E0= -.25428731E+03  d E =-.112823E-15
  in kB      20.33277    20.61028    19.67785     0.00000     0.00000     0.11045
  largest force 72.1 meV/Å
point 10
DAV:  10    -0.254287411732E+03    0.33541E-06   -0.31021E-06  2792   0.331E-02
   1 F= -.25428741E+03 E0= -.25428741E+03  d E =-.741512E-17
  in kB      21.57536    22.00066    21.86248     0.00000    -0.00000     0.16667
  largest force 60.3 meV/Å
point 11
DAV:   9    -0.254284881151E+03   -0.92858E-06   -0.75302E-06  3712   0.442E-02
   1 F= -.25428488E+03 E0= -.25428488E+03  d E =-.223798E-16
  in kB      22.55587    22.37909    23.12191     0.00000    -0.00000    -0.35810
  largest force 32.7 meV/Å
point 12
DAV:  10    -0.254291078165E+03    0.15563E-06   -0.34798E-06  2760   0.266E-02
   1 F= -.25429108E+03 E0= -.25429108E+03  d E =-.214866E-15
  in kB      21.43129    21.22075    21.70462    -0.00000    -0.00000     0.14975
  largest force 13.6 meV/Å
```

The last point's cell, positions and forces are:

```
  volume of cell :      294.07
      direct lattice vectors                 reciprocal lattice vectors
    -0.000000017 -5.239731776 -0.000000011    -0.066831621 -0.190849464 -0.042576278
    -7.528375958  2.619865912  0.073598888    -0.132351877  0.000000000  0.048985966
    -2.749283101  2.619865912 -7.428102480    -0.001311365  0.000000000 -0.134138522

 POSITION                                       TOTAL-FORCE (eV/Angst)
 -----------------------------------------------------------------------------------
     -7.39169      1.67243     -3.64884        -0.000386      0.006130      0.000214
     -1.61360      0.25577     -0.53471        -0.000247      0.000363      0.004015
     -8.66406      0.25577     -6.81979         0.000247      0.000363     -0.004015
     -6.56819      2.46061     -6.25498        -0.000935      0.001585      0.008398
     -2.88597      1.67243     -3.70566         0.000386      0.006130     -0.000214
     -2.82178     -0.96322     -3.04828         0.002029     -0.010330      0.008565
     -5.13883      0.29606     -3.67725        -0.000000     -0.008703     -0.000000
     -3.70947     -2.77912     -1.09953         0.000935      0.001585     -0.008398
     -9.29406      2.58097     -5.39216        -0.002229     -0.001567      0.000536
     -0.98360     -2.65876     -1.96234         0.002229     -0.001567     -0.000536
     -4.02595     -1.61218     -5.46670         0.001656      0.002833      0.000154
     -6.18078      0.89515     -1.17570        -0.000528      0.011591      0.002748
     -7.45588     -0.96322     -4.30622        -0.002029     -0.010330     -0.008565
     -6.25171     -1.61218     -1.88780        -0.001656      0.002833     -0.000154
     -4.09687      0.89515     -6.17881         0.000528      0.011591     -0.002748
     -0.00000     -3.28722     -0.00000        -0.000000     -0.010998     -0.000000
     -3.56104      0.04899     -4.47115        -0.009760      0.003676      0.006008
     -6.71662      0.04899     -2.88335         0.009760      0.003676     -0.006008
     -5.49439     -2.78601     -0.89769         0.003608     -0.009507     -0.003781
     -7.68174      2.72683     -4.91774         0.005423      0.005077     -0.008610
     -4.78327      2.45372     -6.45681        -0.003608     -0.009507      0.003781
     -2.59592     -2.51290     -2.43677        -0.005423      0.005077      0.008610
 -----------------------------------------------------------------------------------
    total drift:                                0.000061     -0.017064      0.000010
```

The levels, in eV, are:

```
on the mesh  k = 0.0000 0.3333 0.0000  highest filled 1.4557  lowest empty 4.4276
on the mesh  k = 0.0000 0.0000 0.5000  highest filled 1.2975  lowest empty 4.3651
at an edge   k = 0.0000 0.5000 0.0000  highest filled 1.4734  lowest empty 4.4470
at an edge   k = 0.0000 0.0000 -0.5000  highest filled 1.2975  lowest empty 4.3651
```

The gap is 4.3651 − 1.4734 = 2.8917 eV.

At a target of 5.00 GPa the points were:

```
point 1
DAV:  12    -0.253562208633E+03   -0.41960E-06   -0.76603E-06  3032   0.225E-02
   1 F= -.25356221E+03 E0= -.25356221E+03  d E =-.528997E-42
  in kB      25.96930    23.83571    22.80304    -0.00000     0.00000     3.91883
  largest force 464.6 meV/Å
point 2
DAV:  15    -0.253848180662E+03   -0.52413E-06   -0.85048E-06  3096   0.252E-02
   1 F= -.25384818E+03 E0= -.25384818E+03  d E =-.126469E-37
  in kB      35.95762    40.14615    36.05929    -0.00000     0.00000    -1.18314
  largest force 258.6 meV/Å
point 3
DAV:  15    -0.253948957377E+03   -0.33493E-06   -0.68210E-06  3112   0.241E-02
   1 F= -.25394896E+03 E0= -.25394896E+03  d E =-.379934E-11
  in kB      30.19982    30.99142    32.24838    -0.00000     0.00000     1.51477
  largest force 306.5 meV/Å
point 4
DAV:  15    -0.253921366051E+03   -0.18789E-06   -0.71626E-06  3088   0.307E-02
   1 F= -.25392137E+03 E0= -.25392137E+03  d E =-.280681E-63
  in kB      44.28762    38.82852    42.42191    -0.00000     0.00000    -6.91005
  largest force 418.9 meV/Å
point 5
DAV:  15    -0.253957224649E+03   -0.62924E-06   -0.50165E-06  2928   0.242E-02
   1 F= -.25395722E+03 E0= -.25395722E+03  d E =-.589718E-63
  in kB      46.11489    47.44414    47.10327    -0.00000     0.00000     0.11362
  largest force 123.6 meV/Å
point 6
DAV:  13    -0.254028497301E+03   -0.18952E-06   -0.40692E-06  2928   0.258E-02
   1 F= -.25402850E+03 E0= -.25402850E+03  d E =-.197917E-11
  in kB      40.31514    40.12975    40.39127    -0.00000     0.00000     1.08085
  largest force 102.7 meV/Å
point 7
DAV:  11    -0.254022417579E+03    0.12391E-06   -0.83965E-06  3584   0.391E-02
   1 F= -.25402242E+03 E0= -.25402242E+03  d E =-.167711E-51
  in kB      40.98682    41.27034    40.38677    -0.00000     0.00000    -0.50482
  largest force 70.8 meV/Å
point 8
DAV:  10    -0.254029795913E+03   -0.51602E-06   -0.64386E-06  3304   0.378E-02
   1 F= -.25402980E+03 E0= -.25402980E+03  d E =-.552099E-52
  in kB      41.05695    41.23614    41.69055    -0.00000     0.00000     0.06251
  largest force 28.9 meV/Å
point 9
DAV:   9    -0.254034107021E+03   -0.10033E-06   -0.47198E-06  3280   0.284E-02
   1 F= -.25403411E+03 E0= -.25403411E+03  d E =-.485947E-52
  in kB      41.39297    41.60226    41.71994    -0.00000     0.00000     0.21788
  largest force 22.1 meV/Å
point 10
DAV:   8    -0.254032675734E+03   -0.26751E-06   -0.64975E-06  3288   0.383E-02
   1 F= -.25403268E+03 E0= -.25403268E+03  d E =-.278248E-50
  in kB      41.53352    41.61827    41.59179    -0.00000     0.00000     0.04043
  largest force 7.2 meV/Å
```

The last point's cell, positions and forces are:

```
  volume of cell :      283.81
      direct lattice vectors                 reciprocal lattice vectors
     0.000000000 -5.173242456 -0.000000000    -0.067040004 -0.193302365 -0.043506780
    -7.510059635  2.586621228  0.079859536    -0.132624360 -0.000000000  0.049876895
    -2.736337284  2.586621228 -7.276013871    -0.001455649  0.000000000 -0.136890456

 POSITION                                       TOTAL-FORCE (eV/Angst)
 -----------------------------------------------------------------------------------
     -7.40811      1.68275     -3.54233         0.001558     -0.000511      0.003465
     -1.62509      0.24655     -0.57723        -0.000041      0.000512     -0.000698
     -8.62130      0.24655     -6.61892         0.000041      0.000512      0.000698
     -6.58983      2.37488     -6.18926         0.001063     -0.000313      0.004559
     -2.83828      1.68275     -3.65382        -0.001558     -0.000511     -0.003465
     -2.86944     -0.92279     -2.92008         0.002967      0.001620     -0.000051
     -5.12320      0.43319     -3.59808         0.000000     -0.006585     -0.000000
     -3.65656     -2.79836     -1.00690        -0.001063     -0.000313     -0.004559
     -9.29662      2.56502     -5.27241         0.000282      0.001413      0.002923
     -0.94978     -2.60822     -1.92375        -0.000282      0.001413     -0.002923
     -4.06311     -1.61093     -5.33565         0.000426      0.001692      0.002053
     -6.14423      0.85542     -1.09324        -0.000170      0.000010     -0.002003
     -7.37696     -0.92279     -4.27607        -0.002967      0.001620      0.000051
     -6.18329     -1.61093     -1.86050        -0.000426      0.001692     -0.002053
     -4.10217      0.85542     -6.10291         0.000170      0.000010      0.002003
      0.00000     -3.29609     -0.00000        -0.000000      0.003870      0.000000
     -3.56634      0.05436     -4.37491        -0.002701      0.002312     -0.002771
     -6.68005      0.05436     -2.82124         0.002701      0.002312      0.002771
     -5.44112     -2.77202     -0.83843         0.000121      0.000259     -0.004083
     -7.67200      2.69397     -4.83950         0.003082     -0.005637     -0.003279
     -4.80528      2.40122     -6.35772        -0.000121      0.000259      0.004083
     -2.57440     -2.47927     -2.35666        -0.003082     -0.005637      0.003279
 -----------------------------------------------------------------------------------
    total drift:                                0.000067     -0.000413      0.000039
```

The levels, in eV, are:

```
on the mesh  k = 0.0000 0.3333 0.0000  highest filled 1.7677  lowest empty 4.7562
on the mesh  k = 0.0000 0.0000 0.5000  highest filled 1.6330  lowest empty 4.7201
at an edge   k = 0.0000 0.5000 0.0000  highest filled 1.7830  lowest empty 4.7908
at an edge   k = 0.0000 0.0000 -0.5000  highest filled 1.6329  lowest empty 4.7204
```

The gap is 4.7201 − 1.7830 = 2.9371 eV.

At a target of 10.00 GPa the points were:

```
point 1
DAV:  13    -0.252952818900E+03   -0.55209E-06   -0.53013E-06  2848   0.201E-02
   1 F= -.25295282E+03 E0= -.25295282E+03  d E =-.722120E-36
  in kB      67.48161    72.86610    64.01893     0.00000    -0.00000     6.62281
  largest force 393.8 meV/Å
point 2
DAV:  16    -0.253151051767E+03   -0.44639E-06   -0.63203E-06  3008   0.208E-02
   1 F= -.25315105E+03 E0= -.25315105E+03  d E =-.124660E-15
  in kB      84.91863    81.69725    69.92801    -0.00000     0.00000    -3.42922
  largest force 737.2 meV/Å
point 3
DAV:  15    -0.252983325244E+03   -0.57556E-06   -0.44538E-06  2992   0.196E-02
   1 F= -.25298333E+03 E0= -.25298333E+03  d E =-.780427E-65
  in kB      96.52353    94.65153   100.92299    -0.00000    -0.00000    -0.61786
  largest force 372.6 meV/Å
point 4
DAV:  14    -0.253029519349E+03   -0.40868E-06   -0.50502E-06  2912   0.244E-02
   1 F= -.25302952E+03 E0= -.25302952E+03  d E =-.579356E-14
  in kB      93.96516    96.35887    94.76777     0.00000    -0.00000     1.48374
  largest force 138.0 meV/Å
point 5
DAV:  12    -0.253080786018E+03    0.95577E-07   -0.95507E-06  3312   0.346E-02
   1 F= -.25308079E+03 E0= -.25308079E+03  d E =-.858241E-45
  in kB      88.18691    87.78443    87.06490     0.00000     0.00000    -0.63767
  largest force 43.4 meV/Å
point 6
DAV:  11    -0.253065022166E+03   -0.46657E-06   -0.32872E-06  2808   0.250E-02
   1 F= -.25306502E+03 E0= -.25306502E+03  d E =-.142832E-42
  in kB      91.24073    90.99859    90.93325    -0.00000     0.00000    -0.06038
  largest force 34.7 meV/Å
point 7
DAV:  10    -0.253047914635E+03   -0.32344E-06   -0.46579E-06  3040   0.339E-02
   1 F= -.25304791E+03 E0= -.25304791E+03  d E =-.230360E-41
  in kB      91.91684    92.10432    91.91390     0.00000     0.00000    -0.01576
  largest force 22.1 meV/Å
point 8
DAV:   9    -0.253064413824E+03    0.91484E-06   -0.59635E-06  3224   0.338E-02
   1 F= -.25306441E+03 E0= -.25306441E+03  d E =-.707099E-39
  in kB      90.42182    90.47390    90.39255     0.00000     0.00000    -0.03375
  largest force 12.2 meV/Å
point 9
DAV:   8    -0.253058989146E+03   -0.70002E-06   -0.15201E-06  2480   0.262E-02
   1 F= -.25305899E+03 E0= -.25305899E+03  d E =-.162011E-37
  in kB      91.03094    91.10918    90.87916     0.00000     0.00000    -0.03241
  largest force 5.9 meV/Å
```

The last point's cell, positions and forces are:

```
  volume of cell :      262.71
      direct lattice vectors                 reciprocal lattice vectors
    -0.000000017 -5.027685342 -0.000000011    -0.067170101 -0.198898684 -0.045029954
    -7.464898519  2.513842696  0.031489847    -0.133737546  0.000000000  0.052804042
    -2.759106270  2.513842696 -6.988027553    -0.000602656  0.000000000 -0.142863948

 POSITION                                       TOTAL-FORCE (eV/Angst)
 -----------------------------------------------------------------------------------
     -7.46584      1.69798     -3.39651        -0.001126      0.002489     -0.001041
     -1.61645      0.21382     -0.64885         0.000327      0.000971      0.000134
     -8.60755      0.21382     -6.30769        -0.000327      0.000971     -0.000134
     -6.65700      2.19129     -6.09313         0.001235      0.000607      0.001115
     -2.75816      1.69798     -3.56003         0.001126      0.002489      0.001041
     -3.00900     -0.84486     -2.68092        -0.000167     -0.001054      0.000100
     -5.11200      0.73199     -3.47827        -0.000000     -0.000043     -0.000000
     -3.56701     -2.83640     -0.86341        -0.001235      0.000607     -0.001115
     -9.32515      2.52601     -5.10293         0.000368      0.002370      0.001533
     -0.89885     -2.50168     -1.85361        -0.000368      0.002370     -0.001533
     -4.16639     -1.59960     -5.08334         0.000100     -0.000850      0.000905
     -6.07742      0.76690     -1.00220        -0.000272     -0.000235      0.000423
     -7.21500     -0.84486     -4.27562         0.000167     -0.001054     -0.000100
     -6.05762     -1.59960     -1.87320        -0.000100     -0.000850     -0.000905
     -4.14659      0.76690     -5.95433         0.000272     -0.000235     -0.000423
     -0.00000     -3.30015     -0.00000         0.000000      0.002480      0.000000
     -3.61233      0.07246     -4.18721        -0.002607     -0.000000     -0.003010
     -6.61168      0.07246     -2.76933         0.002607     -0.000000      0.003010
     -5.34934     -2.73695     -0.79450         0.002059     -0.002634     -0.004585
     -7.68237      2.62767     -4.73980        -0.004771     -0.002881      0.002053
     -4.87466      2.29074     -6.16203        -0.002059     -0.002634      0.004585
     -2.54164     -2.40002     -2.21674         0.004771     -0.002881     -0.002053
 -----------------------------------------------------------------------------------
    total drift:                                0.000076     -0.001891      0.000079
```

The levels, in eV, are:

```
on the mesh  k = 0.0000 0.0000 0.0000  highest filled 2.5700  lowest empty 5.5416
on the mesh  k = 0.0000 0.3333 0.0000  highest filled 2.5066  lowest empty 5.5373
at an edge   k = 0.0000 0.5000 0.0000  highest filled 2.4965  lowest empty 5.5508
at an edge   k = 0.0000 0.0000 -0.5000  highest filled 2.4771  lowest empty 5.5385
```

The gap is 5.5373 − 2.5700 = 2.9673 eV.

Together, the points are:

| pressure (GPa) | volume (Å³/atom) | energy (meV/atom) | a, b, c (Å) | space group | gap (eV) | Ca–O (Å) | Ti–O (Å) | V–O (Å) |
| --- | --- | --- | --- | --- | --- | --- | --- | --- |
| -1.507 | 14.697 | 2.46 | 15.1883, 5.3890, 9.1578 | C2 | 2.837 | 2.4803 | 1.9587 | 1.7138 |
| 0.000 | 14.186 | 0.00 | 15.1307, 5.3375, 9.0631 | C2 | 2.851 | 2.4490 | 1.9502 | 1.7113 |
| 1.509 | 13.748 | 2.09 | 15.0890, 5.2872, 8.9797 | C2 | 2.868 | 2.4247 | 1.9431 | 1.7089 |
| 2.958 | 13.367 | 7.42 | 15.0575, 5.2397, 8.8947 | C2 | 2.892 | 2.4052 | 1.9372 | 1.7072 |
| 5.001 | 12.901 | 19.17 | 15.0210, 5.1732, 8.7691 | C2 | 2.937 | 2.3824 | 1.9311 | 1.7046 |
| 10.013 | 11.941 | 63.43 | 14.9299, 5.0277, 8.4509 | C2 | 2.967 | 2.3365 | 1.9218 | 1.7001 |

By 10.01 GPa the crystal's lengths have changed by -5.58% on average, and its mean bond lengths by -4.59% for Ca–O, -1.46% for Ti–O and -0.65% for V–O. The columns of bonds follow the same pairs of atoms at every pressure, those that at rest are within 1.2 times an atom's nearest distance and under 1 Å longer than the sum of the covalent radii, or else under 1.1 times that sum, counting only a cation's distances to anions.

The Birch–Murnaghan equation of third order is P = (3K/2)(x⁷ − x⁵)[1 + (3/4)(K′ − 4)(x² − 1)], with x = (V₀/V)^(1/3). With V₀ held at 14.186 Å³/atom, a fit to 6 points gives K = 45.8 ± 0.3 GPa and K′ = 2.90 ± 0.07, where the error bars are the standard errors of the fit. It returns the pressures -1.540 0.000 1.503 2.964 4.975 10.020 GPa, and misses none by more than 0.032. The same equation fitted to the energies, with V₀ free, gives V₀ = 14.192 Å³/atom, K = 46.7 GPa and K′ = 2.63. A single crystal under pressure has the same stress everywhere, so K should equal Reuss's bound from the elastic tensor, which is 45.4 GPa.

The parabola through the three points nearest to zero pressure gives the gap a slope of +10.6 ± 5.2 meV/GPa. Against the logarithm of the volume the slope, which is the gap's deformation potential, is -0.49 ± 0.22 eV. The error bar is the largest change as further points join the fit.

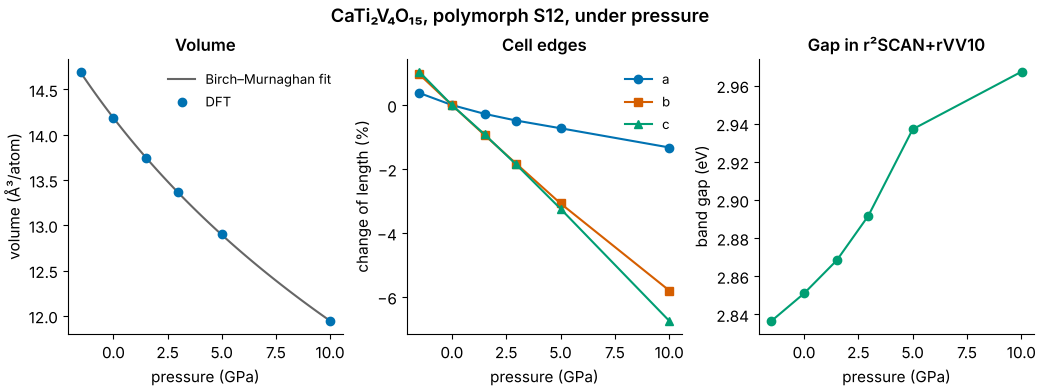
The volume of polymorph S12 against pressure (left), and the change in its cell's edges (middle) and its gap in DFT (right). That is the conventional C2 cell of these runs, whose a, b and c at rest are 15.13, 5.34 and 9.06 Å. At 10.01 GPa the volume is 15.8% smaller than at rest.

### As a strained film

The (0 0 1) planes are the lattice's most widely spaced, with the normal (0.00, 0.00, 1.00), and are the one orientation tried for a film. That plane is stretched or squeezed equally in all directions, as a substrate would hold it, with a positive misfit for a stretch, while the atoms, the thickness and the tilt of the cell's third axis relax. The cell is bulk crystal, with no surface or interface.

At a misfit of -3.0% the points were:

```
point 1
DAV:  11    -0.253735074148E+03   -0.25387E-06   -0.87674E-06  3296   0.297E-02
   1 F= -.25373507E+03 E0= -.25373507E+03  d E =-.405458E-52
  in kB     127.30639   118.85571    75.96663    -0.00000     0.00000    -0.34961
  largest force 1208.0 meV/Å
point 2
DAV:  14    -0.254140303896E+03   -0.74718E-06   -0.69454E-06  3080   0.232E-02
   1 F= -.25414030E+03 E0= -.25414030E+03  d E =-.113610E-15
  in kB      62.55696    48.48060     5.92929     0.00000     0.00000    -3.38059
  largest force 212.2 meV/Å
point 3
DAV:  15    -0.254151431025E+03    0.10450E-06   -0.40040E-06  2856   0.213E-02
   1 F= -.25415143E+03 E0= -.25415143E+03  d E =-.282661E-35
  in kB      49.91367    23.45132    -7.63705     0.00000     0.00000    -1.52294
  largest force 184.7 meV/Å
point 4
DAV:  15    -0.254130012039E+03   -0.36704E-07   -0.24320E-06  2608   0.228E-02
   1 F= -.25413001E+03 E0= -.25413001E+03  d E =-.230246E-21
  in kB      37.04925    22.83237   -19.80063    -0.00000     0.00000     2.20853
  largest force 255.6 meV/Å
point 5
DAV:  14    -0.254178343527E+03   -0.41015E-06   -0.63884E-06  3208   0.250E-02
   1 F= -.25417834E+03 E0= -.25417834E+03  d E =-.177101E-32
  in kB      48.46354    27.91947    -4.89036     0.00000     0.00000    -0.48841
  largest force 50.4 meV/Å
point 6
DAV:  12    -0.254181642237E+03   -0.22843E-06   -0.44830E-06  2944   0.241E-02
   1 F= -.25418164E+03 E0= -.25418164E+03  d E =-.198853E-29
  in kB      48.05042    29.48620    -6.94695    -0.00000     0.00000    -0.90961
  largest force 45.5 meV/Å
point 7
DAV:  12    -0.254182514064E+03    0.49398E-06   -0.30195E-06  2808   0.276E-02
   1 F= -.25418251E+03 E0= -.25418251E+03  d E =-.125521E-29
  in kB      47.21128    28.38427    -8.07442    -0.00000     0.00000    -0.71869
  largest force 29.4 meV/Å
point 8
DAV:  12    -0.254181153630E+03   -0.13537E-06   -0.44324E-06  2992   0.331E-02
   1 F= -.25418115E+03 E0= -.25418115E+03  d E =-.278370E-25
  in kB      46.76447    28.25275    -8.78028    -0.00000     0.00000     0.00817
  largest force 43.0 meV/Å
point 9
DAV:  11    -0.254183187762E+03   -0.46990E-06   -0.77096E-06  3320   0.319E-02
   1 F= -.25418319E+03 E0= -.25418319E+03  d E =-.269025E-27
  in kB      47.40243    28.63842    -7.91187     0.00000     0.00000    -0.45637
  largest force 13.4 meV/Å
```

The last point's cell, positions and forces are:

```
  volume of cell :      301.82
      direct lattice vectors                 reciprocal lattice vectors
     0.000000000 -5.177367200 -0.000000000    -0.068635393 -0.193148363 -0.040199594
    -7.338406101  2.588683600  0.091403514    -0.135702870 -0.000000000  0.045482139
    -2.651436981  2.588683600 -7.910965032    -0.001567915  0.000000000 -0.125881327

 POSITION                                       TOTAL-FORCE (eV/Angst)
 -----------------------------------------------------------------------------------
     -7.18425      1.64535     -3.87293         0.002070      0.000526      0.000697
     -1.55142      0.29879     -0.37604         0.004478     -0.002835     -0.002491
     -8.43842      0.29879     -7.44353        -0.004478     -0.002835      0.002491
     -6.38745      2.46802     -6.52977        -0.000283      0.000314     -0.008216
     -2.80559      1.64535     -3.94664        -0.002070      0.000526     -0.000697
     -2.67201     -0.93958     -3.30507        -0.003852      0.001302      0.000780
     -4.99492      0.21678     -3.90978         0.000000     -0.002334     -0.000000
     -3.60239     -2.70935     -1.28980         0.000283      0.000314      0.008216
     -9.03764      2.50772     -5.71736        -0.003212     -0.004306     -0.000989
     -0.95221     -2.66965     -2.10220         0.003212     -0.004306      0.000989
     -3.88233     -1.62406     -5.73613        -0.002689     -0.000463     -0.002176
     -5.99900      0.85820     -1.32438         0.000807     -0.001965     -0.000544
     -7.31783     -0.93958     -4.51450         0.003852      0.001302     -0.000780
     -6.10752     -1.62406     -2.08343         0.002689     -0.000463      0.002176
     -3.99084      0.85820     -6.49518        -0.000807     -0.001965      0.000544
      0.00000     -3.12261     -0.00000         0.000000      0.001156     -0.000000
     -3.44167      0.02544     -4.76286         0.004360     -0.001105      0.007335
     -6.54817      0.02544     -3.05670        -0.004360     -0.001105     -0.007335
     -5.36923     -2.74164     -1.03920         0.000644      0.008186     -0.010620
     -7.46156      2.69340     -5.15616        -0.000635      0.000936     -0.004492
     -4.62061      2.43573     -6.78036        -0.000644      0.008186      0.010620
     -2.52829     -2.48396     -2.66340         0.000635      0.000936      0.004492
 -----------------------------------------------------------------------------------
    total drift:                               -0.000042      0.007828     -0.000068
```

The levels, in eV, are:

```
on the mesh  k = 0.0000 0.3333 0.0000  highest filled 1.2368  lowest empty 4.2705
on the mesh  k = 0.0000 0.0000 0.5000  highest filled 1.1008  lowest empty 4.1709
at an edge   k = 0.0000 0.5000 0.0000  highest filled 1.2458  lowest empty 4.2908
at an edge   k = 0.0000 0.0000 -0.5000  highest filled 1.1008  lowest empty 4.1710
```

The gap is 4.1709 − 1.2458 = 2.9251 eV.

At a misfit of -1.5% the points were:

```
point 1
DAV:  12    -0.254279754184E+03   -0.27051E-06   -0.45614E-06  2952   0.201E-02
   1 F= -.25427975E+03 E0= -.25427975E+03  d E =-.390694E-52
  in kB      55.10741    51.41080    30.90806     0.00000    -0.00000    -0.17100
  largest force 564.3 meV/Å
point 2
DAV:  15    -0.254335402356E+03   -0.20857E-07   -0.82407E-06  3040   0.262E-02
   1 F= -.25433540E+03 E0= -.25433540E+03  d E =-.998341E-37
  in kB      15.03101    -2.16969   -12.86441     0.00000     0.00000    -1.08724
  largest force 218.1 meV/Å
point 3
DAV:  15    -0.254355168189E+03   -0.60471E-06   -0.82684E-06  3056   0.258E-02
   1 F= -.25435517E+03 E0= -.25435517E+03  d E =-.773509E-26
  in kB      10.22996     5.08224   -19.15773     0.00000     0.00000     0.26261
  largest force 203.1 meV/Å
point 4
DAV:  15    -0.254353612531E+03    0.78046E-07   -0.46370E-06  2840   0.242E-02
   1 F= -.25435361E+03 E0= -.25435361E+03  d E =-.225454E-23
  in kB      22.57913    17.73520    -5.83406    -0.00000    -0.00000     1.05153
  largest force 119.1 meV/Å
point 5
DAV:  15    -0.254363387547E+03   -0.97994E-06   -0.49146E-06  2856   0.233E-02
   1 F= -.25436339E+03 E0= -.25436339E+03  d E =-.187124E-30
  in kB      28.99302    15.27490     2.92317     0.00000    -0.00000    -1.82779
  largest force 137.6 meV/Å
point 6
DAV:  13    -0.254384216594E+03   -0.47610E-06   -0.85512E-06  3376   0.313E-02
   1 F= -.25438422E+03 E0= -.25438422E+03  d E =-.535197E-21
  in kB      17.97313    10.18014    -9.44475     0.00000    -0.00000     0.27199
  largest force 63.6 meV/Å
point 7
DAV:  10    -0.254384889612E+03   -0.92778E-06   -0.74850E-06  3408   0.335E-02
   1 F= -.25438489E+03 E0= -.25438489E+03  d E =-.153188E-22
  in kB      19.98054    11.63711    -7.79714    -0.00000    -0.00000    -0.18970
  largest force 20.6 meV/Å
point 8
DAV:  10    -0.254385093158E+03   -0.15965E-06   -0.37156E-06  2904   0.323E-02
   1 F= -.25438509E+03 E0= -.25438509E+03  d E =-.291636E-21
  in kB      20.41091    11.52594    -7.24365    -0.00000    -0.00000    -0.14792
  largest force 19.0 meV/Å
point 9
DAV:  10    -0.254385123113E+03    0.54035E-06   -0.21446E-06  2680   0.262E-02
   1 F= -.25438512E+03 E0= -.25438512E+03  d E =-.465700E-21
  in kB      19.50616    11.00580    -8.03553     0.00000    -0.00000    -0.07146
  largest force 11.4 meV/Å
```

The last point's cell, positions and forces are:

```
  volume of cell :      306.66
      direct lattice vectors                 reciprocal lattice vectors
     0.000000000 -5.257429600  0.000000000    -0.067345758 -0.190207017 -0.040368412
    -7.451888700  2.628714800  0.045904599    -0.133904526  0.000000000  0.047018692
    -2.742566992  2.628714800 -7.810556110    -0.000786991 -0.000000000 -0.127755516

 POSITION                                       TOTAL-FORCE (eV/Angst)
 -----------------------------------------------------------------------------------
     -7.31798      1.64609     -3.87495         0.003735      0.000229     -0.002575
     -1.56367      0.28465     -0.41661        -0.001062      0.000654      0.000098
     -8.63078      0.28465     -7.34804         0.001062      0.000654     -0.000098
     -6.47875      2.50907     -6.46544         0.000740     -0.000045     -0.001344
     -2.87647      1.64609     -3.88970        -0.003735      0.000229      0.002575
     -2.74953     -0.98945     -3.29050        -0.002512     -0.001466     -0.000375
     -5.09723      0.19484     -3.88233         0.000000     -0.001232      0.000000
     -3.71570     -2.74836     -1.29921        -0.000740     -0.000045      0.001344
     -9.18597      2.55913     -5.69377        -0.001662     -0.000514      0.003548
     -1.00848     -2.69830     -2.07088         0.001662     -0.000514     -0.003548
     -3.95040     -1.60983     -5.72276        -0.000777      0.000409     -0.002809
     -6.14538      0.91059     -1.34752        -0.002405      0.001415      0.000532
     -7.44493     -0.98945     -4.47415         0.002512     -0.001466      0.000375
     -6.24406     -1.60983     -2.04189         0.000777      0.000409      0.002809
     -4.04907      0.91059     -6.41713         0.002405      0.001415     -0.000532
      0.00000     -3.19829      0.00000         0.000000      0.000178     -0.000000
     -3.51821      0.03400     -4.70674        -0.001527      0.000357      0.004184
     -6.67625      0.03400     -3.05791         0.001527      0.000357     -0.004184
     -5.49110     -2.77428     -1.05226         0.001199     -0.001841     -0.011217
     -7.60459      2.72830     -5.13272        -0.004962      0.001329     -0.009778
     -4.70335      2.48315     -6.71240        -0.001199     -0.001841      0.011217
     -2.58987     -2.52913     -2.63193         0.004962      0.001329      0.009778
 -----------------------------------------------------------------------------------
    total drift:                                0.000073      0.004628      0.000091
```

The levels, in eV, are:

```
on the mesh  k = 0.0000 0.3333 0.0000  highest filled 1.1003  lowest empty 4.0929
on the mesh  k = 0.0000 0.0000 0.5000  highest filled 0.9451  lowest empty 4.0049
at an edge   k = 0.0000 0.5000 0.0000  highest filled 1.1142  lowest empty 4.0994
at an edge   k = 0.0000 0.0000 -0.5000  highest filled 0.9450  lowest empty 4.0050
```

The gap is 4.0049 − 1.1142 = 2.8907 eV.

At a misfit of +1.5% the points were:

```
point 1
DAV:  12    -0.254294045526E+03   -0.35241E-07   -0.73420E-06  3040   0.228E-02
   1 F= -.25429405E+03 E0= -.25429405E+03  d E =-.134572E-18
  in kB     -62.05280   -59.07993   -40.77540    -0.00000    -0.00000     0.06487
  largest force 491.7 meV/Å
point 2
DAV:  14    -0.254383156619E+03   -0.27477E-06   -0.55444E-06  2952   0.308E-02
   1 F= -.25438316E+03 E0= -.25438316E+03  d E =-.171767E-35
  in kB     -33.47811   -24.68059    -8.32349    -0.00000    -0.00000    -0.46884
  largest force 64.8 meV/Å
point 3
DAV:  13    -0.254384901174E+03    0.38825E-06   -0.89268E-06  3656   0.294E-02
   1 F= -.25438490E+03 E0= -.25438490E+03  d E =-.161756E-24
  in kB     -32.49297   -25.11727    -4.32929     0.00000    -0.00000     0.77837
  largest force 77.1 meV/Å
point 4
DAV:  11    -0.254387494493E+03   -0.57371E-08   -0.67243E-06  3384   0.313E-02
   1 F= -.25438749E+03 E0= -.25438749E+03  d E =-.221412E-16
  in kB     -33.94101   -26.42118    -7.42765     0.00000    -0.00000    -0.10351
  largest force 11.1 meV/Å
point 5
DAV:   8    -0.254387509194E+03    0.33083E-06   -0.21174E-06  2752   0.259E-02
   1 F= -.25438751E+03 E0= -.25438751E+03  d E =-.161459E-12
  in kB     -33.86724   -26.45854    -7.55261     0.00000    -0.00000    -0.08729
  largest force 9.9 meV/Å
```

The last point's cell, positions and forces are:

```
  volume of cell :      317.94
      direct lattice vectors                 reciprocal lattice vectors
    -0.000000000 -5.417554400 -0.000000000    -0.064894375 -0.184585133 -0.040570081
    -7.678853932  2.708777200 -0.041547289    -0.130496691 -0.000000000  0.049703070
    -2.916945781  2.708777200 -7.658516274     0.000707942  0.000000000 -0.130843233

 POSITION                                       TOTAL-FORCE (eV/Angst)
 -----------------------------------------------------------------------------------
     -7.59765      1.63150     -3.92144         0.001163     -0.001125     -0.000375
     -1.56983      0.26468     -0.45518         0.001579     -0.002312     -0.001122
     -9.02597      0.26468     -7.24488        -0.001579     -0.002312      0.001122
     -6.65389      2.59369     -6.36978        -0.001006      0.001152      0.002009
     -2.99814      1.63150     -3.77862        -0.001163     -0.001125      0.000375
     -2.90656     -1.09817     -3.28244         0.000725     -0.001073     -0.001675
     -5.29790      0.17822     -3.85003        -0.000000     -0.001921     -0.000000
     -3.94191     -2.82386     -1.33028         0.001006      0.001152     -0.002009
     -9.47189      2.65715     -5.68158         0.000259     -0.000648      0.000109
     -1.12391     -2.76040     -2.01849        -0.000259     -0.000648     -0.000109
     -4.10747     -1.58923     -5.68422        -0.000255     -0.001525     -0.000926
     -6.43115      1.01251     -1.42589         0.001655      0.001007     -0.000590
     -7.68924     -1.09817     -4.41763        -0.000725     -0.001073      0.001675
     -6.48833     -1.58923     -2.01584         0.000255     -0.001525      0.000926
     -4.16465      1.01251     -6.27417        -0.001655      0.001007      0.000590
     -0.00000     -3.30540     -0.00000        -0.000000      0.005222      0.000000
     -3.67176      0.04729     -4.60887        -0.003122      0.000205     -0.004262
     -6.92404      0.04729     -3.09120         0.003122      0.000205      0.004262
     -5.73607     -2.83679     -1.11054         0.007404      0.001245      0.006463
     -7.88099      2.79313     -5.11881        -0.001275      0.001424      0.001506
     -4.85973      2.58077     -6.58952        -0.007404      0.001245     -0.006463
     -2.71481     -2.62442     -2.58126         0.001275      0.001424     -0.001506
 -----------------------------------------------------------------------------------
    total drift:                               -0.000058     -0.001947      0.000009
```

The levels, in eV, are:

```
on the mesh  k = 0.0000 0.3333 0.0000  highest filled 0.8208  lowest empty 3.7016
on the mesh  k = 0.0000 0.0000 0.5000  highest filled 0.7112  lowest empty 3.6487
at an edge   k = 0.0000 0.5000 0.0000  highest filled 0.8404  lowest empty 3.6954
at an edge   k = 0.0000 0.0000 -0.5000  highest filled 0.7113  lowest empty 3.6488
```

The gap is 3.6487 − 0.8404 = 2.8083 eV.

At a misfit of +3.0% the points were:

```
point 1
DAV:  12    -0.253835069063E+03   -0.76332E-07   -0.98755E-06  3096   0.234E-02
   1 F= -.25383507E+03 E0= -.25383507E+03  d E =-.689461E-30
  in kB    -109.08245  -103.85917   -68.93976     0.00000    -0.00000     0.13803
  largest force 917.4 meV/Å
point 2
DAV:  14    -0.254157266209E+03   -0.44547E-06   -0.57733E-06  3088   0.222E-02
   1 F= -.25415727E+03 E0= -.25415727E+03  d E =-.211421E-57
  in kB     -69.27898   -60.60019   -20.26482     0.00000    -0.00000     1.25937
  largest force 113.8 meV/Å
point 3
DAV:  14    -0.254187293981E+03   -0.42584E-06   -0.52709E-06  3120   0.251E-02
   1 F= -.25418729E+03 E0= -.25418729E+03  d E =-.365119E-12
  in kB     -57.97179   -45.57447    -8.10251     0.00000    -0.00000    -0.61696
  largest force 85.5 meV/Å
point 4
DAV:  12    -0.254189196498E+03    0.54800E-06   -0.95302E-06  3584   0.332E-02
   1 F= -.25418920E+03 E0= -.25418920E+03  d E =-.535189E-49
  in kB     -56.35565   -44.57636    -5.23461     0.00000    -0.00000     0.39995
  largest force 59.8 meV/Å
point 5
DAV:  10    -0.254191107635E+03   -0.24971E-06   -0.82820E-06  3312   0.374E-02
   1 F= -.25419111E+03 E0= -.25419111E+03  d E =-.287731E-42
  in kB     -57.71790   -45.77557    -7.84078     0.00000    -0.00000    -0.32466
  largest force 10.2 meV/Å
point 6
DAV:  10    -0.254191042901E+03    0.28024E-06   -0.21692E-06  2592   0.294E-02
   1 F= -.25419104E+03 E0= -.25419104E+03  d E =-.100914E-37
  in kB     -57.53308   -45.14746    -7.54618     0.00000    -0.00000    -0.21004
  largest force 21.9 meV/Å
point 7
DAV:  10    -0.254191144122E+03   -0.13464E-07   -0.13221E-06  2384   0.256E-02
   1 F= -.25419114E+03 E0= -.25419114E+03  d E =-.135877E-34
  in kB     -57.46069   -45.35250    -7.38755     0.00000    -0.00000    -0.24320
  largest force 7.7 meV/Å
```

The last point's cell, positions and forces are:

```
  volume of cell :      323.99
      direct lattice vectors                 reciprocal lattice vectors
     0.000000000 -5.497616800 -0.000000000    -0.063787955 -0.181896999 -0.040750357
    -7.792335846  2.748808400 -0.072216034    -0.128801297 -0.000000000  0.050722299
    -2.989231434  2.748808400 -7.590682828     0.001225386  0.000000000 -0.132223014

 POSITION                                       TOTAL-FORCE (eV/Angst)
 -----------------------------------------------------------------------------------
     -7.72578      1.61847     -3.94442        -0.000429     -0.000369     -0.000638
     -1.57081      0.25086     -0.46772        -0.000543     -0.001690     -0.001104
     -9.21075      0.25086     -7.19518         0.000543     -0.001690      0.001104
     -6.72843      2.64732     -6.31878         0.001244     -0.000928     -0.000253
     -3.05579      1.61847     -3.71848         0.000429     -0.000369      0.000638
     -2.97435     -1.15350     -3.28520        -0.000352      0.000240     -0.000576
     -5.39078      0.16420     -3.83145        -0.000000     -0.000639     -0.000000
     -4.05314     -2.85030     -1.34412        -0.001244     -0.000928      0.000253
     -9.59457      2.70551     -5.67441         0.000267     -0.000452     -0.000940
     -1.18699     -2.79210     -1.98849        -0.000267     -0.000452      0.000940
     -4.17817     -1.58159     -5.66382         0.001488      0.000440     -0.000931
     -6.56245      1.06080     -1.46355        -0.000940     -0.000383     -0.000792
     -7.80721     -1.15350     -4.37770         0.000352      0.000240      0.000576
     -6.60339     -1.58159     -1.99908        -0.001488      0.000440      0.000931
     -4.21911      1.06080     -6.19935         0.000940     -0.000383      0.000792
      0.00000     -3.34794     -0.00000        -0.000000      0.003084      0.000000
     -3.74583      0.05362     -4.56012         0.004135      0.002222      0.001548
     -7.03574      0.05362     -3.10278        -0.004135      0.002222     -0.001548
     -5.85444     -2.86630     -1.13269        -0.007670     -0.000352     -0.000144
     -8.00344      2.82668     -5.10569         0.003524      0.000049      0.000733
     -4.92713      2.63132     -6.53021         0.007670     -0.000352      0.000144
     -2.77812     -2.67094     -2.55721        -0.003524      0.000049     -0.000733
 -----------------------------------------------------------------------------------
    total drift:                               -0.000134     -0.008260     -0.000036
```

The levels, in eV, are:

```
on the mesh  k = 0.0000 0.3333 0.0000  highest filled 0.6847  lowest empty 3.5085
on the mesh  k = 0.0000 0.0000 0.5000  highest filled 0.6019  lowest empty 3.4714
at an edge   k = 0.0000 0.5000 0.0000  highest filled 0.7057  lowest empty 3.5006
at an edge   k = 0.0000 0.0000 -0.5000  highest filled 0.6021  lowest empty 3.4716
```

The gap is 3.4714 − 0.7057 = 2.7657 eV.

The stress that the unstrained cell keeps does work on any strain, which would favour one sign. So the strain energy is the energy less V₀ σ₀:ε, where ε is the whole strain of the relaxed cell. Together, the points are:

| misfit (%) | energy (meV/atom) | strain energy (meV/atom) | from the elastic tensor (meV/atom) | mean tension in the plane (GPa) | strain along the normal (%) | space group | gap (eV) |
| --- | --- | --- | --- | --- | --- | --- | --- |
| -3.0 | 12.33 | 12.23 | 12.28 | -4.590 | 2.78 | C2 | 2.925 |
| -1.5 | 3.15 | 3.10 | 3.07 | -2.300 | 1.28 | C2 | 2.891 |
| 0.0 | 0.00 | 0.00 | 0.00 | 0.000 | 0.00 | C2 | 2.851 |
| 1.5 | 3.04 | 3.09 | 3.07 | 2.270 | -1.11 | C2 | 2.808 |
| 3.0 | 11.96 | 12.06 | 12.28 | 4.409 | -2.15 | C2 | 2.766 |

The elastic tensor gives this plane a biaxial modulus M of 154.1 GPa, an energy of M e² per volume, and a strain along the normal of -0.80 e. The strain energies depart from that as the response stops being linear.

A strain can split a band edge or change which band it is, so the gap's slope is given for each side, from the unstrained point and the nearest other. For each 1% by which the misfit rises it is -26 ± 2 meV when squeezed and -28.47 ± 0.03 meV when stretched. The error bar is the change when the further point is used instead.

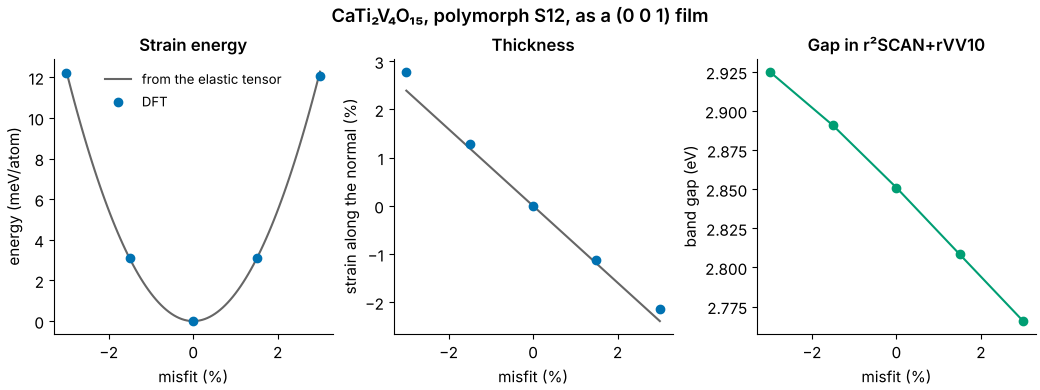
The strain energy of polymorph S12 when its (0 0 1) plane is stretched or squeezed equally in all directions (left), and its strain along the normal (middle) and its gap in DFT (right). The grey lines are what the elastic tensor predicts.

### How far to trust it

The error bars are those of the fits, and leave out the functional's error and the effect of temperature. These runs follow this polymorph alone, in its own cell and symmetry, so they would miss most transitions. These gaps are those of r²SCAN+rVV10, which are usually too small, so their changes mean more than their sizes.

## Ideal strength of CaTi2V4O15, polymorph S12

The ideal strength is the highest stress that a perfect crystal bears before it gives way. A real one fails at its flaws far sooner, but the ideal strength sets the limit, and shows which bonds go first and whether shear or tension is the easier way to fail.

The settings and the unstrained structure are those of the elastic constants: VASP with plane waves up to 600 eV and r²SCAN+rVV10, in a cell of 22 atoms with a 4×3×2 k-mesh. There is no spin polarisation or spin–orbit coupling. A load is applied in steps, each to the last one's relaxed cell. One strain is imposed, and the other five and the atoms relax until those stresses match the unstrained cell's, to forces under 10 meV/Å, or 20 after eight points. A relaxation starts from a guess in the open learned potential PET-OMat, where that stays near the start. That guess could break a bond too soon, so where the stress falls by over 3% straight after its highest, the step is done again without it. A load ends once its stress has fallen by about 2% from its highest, or after twelve steps, or at a step that doesn't settle. So only the first peak is found, which may be a slip or a change of structure rather than a fracture. The first pull is across the most widely spaced planes. The shear slides the most widely spaced planes along their shortest repeat, in one sense only. The cell keeps whatever symmetry the load leaves it, so a weaker way of failing that breaks that symmetry, or needs a larger cell, would be missed. The numbers of k-points and of points in the Fourier grids stay as they were, so along a stretch the k-mesh gets finer and the grids coarser.

For each point the listings have VASP's last cycle, its energy in eV and its stress, and then the largest force. The stress is in kbar, in the order xx, yy, zz, xy, yz, zx, and is positive in compression. In the tables it is multiplied by −0.1 and resolved on the load. It is the true stress, and the strain is the engineering one. Normal stresses first have the finite basis's offset taken off, which is 0.786 GPa, with tension positive, times the unstrained volume over the cell's own. The unstrained cell keeps a stress of -0.022 -0.028 -0.013 0.000 0.004 0.000 GPa, with tension positive and in the order xx, yy, zz, yz, xz, xy. Indices are the conventional cell's, and Cartesian directions refer to the frame that has x along a and y along b. The unstrained cell's last point was:

```
DAV:  14    -0.254454345064E+03   -0.53260E-08   -0.56574E-08  1992   0.385E-03
   1 F= -.25445435E+03 E0= -.25445435E+03  d E =-.172264E-11
  in kB      -7.63857    -7.58006    -7.72404    -0.00000    -0.00000    -0.03613
```

Gaps are followed on the k-mesh alone, whose points are in the calculated cell's reciprocal vectors, so the true one may be smaller.

The levels, in eV, are:

```
on the mesh  k = 0.0000 0.3333 0.0000  highest filled 0.9607  lowest empty 3.8995
on the mesh  k = 0.0000 0.0000 0.5000  highest filled 0.8278  lowest empty 3.8289
```

The gap is 3.8289 − 0.9607 = 2.8682 eV.

### The pull across (0 0 1)

In Cartesian axes the pull is along (0.00, 0.00, 1.00). Each step adds a strain of 3% to the last cell. Step 6, where the stress falls, started without a guess.

Step 1:

```
point 1
DAV:  12    -0.254220921416E+03    0.63323E-06   -0.86479E-06  3104   0.305E-02
   1 F= -.25422092E+03 E0= -.25422092E+03  d E =-.167637E-27
  in kB     -36.80511   -44.03161   -85.10340     0.00000    -0.00000     2.33619
  largest force 1601.4 meV/Å
point 2
DAV:  14    -0.254408878316E+03   -0.59110E-06   -0.50881E-06  3128   0.303E-02
   1 F= -.25440888E+03 E0= -.25440888E+03  d E =-.928927E-53
  in kB      -6.61332    -6.13805   -20.49412     0.00000    -0.00000     0.12924
  largest force 47.2 meV/Å
point 3
DAV:  12    -0.254409780036E+03   -0.14825E-06   -0.44508E-06  2856   0.297E-02
   1 F= -.25440978E+03 E0= -.25440978E+03  d E =-.119530E-34
  in kB      -7.04350    -7.04139   -21.90335     0.00000    -0.00000     0.15710
  largest force 25.4 meV/Å
point 4
DAV:  10    -0.254410582499E+03   -0.16582E-06   -0.64930E-06  3504   0.326E-02
   1 F= -.25441058E+03 E0= -.25441058E+03  d E =-.334257E-29
  in kB      -7.45198    -7.50497   -22.24536    -0.00000    -0.00000    -0.10212
  largest force 16.2 meV/Å
point 5
DAV:   9    -0.254410467185E+03   -0.98959E-06   -0.45786E-06  3072   0.362E-02
   1 F= -.25441047E+03 E0= -.25441047E+03  d E =-.176224E-26
  in kB      -7.40751    -7.39224   -22.27237     0.00000    -0.00000    -0.12611
  largest force 19.0 meV/Å
point 6
DAV:   9    -0.254410585447E+03    0.85260E-07   -0.29669E-06  2768   0.315E-02
   1 F= -.25441059E+03 E0= -.25441059E+03  d E =-.158685E-24
  in kB      -7.48956    -7.39702   -22.13469     0.00000    -0.00000    -0.04662
  largest force 6.0 meV/Å
```

The last point's cell, positions and forces are:

```
  volume of cell :      318.79
      direct lattice vectors                 reciprocal lattice vectors
    -0.000000000 -5.312805670 -0.000000000    -0.066194703 -0.188224464 -0.039058027
    -7.537717801  2.656402835 -0.026704162    -0.132834443 -0.000000000  0.047503620
    -2.850420408  2.656402835 -7.970634803     0.000445038  0.000000000 -0.125619674

 POSITION                                       TOTAL-FORCE (eV/Angst)
 -----------------------------------------------------------------------------------
     -7.46436      1.62228     -4.03372         0.001348     -0.000172     -0.001935
     -1.54719      0.30503     -0.35267        -0.000268     -0.000397     -0.000715
     -8.84095      0.30503     -7.64467         0.000268     -0.000397      0.000715
     -6.55167      2.52726     -6.55526        -0.000956      0.002535      0.000696
     -2.92378      1.62228     -3.96362        -0.001348     -0.000172      0.001935
     -2.82623     -1.04312     -3.41542         0.003046     -0.000785     -0.000629
     -5.19407      0.18898     -3.99867        -0.000000     -0.002179     -0.000000
     -3.83647     -2.78554     -1.44208         0.000956      0.002535     -0.000696
     -9.30856      2.58084     -5.87268        -0.000391     -0.001113      0.001592
     -1.07958     -2.73197     -2.12466         0.000391     -0.001113     -0.001592
     -4.02718     -1.59675     -5.83730        -0.000621     -0.001918     -0.002733
     -6.29364      0.95596     -1.49033         0.002104      0.000920      0.000284
     -7.56191     -1.04312     -4.58192        -0.003046     -0.000785      0.000629
     -6.36096     -1.59675     -2.16004         0.000621     -0.001918      0.002733
     -4.09449      0.95596     -6.50701        -0.002104      0.000920     -0.000284
     -0.00000     -3.18807     -0.00000        -0.000000     -0.005967     -0.000000
     -3.59146      0.03273     -4.80027        -0.001027      0.002561     -0.002644
     -6.79667      0.03273     -3.19707         0.001027      0.002561      0.002644
     -5.61683     -2.78701     -1.19377         0.003225     -0.001572     -0.000579
     -7.73612      2.73886     -5.27177         0.001067      0.004014      0.002415
     -4.77131      2.52580     -6.80357        -0.003225     -0.001572      0.000579
     -2.65201     -2.57395     -2.72557        -0.001067      0.004014     -0.002415
 -----------------------------------------------------------------------------------
    total drift:                                0.000007      0.010891      0.000019
```

The levels, in eV, are:

```
on the mesh  k = 0.0000 0.3333 0.0000  highest filled 0.7923  lowest empty 3.7436
on the mesh  k = 0.0000 0.0000 0.5000  highest filled 0.6693  lowest empty 3.6700
```

The gap is 3.6700 − 0.7923 = 2.8777 eV.

Step 2:

```
point 1
DAV:  12    -0.254095221902E+03   -0.61930E-06   -0.89256E-06  3040   0.242E-02
   1 F= -.25409522E+03 E0= -.25409522E+03  d E =-.357835E-23
  in kB     -35.73964   -43.32589   -96.09331     0.00000    -0.00000     2.08558
  largest force 1573.5 meV/Å
point 2
DAV:  15    -0.254280713227E+03    0.22390E-06   -0.41366E-06  2912   0.218E-02
   1 F= -.25428071E+03 E0= -.25428071E+03  d E =-.371670E-37
  in kB      -7.53472    -8.01562   -32.33176     0.00000    -0.00000     0.59808
  largest force 146.3 meV/Å
point 3
DAV:  16    -0.254272415440E+03   -0.56408E-06   -0.16621E-06  2584   0.180E-02
   1 F= -.25427242E+03 E0= -.25427242E+03  d E =-.816088E-14
  in kB      -3.37611    -2.15378   -28.66889    -0.00000    -0.00000    -0.52460
  largest force 266.3 meV/Å
point 4
DAV:  14    -0.254287770808E+03    0.29974E-06   -0.71058E-06  3072   0.299E-02
   1 F= -.25428777E+03 E0= -.25428777E+03  d E =-.125098E-11
  in kB      -6.80016    -7.20383   -31.93314     0.00000    -0.00000    -0.39731
  largest force 22.9 meV/Å
point 5
DAV:  12    -0.254288887742E+03   -0.32509E-06   -0.31456E-06  3000   0.278E-02
   1 F= -.25428889E+03 E0= -.25428889E+03  d E =-.662196E-11
  in kB      -7.26871    -7.26348   -32.46330    -0.00000    -0.00000    -0.18543
  largest force 9.4 meV/Å
```

The last point's cell, positions and forces are:

```
  volume of cell :      325.15
      direct lattice vectors                 reciprocal lattice vectors
     0.000000017 -5.272934985  0.000000010    -0.066242952 -0.189647702 -0.037742171
    -7.520744872  2.636467467 -0.047788878    -0.133260891 -0.000000000  0.046478621
    -2.866065576  2.636467467 -8.217422151     0.000774986 -0.000000000 -0.121962964

 POSITION                                       TOTAL-FORCE (eV/Angst)
 -----------------------------------------------------------------------------------
     -7.48572      1.60854     -4.16533        -0.001646     -0.000437      0.002774
     -1.53042      0.35530     -0.23194        -0.000960     -0.001752      0.004964
     -8.85639      0.35530     -8.03327         0.000960     -0.001752     -0.004964
     -6.55093      2.47963     -6.69642         0.002257     -0.002758      0.001908
     -2.90109      1.60854     -4.09988         0.001646     -0.000437     -0.002774
     -2.82934     -1.02916     -3.52832        -0.002546      0.001022     -0.000623
     -5.19341      0.22467     -4.13261        -0.000000      0.002868     -0.000000
     -3.83588     -2.79330     -1.56880        -0.002257     -0.002758     -0.001908
     -9.30339      2.53958     -6.04725        -0.001831     -0.001346     -0.004320
     -1.08342     -2.73336     -2.21796         0.001831     -0.001346      0.004320
     -4.05587     -1.61158     -5.92003        -0.004632     -0.004173     -0.007032
     -6.29839      0.93552     -1.59334        -0.004236      0.000141      0.000238
     -7.55747     -1.02916     -4.73689         0.002546      0.001022      0.000623
     -6.33095     -1.61158     -2.34518         0.004632     -0.004173      0.007032
     -4.08842      0.93552     -6.67187         0.004236      0.000141     -0.000238
      0.00000     -3.10224      0.00000        -0.000000      0.006836     -0.000000
     -3.59223      0.02524     -4.93595         0.004507     -0.000596      0.001692
     -6.79458      0.02524     -3.32927        -0.004507     -0.000596     -0.001692
     -5.61457     -2.76544     -1.32575        -0.003078      0.004080     -0.000476
     -7.73989      2.70889     -5.42065         0.007232      0.000967      0.001829
     -4.77224      2.50749     -6.93946         0.003078      0.004080      0.000476
     -2.64692     -2.56404     -2.84456        -0.007232      0.000967     -0.001829
 -----------------------------------------------------------------------------------
    total drift:                                0.000024     -0.003908      0.000059
```

The levels, in eV, are:

```
on the mesh  k = 0.0000 0.3333 0.0000  highest filled 0.6373  lowest empty 3.5999
on the mesh  k = 0.0000 0.0000 0.5000  highest filled 0.5242  lowest empty 3.5213
```

The gap is 3.5213 − 0.6373 = 2.8840 eV.

Step 3:

```
point 1
DAV:  12    -0.253913751694E+03   -0.26595E-06   -0.85137E-06  3056   0.240E-02
   1 F= -.25391375E+03 E0= -.25391375E+03  d E =-.240595E-18
  in kB     -34.77415   -43.15818  -102.95886    -0.00000     0.00000     1.61643
  largest force 1527.4 meV/Å
point 2
DAV:  15    -0.254112245483E+03    0.10970E-05   -0.39045E-06  2856   0.199E-02
   1 F= -.25411225E+03 E0= -.25411225E+03  d E =-.195011E-30
  in kB      -8.13454    -7.23844   -41.24765    -0.00000     0.00000     0.57602
  largest force 77.9 meV/Å
point 3
DAV:  16    -0.254112291367E+03   -0.10523E-05   -0.20161E-06  2632   0.171E-02
   1 F= -.25411229E+03 E0= -.25411229E+03  d E =-.380224E-24
  in kB      -4.78802    -6.70710   -38.46793     0.00000     0.00000    -0.64031
  largest force 94.0 meV/Å
point 4
DAV:  14    -0.254117541330E+03   -0.55260E-06   -0.72942E-06  3088   0.310E-02
   1 F= -.25411754E+03 E0= -.25411754E+03  d E =-.527767E-23
  in kB      -7.00409    -7.03302   -38.69020     0.00000     0.00000    -0.33449
  largest force 31.1 meV/Å
point 5
DAV:  13    -0.254120379785E+03   -0.68404E-06   -0.41774E-06  3008   0.257E-02
   1 F= -.25412038E+03 E0= -.25412038E+03  d E =-.226989E-20
  in kB      -7.71202    -8.21829   -39.36195     0.00000     0.00000    -0.35856
  largest force 35.9 meV/Å
point 6
DAV:  14    -0.254121493103E+03    0.11258E-06   -0.20506E-06  2600   0.242E-02
   1 F= -.25412149E+03 E0= -.25412149E+03  d E =-.235609E-20
  in kB      -7.82261    -8.15425   -38.65415     0.00000     0.00000    -0.05818
  largest force 36.7 meV/Å
point 7
DAV:   9    -0.254121941984E+03    0.23824E-06   -0.78234E-06  3736   0.333E-02
   1 F= -.25412194E+03 E0= -.25412194E+03  d E =-.664113E-20
  in kB      -7.41421    -7.35506   -37.64824    -0.00000     0.00000     0.02767
  largest force 6.4 meV/Å
```

The last point's cell, positions and forces are:

```
  volume of cell :      329.75
      direct lattice vectors                 reciprocal lattice vectors
    -0.000000000 -5.196838943  0.000000000    -0.066356851 -0.192424666 -0.036730895
    -7.513292105  2.598419472 -0.039247467    -0.133332244  0.000000000  0.044948019
    -2.852023829  2.598419472 -8.460144452     0.000618542 -0.000000000 -0.118409810

 POSITION                                       TOTAL-FORCE (eV/Angst)
 -----------------------------------------------------------------------------------
     -7.53197      1.58518     -4.27460         0.001777     -0.002133     -0.000993
     -1.52601      0.44621     -0.03614         0.000308      0.000970      0.004179
     -8.83930      0.44621     -8.46325        -0.000308      0.000970     -0.004179
     -6.57656      2.37629     -6.83401         0.004293     -0.000758     -0.000998
     -2.83335      1.58518     -4.22480        -0.001777     -0.002133      0.000993
     -2.83360     -1.00134     -3.59625         0.000317     -0.000556     -0.001557
     -5.18266      0.33320     -4.24970        -0.000000     -0.001672      0.000000
     -3.78875     -2.82055     -1.66538        -0.004293     -0.000758      0.000998
     -9.32463      2.46482     -6.18629        -0.003017     -0.000436     -0.001169
     -1.04069     -2.73202     -2.31310         0.003017     -0.000436      0.001169
     -4.15399     -1.64501     -5.89123        -0.003238     -0.003712     -0.002952
     -6.28076      0.89864     -1.68362         0.001087      0.004086     -0.002637
     -7.53172     -1.00134     -4.90314        -0.000317     -0.000556      0.001557
     -6.21132     -1.64501     -2.60816         0.003238     -0.003712      0.002952
     -4.08455      0.89864     -6.81577        -0.001087      0.004086      0.002637
     -0.00000     -2.95133      0.00000        -0.000000     -0.001874      0.000000
     -3.59194      0.01438     -5.04245        -0.004400      0.002272      0.001734
     -6.77337      0.01438     -3.45695         0.004400      0.002272     -0.001734
     -5.57219     -2.72791     -1.47579         0.002481     -0.001533      0.005708
     -7.75643      2.65060     -5.55828         0.000058      0.003574      0.001771
     -4.79313      2.46892     -7.02361        -0.002481     -0.001533     -0.005708
     -2.60888     -2.54624     -2.94111        -0.000058      0.003574     -0.001771
 -----------------------------------------------------------------------------------
    total drift:                               -0.000009     -0.001572      0.000236
```

The levels, in eV, are:

```
on the mesh  k = 0.0000 0.3333 0.0000  highest filled 0.5146  lowest empty 3.4920
on the mesh  k = 0.0000 0.0000 0.5000  highest filled 0.4415  lowest empty 3.4185
```

The gap is 3.4185 − 0.5146 = 2.9039 eV.

Step 4:

```
point 1
DAV:  12    -0.253718015736E+03   -0.93317E-06   -0.91625E-06  3072   0.250E-02
   1 F= -.25371802E+03 E0= -.25371802E+03  d E =-.119125E-19
  in kB     -34.58617   -43.65250  -105.09915    -0.00000     0.00000     1.57876
  largest force 1431.1 meV/Å
point 2
DAV:  17    -0.253909263993E+03    0.58068E-06   -0.43060E-07  2352   0.116E-02
   1 F= -.25390926E+03 E0= -.25390926E+03  d E =-.155761E-39
  in kB      -7.80837    -6.78111   -47.59636     0.00000     0.00000     1.31126
  largest force 64.4 meV/Å
point 3
DAV:  12    -0.253912789038E+03   -0.28531E-06   -0.67642E-06  3296   0.292E-02
   1 F= -.25391279E+03 E0= -.25391279E+03  d E =-.371952E-29
  in kB      -7.23607    -6.89397   -44.47171     0.00000     0.00000     0.24889
  largest force 23.2 meV/Å
point 4
DAV:  11    -0.253912765070E+03    0.10894E-05   -0.48398E-06  3112   0.249E-02
   1 F= -.25391277E+03 E0= -.25391277E+03  d E =-.684259E-24
  in kB      -6.66625    -6.59985   -43.09820     0.00000     0.00000    -0.40572
  largest force 17.0 meV/Å
point 5
DAV:  10    -0.253913046613E+03   -0.15094E-06   -0.36536E-06  2984   0.353E-02
   1 F= -.25391305E+03 E0= -.25391305E+03  d E =-.688863E-21
  in kB      -7.13037    -7.18649   -43.97605     0.00000     0.00000    -0.18774
  largest force 12.6 meV/Å
point 6
DAV:   8    -0.253913045146E+03    0.26049E-06   -0.20580E-06  2672   0.269E-02
   1 F= -.25391305E+03 E0= -.25391305E+03  d E =-.125512E-19
  in kB      -7.17347    -6.99510   -43.83192     0.00000     0.00000    -0.05176
  largest force 9.1 meV/Å
```

The last point's cell, positions and forces are:

```
  volume of cell :      336.47
      direct lattice vectors                 reciprocal lattice vectors
    -0.000000017 -5.155351042 -0.000000009    -0.066255801 -0.193973212 -0.035306006
    -7.503511444  2.577675546 -0.080690089    -0.133747922  0.000000000  0.044355651
    -2.894928262  2.577675546 -8.729229163     0.001236321  0.000000000 -0.114967661

 POSITION                                       TOTAL-FORCE (eV/Angst)
 -----------------------------------------------------------------------------------
     -7.57431      1.56806     -4.43270         0.000993      0.001255     -0.001217
     -4.39623     -2.08225     -8.62737         0.002403      0.002292     -0.001035
     -6.00221     -2.08225     -0.18255        -0.002403      0.002292      0.001035
     -6.59456      2.31692     -7.00049        -0.003475      0.001038      0.001525
     -2.82413      1.56806     -4.37722        -0.000993      0.001255      0.001217
     -2.86534     -0.99157     -3.72418         0.001443     -0.000867     -0.000241
     -5.19922      0.37439     -4.40496        -0.000000     -0.000908     -0.000000
     -3.80387     -2.83843     -1.80943         0.003475      0.001038     -0.001525
     -9.33935      2.42336     -6.37778        -0.000646     -0.000527      0.000591
     -1.05909     -2.73199     -2.43213         0.000646     -0.000527     -0.000591
     -4.21358     -1.65252     -5.99172        -0.000042      0.000284      0.001652
     -6.31179      0.88693     -1.81843         0.000572      0.000160      0.000749
     -7.53310     -0.99157     -5.08574        -0.001443     -0.000867      0.000241
     -6.18486     -1.65252     -2.81820         0.000042      0.000284     -0.001652
     -4.08665      0.88693     -6.99149        -0.000572      0.000160     -0.000749
     -0.00000     -2.86748     -0.00000         0.000000      0.001241      0.000000
     -3.61090      0.00989     -5.19189        -0.004161      0.000660     -0.000190
     -6.78754      0.00989     -3.61803         0.004161      0.000660      0.000190
     -5.58430     -2.70396     -1.64020         0.008926     -0.001496      0.000701
     -7.77793      2.61684     -5.73229        -0.003292     -0.002965     -0.001058
     -4.81414      2.45139     -7.16972        -0.008926     -0.001496     -0.000701
     -2.62051     -2.53851     -3.07763         0.003292     -0.002965      0.001058
 -----------------------------------------------------------------------------------
    total drift:                               -0.000078      0.001516      0.000281
```

The levels, in eV, are:

```
on the mesh  k = 0.0000 0.3333 0.0000  highest filled 0.3723  lowest empty 3.3564
on the mesh  k = 0.0000 0.0000 0.5000  highest filled 0.3226  lowest empty 3.2794
```

The gap is 3.2794 − 0.3723 = 2.9071 eV.

Step 5:

```
point 1
DAV:  12    -0.253471942951E+03    0.37888E-06   -0.97792E-06  3200   0.253E-02
   1 F= -.25347194E+03 E0= -.25347194E+03  d E =-.100620E-41
  in kB     -33.49910   -43.03868  -108.08845     0.00000     0.00000     1.54598
  largest force 1374.8 meV/Å
point 2
DAV:  18    -0.253667296701E+03   -0.56903E-06   -0.55445E-07  2352   0.125E-02
   1 F= -.25366730E+03 E0= -.25366730E+03  d E =-.127852E-10
  in kB      -6.07912    -6.53661   -47.99310     0.00000     0.00000     0.63476
  largest force 62.8 meV/Å
point 3
DAV:  12    -0.253668270369E+03   -0.94154E-06   -0.37833E-06  2800   0.319E-02
   1 F= -.25366827E+03 E0= -.25366827E+03  d E =-.200604E-15
  in kB      -6.16073    -6.23936   -46.75803     0.00000     0.00000    -0.18603
  largest force 22.6 meV/Å
point 4
DAV:  17    -0.253668634627E+03   -0.98141E-06   -0.39551E-07  2352   0.109E-02
   1 F= -.25366863E+03 E0= -.25366863E+03  d E =-.225629E-47
  in kB      -7.21876    -7.05012   -46.82020     0.00000     0.00000    -0.20113
  largest force 23.5 meV/Å
point 5
DAV:  10    -0.253668946071E+03   -0.10015E-05   -0.15642E-06  2488   0.243E-02
   1 F= -.25366895E+03 E0= -.25366895E+03  d E =-.114348E-36
  in kB      -6.82279    -6.74121   -46.66637     0.00000     0.00000    -0.27046
  largest force 7.0 meV/Å
```

The last point's cell, positions and forces are:

```
  volume of cell :      344.93
      direct lattice vectors                 reciprocal lattice vectors
     0.000000000 -5.132185887  0.000000000    -0.065880707 -0.194848749 -0.033526835
    -7.503657995  2.566092944 -0.168632208    -0.134270513 -0.000000000  0.044594132
    -2.997095438  2.566092944 -9.024091809     0.002509098 -0.000000000 -0.111647801

 POSITION                                       TOTAL-FORCE (eV/Angst)
 -----------------------------------------------------------------------------------
     -7.63396      1.56769     -4.62545        -0.002785      0.003020     -0.000635
     -4.46292     -2.04875     -8.82416        -0.001797     -0.002641      0.002990
     -6.03783     -2.04875     -0.36856         0.001797     -0.002641     -0.002990
     -6.62878      2.27049     -7.19374        -0.000978     -0.003643     -0.002394
     -2.86679      1.56769     -4.56727         0.002785      0.003020      0.000635
     -2.93552     -0.98088     -3.88693         0.001711      0.000369      0.006834
     -5.25038      0.38815     -4.59636        -0.000000      0.003245     -0.000000
     -3.87197     -2.86169     -1.99898         0.000978     -0.003643      0.002394
     -9.37231      2.39919     -6.60298         0.001912     -0.002064     -0.000308
     -1.12845     -2.73299     -2.58975        -0.001912     -0.002064      0.000308
     -4.26891     -1.64791     -6.17515        -0.002552     -0.000347      0.000009
     -6.39543      0.88422     -1.98864        -0.002242      0.000295      0.001007
     -7.56524     -0.98088     -5.30579        -0.001711      0.000369     -0.006834
     -6.23184     -1.64791     -3.01757         0.002552     -0.000347     -0.000009
     -4.10532      0.88422     -7.20408         0.002242      0.000295     -0.001007
      0.00000     -2.82394      0.00000         0.000000      0.000236     -0.000000
     -3.65626      0.00770     -5.37389        -0.000082      0.000347      0.000281
     -6.84449      0.00770     -3.81884         0.000082      0.000347     -0.000281
     -5.64530     -2.69296     -1.82821        -0.004308      0.003688      0.001649
     -7.82200      2.59913     -5.94029         0.000856     -0.000764     -0.002009
     -4.85545      2.43923     -7.36452         0.004308      0.003688     -0.001649
     -2.67875     -2.53306     -3.25244        -0.000856     -0.000764      0.002009
 -----------------------------------------------------------------------------------
    total drift:                                0.000170     -0.001503     -0.000534
```

The levels, in eV, are:

```
on the mesh  k = 0.0000 0.3333 0.0000  highest filled 0.2106  lowest empty 3.2000
on the mesh  k = 0.0000 0.0000 0.5000  highest filled 0.1568  lowest empty 3.1184
```

The gap is 3.1184 − 0.2106 = 2.9078 eV.

Step 6:

```
point 1
DAV:  12    -0.253205681066E+03    0.48157E-06   -0.92905E-06  3136   0.269E-02
   1 F= -.25320568E+03 E0= -.25320568E+03  d E =-.885686E-35
  in kB     -32.04675   -42.35541  -108.11559     0.00000    -0.00000     1.20785
  largest force 1354.9 meV/Å
point 2
DAV:  18    -0.253413344036E+03   -0.83287E-06   -0.76313E-07  2352   0.143E-02
   1 F= -.25341334E+03 E0= -.25341334E+03  d E =-.148626E-40
  in kB      -7.52329    -6.59850   -44.63205    -0.00000    -0.00000     1.10303
  largest force 75.4 meV/Å
point 3
DAV:  17    -0.253410199698E+03   -0.34946E-07   -0.40679E-07  2392   0.119E-02
   1 F= -.25341020E+03 E0= -.25341020E+03  d E =-.473071E-34
  in kB      -4.88527    -4.65094   -42.82738    -0.00000    -0.00000    -0.85434
  largest force 76.7 meV/Å
point 4
DAV:  16    -0.253415887797E+03   -0.81571E-06   -0.12561E-06  2376   0.195E-02
   1 F= -.25341589E+03 E0= -.25341589E+03  d E =-.230985E-24
  in kB      -6.40978    -6.46678   -44.35477    -0.00000    -0.00000    -0.36259
  largest force 13.5 meV/Å
point 5
DAV:  12    -0.253416098804E+03    0.79068E-06   -0.55379E-07  2352   0.141E-02
   1 F= -.25341610E+03 E0= -.25341610E+03  d E =-.161765E-18
  in kB      -6.71329    -6.64951   -44.05577    -0.00000    -0.00000    -0.33106
  largest force 8.8 meV/Å
```

The last point's cell, positions and forces are:

```
  volume of cell :      354.48
      direct lattice vectors                 reciprocal lattice vectors
     0.000000017 -5.115849268  0.000000008    -0.065274682 -0.195470967 -0.031461813
    -7.515905940  2.557924609 -0.298826553    -0.134861969 -0.000000000  0.045544380
    -3.155836318  2.557924609 -9.344781912     0.004312603 -0.000000000 -0.108468007

 POSITION                                       TOTAL-FORCE (eV/Angst)
 -----------------------------------------------------------------------------------
     -7.71946      1.58645     -4.84075        -0.002093     -0.001127      0.001488
     -4.57478     -2.03288     -9.05718         0.001275     -0.002050      0.000521
     -6.09696     -2.03288     -0.58643        -0.001275     -0.002050     -0.000521
     -6.68497      2.21351     -7.40943        -0.000988      0.002371      0.000877
     -2.95228      1.58645     -4.80285         0.002093     -0.001127     -0.001488
     -3.04494     -0.96212     -4.06868        -0.001717     -0.001991      0.001438
     -5.33587      0.39811     -4.82180         0.000000     -0.001505      0.000000
     -3.98677     -2.90234     -2.23418         0.000988      0.002371     -0.000877
     -9.42891      2.37352     -6.85468        -0.001778      0.001844      0.000034
     -1.24284     -2.74233     -2.78892         0.001778      0.001844     -0.000034
     -4.34545     -1.63466     -6.40430         0.001349      0.000643      0.000142
     -6.53488      0.88564     -2.19837         0.000001      0.000130      0.000478
     -7.62681     -0.96212     -5.57493         0.001717     -0.001991     -0.001438
     -6.32629     -1.63466     -3.23931        -0.001349      0.000643     -0.000142
     -4.13686      0.88564     -7.44523        -0.000001      0.000130     -0.000478
      0.00000     -2.79307      0.00000         0.000000     -0.004810      0.000000
     -3.72965      0.00712     -5.58039        -0.000797     -0.001761     -0.003700
     -6.94210      0.00712     -4.06322         0.000797     -0.001761      0.003700
     -5.74977     -2.69045     -2.05489        -0.000471      0.004284      0.007664
     -7.89188      2.58774     -6.17939        -0.001752      0.000815     -0.001064
     -4.92198      2.42540     -7.58872         0.000471      0.004284     -0.007664
     -2.77986     -2.52811     -3.46422         0.001752      0.000815      0.001064
 -----------------------------------------------------------------------------------
    total drift:                               -0.000264     -0.005797      0.000320
```

The levels, in eV, are:

```
on the mesh  k = 0.0000 0.3333 0.0000  highest filled 0.0363  lowest empty 3.0403
on the mesh  k = 0.0000 0.0000 0.5000  highest filled -0.0406  lowest empty 2.9576
```

The gap is 2.9576 − 0.0363 = 2.9213 eV.

The table follows the longest of each kind of bond that the unstrained crystal has, which are the contacts within 1.2 times an atom's nearest distance and under 1 Å longer than the sum of the covalent radii, or else under 1.1 times that sum, counting only a cation's distances to anions. Together, the steps are:

| strain (%) | stress (GPa) | energy (meV/atom) | volume (Å³/atom) | space group | gap on the mesh (eV) | longest Ca–O (Å) | longest Ti–O (Å) | longest V–O (Å) |
| --- | --- | --- | --- | --- | --- | --- | --- | --- |
| 0.00 | -0.013 | 0.00 | 14.186 | C2 | 2.868 | 2.561 | 2.099 | 1.800 |
| 3.00 | 1.444 | 1.99 | 14.491 | C2 | 2.878 | 2.659 | 2.102 | 1.798 |
| 6.09 | 2.492 | 7.52 | 14.780 | C2 | 2.884 | 2.830 | 2.103 | 1.795 |
| 9.27 | 3.021 | 15.11 | 14.989 | C2 | 2.904 | 3.157 | 2.101 | 1.796 |
| 12.55 | 3.654 | 24.60 | 15.294 | C2 | 2.907 | 3.330 | 2.097 | 1.794 |
| 15.94 | 3.956 | 35.70 | 15.678 | C2 | 2.908 | 3.416 | 2.086 | 1.790 |
| 19.46 | 3.714 | 47.19 | 16.113 | C2 | 2.921 | 3.467 | 2.101 | 1.785 |

In the relaxed steps the other five stresses stay within 0.029 GPa of the unstrained cell's. The first step's rise in stress over its strain is 48.6 GPa, where the elastic tensor, calculated separately, gives 53.7 for a very small one. The work of a step is the mean of stress times volume at its two ends, times its logarithmic strain, summed over the components. Up to step 5 that comes to 35.1 meV per atom, against a rise in energy of 35.7.

The highest stress is 3.96 GPa, at step 5, so the peak lies at a strain between 12.6 and 19.5%. The curve doesn't bend steadily downwards before it, so the steps set no upper limit, and the strength is at least that. At step 6 the bond that has stretched most in proportion, which need not be the longest, is Ca–O, from 2.56 Å at rest to 3.47.

### The pull along [0 1 0]

In Cartesian axes the pull is along (0.00, 1.00, 0.00). Each step adds a strain of 3% to the last cell. Step 5, where the stress falls, started without a guess.

Step 1:

```
point 1
DAV:  12    -0.254205678048E+03    0.32028E-06   -0.76105E-06  3032   0.231E-02
   1 F= -.25420568E+03 E0= -.25420568E+03  d E =-.460112E-17
  in kB     -25.87784   -90.16208   -43.52754    -0.00000    -0.00000    -8.49981
  largest force 1206.8 meV/Å
point 2
DAV:  15    -0.254360269952E+03   -0.89661E-06   -0.83346E-06  3064   0.241E-02
   1 F= -.25436027E+03 E0= -.25436027E+03  d E =-.682115E-27
  in kB      -8.74817   -33.82716    -9.78555     0.00000    -0.00000    -0.42747
  largest force 148.4 meV/Å
point 3
DAV:  15    -0.254357472123E+03    0.44532E-06   -0.45352E-06  2744   0.215E-02
   1 F= -.25435747E+03 E0= -.25435747E+03  d E =-.389058E-24
  in kB      -3.59194   -30.91000    -0.52507     0.00000    -0.00000     2.14031
  largest force 183.2 meV/Å
point 4
DAV:  13    -0.254372436029E+03   -0.30422E-06   -0.65228E-06  2992   0.258E-02
   1 F= -.25437244E+03 E0= -.25437244E+03  d E =-.122480E-16
  in kB      -6.98723   -36.45237    -7.24433    -0.00000    -0.00000    -0.08819
  largest force 31.8 meV/Å
point 5
DAV:   9    -0.254372568522E+03   -0.41386E-06   -0.77065E-06  3544   0.460E-02
   1 F= -.25437257E+03 E0= -.25437257E+03  d E =-.175428E-13
  in kB      -7.46640   -35.99157    -7.56469     0.00000    -0.00000    -0.09567
  largest force 13.6 meV/Å
point 6
DAV:   8    -0.254372666369E+03   -0.18281E-07   -0.33364E-06  2808   0.334E-02
   1 F= -.25437267E+03 E0= -.25437267E+03  d E =-.593152E-11
  in kB      -7.63021   -36.17111    -7.61954     0.00000    -0.00000    -0.03430
  largest force 7.1 meV/Å
```

The last point's cell, positions and forces are:

```
  volume of cell :      317.60
      direct lattice vectors                 reciprocal lattice vectors
     0.000000000 -5.497616800 -0.000000000    -0.066363360 -0.181896999 -0.040534898
    -7.521267446  2.748808400 -0.021300600    -0.133095437 -0.000000000  0.049124463
    -2.837899522  2.748808400 -7.688867374     0.000368717  0.000000000 -0.130194258

 POSITION                                       TOTAL-FORCE (eV/Angst)
 -----------------------------------------------------------------------------------
     -7.41363      1.64559     -3.92412        -0.000430      0.000319     -0.000990
     -1.51470      0.25794     -0.46023        -0.000895     -0.000446     -0.000220
     -8.84447      0.25794     -7.24994         0.000895     -0.000446      0.000220
     -6.50262      2.65182     -6.38574         0.000042     -0.001874      0.002385
     -2.94553      1.64559     -3.78605         0.000430      0.000319      0.000990
     -2.83582     -1.13740     -3.32100         0.000205     -0.001367     -0.001051
     -5.17958      0.15071     -3.85508        -0.000000     -0.001766     -0.000000
     -3.85655     -2.84580     -1.32443        -0.000042     -0.001874     -0.002385
     -9.26354      2.69621     -5.68452         0.000894     -0.001373      0.001812
     -1.09563     -2.80140     -2.02564        -0.000894     -0.001373     -0.001812
     -4.00010     -1.59528     -5.72802        -0.001440     -0.002209     -0.000345
     -6.29356      1.03826     -1.42032         0.000590     -0.000839     -0.001600
     -7.52335     -1.13740     -4.38917        -0.000205     -0.001367      0.001051
     -6.35907     -1.59528     -1.98215         0.001440     -0.002209      0.000345
     -4.06561      1.03826     -6.28985        -0.000590     -0.000839      0.001600
      0.00000     -3.33995     -0.00000        -0.000000     -0.002107     -0.000000
     -3.57298      0.04561     -4.63940        -0.000590      0.004045      0.001190
     -6.78619      0.04561     -3.07077         0.000590      0.004045     -0.001190
     -5.64277     -2.87315     -1.09055        -0.002752      0.002621      0.001702
     -7.68507      2.83500     -5.09791         0.005543      0.003060     -0.003245
     -4.71640      2.62447     -6.61962         0.002752      0.002621     -0.001702
     -2.67410     -2.66261     -2.61226        -0.005543      0.003060      0.003245
 -----------------------------------------------------------------------------------
    total drift:                               -0.000152     -0.000654     -0.000079
```

The levels, in eV, are:

```
on the mesh  k = 0.0000 0.3333 0.0000  highest filled 0.8149  lowest empty 3.7336
on the mesh  k = 0.0000 0.0000 0.5000  highest filled 0.7079  lowest empty 3.6462
```

The gap is 3.6462 − 0.8149 = 2.8313 eV.

Step 2:

```
point 1
DAV:  12    -0.253951503452E+03   -0.54446E-07   -0.80421E-06  3048   0.230E-02
   1 F= -.25395150E+03 E0= -.25395150E+03  d E =-.468158E-25
  in kB     -24.38531  -118.18411   -41.79615    -0.00000    -0.00000    -7.85774
  largest force 1196.4 meV/Å
point 2
DAV:  15    -0.254107388406E+03   -0.55511E-06   -0.55383E-06  2944   0.224E-02
   1 F= -.25410739E+03 E0= -.25410739E+03  d E =-.182790E-28
  in kB      -7.02682   -65.98724    -9.22633    -0.00000    -0.00000    -0.37462
  largest force 109.3 meV/Å
point 3
DAV:  13    -0.254109039007E+03    0.68365E-07   -0.79504E-06  3232   0.298E-02
   1 F= -.25410904E+03 E0= -.25410904E+03  d E =-.366962E-11
  in kB      -6.15357   -65.49599    -4.10041    -0.00000    -0.00000     0.88960
  largest force 101.2 meV/Å
point 4
DAV:  11    -0.254112603880E+03   -0.44756E-06   -0.87734E-06  3208   0.347E-02
   1 F= -.25411260E+03 E0= -.25411260E+03  d E =-.145755E-53
  in kB      -7.20243   -67.25050    -7.33115    -0.00000    -0.00000     0.00835
  largest force 14.4 meV/Å
point 5
DAV:   8    -0.254112792559E+03   -0.22129E-06   -0.18284E-06  2536   0.297E-02
   1 F= -.25411279E+03 E0= -.25411279E+03  d E =-.803363E-49
  in kB      -7.32203   -67.09377    -7.40629    -0.00000    -0.00000    -0.04806
  largest force 8.8 meV/Å
```

The last point's cell, positions and forces are:

```
  volume of cell :      323.14
      direct lattice vectors                 reciprocal lattice vectors
    -0.000000019 -5.662545300 -0.000000011    -0.066684225 -0.176599028 -0.040605435
    -7.473596553  2.831272675 -0.040118016    -0.134071466  0.000000000  0.049754341
    -2.839256877  2.831272675 -7.650856659     0.000703017  0.000000000 -0.130965209

 POSITION                                       TOTAL-FORCE (eV/Angst)
 -----------------------------------------------------------------------------------
     -7.36766      1.65695     -3.94870         0.000110      0.000813      0.000498
     -1.46212      0.24003     -0.47110         0.003219     -0.001704      0.000470
     -8.85074      0.24003     -7.21988        -0.003219     -0.001704     -0.000470
     -6.42961      2.74883     -6.34930         0.000210      0.001775      0.000344
     -2.94519      1.65695     -3.74228        -0.000110      0.000813     -0.000498
     -2.84473     -1.23179     -3.35347        -0.000337      0.000783     -0.001639
     -5.15643      0.12478     -3.84549         0.000000      0.000222      0.000000
     -3.88324     -2.91371     -1.34168        -0.000210      0.001775     -0.000344
     -9.18983      2.78405     -5.67873        -0.000207     -0.000757     -0.001231
     -1.12302     -2.87849     -2.01225         0.000207     -0.000757      0.001231
     -3.97450     -1.59599     -5.74422        -0.000944     -0.003821      0.000190
     -6.29098      1.11166     -1.45923         0.000007      0.000992      0.000230
     -7.46812     -1.23179     -4.33750         0.000337      0.000783      0.001639
     -6.33835     -1.59599     -1.94675         0.000944     -0.003821     -0.000190
     -4.02187      1.11166     -6.23175        -0.000007      0.000992     -0.000230
     -0.00000     -3.42208     -0.00000         0.000000      0.007197      0.000000
     -3.54615      0.05517     -4.61952        -0.002457     -0.000979     -0.003398
     -6.76670      0.05517     -3.07146         0.002457     -0.000979      0.003398
     -5.67065     -2.94274     -1.10817         0.007898      0.000561      0.003856
     -7.61813      2.91156     -5.06818        -0.007979     -0.001372     -0.000469
     -4.64220      2.71980     -6.58280        -0.007898      0.000561     -0.003856
     -2.69472     -2.75098     -2.62279         0.007979     -0.001372      0.000469
 -----------------------------------------------------------------------------------
    total drift:                               -0.000113     -0.015497     -0.000215
```

The levels, in eV, are:

```
on the mesh  k = 0.0000 0.3333 0.0000  highest filled 0.6821  lowest empty 3.5749
on the mesh  k = 0.0000 0.0000 0.5000  highest filled 0.6067  lowest empty 3.4641
```

The gap is 3.4641 − 0.6821 = 2.7820 eV.

Step 3:

```
point 1
DAV:  12    -0.253497669501E+03    0.12172E-06   -0.87088E-06  3080   0.255E-02
   1 F= -.25349767E+03 E0= -.25349767E+03  d E =-.427357E-57
  in kB     -22.66724  -148.45763   -39.68181    -0.00000    -0.00000    -7.04729
  largest force 1182.7 meV/Å
point 2
DAV:  15    -0.253628837486E+03   -0.67452E-06   -0.87576E-06  3216   0.253E-02
   1 F= -.25362884E+03 E0= -.25362884E+03  d E =-.162436E-12
  in kB      -8.55563   -93.38558    -9.35422    -0.00000    -0.00000    -0.21832
  largest force 285.8 meV/Å
point 3
DAV:  16    -0.253629857602E+03   -0.14840E-06   -0.23790E-06  2704   0.189E-02
   1 F= -.25362986E+03 E0= -.25362986E+03  d E =-.121408E-10
  in kB      -2.50951   -94.51362     0.22810    -0.00000    -0.00000     2.33942
  largest force 238.7 meV/Å
point 4
DAV:  13    -0.253653054266E+03   -0.33158E-06   -0.10150E-05  3392   0.297E-02
   1 F= -.25365305E+03 E0= -.25365305E+03  d E =-.597193E-31
  in kB      -6.24557  -101.09912    -6.27088    -0.00000    -0.00000    -0.59005
  largest force 79.7 meV/Å
point 5
DAV:  13    -0.253651937612E+03   -0.28124E-06   -0.54586E-06  3112   0.235E-02
   1 F= -.25365194E+03 E0= -.25365194E+03  d E =-.228551E-20
  in kB      -8.54155   -99.79251    -8.55791    -0.00000    -0.00000     0.50273
  largest force 75.3 meV/Å
point 6
DAV:  12    -0.253654461246E+03   -0.21659E-06   -0.43880E-06  3096   0.232E-02
   1 F= -.25365446E+03 E0= -.25365446E+03  d E =-.158554E-17
  in kB      -7.09209   -99.83237    -7.24811    -0.00000    -0.00000    -0.14272
  largest force 7.6 meV/Å
point 7
DAV:  10    -0.253654286796E+03   -0.89087E-07   -0.35821E-06  2840   0.280E-02
   1 F= -.25365429E+03 E0= -.25365429E+03  d E =-.207801E-16
  in kB      -7.37696   -99.85004    -7.56604    -0.00000    -0.00000     0.04751
  largest force 14.6 meV/Å
point 8
DAV:  10    -0.253654509576E+03    0.64168E-06   -0.25001E-06  2664   0.306E-02
   1 F= -.25365451E+03 E0= -.25365451E+03  d E =-.364163E-16
  in kB      -7.24286   -99.82975    -7.28443    -0.00000    -0.00000    -0.02030
  largest force 10.8 meV/Å
point 9
DAV:  10    -0.253654442576E+03    0.56272E-07   -0.12946E-06  2432   0.265E-02
   1 F= -.25365444E+03 E0= -.25365444E+03  d E =-.503749E-16
  in kB      -7.43069  -100.09721    -7.47520    -0.00000    -0.00000    -0.02717
  largest force 21.4 meV/Å
point 10
DAV:   8    -0.253654526606E+03    0.22617E-06   -0.64738E-06  3464   0.374E-02
   1 F= -.25365453E+03 E0= -.25365453E+03  d E =-.655120E-16
  in kB      -7.29114   -99.95563    -7.39007    -0.00000    -0.00000    -0.04371
  largest force 5.9 meV/Å
```

The last point's cell, positions and forces are:

```
  volume of cell :      328.29
      direct lattice vectors                 reciprocal lattice vectors
    -0.000000019 -5.832421700 -0.000000012    -0.067136055 -0.171455366 -0.040852865
    -7.421491818  2.916210875 -0.042844507    -0.135033289  0.000000000  0.050145216
    -2.822522894  2.916210875 -7.600616323     0.000761180  0.000000000 -0.131850945

 POSITION                                       TOTAL-FORCE (eV/Angst)
 -----------------------------------------------------------------------------------
     -7.30162      1.67934     -3.94941         0.000277     -0.000225      0.000262
     -1.42168      0.21630     -0.48026         0.000784     -0.000006      0.000602
     -8.82233      0.21630     -7.16320        -0.000784     -0.000006     -0.000602
     -6.35223      2.85539     -6.29563        -0.001319      0.000764     -0.000498
     -2.94240      1.67934     -3.69405        -0.000277     -0.000225     -0.000262
     -2.84326     -1.32505     -3.37406        -0.000036     -0.000707     -0.000135
     -5.12201      0.09347     -3.82173        -0.000000     -0.000287     -0.000000
     -3.89179     -2.97703     -1.34783         0.001319      0.000764      0.000498
     -9.11047      2.87424     -5.64201        -0.000816     -0.000000      0.000305
     -1.13355     -2.95818     -2.00145         0.000816     -0.000000     -0.000305
     -3.94103     -1.61507     -5.74506        -0.000715     -0.001325     -0.000599
     -6.26182      1.17508     -1.48123        -0.000119      0.000468     -0.000229
     -7.40075     -1.32505     -4.26940         0.000036     -0.000707      0.000135
     -6.30298     -1.61507     -1.89840         0.000715     -0.001325      0.000599
     -3.98220      1.17508     -6.16223         0.000119      0.000468      0.000229
     -0.00000     -3.51879     -0.00000        -0.000000     -0.001286     -0.000000
     -3.51131      0.08305     -4.59186        -0.001700      0.001456     -0.001510
     -6.73270      0.08305     -3.05160         0.001700      0.001456      0.001510
     -5.67983     -3.01652     -1.11113         0.002654      0.000220      0.005246
     -7.54071      2.99766     -5.01534        -0.000619      0.000141      0.000162
     -4.56418      2.81590     -6.53233        -0.002654      0.000220     -0.005246
     -2.70330     -2.83477     -2.62812         0.000619      0.000141     -0.000162
 -----------------------------------------------------------------------------------
    total drift:                                0.000098     -0.009766      0.000362
```

The levels, in eV, are:

```
on the mesh  k = 0.0000 0.3333 0.0000  highest filled 0.5739  lowest empty 3.4236
on the mesh  k = 0.0000 0.0000 0.5000  highest filled 0.5323  lowest empty 3.2936
```

The gap is 3.2936 − 0.5739 = 2.7197 eV.

Step 4:

```
point 1
DAV:  13    -0.252831184803E+03   -0.64635E-06   -0.50440E-06  2904   0.184E-02
   1 F= -.25283118E+03 E0= -.25283118E+03  d E =-.503165E-23
  in kB     -21.17667  -179.71417   -37.45650    -0.00000    -0.00000    -6.13243
  largest force 1170.8 meV/Å
point 2
DAV:  15    -0.252966135715E+03   -0.64776E-06   -0.65113E-06  3016   0.219E-02
   1 F= -.25296614E+03 E0= -.25296614E+03  d E =-.476208E-12
  in kB      -9.48797  -107.81831    -2.22245     0.00000    -0.00000     3.92418
  largest force 604.9 meV/Å
point 3
DAV:  15    -0.252936570685E+03   -0.48972E-06   -0.52617E-06  2952   0.192E-02
   1 F= -.25293657E+03 E0= -.25293657E+03  d E =-.253388E-46
  in kB      -0.25746  -116.40730     3.66094     0.00000    -0.00000     0.07498
  largest force 718.0 meV/Å
point 4
DAV:  14    -0.252989359184E+03    0.17331E-07   -0.40716E-06  2856   0.254E-02
   1 F= -.25298936E+03 E0= -.25298936E+03  d E =-.507937E-21
  in kB      -9.02372  -139.38032   -13.98199    -0.00000    -0.00000    -2.38263
  largest force 277.2 meV/Å
point 5
DAV:  13    -0.253007063115E+03   -0.24835E-06   -0.24269E-06  2688   0.213E-02
   1 F= -.25300706E+03 E0= -.25300706E+03  d E =-.591137E-34
  in kB      -7.94049  -125.29779    -8.29879    -0.00000    -0.00000     0.24981
  largest force 192.2 meV/Å
point 6
DAV:  12    -0.253011174956E+03    0.18761E-06   -0.24821E-06  2880   0.230E-02
   1 F= -.25301117E+03 E0= -.25301117E+03  d E =-.382803E-33
  in kB      -8.21625  -122.25323    -7.84144    -0.00000    -0.00000     0.34949
  largest force 68.5 meV/Å
point 7
DAV:  13    -0.253012389667E+03   -0.72597E-06   -0.23670E-06  2864   0.193E-02
   1 F= -.25301239E+03 E0= -.25301239E+03  d E =-.677569E-30
  in kB      -6.90814  -119.64472    -6.84894    -0.00000    -0.00000    -0.21621
  largest force 31.0 meV/Å
point 8
DAV:  13    -0.253012947838E+03    0.47736E-06   -0.27080E-06  2904   0.199E-02
   1 F= -.25301295E+03 E0= -.25301295E+03  d E =-.620106E-27
  in kB      -7.05950  -116.95821    -6.97270    -0.00000    -0.00000    -0.19398
  largest force 31.3 meV/Å
point 9
DAV:   9    -0.253013137990E+03   -0.77588E-06   -0.23430E-06  2632   0.235E-02
   1 F= -.25301314E+03 E0= -.25301314E+03  d E =-.180456E-21
  in kB      -7.00410  -118.81430    -7.31305    -0.00000    -0.00000    -0.26194
  largest force 21.2 meV/Å
point 10
DAV:   8    -0.253013311764E+03    0.23501E-06   -0.96537E-06  4320   0.419E-02
   1 F= -.25301331E+03 E0= -.25301331E+03  d E =-.146476E-18
  in kB      -7.28199  -118.40014    -7.30592     0.00000    -0.00000     0.03703
  largest force 12.5 meV/Å
```

The last point's cell, positions and forces are:

```
  volume of cell :      331.14
      direct lattice vectors                 reciprocal lattice vectors
     0.000000000 -6.007394400 -0.000000000    -0.067902940 -0.166461519 -0.041987387
    -7.373467816  3.003697200  0.016198738    -0.135512013 -0.000000000  0.049789684
    -2.744545458  3.003697200 -7.469797953    -0.000293867  0.000000000 -0.133764457

 POSITION                                       TOTAL-FORCE (eV/Angst)
 -----------------------------------------------------------------------------------
     -7.18140      1.74284     -3.87028        -0.000935      0.005933     -0.003318
     -1.42540      0.18754     -0.51279        -0.005342     -0.002357      0.000882
     -8.69261      0.18754     -6.94081         0.005342     -0.002357     -0.000882
     -6.31465      2.99257     -6.21178        -0.000807     -0.000524      0.001117
     -2.93662      1.74284     -3.58332         0.000935      0.005933      0.003318
     -2.80306     -1.40464     -3.31365        -0.000123     -0.001637      0.000588
     -5.05901      0.03413     -3.72680         0.000000      0.002201      0.000000
     -3.80336     -3.01483     -1.24182         0.000807     -0.000524     -0.001117
     -9.05312      2.97377     -5.47884         0.003493      0.001471     -0.000247
     -1.06490     -3.03363     -1.97476        -0.003493      0.001471      0.000247
     -3.89852     -1.72735     -5.66368        -0.000617     -0.002882     -0.002016
     -6.13912      1.21658     -1.43151         0.003749      0.007737      0.004767
     -7.31495     -1.40464     -4.13995         0.000123     -0.001637     -0.000588
     -6.21949     -1.72735     -1.78992         0.000617     -0.002882      0.002016
     -3.97890      1.21658     -6.02209        -0.003749      0.007737     -0.004767
      0.00000     -3.76253     -0.00000         0.000000     -0.000250     -0.000000
     -3.45920      0.20483     -4.50023        -0.004316     -0.005782      0.002608
     -6.65881      0.20483     -2.95337         0.004316     -0.005782     -0.002608
     -5.59715     -3.10804     -1.02043        -0.005315      0.001090     -0.005894
     -7.45842      3.12423     -4.89315        -0.005085     -0.004024      0.010701
     -4.52087      2.89935     -6.43317         0.005315      0.001090      0.005894
     -2.65959     -2.88316     -2.56045         0.005085     -0.004024     -0.010701
 -----------------------------------------------------------------------------------
    total drift:                                0.000180      0.000386      0.000046
```

The levels, in eV, are:

```
on the mesh  k = 0.0000 0.3333 0.0000  highest filled 0.4991  lowest empty 3.3151
on the mesh  k = 0.0000 0.0000 0.5000  highest filled 0.4691  lowest empty 3.2708
```

The gap is 3.2708 − 0.4991 = 2.7717 eV.

Step 5:

```
point 1
DAV:  12    -0.252081214892E+03   -0.42085E-06   -0.10238E-05  3104   0.251E-02
   1 F= -.25208121E+03 E0= -.25208121E+03  d E =-.208385E-12
  in kB     -21.00542  -193.74154   -36.27015    -0.00000     0.00000    -5.83008
  largest force 1211.2 meV/Å
point 2
DAV:  15    -0.252304066187E+03   -0.25820E-06   -0.46772E-06  2896   0.200E-02
   1 F= -.25230407E+03 E0= -.25230407E+03  d E =-.320707E-27
  in kB     -10.17948  -105.15723    -3.05810    -0.00000     0.00000     3.77455
  largest force 594.6 meV/Å
point 3
DAV:  15    -0.252356671802E+03   -0.89443E-06   -0.66989E-06  2936   0.238E-02
   1 F= -.25235667E+03 E0= -.25235667E+03  d E =-.655283E-11
  in kB      -6.52808  -109.76250    -7.77725    -0.00000     0.00000     0.63247
  largest force 316.9 meV/Å
point 4
DAV:  15    -0.252402185898E+03   -0.45912E-06   -0.96115E-06  3328   0.302E-02
   1 F= -.25240219E+03 E0= -.25240219E+03  d E =-.662072E-59
  in kB     -16.34370  -102.31292   -17.65746    -0.00000     0.00000    -1.32648
  largest force 269.6 meV/Å
point 5
DAV:  14    -0.252401598096E+03    0.75837E-06   -0.50824E-06  2920   0.235E-02
   1 F= -.25240160E+03 E0= -.25240160E+03  d E =-.172191E-20
  in kB      -7.27431   -97.11718    -7.46288    -0.00000     0.00000    -3.65037
  largest force 284.1 meV/Å
point 6
DAV:  15    -0.252434977170E+03   -0.64034E-06   -0.49813E-06  2992   0.221E-02
   1 F= -.25243498E+03 E0= -.25243498E+03  d E =-.995403E-19
  in kB      -8.13098   -81.13052    -5.91943    -0.00000     0.00000     2.21912
  largest force 208.5 meV/Å
point 7
DAV:  12    -0.252438343479E+03   -0.52847E-06   -0.38241E-06  3016   0.269E-02
   1 F= -.25243834E+03 E0= -.25243834E+03  d E =-.638614E-58
  in kB      -6.48696   -90.95491    -9.24505    -0.00000     0.00000    -0.85807
  largest force 97.1 meV/Å
point 8
DAV:  12    -0.252440158042E+03   -0.17641E-06   -0.34565E-06  2880   0.273E-02
   1 F= -.25244016E+03 E0= -.25244016E+03  d E =-.186268E-12
  in kB      -8.46292   -92.58991    -9.64023    -0.00000     0.00000    -0.08497
  largest force 83.0 meV/Å
point 9
DAV:  11    -0.252440946926E+03   -0.71784E-06   -0.38567E-06  2960   0.291E-02
   1 F= -.25244095E+03 E0= -.25244095E+03  d E =-.210701E-15
  in kB      -6.14727   -87.62358    -5.53795    -0.00000     0.00000    -0.28069
  largest force 52.4 meV/Å
point 10
DAV:  11    -0.252441623486E+03   -0.15007E-06   -0.56338E-06  3160   0.307E-02
   1 F= -.25244162E+03 E0= -.25244162E+03  d E =-.576445E-13
  in kB      -6.98175   -88.80725    -7.36405    -0.00000     0.00000     0.20811
  largest force 25.7 meV/Å
point 11
DAV:   9    -0.252441620206E+03   -0.81820E-06   -0.83058E-06  3928   0.456E-02
   1 F= -.25244162E+03 E0= -.25244162E+03  d E =-.957430E-13
  in kB      -7.39590   -90.00156    -7.70599    -0.00000     0.00000    -0.18323
  largest force 17.8 meV/Å
```

The last point's cell, positions and forces are:

```
  volume of cell :      326.93
      direct lattice vectors                 reciprocal lattice vectors
    -0.000000000 -6.187616200  0.000000000    -0.070190642 -0.161613127 -0.045865787
    -7.302756004  3.093808100  0.274390401    -0.135188127  0.000000000  0.046481558
    -2.455942283  3.093808100 -7.142924021    -0.005193157 -0.000000000 -0.138213133

 POSITION                                       TOTAL-FORCE (eV/Angst)
 -----------------------------------------------------------------------------------
     -6.91988      1.87564     -3.60724         0.000404      0.000838     -0.002731
     -1.58925      0.11073     -0.58182        -0.005735     -0.000169      0.012125
     -8.16945      0.11073     -6.28672         0.005735     -0.000169     -0.012125
     -6.35019      3.20537     -6.00128         0.000555      0.001370      0.005394
     -2.83881      1.87564     -3.26129        -0.000404      0.000838      0.002731
     -2.60370     -1.46247     -3.07654        -0.000392     -0.011633      0.006871
     -4.87935     -0.06772     -3.43427        -0.000000     -0.009086      0.000000
     -3.40851     -2.98225     -0.86725        -0.000555      0.001370     -0.005394
     -9.00382      3.08757     -5.00262         0.008445      0.001764     -0.002701
     -0.75488     -3.10005     -1.86591        -0.008445      0.001764      0.002701
     -3.82505     -1.96080     -5.39512        -0.003488     -0.001829     -0.002006
     -5.71460      1.33580     -1.23616         0.000678      0.009656     -0.001484
     -7.15500     -1.46247     -3.79200         0.000392     -0.011633     -0.006871
     -5.93365     -1.96080     -1.47341         0.003488     -0.001829      0.002006
     -4.04410      1.33580     -5.63237        -0.000678      0.009656      0.001484
     -0.00000     -4.34783      0.00000        -0.000000     -0.006752      0.000000
     -3.34413      0.40901     -4.22014         0.003040      0.006098     -0.013152
     -6.41456      0.40901     -2.64839        -0.003040      0.006098      0.013152
     -5.20607     -3.21982     -0.67642        -0.003895     -0.001036     -0.001212
     -7.34227      3.29500     -4.56149        -0.015873      0.002860      0.007407
     -4.55263      2.96780     -6.19212         0.003895     -0.001036      0.001212
     -2.41643     -2.89262     -2.30704         0.015873      0.002860     -0.007407
 -----------------------------------------------------------------------------------
    total drift:                                0.000155      0.001185      0.000136
```

The levels, in eV, are:

```
on the mesh  k = 0.0000 0.0000 0.0000  highest filled 0.5228  lowest empty 3.5657
on the mesh  k = 0.0000 0.3333 0.0000  highest filled 0.5122  lowest empty 3.5251
```

The gap is 3.5251 − 0.5228 = 3.0023 eV.

The table follows the longest of each kind of bond that the unstrained crystal has, which are the contacts within 1.2 times an atom's nearest distance and under 1 Å longer than the sum of the covalent radii, or else under 1.1 times that sum, counting only a cation's distances to anions. Together, the steps are:

| strain (%) | stress (GPa) | energy (meV/atom) | volume (Å³/atom) | space group | gap on the mesh (eV) | longest Ca–O (Å) | longest Ti–O (Å) | longest V–O (Å) |
| --- | --- | --- | --- | --- | --- | --- | --- | --- |
| 0.00 | -0.028 | 0.00 | 14.186 | C2 | 2.868 | 2.561 | 2.099 | 1.800 |
| 3.00 | 2.845 | 3.71 | 14.436 | C2 | 2.831 | 2.491 | 2.100 | 1.802 |
| 6.09 | 5.950 | 15.53 | 14.688 | C2 | 2.782 | 2.522 | 2.097 | 1.803 |
| 9.27 | 9.249 | 36.36 | 14.922 | C2 | 2.720 | 2.579 | 2.097 | 1.804 |
| 12.55 | 11.099 | 65.50 | 15.052 | C2 | 2.772 | 2.743 | 2.298 | 1.815 |
| 15.93 | 8.250 | 91.49 | 14.861 | C2 | 3.002 | 3.393 | 2.688 | 1.823 |

In the relaxed steps the other five stresses stay within 0.034 GPa of the unstrained cell's. The first step's rise in stress over its strain is 95.8 GPa, where the elastic tensor, calculated separately, gives 91.7 for a very small one. The work of a step is the mean of stress times volume at its two ends, times its logarithmic strain, summed over the components. Up to step 4 that comes to 64.6 meV per atom, against a rise in energy of 65.5.

The highest stress is 11.10 GPa, at step 4, so the peak lies at a strain between 9.3 and 15.9%. The curve doesn't bend steadily downwards before it, so the steps set no upper limit, and the strength is at least that. At step 5 the bond that has stretched most in proportion, which need not be the longest, is Ca–O, from 2.44 Å at rest to 3.39.

### The pull along [1 0 0]

In Cartesian axes the pull is along (1.00, 0.00, 0.00). Each step adds a strain of 3% to the last cell. Step 4, where the stress falls, started without a guess.

Step 1:

```
point 1
DAV:  12    -0.254189981682E+03    0.44602E-07   -0.86474E-06  3232   0.273E-02
   1 F= -.25418998E+03 E0= -.25418998E+03  d E =-.298718E-14
  in kB     -94.88802   -26.45616   -36.42575    -0.00000     0.00000     8.41006
  largest force 1017.4 meV/Å
point 2
DAV:  14    -0.254329859425E+03   -0.18487E-06   -0.46254E-06  2904   0.234E-02
   1 F= -.25432986E+03 E0= -.25432986E+03  d E =-.723491E-23
  in kB     -48.44918    -6.90658    -8.17108     0.00000     0.00000    -0.91329
  largest force 79.6 meV/Å
point 3
DAV:  11    -0.254331867785E+03   -0.50495E-06   -0.52732E-06  3144   0.263E-02
   1 F= -.25433187E+03 E0= -.25433187E+03  d E =-.407528E-16
  in kB     -49.00735    -6.84519    -6.65015    -0.00000     0.00000     0.28496
  largest force 34.0 meV/Å
point 4
DAV:  10    -0.254331918564E+03   -0.74921E-06   -0.64712E-06  3384   0.299E-02
   1 F= -.25433192E+03 E0= -.25433192E+03  d E =-.157131E-12
  in kB     -49.63385    -7.59990    -7.73028    -0.00000     0.00000     0.00098
  largest force 18.8 meV/Å
point 5
DAV:  10    -0.254332249347E+03   -0.17390E-06   -0.67262E-06  3096   0.346E-02
   1 F= -.25433225E+03 E0= -.25433225E+03  d E =-.232090E-62
  in kB     -49.54826    -7.74604    -8.01771    -0.00000     0.00000    -0.37822
  largest force 15.8 meV/Å
point 6
DAV:  10    -0.254332011331E+03   -0.58983E-06   -0.30611E-06  2872   0.233E-02
   1 F= -.25433201E+03 E0= -.25433201E+03  d E =-.243967E-56
  in kB     -49.24237    -7.42056    -7.56009     0.00000     0.00000    -0.06403
  largest force 6.3 meV/Å
point 7
DAV:   9    -0.254332081329E+03    0.15040E-06   -0.45576E-06  2992   0.336E-02
   1 F= -.25433208E+03 E0= -.25433208E+03  d E =-.184745E-13
  in kB     -49.27064    -7.46950    -7.61354     0.00000     0.00000    -0.19702
  largest force 13.4 meV/Å
point 8
DAV:   8    -0.254332077487E+03   -0.34331E-06   -0.42177E-06  2848   0.319E-02
   1 F= -.25433208E+03 E0= -.25433208E+03  d E =-.140171E-11
  in kB     -49.41441    -7.51911    -7.68224    -0.00000     0.00000    -0.11067
  largest force 3.0 meV/Å
```

The last point's cell, positions and forces are:

```
  volume of cell :      315.06
      direct lattice vectors                 reciprocal lattice vectors
     0.000000000 -5.291090519  0.000000000    -0.063989864 -0.188996956 -0.040652157
    -7.792334070  2.645545259 -0.033690715    -0.128545526  0.000000000  0.049559083
    -2.951023269  2.645545259 -7.654315178     0.000565797 -0.000000000 -0.130863396

 POSITION                                       TOTAL-FORCE (eV/Angst)
 -----------------------------------------------------------------------------------
     -7.72132      1.62594     -3.88673         0.000378     -0.001309     -0.000851
     -1.63796      0.27898     -0.43895         0.000300     -0.001129     -0.000896
     -9.10540      0.27898     -7.24906        -0.000300     -0.001129      0.000896
     -6.76789      2.50360     -6.36018         0.000624      0.001088     -0.000035
     -3.02204      1.62594     -3.80128        -0.000378     -0.001309      0.000851
     -2.94401     -1.02666     -3.23422        -0.000242     -0.001503     -0.002036
     -5.37168      0.21664     -3.84400        -0.000000     -0.000504      0.000000
     -3.97547     -2.78749     -1.32782        -0.000624      0.001088      0.000035
     -9.61952      2.58905     -5.66519         0.000107      0.000511     -0.000262
     -1.12384     -2.70204     -2.02281        -0.000107      0.000511      0.000262
     -4.18152     -1.58804     -5.63677         0.000177      0.000027     -0.001310
     -6.50666      0.95771     -1.39914         0.000220      0.001089     -0.000753
     -7.79935     -1.02666     -4.45379         0.000242     -0.001503      0.002036
     -6.56184     -1.58804     -2.05123        -0.000177      0.000027      0.001310
     -4.23670      0.95771     -6.28887        -0.000220      0.001089      0.000753
      0.00000     -3.24674      0.00000        -0.000000     -0.002727      0.000000
     -3.73799      0.04760     -4.59433        -0.002186      0.000196     -0.000918
     -7.00536      0.04760     -3.09367         0.002186      0.000196      0.000918
     -5.77189     -2.78345     -1.11117         0.002699      0.001401      0.000080
     -8.01786      2.73116     -5.12921        -0.000770      0.001244      0.000397
     -4.97147      2.50764     -6.57684        -0.002699      0.001401     -0.000080
     -2.72550     -2.55993     -2.55880         0.000770      0.001244     -0.000397
 -----------------------------------------------------------------------------------
    total drift:                               -0.000033      0.000499     -0.000011
```

The levels, in eV, are:

```
on the mesh  k = 0.0000 0.3333 0.0000  highest filled 0.9106  lowest empty 3.7804
on the mesh  k = 0.0000 0.0000 0.5000  highest filled 0.7918  lowest empty 3.7520
```

The gap is 3.7520 − 0.9106 = 2.8414 eV.

Step 2:

```
point 1
DAV:  12    -0.253827560135E+03    0.21581E-06   -0.83365E-06  3064   0.224E-02
   1 F= -.25382756E+03 E0= -.25382756E+03  d E =-.212456E-58
  in kB    -133.58062   -26.55919   -34.96350     0.00000    -0.00000     6.39631
  largest force 927.5 meV/Å
point 2
DAV:  14    -0.253978349001E+03   -0.89993E-06   -0.60571E-06  2992   0.277E-02
   1 F= -.25397835E+03 E0= -.25397835E+03  d E =-.102775E-16
  in kB     -82.14258    -6.63666    -7.32466     0.00000     0.00000    -1.13184
  largest force 61.1 meV/Å
point 3
DAV:  12    -0.253979111915E+03   -0.18921E-06   -0.94868E-06  3632   0.363E-02
   1 F= -.25397911E+03 E0= -.25397911E+03  d E =-.142101E-11
  in kB     -82.86104    -6.83312    -6.62792     0.00000    -0.00000     0.29168
  largest force 52.9 meV/Å
point 4
DAV:  12    -0.253980548498E+03   -0.39428E-06   -0.50686E-06  2856   0.218E-02
   1 F= -.25398055E+03 E0= -.25398055E+03  d E =-.212008E-55
  in kB     -83.14981    -7.32230    -7.17176     0.00000    -0.00000     0.15401
  largest force 18.3 meV/Å
point 5
DAV:  10    -0.253980654745E+03   -0.53617E-06   -0.59756E-06  3264   0.313E-02
   1 F= -.25398065E+03 E0= -.25398065E+03  d E =-.356521E-14
  in kB     -83.24083    -7.59209    -7.93629     0.00000     0.00000    -0.23863
  largest force 28.2 meV/Å
point 6
DAV:  10    -0.253980811514E+03   -0.33429E-06   -0.36505E-06  2872   0.255E-02
   1 F= -.25398081E+03 E0= -.25398081E+03  d E =-.145130E-11
  in kB     -83.01846    -7.50781    -7.57161     0.00000     0.00000    -0.04227
  largest force 13.6 meV/Å
point 7
DAV:   9    -0.253980796298E+03   -0.22323E-06   -0.33285E-06  2824   0.305E-02
   1 F= -.25398080E+03 E0= -.25398080E+03  d E =-.904622E-11
  in kB     -82.93518    -7.59535    -7.73756     0.00000     0.00000    -0.12995
  largest force 21.7 meV/Å
point 8
DAV:   7    -0.253980797258E+03   -0.72442E-06   -0.40624E-06  3080   0.316E-02
   1 F= -.25398080E+03 E0= -.25398080E+03  d E =-.216305E-52
  in kB     -83.05160    -7.48189    -7.59327     0.00000     0.00000    -0.05014
  largest force 3.5 meV/Å
```

The last point's cell, positions and forces are:

```
  volume of cell :      318.86
      direct lattice vectors                 reciprocal lattice vectors
    -0.000000016 -5.256469460 -0.000000011    -0.062123716 -0.190241759 -0.041098532
    -8.026106120  2.628234755 -0.033783946    -0.124804365  0.000000000  0.050114922
    -3.039994289  2.628234755 -7.570690375     0.000556935  0.000000000 -0.132311986

 POSITION                                       TOTAL-FORCE (eV/Angst)
 -----------------------------------------------------------------------------------
     -7.96133      1.60858     -3.84100         0.000567     -0.001429     -0.003190
     -1.71649      0.27532     -0.43987         0.000956      0.000171     -0.000128
     -9.34961      0.27532     -7.16460        -0.000956      0.000171      0.000128
     -6.92676      2.47663     -6.26878        -0.000967     -0.000615      0.000092
     -3.10477      1.60858     -3.76347        -0.000567     -0.001429      0.003190
     -3.04718     -1.01513     -3.18919        -0.000082      0.001425      0.000037
     -5.53305      0.23310     -3.80224         0.000000      0.001481      0.000000
     -4.13934     -2.77984     -1.33569         0.000967     -0.000615     -0.000092
     -9.85013      2.57749     -5.62893         0.001493      0.000533      0.000669
     -1.21597     -2.67898     -1.97555        -0.001493      0.000533     -0.000669
     -4.29843     -1.57493     -5.57018        -0.001363      0.001893      0.000508
     -6.72359      0.95535     -1.38592         0.002264      0.000826     -0.000911
     -8.01892     -1.01513     -4.41529         0.000082      0.001425     -0.000037
     -6.76767     -1.57493     -2.03430         0.001363      0.001893     -0.000508
     -4.34251      0.95535     -6.21855        -0.002264      0.000826      0.000911
     -0.00000     -3.24260     -0.00000        -0.000000     -0.002460     -0.000000
     -3.88013      0.05514     -4.51954         0.000042      0.001648      0.000513
     -7.18597      0.05514     -3.08494        -0.000042      0.001648     -0.000513
     -5.93899     -2.76584     -1.11097        -0.001614     -0.002435     -0.001712
     -8.25128      2.70798     -5.09750        -0.001420     -0.001526      0.001895
     -5.12711      2.49063     -6.49351         0.001614     -0.002435      0.001712
     -2.81482     -2.54848     -2.50698         0.001420     -0.001526     -0.001895
 -----------------------------------------------------------------------------------
    total drift:                               -0.000223     -0.005632      0.000179
```

The levels, in eV, are:

```
on the mesh  k = 0.0000 0.3333 0.0000  highest filled 0.8409  lowest empty 3.6572
```

The gap is 3.6572 − 0.8409 = 2.8163 eV.

Step 3:

```
point 1
DAV:  12    -0.253279035341E+03   -0.10027E-06   -0.99015E-06  3080   0.238E-02
   1 F= -.25327904E+03 E0= -.25327904E+03  d E =-.223271E-37
  in kB    -163.68525   -26.41184   -33.74312     0.00000     0.00000     4.29607
  largest force 1007.9 meV/Å
point 2
DAV:  15    -0.253489784300E+03   -0.15603E-06   -0.69384E-06  2896   0.260E-02
   1 F= -.25348978E+03 E0= -.25348978E+03  d E =-.404455E-17
  in kB     -92.50503    -7.49302    -7.67106     0.00000     0.00000    -1.37769
  largest force 178.3 meV/Å
point 3
DAV:  12    -0.253498710222E+03   -0.64047E-06   -0.61047E-06  3152   0.255E-02
   1 F= -.25349871E+03 E0= -.25349871E+03  d E =-.192786E-60
  in kB     -88.73175    -7.07512    -6.10679     0.00000    -0.00000     0.27704
  largest force 59.3 meV/Å
point 4
DAV:  13    -0.253500360587E+03   -0.47732E-06   -0.52692E-06  2992   0.271E-02
   1 F= -.25350036E+03 E0= -.25350036E+03  d E =-.207519E-12
  in kB     -85.65789    -8.32068    -8.15199     0.00000    -0.00000     0.00446
  largest force 57.9 meV/Å
point 5
DAV:  11    -0.253502207586E+03    0.16075E-06   -0.96966E-06  3776   0.429E-02
   1 F= -.25350221E+03 E0= -.25350221E+03  d E =-.301469E-13
  in kB     -84.29758    -7.30134    -7.45003     0.00000     0.00000    -0.04300
  largest force 15.7 meV/Å
point 6
DAV:  10    -0.253502391079E+03   -0.14212E-06   -0.22445E-06  2672   0.263E-02
   1 F= -.25350239E+03 E0= -.25350239E+03  d E =-.796562E-13
  in kB     -83.67449    -7.34740    -7.41875     0.00000    -0.00000     0.20919
  largest force 9.3 meV/Å
```

The last point's cell, positions and forces are:

```
  volume of cell :      327.99
      direct lattice vectors                 reciprocal lattice vectors
    -0.000000016 -5.266709954 -0.000000011    -0.060480082 -0.189871857 -0.041475397
    -8.266751206  2.633355002 -0.000632083    -0.120970312  0.000000000  0.049793645
    -3.100933468  2.633355002 -7.533509361     0.000010150  0.000000000 -0.132744439

 POSITION                                       TOTAL-FORCE (eV/Angst)
 -----------------------------------------------------------------------------------
     -8.17839      1.57806     -3.80479         0.001354      0.004223     -0.004393
     -1.73530      0.24654     -0.42729        -0.000486      0.002149     -0.000494
     -9.63239      0.24654     -7.10685         0.000486      0.002149      0.000494
     -6.97555      2.48189     -6.16842        -0.003983      0.000690      0.000959
     -3.18929      1.57806     -3.72935        -0.001354      0.004223      0.004393
     -3.16870     -1.02474     -3.17306         0.000039     -0.001962      0.003729
     -5.68384      0.24194     -3.76707         0.000000      0.000342      0.000000
     -4.39214     -2.78482     -1.36572         0.003983      0.000690     -0.000959
     -9.92015      2.59591     -5.69240        -0.001663      0.000088     -0.002300
     -1.44754     -2.67080     -1.84174         0.001663      0.000088      0.002300
     -4.34339     -1.54934     -5.54958         0.000661      0.000775     -0.000059
     -6.98699      0.96931     -1.38410         0.000684     -0.001575      0.001345
     -8.19899     -1.02474     -4.36108        -0.000039     -0.001962     -0.003729
     -7.02429     -1.54934     -1.98456        -0.000661      0.000775      0.000059
     -4.38069      0.96931     -6.15004        -0.000684     -0.001575     -0.001345
     -0.00000     -3.22557     -0.00000        -0.000000     -0.007620     -0.000000
     -4.02951      0.06067     -4.44588        -0.001642      0.001423     -0.002112
     -7.33818      0.06067     -3.08826         0.001642      0.001423      0.002112
     -6.18075     -2.76709     -1.09812         0.001394     -0.001987      0.000365
     -8.38231      2.70387     -5.07340        -0.004383     -0.000184      0.008174
     -5.18693      2.49962     -6.43602        -0.001394     -0.001987     -0.000365
     -2.98538     -2.56284     -2.46075         0.004383     -0.000184     -0.008174
 -----------------------------------------------------------------------------------
    total drift:                                0.000181     -0.001332     -0.000157
```

The levels, in eV, are:

```
on the mesh  k = 0.0000 0.3333 0.5000  highest filled 0.6115  lowest empty 3.4692
on the mesh  k = 0.0000 0.3333 0.0000  highest filled 0.5997  lowest empty 3.4487
```

The gap is 3.4487 − 0.6115 = 2.8372 eV.

Step 4:

```
point 1
DAV:  12    -0.252786667569E+03    0.25807E-06   -0.10245E-05  3048   0.235E-02
   1 F= -.25278667E+03 E0= -.25278667E+03  d E =-.689377E-42
  in kB    -160.72684   -25.21381   -32.85838    -0.00000    -0.00000     2.79808
  largest force 1223.8 meV/Å
point 2
DAV:  15    -0.253039887092E+03   -0.39596E-06   -0.47710E-06  2920   0.202E-02
   1 F= -.25303989E+03 E0= -.25303989E+03  d E =-.131425E-14
  in kB     -88.55029    -7.96480    -9.00651     0.00000    -0.00000    -2.13400
  largest force 267.8 meV/Å
point 3
DAV:  15    -0.253093923235E+03   -0.12475E-06   -0.35988E-06  2856   0.192E-02
   1 F= -.25309392E+03 E0= -.25309392E+03  d E =-.103913E-11
  in kB     -74.05003    -8.73716    -8.65197     0.00000    -0.00000     0.33767
  largest force 205.9 meV/Å
point 4
DAV:  14    -0.253142316718E+03   -0.89120E-06   -0.10227E-05  3296   0.314E-02
   1 F= -.25314232E+03 E0= -.25314232E+03  d E =-.906631E-61
  in kB     -61.18853    -7.73328    -7.53088     0.00000    -0.00000     0.54950
  largest force 127.7 meV/Å
point 5
DAV:  15    -0.253179734728E+03   -0.26994E-08   -0.31942E-06  2872   0.184E-02
   1 F= -.25317973E+03 E0= -.25317973E+03  d E =-.661127E-13
  in kB     -55.84182    -9.98199   -11.07150     0.00000    -0.00000    -1.49661
  largest force 149.2 meV/Å
point 6
DAV:  16    -0.253216842824E+03   -0.14651E-06   -0.13189E-06  2576   0.155E-02
   1 F= -.25321684E+03 E0= -.25321684E+03  d E =-.959711E-13
  in kB     -45.33509    -9.34793   -10.41168    -0.00000    -0.00000    -0.59759
  largest force 81.0 meV/Å
point 7
DAV:  14    -0.253246499907E+03   -0.41695E-06   -0.86255E-06  3200   0.268E-02
   1 F= -.25324650E+03 E0= -.25324650E+03  d E =-.137815E-46
  in kB     -38.46096    -8.31370   -10.46114    -0.00000    -0.00000    -2.10438
  largest force 95.8 meV/Å
point 8
DAV:  14    -0.253269903787E+03    0.28880E-06   -0.54740E-06  3016   0.256E-02
   1 F= -.25326990E+03 E0= -.25326990E+03  d E =-.121184E-43
  in kB     -32.77943    -8.84591    -9.71825    -0.00000    -0.00000    -1.44736
  largest force 147.4 meV/Å
point 9
DAV:  15    -0.253291572482E+03   -0.10651E-05   -0.30927E-06  2760   0.191E-02
   1 F= -.25329157E+03 E0= -.25329157E+03  d E =-.998254E-11
  in kB     -22.70521    -3.25692    -0.95285     0.00000    -0.00000     2.15592
  largest force 223.1 meV/Å
point 10
DAV:  16    -0.253302207611E+03   -0.36083E-06   -0.20920E-06  2632   0.181E-02
   1 F= -.25330221E+03 E0= -.25330221E+03  d E =-.390729E-32
  in kB     -23.44571   -14.29186   -13.20391     0.00000    -0.00000    -0.33090
  largest force 176.0 meV/Å
point 11
DAV:  14    -0.253311188612E+03   -0.18927E-06   -0.40892E-06  2824   0.230E-02
   1 F= -.25331119E+03 E0= -.25331119E+03  d E =-.163603E-30
  in kB     -22.84561    -7.80199    -9.23784    -0.00000    -0.00000    -0.86059
  largest force 255.8 meV/Å
point 12
DAV:  12    -0.253310863131E+03    0.16884E-06   -0.73181E-06  3424   0.278E-02
   1 F= -.25331086E+03 E0= -.25331086E+03  d E =-.451971E-38
  in kB     -16.76263    -3.91947    -2.89398     0.00000    -0.00000     2.76832
  largest force 210.6 meV/Å
point 13
DAV:  12    -0.253316036750E+03   -0.10834E-05   -0.44240E-06  3088   0.222E-02
   1 F= -.25331604E+03 E0= -.25331604E+03  d E =-.118171E-33
  in kB     -20.27302    -6.73153    -7.50368     0.00000    -0.00000     0.40131
  largest force 31.0 meV/Å
point 14
DAV:  12    -0.253316162041E+03   -0.51860E-06   -0.10022E-06  2440   0.151E-02
   1 F= -.25331616E+03 E0= -.25331616E+03  d E =-.375674E-30
  in kB     -20.30638    -8.02100    -8.04425     0.00000    -0.00000     0.54937
  largest force 53.4 meV/Å
point 15
DAV:  10    -0.253316366467E+03    0.24915E-06   -0.45582E-06  3072   0.281E-02
   1 F= -.25331637E+03 E0= -.25331637E+03  d E =-.115293E-32
  in kB     -20.26983    -6.80277    -7.59846    -0.00000    -0.00000     0.20916
  largest force 18.6 meV/Å
```

The last point's cell, positions and forces are:

```
  volume of cell :      332.62
      direct lattice vectors                 reciprocal lattice vectors
     0.000000000 -5.383423014 -0.000000000    -0.060472209 -0.185755419 -0.045412198
    -8.514699420  2.691711507  0.328164782    -0.115633068 -0.000000000  0.046986110
    -2.903063181  2.691711507 -7.144453999    -0.005311351  0.000000000 -0.137810505

 POSITION                                       TOTAL-FORCE (eV/Angst)
 -----------------------------------------------------------------------------------
     -8.22960      1.47345     -3.91618        -0.007764     -0.007611      0.001361
     -1.30722      0.14936     -0.37147        -0.003308     -0.005776      0.002495
    -10.11054      0.14936     -6.44481         0.003308     -0.005776     -0.002495
     -6.35735      2.49304     -5.78657         0.004030      0.001479      0.003012
     -3.18817      1.47345     -2.90011         0.007764     -0.007611     -0.001361
     -3.38798     -1.15449     -2.54994        -0.000915      0.003632     -0.006593
     -5.70888      0.25262     -3.40814        -0.000000     -0.000099      0.000000
     -5.06041     -2.89038     -1.02972        -0.004030      0.001479     -0.003012
     -9.15954      2.70739     -6.18407        -0.003796     -0.001258      0.001701
     -2.25822     -2.67603     -0.63222         0.003796     -0.001258     -0.001701
     -3.95234     -1.42801     -5.13716        -0.001155      0.002490     -0.000047
     -7.62870      1.10296     -1.35505         0.000915      0.004795      0.000612
     -8.02978     -1.15449     -4.26635         0.000915      0.003632      0.006593
     -7.46542     -1.42801     -1.67912         0.001155      0.002490      0.000047
     -3.78906      1.10296     -5.46124        -0.000915      0.004795     -0.000612
      0.00000     -3.08837     -0.00000         0.000000     -0.005344     -0.000000
     -3.98681      0.05158     -3.83325        -0.005549      0.000639     -0.003158
     -7.43095      0.05158     -2.98304         0.005549      0.000639      0.003158
     -6.82928     -2.80570     -0.83927         0.012037      0.000410      0.012871
     -7.96887      2.71582     -5.07794        -0.007956      0.003922     -0.016362
     -4.58848      2.57773     -5.97702        -0.012037      0.000410     -0.012871
     -3.44889     -2.66760     -1.73835         0.007956      0.003922      0.016362
 -----------------------------------------------------------------------------------
    total drift:                               -0.000087      0.009703      0.000064
```

The levels, in eV, are:

```
on the mesh  k = 0.0000 0.3333 0.5000  highest filled 0.6474  lowest empty 3.4929
on the mesh  k = 0.0000 0.3333 0.0000  highest filled 0.5587  lowest empty 3.4471
```

The gap is 3.4471 − 0.6474 = 2.7997 eV.

The table follows the longest of each kind of bond that the unstrained crystal has, which are the contacts within 1.2 times an atom's nearest distance and under 1 Å longer than the sum of the covalent radii, or else under 1.1 times that sum, counting only a cation's distances to anions. Together, the steps are:

| strain (%) | stress (GPa) | energy (meV/atom) | volume (Å³/atom) | space group | gap on the mesh (eV) | longest Ca–O (Å) | longest Ti–O (Å) | longest V–O (Å) |
| --- | --- | --- | --- | --- | --- | --- | --- | --- |
| 0.00 | -0.022 | 0.00 | 14.186 | C2 | 2.868 | 2.561 | 2.099 | 1.800 |
| 3.00 | 4.163 | 5.56 | 14.321 | C2 | 2.841 | 2.561 | 2.177 | 1.809 |
| 6.09 | 7.536 | 21.52 | 14.494 | C2 | 2.816 | 2.551 | 2.323 | 1.814 |
| 9.27 | 7.620 | 43.27 | 14.909 | C2 | 2.837 | 2.533 | 2.685 | 1.809 |
| 12.55 | 1.290 | 51.73 | 15.119 | C2 | 2.800 | 2.540 | 4.283 | 1.781 |

In the relaxed steps the other five stresses stay within 0.036 GPa of the unstrained cell's. The first step's rise in stress over its strain is 139.5 GPa, where the elastic tensor, calculated separately, gives 143.1 for a very small one. The work of a step is the mean of stress times volume at its two ends, times its logarithmic strain, summed over the components. Up to step 3 that comes to 41.7 meV per atom, against a rise in energy of 43.3.

The highest stress is 7.62 GPa, at step 3, so the peak lies at a strain between 6.1 and 12.5%. If the curve bends downwards, no step rises by more than the one before it, so the peak is at most 2 × 7.536 − 4.163 = 10.91 GPa. The strength is then 7.62 to 10.91 GPa. At step 4 the bond that has stretched most in proportion, which need not be the longest, is Ti–O, from 2.10 Å at rest to 4.28.

### The shear on (0 0 1) along [0 −1 0]

In Cartesian axes the plane's normal is (0.00, 0.00, 1.00), and the side that it faces slides along (0.00, -1.00, 0.00). Each step adds a strain of 4% to the last cell. Step 5, where the stress falls, started without a guess.

Step 1:

```
point 1
DAV:  12    -0.254262275735E+03    0.23886E-06   -0.65815E-06  3008   0.256E-02
   1 F= -.25426228E+03 E0= -.25426228E+03  d E =-.427931E-13
  in kB      -7.15557    -6.42100    -4.82020    13.35786    48.96183     1.14584
  largest force 1700.9 meV/Å
point 2
DAV:  15    -0.254396722327E+03   -0.34729E-06   -0.46071E-06  2928   0.228E-02
   1 F= -.25439672E+03 E0= -.25439672E+03  d E =-.968687E-27
  in kB      -9.02041    -8.77516    -7.86398     0.46012    11.53014    -0.13772
  largest force 190.4 meV/Å
point 3
DAV:  15    -0.254385797663E+03   -0.64523E-07   -0.49214E-06  2816   0.238E-02
   1 F= -.25438580E+03 E0= -.25438580E+03  d E =-.103493E-20
  in kB      -6.13803    -6.96021    -5.63128    -1.87993     8.34879     1.06662
  largest force 315.5 meV/Å
point 4
DAV:  14    -0.254406528425E+03   -0.43691E-06   -0.84909E-06  3552   0.311E-02
   1 F= -.25440653E+03 E0= -.25440653E+03  d E =-.262303E-13
  in kB      -7.32992    -6.90571    -7.67139    -0.43588    11.68870    -0.64082
  largest force 68.1 meV/Å
point 5
DAV:  13    -0.254405130670E+03   -0.59204E-07   -0.96589E-06  4184   0.359E-02
   1 F= -.25440513E+03 E0= -.25440513E+03  d E =-.109949E-10
  in kB      -6.98375    -7.65220    -7.15724    -0.12907    11.41245     0.38349
  largest force 99.9 meV/Å
point 6
DAV:  12    -0.254407989421E+03   -0.44893E-07   -0.31554E-06  2736   0.243E-02
   1 F= -.25440799E+03 E0= -.25440799E+03  d E =-.121471E-61
  in kB      -7.66222    -7.68273    -7.70547     0.10119    11.52208    -0.01266
  largest force 26.4 meV/Å
point 7
DAV:  11    -0.254407777258E+03    0.86449E-06   -0.26286E-06  2752   0.258E-02
   1 F= -.25440778E+03 E0= -.25440778E+03  d E =-.256639E-58
  in kB      -7.61657    -7.40573    -7.70348    -0.06456    11.36135     0.11898
  largest force 36.2 meV/Å
point 8
DAV:  12    -0.254408289802E+03    0.74288E-06   -0.32186E-06  2920   0.278E-02
   1 F= -.25440829E+03 E0= -.25440829E+03  d E =-.226479E-15
  in kB      -7.60919    -7.64054    -7.71065    -0.03719    11.48306    -0.04729
  largest force 19.7 meV/Å
point 9
DAV:  10    -0.254408306133E+03    0.88655E-06   -0.33316E-06  2904   0.340E-02
   1 F= -.25440831E+03 E0= -.25440831E+03  d E =-.457480E-14
  in kB      -7.64644    -7.59175    -7.83884    -0.04632    11.54769    -0.08340
  largest force 33.4 meV/Å
point 10
DAV:   9    -0.254408274533E+03    0.32756E-07   -0.81403E-06  3992   0.350E-02
   1 F= -.25440827E+03 E0= -.25440827E+03  d E =-.525270E-13
  in kB      -7.65542    -7.53368    -7.73224    -0.00010    11.49967    -0.04029
  largest force 7.9 meV/Å
```

The last point's cell, positions and forces are:

```
  volume of cell :      312.11
      direct lattice vectors                 reciprocal lattice vectors
     0.024544858 -5.333549215 -0.000001132    -0.067017312 -0.187800812 -0.047991480
    -7.576485668  2.701564537  0.008328266    -0.132151130 -0.000608166  0.048252686
    -2.837405807  2.988720227 -7.733222146    -0.000142310 -0.000000627 -0.129260231

 POSITION                                       TOTAL-FORCE (eV/Angst)
 -----------------------------------------------------------------------------------
     -7.47511      1.75316     -3.93205        -0.001018     -0.000291     -0.001268
     -1.56021      0.21603     -0.43187         0.001530      0.000775     -0.000999
     -8.80130      0.69188     -7.29011        -0.001328     -0.000445     -0.000737
     -6.58283      2.74840     -6.43845        -0.001123     -0.000209     -0.001421
     -2.94996      1.87868     -3.86617        -0.000749     -0.001522      0.002178
     -2.78824     -0.81651     -3.26554        -0.000568     -0.001594     -0.000719
     -5.17880      0.37114     -3.81994         0.000076      0.001444      0.000532
     -3.80958     -2.62657     -1.33450         0.000063     -0.001356     -0.000576
     -9.35714      2.85104     -5.67475        -0.001059      0.000101      0.000694
     -1.05539     -2.60831     -2.04404         0.001267     -0.000087     -0.000249
     -4.04396     -1.36471     -5.68506        -0.001689      0.000627      0.001592
     -6.29058      1.07533     -1.36610        -0.000824      0.000006     -0.000163
     -7.52035     -0.91734     -4.42160         0.001176     -0.000654     -0.000303
     -6.37612     -1.47800     -2.01033         0.000154     -0.000539      0.000027
     -4.11692      1.20254     -6.33176        -0.000835     -0.000674      0.000171
     -0.02176     -3.25635     -0.01909         0.001538     -0.000242      0.000221
     -3.58519      0.24688     -4.64071         0.000707     -0.002606     -0.000777
     -6.78986      0.19262     -3.05479         0.000683     -0.001660     -0.001653
     -5.59131     -2.68258     -1.08378         0.004432      0.000882      0.001622
     -7.75531      2.90930     -5.13417         0.000020      0.005568      0.002123
     -4.79568      2.76522     -6.65305        -0.000881     -0.005232      0.000607
     -2.62891     -2.37020     -2.61354        -0.001571      0.007708     -0.000900
 -----------------------------------------------------------------------------------
    total drift:                                0.001350      0.005183     -0.002346
```

The levels, in eV, are:

```
on the mesh  k = 0.0000 0.3333 0.0000  highest filled 0.9691  lowest empty 3.8985
on the mesh  k = 0.0000 0.0000 0.5000  highest filled 0.8504  lowest empty 3.8264
```

The gap is 3.8264 − 0.9691 = 2.8573 eV.

Step 2:

```
point 1
DAV:  12    -0.254128154882E+03    0.46309E-06   -0.58205E-06  2928   0.264E-02
   1 F= -.25412815E+03 E0= -.25412815E+03  d E =-.164904E-52
  in kB      -8.09666    -5.73364    -3.22703    13.40085    60.44872     1.32647
  largest force 1685.1 meV/Å
point 2
DAV:  15    -0.254265670536E+03   -0.54973E-06   -0.49711E-06  2984   0.228E-02
   1 F= -.25426567E+03 E0= -.25426567E+03  d E =-.118705E-27
  in kB      -9.66530    -8.76882    -7.27293     0.10331    22.76297    -0.71580
  largest force 190.2 meV/Å
point 3
DAV:  15    -0.254238231585E+03    0.24654E-06   -0.80683E-06  3048   0.382E-02
   1 F= -.25423823E+03 E0= -.25423823E+03  d E =-.133370E-14
  in kB      -5.53879    -8.02335    -6.14443    -1.73031    17.63709     1.47430
  largest force 455.5 meV/Å
point 4
DAV:  15    -0.254274547189E+03   -0.52803E-06   -0.73745E-06  3448   0.303E-02
   1 F= -.25427455E+03 E0= -.25427455E+03  d E =-.128445E-14
  in kB      -7.33556    -6.74067    -7.03894    -0.48884    22.47676    -0.31472
  largest force 69.0 meV/Å
point 5
DAV:  12    -0.254274423507E+03    0.29730E-06   -0.91383E-06  3720   0.356E-02
   1 F= -.25427442E+03 E0= -.25427442E+03  d E =-.679099E-13
  in kB      -6.95700    -7.58446    -7.56835    -0.22144    22.12665     0.30176
  largest force 85.9 meV/Å
point 6
DAV:  12    -0.254276410335E+03    0.99753E-08   -0.34704E-06  2800   0.250E-02
   1 F= -.25427641E+03 E0= -.25427641E+03  d E =-.184671E-11
  in kB      -7.69498    -7.60677    -7.61578    -0.05381    22.38243    -0.00873
  largest force 24.4 meV/Å
point 7
DAV:  11    -0.254276687742E+03    0.10538E-05   -0.63458E-06  3224   0.346E-02
   1 F= -.25427669E+03 E0= -.25427669E+03  d E =-.249337E-11
  in kB      -7.92180    -7.86956    -7.88331    -0.19215    21.95602    -0.08331
  largest force 42.1 meV/Å
point 8
DAV:  11    -0.254276822735E+03   -0.36081E-07   -0.68971E-06  3696   0.268E-02
   1 F= -.25427682E+03 E0= -.25427682E+03  d E =-.280310E-11
  in kB      -7.52079    -7.66839    -7.72338    -0.10964    22.03159     0.08456
  largest force 32.2 meV/Å
point 9
DAV:  10    -0.254276621299E+03   -0.70714E-06   -0.98434E-06  4008   0.456E-02
   1 F= -.25427662E+03 E0= -.25427662E+03  d E =-.648325E-11
  in kB      -7.58907    -7.61365    -7.78057     0.02375    22.14388    -0.14366
  largest force 29.9 meV/Å
point 10
DAV:  11    -0.254277083685E+03    0.25113E-06   -0.21360E-06  2600   0.280E-02
   1 F= -.25427708E+03 E0= -.25427708E+03  d E =-.644981E-11
  in kB      -7.53001    -7.62284    -7.59346     0.01988    22.17557    -0.05387
  largest force 9.8 meV/Å
```

The last point's cell, positions and forces are:

```
  volume of cell :      312.34
      direct lattice vectors                 reciprocal lattice vectors
     0.048750466 -5.322697353 -0.000062541    -0.068047328 -0.188497260 -0.055483802
    -7.584611294  2.730096759  0.026976740    -0.132111850 -0.001210570  0.047742857
    -2.831818607  3.304157750 -7.752298425    -0.000459179 -0.000002692 -0.128827417

 POSITION                                       TOTAL-FORCE (eV/Angst)
 -----------------------------------------------------------------------------------
     -7.50014      1.85144     -3.98191        -0.000487      0.001192     -0.003529
     -1.55465      0.16619     -0.40285         0.004071      0.002578     -0.000165
     -8.75706      1.10423     -7.31062         0.000432     -0.001142      0.000418
     -6.59132      2.94528     -6.46266        -0.002316      0.003524     -0.003491
     -2.94790      2.11339     -3.89437        -0.006596      0.004025     -0.000586
     -2.74677     -0.58713     -3.25052         0.000598      0.001609      0.002193
     -5.15672      0.57503     -3.78341        -0.001302     -0.000118     -0.001088
     -3.77865     -2.45915     -1.35601         0.002127      0.000085      0.002729
     -9.38037      3.09378     -5.66373        -0.000562      0.000539      0.001309
     -1.03331     -2.47649     -2.05047         0.000854     -0.001727     -0.001744
     -4.06147     -1.13949     -5.65068        -0.001177     -0.002809      0.006504
     -6.27258      1.18251     -1.35190        -0.000379     -0.000404     -0.001087
     -7.45811     -0.80370     -4.39525        -0.002384     -0.000153      0.001297
     -6.37184     -1.36003     -2.00105         0.004442     -0.000511     -0.000176
     -4.12386      1.43502     -6.32803        -0.001585     -0.002851     -0.001517
     -0.03786     -3.25033     -0.04240         0.002022      0.002418     -0.002113
     -3.57077      0.45482     -4.62851         0.001421     -0.003255      0.002635
     -6.77142      0.34148     -3.04295         0.001896     -0.003461     -0.003627
     -5.55610     -2.55772     -1.09182        -0.000202      0.006400      0.000723
     -7.76492      3.04781     -5.15176         0.001980      0.002225     -0.005978
     -4.80353      2.99426     -6.65429        -0.002853     -0.008856      0.003063
     -2.59421     -2.15790     -2.62139         0.000000      0.000694      0.004231
 -----------------------------------------------------------------------------------
    total drift:                                0.006732     -0.004865     -0.001932
```

The levels, in eV, are:

```
on the mesh  k = 0.0000 0.3333 0.0000  highest filled 0.9881  lowest empty 3.8884
on the mesh  k = 0.0000 0.0000 0.5000  highest filled 0.8990  lowest empty 3.8135
```

The gap is 3.8135 − 0.9881 = 2.8254 eV.

Step 3:

```
point 1
DAV:  12    -0.253912470433E+03   -0.95188E-07   -0.73789E-06  3048   0.268E-02
   1 F= -.25391247E+03 E0= -.25391247E+03  d E =-.155856E-12
  in kB      -9.00459    -5.24536    -1.80908    13.48233    71.12043     1.60919
  largest force 1720.9 meV/Å
point 2
DAV:  15    -0.254045891958E+03    0.11708E-06   -0.67706E-06  3056   0.256E-02
   1 F= -.25404589E+03 E0= -.25404589E+03  d E =-.801700E-24
  in kB     -11.17399   -10.28453    -7.98782    -0.15003    30.32950    -1.76834
  largest force 229.1 meV/Å
point 3
DAV:  15    -0.254059785090E+03   -0.29680E-06   -0.50838E-06  3480   0.232E-02
   1 F= -.25405979E+03 E0= -.25405979E+03  d E =-.170417E-11
  in kB      -5.66813    -5.26655    -5.52908    -2.00036    26.73156     1.28740
  largest force 271.7 meV/Å
point 4
DAV:  14    -0.254067408253E+03   -0.45164E-06   -0.11555E-06  2464   0.173E-02
   1 F= -.25406741E+03 E0= -.25406741E+03  d E =-.404041E-62
  in kB      -7.34754    -6.68276    -7.73555    -0.51133    31.79686    -0.01391
  largest force 78.0 meV/Å
point 5
DAV:  15    -0.254065579101E+03    0.15464E-06   -0.10472E-06  2400   0.161E-02
   1 F= -.25406558E+03 E0= -.25406558E+03  d E =-.446528E-15
  in kB      -9.06411   -10.94502    -8.98083     0.27597    31.82042    -0.53825
  largest force 150.8 meV/Å
point 6
DAV:  12    -0.254069503683E+03   -0.92486E-06   -0.63587E-06  3336   0.334E-02
   1 F= -.25406950E+03 E0= -.25406950E+03  d E =-.128849E-14
  in kB      -7.71280    -7.48355    -7.60907    -0.11247    31.31199     0.13314
  largest force 26.3 meV/Å
point 7
DAV:  12    -0.254070397954E+03    0.43622E-06   -0.18385E-06  2592   0.226E-02
   1 F= -.25407040E+03 E0= -.25407040E+03  d E =-.254053E-12
  in kB      -7.98421    -8.14317    -7.63724    -0.21929    30.67374     0.08758
  largest force 26.5 meV/Å
point 8
DAV:  11    -0.254070488944E+03   -0.25037E-06   -0.10507E-05  3968   0.341E-02
   1 F= -.25407049E+03 E0= -.25407049E+03  d E =-.489300E-11
  in kB      -7.98220    -8.58192    -8.42331    -0.19757    30.47100    -0.13081
  largest force 44.0 meV/Å
point 9
DAV:  11    -0.254071030073E+03    0.57176E-06   -0.41390E-06  2936   0.269E-02
   1 F= -.25407103E+03 E0= -.25407103E+03  d E =-.573734E-52
  in kB      -7.83956    -8.04605    -7.96726    -0.01955    30.61905    -0.10383
  largest force 41.7 meV/Å
point 10
DAV:  12    -0.254071368219E+03    0.10223E-05   -0.16585E-06  2512   0.211E-02
   1 F= -.25407137E+03 E0= -.25407137E+03  d E =-.193998E-51
  in kB      -7.44426    -7.58920    -7.53564     0.14737    30.52030    -0.12488
  largest force 31.0 meV/Å
point 11
DAV:  11    -0.254071763353E+03   -0.19650E-06   -0.80657E-06  3736   0.269E-02
   1 F= -.25407176E+03 E0= -.25407176E+03  d E =-.244255E-52
  in kB      -7.62828    -7.61726    -7.64982     0.01479    30.20863    -0.10953
  largest force 13.9 meV/Å
```

The last point's cell, positions and forces are:

```
  volume of cell :      312.51
      direct lattice vectors                 reciprocal lattice vectors
     0.078971283 -5.284324981 -0.000176656    -0.069355567 -0.190273316 -0.062613033
    -7.591291406  2.752361274  0.044677811    -0.132170216 -0.001976780  0.046962575
    -2.831212334  3.604119031 -7.816381390    -0.000753907 -0.000006999 -0.127666589

 POSITION                                       TOTAL-FORCE (eV/Angst)
 -----------------------------------------------------------------------------------
     -7.56099      1.90997     -4.09893        -0.003552      0.002724     -0.000269
     -1.51597      0.16346     -0.30671         0.003917      0.000093      0.001220
     -8.70634      1.52573     -7.40536         0.002952      0.004882      0.001363
     -6.60514      3.13458     -6.52742        -0.004028     -0.003836     -0.002173
     -2.92598      2.34785     -3.95035        -0.004216     -0.001908      0.002921
     -2.71444     -0.33555     -3.23705        -0.000325     -0.001632     -0.002201
     -5.14767      0.83494     -3.77393         0.005832      0.002654     -0.002446
     -3.73597     -2.28682     -1.40320         0.002412     -0.000158      0.000653
     -9.42005      3.32221     -5.68513        -0.004213     -0.002006     -0.002090
     -0.99601     -2.31583     -2.07825        -0.001105      0.003713     -0.000124
     -4.11924     -0.94633     -5.55190        -0.007662     -0.001776     -0.004458
     -6.24348      1.27577     -1.35977        -0.004733      0.007218     -0.000730
     -7.38112     -0.71421     -4.39091         0.004719      0.006210      0.000590
     -6.35244     -1.23640     -2.02953         0.002701     -0.004937     -0.000037
     -4.13989      1.64338     -6.35805         0.004547      0.001564      0.003050
     -0.01123     -3.17799     -0.08547        -0.001736     -0.001715     -0.000110
     -3.56627      0.66576     -4.63582        -0.000657     -0.003441     -0.002467
     -6.75847      0.48773     -3.07061         0.000865     -0.004097      0.004892
     -5.50859     -2.41848     -1.12840         0.006955     -0.001431     -0.007252
     -7.79087      3.15858     -5.22023        -0.003611      0.004432     -0.005362
     -4.81582      3.21107     -6.65869        -0.004598     -0.000415      0.003868
     -2.54722     -1.92851     -2.64913         0.005538     -0.006138      0.011160
 -----------------------------------------------------------------------------------
    total drift:                                0.002764      0.000829      0.000277
```

The levels, in eV, are:

```
on the mesh  k = 0.0000 0.3333 0.0000  highest filled 1.0031  lowest empty 3.8594
on the mesh  k = 0.0000 0.0000 0.5000  highest filled 0.9646  lowest empty 3.7961
```

The gap is 3.7961 − 1.0031 = 2.7930 eV.

Step 4:

```
point 1
DAV:  12    -0.253644614425E+03   -0.81658E-07   -0.70493E-06  3000   0.263E-02
   1 F= -.25364461E+03 E0= -.25364461E+03  d E =-.777293E-46
  in kB     -10.12204    -4.81686    -0.75514    13.29519    79.30589     2.12087
  largest force 1776.9 meV/Å
point 2
DAV:  15    -0.253779765079E+03   -0.50411E-06   -0.74890E-06  3096   0.281E-02
   1 F= -.25377977E+03 E0= -.25377977E+03  d E =-.156877E-33
  in kB     -10.76190   -10.78405    -7.74614    -0.49362    37.40574    -0.85939
  largest force 247.1 meV/Å
point 3
DAV:  16    -0.253800744254E+03   -0.89042E-06   -0.55868E-06  3840   0.258E-02
   1 F= -.25380074E+03 E0= -.25380074E+03  d E =-.248473E-27
  in kB      -6.10603    -5.98276    -5.57523    -2.13930    33.29615     1.14683
  largest force 276.7 meV/Å
point 4
DAV:  13    -0.253811500718E+03    0.32481E-06   -0.28192E-06  2680   0.203E-02
   1 F= -.25381150E+03 E0= -.25381150E+03  d E =-.459678E-17
  in kB      -8.19970    -8.35588    -8.63330    -0.92963    37.88644    -0.01617
  largest force 110.4 meV/Å
point 5
DAV:  13    -0.253813009063E+03    0.29339E-06   -0.60062E-06  3184   0.272E-02
   1 F= -.25381301E+03 E0= -.25381301E+03  d E =-.892458E-59
  in kB      -9.90493   -10.95636    -9.37808     0.05876    38.04685    -0.08601
  largest force 104.0 meV/Å
point 6
DAV:  11    -0.253815123102E+03   -0.62709E-06   -0.88816E-06  3568   0.347E-02
   1 F= -.25381512E+03 E0= -.25381512E+03  d E =-.595716E-12
  in kB      -8.74127    -9.19064    -9.30096     0.43305    37.08831     0.09362
  largest force 78.7 meV/Å
point 7
DAV:  12    -0.253812950606E+03    0.91535E-07   -0.60936E-06  2968   0.254E-02
   1 F= -.25381295E+03 E0= -.25381295E+03  d E =-.178492E-12
  in kB      -7.53737    -7.07978    -7.16414    -0.46954    35.89621    -0.16635
  largest force 105.8 meV/Å
point 8
DAV:  12    -0.253816276549E+03   -0.36545E-06   -0.60298E-06  3016   0.292E-02
   1 F= -.25381628E+03 E0= -.25381628E+03  d E =-.724733E-51
  in kB      -7.41494    -7.25078    -7.46760    -0.09681    36.60156    -0.29563
  largest force 25.5 meV/Å
point 9
DAV:  10    -0.253816208878E+03   -0.16007E-08   -0.54192E-06  3040   0.329E-02
   1 F= -.25381621E+03 E0= -.25381621E+03  d E =-.937868E-48
  in kB      -7.65338    -7.80732    -7.70625    -0.26547    35.96749    -0.25965
  largest force 51.8 meV/Å
point 10
DAV:  10    -0.253816514813E+03   -0.69766E-07   -0.27956E-06  2688   0.267E-02
   1 F= -.25381651E+03 E0= -.25381651E+03  d E =-.199258E-47
  in kB      -7.76304    -7.62476    -7.77669    -0.03127    36.61498    -0.14845
  largest force 13.3 meV/Å
point 11
DAV:   8    -0.253816604803E+03   -0.72859E-06   -0.10897E-05  4064   0.483E-02
   1 F= -.25381660E+03 E0= -.25381660E+03  d E =-.293939E-46
  in kB      -7.85012    -7.77884    -7.91000    -0.09029    36.33307    -0.16841
  largest force 16.7 meV/Å
```

The last point's cell, positions and forces are:

```
  volume of cell :      310.06
      direct lattice vectors                 reciprocal lattice vectors
     0.105304034 -5.222045951 -0.000325236    -0.070595471 -0.192915048 -0.069927160
    -7.589796445  2.756026287  0.059008657    -0.132365734 -0.002672080  0.046355016
    -2.830643326  3.884521548 -7.858921526    -0.000990946 -0.000012080 -0.126892972

 POSITION                                       TOTAL-FORCE (eV/Angst)
 -----------------------------------------------------------------------------------
     -7.64588      1.91749     -4.25416        -0.002049     -0.003084     -0.009319
     -1.46363      0.17505     -0.20048        -0.003436     -0.003124      0.007328
     -8.64693      1.91919     -7.47117         0.005566     -0.000218      0.003886
     -6.60912      3.32908     -6.58768         0.003333      0.001066     -0.001210
     -2.79038     -2.65107     -3.98267        -0.003200      0.003595     -0.007004
     -2.70329     -0.07792     -3.20580         0.001574     -0.000926      0.000709
     -5.16392      1.12675     -3.77054        -0.002836      0.001667     -0.001698
     -3.67717     -2.11209     -1.43256        -0.002205      0.002092      0.001839
     -9.46088      3.53212     -5.68834         0.007250     -0.000979     -0.001104
     -0.93739     -2.11614     -2.10060         0.001937      0.003390     -0.001750
     -4.19325     -0.74663     -5.43040        -0.000564     -0.003790     -0.008681
     -6.17986      1.32713     -1.36308         0.000951      0.001444      0.000740
     -7.29211     -0.66370     -4.36954         0.002423     -0.001354     -0.003033
     -6.32454     -1.13769     -2.05577         0.005162     -0.003986      0.003446
     -4.15155      1.84847     -6.37062        -0.003742      0.004172     -0.002410
     -7.55836     -0.32411     -0.06140        -0.000192     -0.000641      0.001940
     -3.58535      0.88535     -4.63092         0.006160     -0.006840      0.003306
     -6.75757      0.61427     -3.10480         0.000905     -0.002091      0.001210
     -5.44696     -2.29362     -1.15928        -0.009742     -0.002510     -0.008758
     -7.82467      3.23526     -5.30023        -0.006409      0.006784      0.013831
     -4.82746      3.42294     -6.64411         0.003157      0.011087      0.000970
     -2.49463     -1.68398     -2.65987        -0.004042     -0.005753      0.005762
 -----------------------------------------------------------------------------------
    total drift:                                0.000912     -0.007464      0.002976
```

The levels, in eV, are:

```
on the mesh  k = 0.0000 0.0000 0.5000  highest filled 1.1179  lowest empty 3.8659
on the mesh  k = 0.0000 0.0000 0.0000  highest filled 1.0749  lowest empty 3.8629
```

The gap is 3.8629 − 1.1179 = 2.7450 eV.

Step 5:

```
point 1
DAV:  12    -0.253344091440E+03    0.14952E-07   -0.75268E-06  3008   0.267E-02
   1 F= -.25334409E+03 E0= -.25334409E+03  d E =-.132843E-48
  in kB     -11.52160    -5.14649    -0.27611    12.67087    85.56492     3.02066
  largest force 1782.2 meV/Å
point 2
DAV:  16    -0.253466417475E+03   -0.63277E-06   -0.42866E-06  2864   0.207E-02
   1 F= -.25346642E+03 E0= -.25346642E+03  d E =-.137976E-24
  in kB     -13.15309   -12.51393    -9.61916    -0.83488    42.47291    -0.31143
  largest force 286.0 meV/Å
point 3
DAV:  15    -0.253500094452E+03    0.67535E-07   -0.54258E-06  3344   0.246E-02
   1 F= -.25350009E+03 E0= -.25350009E+03  d E =-.757673E-13
  in kB      -5.60000    -5.85452    -6.37183    -2.59139    35.46495     0.78297
  largest force 383.7 meV/Å
point 4
DAV:  15    -0.253514532582E+03   -0.62978E-06   -0.82291E-07  2400   0.146E-02
   1 F= -.25351453E+03 E0= -.25351453E+03  d E =-.419952E-13
  in kB      -8.62410    -7.50929    -8.61308    -0.79443    43.12649    -0.72897
  largest force 126.5 meV/Å
point 5
DAV:  15    -0.253504594434E+03   -0.10128E-07   -0.42271E-06  2920   0.273E-02
   1 F= -.25350459E+03 E0= -.25350459E+03  d E =-.145259E-42
  in kB     -11.48958   -10.52967   -11.49636     1.33327    46.92357    -1.03508
  largest force 327.0 meV/Å
point 6
DAV:  14    -0.253522269823E+03   -0.65495E-06   -0.83182E-06  3640   0.309E-02
   1 F= -.25352227E+03 E0= -.25352227E+03  d E =-.391209E-51
  in kB      -8.78411    -8.37135    -8.54900    -0.03350    42.67221    -0.73147
  largest force 72.8 meV/Å
point 7
DAV:  13    -0.253531047608E+03   -0.78735E-06   -0.66423E-06  3088   0.274E-02
   1 F= -.25353105E+03 E0= -.25353105E+03  d E =-.173590E-45
  in kB      -8.94261    -7.93304    -7.48207     0.22857    41.58889    -0.81905
  largest force 105.3 meV/Å
point 8
DAV:  15    -0.253535995649E+03   -0.58765E-06   -0.23877E-06  2720   0.195E-02
   1 F= -.25353600E+03 E0= -.25353600E+03  d E =-.846383E-33
  in kB     -10.95794   -10.05655    -7.82094     0.29491    39.02944    -0.94377
  largest force 224.8 meV/Å
point 9
DAV:  14    -0.253540814380E+03   -0.47802E-06   -0.40413E-06  2888   0.254E-02
   1 F= -.25354081E+03 E0= -.25354081E+03  d E =-.208261E-32
  in kB      -9.07182    -8.61966    -8.00030    -0.61376    37.76846    -1.43606
  largest force 88.8 meV/Å
point 10
DAV:  15    -0.253538848561E+03   -0.93108E-06   -0.22295E-06  2632   0.230E-02
   1 F= -.25353885E+03 E0= -.25353885E+03  d E =-.445954E-26
  in kB      -7.48411    -5.77197    -9.37077    -0.27843    36.06009     0.02673
  largest force 154.1 meV/Å
point 11
DAV:  13    -0.253544383435E+03    0.98736E-06   -0.86242E-06  3264   0.315E-02
   1 F= -.25354438E+03 E0= -.25354438E+03  d E =-.796839E-35
  in kB      -7.39761    -7.58067    -8.27018    -0.11453    37.56500    -0.14779
  largest force 44.6 meV/Å
point 12
DAV:  12    -0.253544992934E+03   -0.44528E-06   -0.31709E-06  2720   0.274E-02
   1 F= -.25354499E+03 E0= -.25354499E+03  d E =-.259076E-29
  in kB      -8.23233    -8.30317    -8.74942    -0.41071    36.52691    -0.49448
  largest force 49.5 meV/Å
point 13
DAV:  12    -0.253545367143E+03   -0.30408E-06   -0.29332E-06  2752   0.291E-02
   1 F= -.25354537E+03 E0= -.25354537E+03  d E =-.105339E-29
  in kB      -8.36976    -7.72568    -7.45186    -0.31811    36.73165     0.03326
  largest force 49.4 meV/Å
point 14
DAV:   9    -0.253545668443E+03    0.44351E-06   -0.94843E-06  3688   0.455E-02
   1 F= -.25354567E+03 E0= -.25354567E+03  d E =-.399408E-30
  in kB      -7.85174    -7.99984    -8.19911    -0.48721    36.20957    -0.22456
  largest force 25.2 meV/Å
point 15
DAV:   9    -0.253545804043E+03   -0.87467E-06   -0.39256E-06  2992   0.278E-02
   1 F= -.25354580E+03 E0= -.25354580E+03  d E =-.379364E-29
  in kB      -7.71650    -7.60319    -8.30804    -0.26025    36.55751     0.04681
  largest force 21.5 meV/Å
point 16
DAV:  10    -0.253545766318E+03   -0.36025E-06   -0.97824E-06  3792   0.459E-02
   1 F= -.25354577E+03 E0= -.25354577E+03  d E =-.156520E-28
  in kB      -8.16805    -8.00440    -8.14494    -0.28586    36.07126    -0.10837
  largest force 22.9 meV/Å
point 17
DAV:  10    -0.253545884756E+03    0.58576E-06   -0.33464E-06  2784   0.324E-02
   1 F= -.25354588E+03 E0= -.25354588E+03  d E =-.264736E-29
  in kB      -8.02750    -7.96768    -8.03280    -0.36515    36.27405    -0.06095
  largest force 10.5 meV/Å
```

The last point's cell, positions and forces are:

```
  volume of cell :      297.32
      direct lattice vectors                 reciprocal lattice vectors
     0.113944592 -5.141670156 -0.001997872    -0.072536138 -0.196065514 -0.080535951
    -7.562608655  2.724420983  0.178770184    -0.132225054 -0.002947769  0.045111691
    -2.700350688  4.139046476 -7.644427800    -0.003073216 -0.000017694 -0.129738222

 POSITION                                       TOTAL-FORCE (eV/Angst)
 -----------------------------------------------------------------------------------
     -7.66244      1.89165     -4.22371        -0.001729      0.001325     -0.002409
     -1.49763      0.13356     -0.29292        -0.000846      0.000073     -0.001765
     -8.41760      2.15813     -6.98310         0.000967     -0.000880      0.002270
     -6.50330      3.66752     -6.43925         0.001015     -0.001580     -0.000275
     -2.78970     -2.29794     -3.82124        -0.001708     -0.000204     -0.002366
     -2.65970      0.19773     -3.01135         0.000432      0.000042     -0.000716
     -5.14193      1.36752     -3.62304         0.004836      0.001479     -0.000657
     -3.57380     -1.95548     -1.25866        -0.000432      0.002001      0.001148
     -9.34954      3.84540     -5.37506        -0.003066      0.002896     -0.001786
     -0.82334     -1.93987     -2.06627        -0.001382     -0.001962      0.003255
     -4.03564     -0.47501     -5.30096        -0.003465      0.001083     -0.001454
     -5.99482      1.26598     -1.19445        -0.001517     -0.000119     -0.003126
     -7.02806     -0.68685     -4.11770         0.001488     -0.000243     -0.000886
     -6.26266     -1.18414     -1.79761         0.003020     -0.004438      0.001786
     -4.11929      2.06384     -6.21856         0.000349      0.002201     -0.000344
     -7.53493     -0.35248      0.05185        -0.007173     -0.007161      0.002704
     -3.56959      1.14340     -4.45183         0.000021     -0.000389      0.000430
     -6.72743      0.71021     -2.99139        -0.000145     -0.000716     -0.004470
     -5.32226     -2.27174     -0.92903         0.000986     -0.001765      0.007129
     -7.76432      3.27903     -5.20043         0.009006     -0.000424     -0.001996
     -4.75117      3.64921     -6.51255        -0.000714      0.006951     -0.005113
     -2.42084     -1.40548     -2.47747         0.000057      0.001831      0.008637
 -----------------------------------------------------------------------------------
    total drift:                               -0.003052     -0.004034      0.004429
```

The levels, in eV, are:

```
on the mesh  k = 0.0000 0.0000 0.5000  highest filled 1.6150  lowest empty 4.2858
on the mesh  k = 0.0000 0.3333 0.0000  highest filled 1.4994  lowest empty 4.1249
```

The gap is 4.1249 − 1.6150 = 2.5099 eV.

Step 6:

```
point 1
DAV:  13    -0.253091515902E+03    0.26121E-07   -0.64291E-06  2960   0.270E-02
   1 F= -.25309152E+03 E0= -.25309152E+03  d E =-.350884E-37
  in kB     -12.63431    -4.15490     1.11784    12.33490    86.04761     4.22988
  largest force 1581.5 meV/Å
point 2
DAV:  15    -0.253282626640E+03   -0.50952E-06   -0.78870E-06  3104   0.267E-02
   1 F= -.25328263E+03 E0= -.25328263E+03  d E =-.135268E-26
  in kB      -9.90573    -6.78443    -4.64583    -0.82805    38.58825     0.81239
  largest force 309.8 meV/Å
point 3
DAV:  15    -0.253339045198E+03    0.31247E-06   -0.49739E-06  3008   0.287E-02
   1 F= -.25333905E+03 E0= -.25333905E+03  d E =-.183033E-13
  in kB      -8.84765   -10.84160   -11.64937    -2.46245    27.83853    -2.47273
  largest force 325.4 meV/Å
point 4
DAV:  14    -0.253408230521E+03   -0.10212E-05   -0.76696E-06  3136   0.283E-02
   1 F= -.25340823E+03 E0= -.25340823E+03  d E =-.419455E-64
  in kB      -8.33926   -11.06286   -15.85100    -4.73780    18.05470    -1.56732
  largest force 440.1 meV/Å
point 5
DAV:  14    -0.253472215437E+03   -0.96518E-06   -0.87542E-06  3424   0.283E-02
   1 F= -.25347222E+03 E0= -.25347222E+03  d E =-.156145E-60
  in kB     -10.17960   -10.65061   -16.94603    -2.96415    15.05298    -0.17082
  largest force 348.2 meV/Å
point 6
DAV:  14    -0.253535632301E+03   -0.79966E-06   -0.10349E-05  3624   0.364E-02
   1 F= -.25353563E+03 E0= -.25353563E+03  d E =-.194588E-16
  in kB     -10.19633   -11.91381   -16.88968    -0.67256    13.21383     0.52845
  largest force 487.6 meV/Å
point 7
DAV:  15    -0.253556241373E+03   -0.44732E-06   -0.52992E-06  2960   0.214E-02
   1 F= -.25355624E+03 E0= -.25355624E+03  d E =-.145462E-13
  in kB      -5.64308     2.53372     5.52259    11.25477    26.20894     2.49046
  largest force 967.8 meV/Å
point 8
DAV:  15    -0.253616805362E+03   -0.15491E-06   -0.51262E-06  2984   0.260E-02
   1 F= -.25361681E+03 E0= -.25361681E+03  d E =-.199680E-41
  in kB     -12.62163    -5.08739    -2.74880     2.36164    17.30896     2.25220
  largest force 845.8 meV/Å
point 9
DAV:  14    -0.253616913163E+03   -0.72878E-06   -0.88245E-06  3120   0.325E-02
   1 F= -.25361691E+03 E0= -.25361691E+03  d E =-.664490E-52
  in kB     -12.57429   -17.38836   -12.91528    -9.81368     6.96721    -0.80386
  largest force 771.3 meV/Å
point 10
DAV:  14    -0.253673119388E+03   -0.10833E-05   -0.84038E-06  3176   0.296E-02
   1 F= -.25367312E+03 E0= -.25367312E+03  d E =-.222909E-44
  in kB     -11.57132    -6.45109    -5.61844    -0.95821    23.50723     2.31573
  largest force 423.0 meV/Å
point 11
DAV:  15    -0.253605471265E+03   -0.17848E-06   -0.61562E-06  3016   0.260E-02
   1 F= -.25360547E+03 E0= -.25360547E+03  d E =-.427972E-58
  in kB     -14.67572   -11.43320    -9.59907     8.88359    24.78785    -1.97839
  largest force 1058.5 meV/Å
point 12
DAV:  15    -0.253690506304E+03   -0.53611E-06   -0.52912E-06  2968   0.251E-02
   1 F= -.25369051E+03 E0= -.25369051E+03  d E =-.673452E-35
  in kB      -6.38935    -5.93853    -7.16014    -1.47868    17.75905    -1.97986
  largest force 466.4 meV/Å
point 13
DAV:  14    -0.253693333192E+03   -0.26461E-06   -0.51980E-06  3056   0.231E-02
   1 F= -.25369333E+03 E0= -.25369333E+03  d E =-.315787E-34
  in kB     -11.29076   -10.23928    -6.51592     1.94821    20.88299     3.80865
  largest force 308.8 meV/Å
point 14
DAV:  14    -0.253669121291E+03   -0.82728E-06   -0.82977E-06  3408   0.280E-02
   1 F= -.25366912E+03 E0= -.25366912E+03  d E =-.306843E-47
  in kB     -10.37434   -15.17776   -12.98412    -0.98366    21.97537    -5.06558
  largest force 684.2 meV/Å
point 15
DAV:  14    -0.253704497459E+03    0.98272E-06   -0.47607E-06  3024   0.269E-02
   1 F= -.25370450E+03 E0= -.25370450E+03  d E =-.199507E-32
  in kB      -8.01615    -6.33700    -6.48523     0.38842    21.61690     0.56205
  largest force 111.3 meV/Å
point 16
DAV:  12    -0.253703903850E+03   -0.27300E-06   -0.56472E-06  3096   0.341E-02
   1 F= -.25370390E+03 E0= -.25370390E+03  d E =-.257205E-29
  in kB      -9.58434   -10.29120   -10.21994    -0.52096    20.01335    -1.37577
  largest force 245.6 meV/Å
point 17
DAV:  12    -0.253706295264E+03    0.30625E-06   -0.83553E-06  3904   0.312E-02
   1 F= -.25370630E+03 E0= -.25370630E+03  d E =-.641253E-31
  in kB      -7.92406    -8.52713    -8.01491    -0.08083    21.00670     0.40208
  largest force 73.2 meV/Å
point 18
DAV:  11    -0.253706496171E+03   -0.16381E-06   -0.27506E-06  2744   0.266E-02
   1 F= -.25370650E+03 E0= -.25370650E+03  d E =-.346041E-30
  in kB      -8.81776    -8.54109    -8.97641    -0.36832    20.97679    -0.60486
  largest force 55.4 meV/Å
```

The last point's cell, positions and forces are:

```
  volume of cell :      289.80
      direct lattice vectors                 reciprocal lattice vectors
     0.155574159 -5.147131888 -0.002591446    -0.075187925 -0.196509963 -0.090529053
    -7.532741173  2.782111950  0.217150834    -0.132945497 -0.004041050  0.045123628
    -2.675742622  4.471082937 -7.482998908    -0.003831937 -0.000049215 -0.132295458

 POSITION                                       TOTAL-FORCE (eV/Angst)
 -----------------------------------------------------------------------------------
     -7.74612      2.35402     -4.09318         0.010867      0.022093     -0.006334
     -1.71242      0.12254     -0.45766        -0.008379     -0.000498      0.016070
     -8.37944      2.33230     -6.77446        -0.025091      0.008245      0.011908
     -6.45899      4.08478     -6.12751         0.022061      0.000714     -0.005650
     -2.72850     -2.05531     -3.65425        -0.006006      0.008237      0.020675
     -2.69252      0.42232     -2.93984         0.005084     -0.011528      0.010006
     -5.10173      1.63525     -3.71539        -0.029549      0.006877      0.014569
     -3.52709     -1.86971     -1.12801        -0.000154      0.004158     -0.001757
     -9.24777      4.37812     -5.33246         0.018600      0.002886      0.017523
     -0.78601     -1.75954     -1.93760         0.013445     -0.009929     -0.006719
     -3.72768     -0.19060     -5.38121        -0.029251     -0.001220     -0.023493
     -5.69943      0.90720     -1.13219         0.001678      0.006103      0.013289
     -7.02258     -0.25034     -3.68837        -0.013155      0.001951     -0.012432
     -6.47683      3.20743     -1.81784         0.014298      0.009807      0.010451
     -4.09009      2.36675     -6.24099        -0.004720      0.013000     -0.006195
     -7.46989     -0.51401     -0.05078        -0.003798     -0.003969      0.005161
     -3.46065      1.41267     -4.37655        -0.023926     -0.008363     -0.006371
     -6.70570      1.40106     -2.85151         0.027699     -0.018211     -0.035535
     -5.16187     -2.57940     -0.77165         0.009676     -0.025794     -0.048073
     -7.70421      3.85269     -4.90430        -0.025845     -0.017105      0.026365
     -4.71862      3.94114     -6.44092         0.038182      0.006476      0.019164
     -2.38368     -1.16406     -2.28623         0.008284      0.006070     -0.012622
 -----------------------------------------------------------------------------------
    total drift:                                0.000403     -0.005094     -0.001747
```

The levels, in eV, are:

```
on the mesh  k = 0.0000 0.3333 0.0000  highest filled 1.7814  lowest empty 4.5681
on the mesh  k = 0.0000 0.0000 0.0000  highest filled 1.7489  lowest empty 4.4746
```

The gap is 4.4746 − 1.7814 = 2.6932 eV.

The table follows the longest of each kind of bond that the unstrained crystal has, which are the contacts within 1.2 times an atom's nearest distance and under 1 Å longer than the sum of the covalent radii, or else under 1.1 times that sum, counting only a cation's distances to anions. Together, the steps are:

| strain (%) | stress (GPa) | energy (meV/atom) | volume (Å³/atom) | space group | gap on the mesh (eV) | longest Ca–O (Å) | longest Ti–O (Å) | longest V–O (Å) |
| --- | --- | --- | --- | --- | --- | --- | --- | --- |
| 0.00 | 0.000 | 0.00 | 14.186 | C2 | 2.868 | 2.561 | 2.099 | 1.800 |
| 4.00 | 1.150 | 2.09 | 14.187 | P1 | 2.857 | 2.623 | 2.107 | 1.800 |
| 7.98 | 2.218 | 8.06 | 14.197 | P1 | 2.825 | 2.728 | 2.111 | 1.800 |
| 11.91 | 3.021 | 17.39 | 14.205 | P1 | 2.793 | 3.006 | 2.103 | 1.799 |
| 15.78 | 3.633 | 28.99 | 14.093 | P1 | 2.745 | 3.293 | 2.087 | 1.800 |
| 19.55 | 3.627 | 41.29 | 13.515 | P1 | 2.510 | 3.213 | 2.287 | 1.810 |
| 23.54 | 2.098 | 33.99 | 13.173 | P1 | 2.693 | 2.953 | 3.517 | 1.817 |

At step 6 the atoms were still moving when the relaxation stopped, with a force of 55 meV/Å, so that row is no relaxed state. In the relaxed steps the other five stresses stay within 0.037 GPa of the unstrained cell's. The first step's rise in stress over its strain is 28.8 GPa, where the elastic tensor, calculated separately, gives 29.3 for a very small one. The work of a step is the mean of stress times volume at its two ends, times its logarithmic strain, summed over the components. Up to step 4 that comes to 28.9 meV per atom, against a rise in energy of 29.0.

The highest stress is 3.63 GPa, at step 4, so the peak lies at a strain between 11.9 and 19.5%. If the curve bends downwards, no step rises by more than the one before it, so the peak is at most 2 × 3.633 − 3.021 = 4.25 GPa. The strength is then 3.63 to 4.25 GPa. At step 5 the bond that has stretched most in proportion, which need not be the longest, is Ca–O, from 2.56 Å at rest to 3.21.

### All the loads

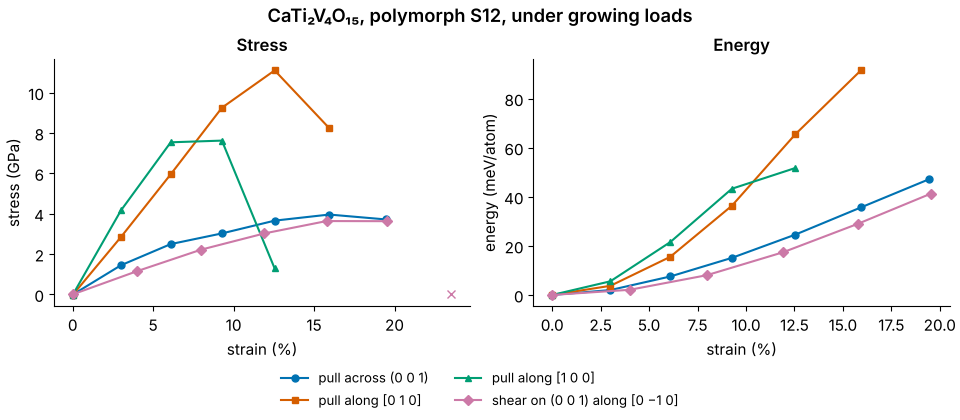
The stress (left) and the energy (right) of polymorph S12 along each load, with the other strains and the atoms relaxed at every step. A curve's peak, which lies near its highest point, is its ideal strength. A cross at zero stress marks the strain of a further step, which isn't drawn since its atoms didn't settle.

In the shear on (0 0 1) along [0 −1 0], the atoms were still moving when the last step stopped, with a force of 55 meV/Å. By then one Ti–O contact had come from 3.87 Å at rest to a bond's 2.09, so the structure may have been changing into another. These strengths are for a perfect crystal at 0 K, with its symmetry kept, and along these loads alone. The weakest direction may be another, and vibrations and flaws would lower them all. Their ranges come from the steps' size alone, and leave out the k-mesh and the functional's error.

## Vibrations at the zone centre, in DFT: polymorph S12 of CaTi2V4O15

### The relaxed cell

Frequencies are curvatures of the energy at its minimum, and a low one moves a lot with a small error in the structure. So the cell and the atoms were relaxed again with the settings that give the forces: r²SCAN+rVV10 in our DFT code, with projector-augmented waves up to 500 eV and a mesh of 5×3×3 k-points through Γ. All the runs here are without spin polarisation or spin–orbit coupling. Our DFT code's steps follow, between which the energy can also shift slightly as the basis follows the cell. The aim was forces under 0.004 eV/Å and stresses under 0.01 GPa.

| Step | Energy above the lowest (meV/atom) | Largest force component (eV/Å) | Pressure (GPa) |
| --- | --- | --- | --- |
| 1 | 0.031 | 0.0398 | 0.122 |
| 2 | 0.009 | 0.0186 | -0.002 |
| 3 | 0.003 | 0.0089 | 0.000 |
| 4 | 0.000 | 0.0040 | 0.001 |
| 5 | 0.000 | 0.0011 | 0.000 |

The volume went from 14.188 to 14.202 Å³ per atom. The total energy at rest is -1229.1423 eV per atom, which compares only with runs of the same build and settings. The space group is C2 and the point group 2. The gap on this mesh is 2.88 eV. The primitive cell that it returned, averaged over that symmetry, has these vectors, as rows in Å. They fix the Cartesian axes x, y and z of every tensor below:

```
 0.0000  -5.3402   0.0000
-7.5673   2.6701  -0.0002
-2.8336   2.6701  -7.7318
```

The conventional cell, to whose axes a, b and c the modes' labels refer, is:

```
15.1346   0.0000   0.0004
 0.0000   5.3402   0.0000
-4.7337   0.0000   7.7316
```

| Atom | Fractional coordinates in the primitive cell |
| --- | --- |
| O1 | 0.34353 0.79719 0.50417 |
| O2 | 0.07017 0.18619 0.05679 |
| O3 | 0.82720 0.81381 0.94321 |
| O4 | 0.21595 0.55744 0.82987 |
| O5 | 0.04217 0.20281 0.49583 |
| O6 | 0.51591 0.21497 0.42506 |
| O7 | 0.46519 0.50000 0.50000 |
| O8 | 0.82864 0.44256 0.17013 |
| O9 | 0.35798 0.95813 0.73547 |
| O10 | 0.66438 0.04187 0.26453 |
| O11 | 0.79640 0.25605 0.73825 |
| O12 | 0.29126 0.76460 0.17919 |
| O13 | 0.87589 0.78503 0.57494 |
| O14 | 0.80210 0.74395 0.26175 |
| O15 | 0.34746 0.23540 0.82081 |
| Ca1 | 0.61009 0.00000 0.00000 |
| Ti1 | 0.41835 0.24958 0.60254 |
| Ti2 | 0.56623 0.75042 0.39746 |
| V1 | 0.94038 0.68979 0.13975 |
| V2 | 0.20209 0.77562 0.66292 |
| V3 | 0.11084 0.31021 0.86025 |
| V4 | 0.76354 0.22438 0.33708 |

### Displaced cells and force constants

Each atom that symmetry doesn't relate to an earlier one was moved by 0.015 Å, in as many directions as its site's symmetry needs, and in both senses unless symmetry turns one into the other. That takes 68 cells, where there would be 132 without symmetry. Our DFT code returned these energies in eV (at zero smearing) and forces along x, y and z in eV/Å, with the shifts in Å:

```
at rest; energy -27041.130929
O1 -0.00011 0.00018 -0.00032
O2 0.00026 0.00038 -0.00101
O3 -0.00026 0.00039 0.00101
O4 0.00038 -0.00014 -0.00030
O5 0.00012 0.00017 0.00029
O6 0.00007 -0.00002 0.00009
O7 -0.00001 -0.00028 -0.00001
O8 -0.00039 -0.00011 0.00028
O9 -0.00066 0.00002 -0.00014
O10 0.00067 0.00001 0.00014
O11 0.00011 0.00020 0.00002
O12 -0.00008 0.00031 -0.00009
O13 -0.00008 -0.00002 -0.00009
O14 -0.00010 0.00021 -0.00003
O15 0.00008 0.00031 0.00009
Ca1 0.00000 0.00018 0.00000
Ti1 -0.00105 -0.00012 -0.00044
Ti2 0.00104 -0.00014 0.00048
V1 -0.00025 -0.00092 -0.00106
V2 -0.00036 0.00013 0.00088
V3 0.00024 -0.00090 0.00108
V4 0.00036 0.00013 -0.00088

O1 moved by 0.00000 -0.01500 0.00000; energy -27041.128731
O1 -0.07505 0.29249 -0.20532
O2 -0.00271 -0.00194 0.00589
O3 -0.00312 0.00399 0.01082
O4 -0.04354 0.00957 0.02735
O5 0.00144 -0.00502 -0.00612
O6 0.00270 0.00453 -0.00421
O7 0.05704 -0.01199 -0.02224
O8 0.00437 0.00010 -0.00005
O9 0.05786 0.01023 0.00679
O10 -0.01799 -0.01013 0.01180
O11 -0.00094 -0.00550 -0.00593
O12 0.00588 0.00523 0.01292
O13 -0.02397 -0.12703 -0.05081
O14 0.00676 -0.03493 0.01983
O15 -0.00040 0.00608 -0.00592
Ca1 0.00060 -0.00107 -0.01286
Ti1 -0.04330 0.00733 0.03594
Ti2 0.02297 -0.00111 0.04825
V1 -0.00812 -0.00297 -0.01437
V2 0.02441 -0.13640 0.14602
V3 0.02537 -0.00100 -0.00440
V4 0.00974 -0.00051 0.00660

O1 moved by 0.00000 0.01500 0.00000; energy -27041.128724
O1 0.07467 -0.29457 0.21323
O2 0.00321 0.00269 -0.00791
O3 0.00256 -0.00314 -0.00858
O4 0.04438 -0.01021 -0.02770
O5 -0.00113 0.00538 0.00667
O6 -0.00234 -0.00455 0.00438
O7 -0.05557 0.01157 0.02154
O8 -0.00506 -0.00032 0.00058
O9 -0.05944 -0.01055 -0.00683
O10 0.01890 0.01006 -0.01124
O11 0.00113 0.00577 0.00588
O12 -0.00593 -0.00415 -0.01284
O13 0.02349 0.12646 0.04967
O14 -0.00685 0.03438 -0.01956
O15 0.00051 -0.00533 0.00597
Ca1 -0.00056 0.00144 0.01272
Ti1 0.04050 -0.00746 -0.03644
Ti2 -0.01871 -0.00441 -0.04338
V1 0.00754 0.00103 0.01215
V2 -0.02782 0.14609 -0.15662
V3 -0.02449 -0.00083 0.00647
V4 -0.00898 0.00064 -0.00817

O1 moved by -0.01415 0.00499 0.00000; energy -27041.129746
O1 0.10798 -0.16716 0.12375
O2 0.00168 0.00123 -0.00368
O3 0.00185 -0.00230 -0.00683
O4 0.03407 -0.01416 -0.01066
O5 -0.00274 0.00072 0.00210
O6 -0.00922 -0.00127 0.00187
O7 -0.05325 0.02144 0.01538
O8 -0.00745 -0.00058 0.00249
O9 -0.03355 0.00932 -0.01642
O10 0.00581 -0.00079 0.00185
O11 0.00038 0.00397 0.00430
O12 -0.00417 -0.00131 -0.01426
O13 0.02256 0.06742 0.03664
O14 -0.00610 0.02132 -0.01635
O15 -0.00119 -0.00315 0.00453
Ca1 -0.00119 0.00132 0.00791
Ti1 0.03879 -0.00583 -0.02311
Ti2 -0.03158 0.00611 -0.03355
V1 0.00778 0.00177 0.01144
V2 -0.06101 0.05984 -0.08106
V3 -0.01298 -0.00016 0.00021
V4 0.00352 0.00223 -0.00655

O1 moved by 0.01415 -0.00499 0.00000; energy -27041.129730
O1 -0.11003 0.16923 -0.12358
O2 -0.00117 -0.00048 0.00166
O3 -0.00239 0.00312 0.00898
O4 -0.03336 0.01369 0.01015
O5 0.00304 -0.00033 -0.00151
O6 0.00935 0.00115 -0.00165
O7 0.05488 -0.02271 -0.01574
O8 0.00669 0.00036 -0.00192
O9 0.03248 -0.00890 0.01570
O10 -0.00447 0.00085 -0.00159
O11 -0.00016 -0.00365 -0.00434
O12 0.00403 0.00204 0.01431
O13 -0.02282 -0.06766 -0.03709
O14 0.00603 -0.02130 0.01647
O15 0.00130 0.00388 -0.00447
Ca1 0.00121 -0.00094 -0.00799
Ti1 -0.04149 0.00568 0.02255
Ti2 0.03376 -0.00877 0.03637
V1 -0.00830 -0.00366 -0.01367
V2 0.06059 -0.05792 0.08059
V3 0.01373 -0.00170 0.00193
V4 -0.00291 -0.00201 0.00481

O1 moved by -0.00491 0.00463 -0.01340; energy -27041.127716
O1 0.10446 -0.30987 0.33892
O2 0.00479 0.00348 -0.01150
O3 0.00338 -0.00493 -0.01443
O4 0.05684 -0.00362 -0.03839
O5 -0.00139 0.00710 0.00949
O6 -0.00239 -0.00558 0.00647
O7 -0.05930 0.01522 0.02890
O8 -0.00787 -0.00059 0.00101
O9 -0.07065 -0.00005 -0.01572
O10 0.02324 0.01334 -0.00979
O11 0.00143 0.00694 0.00793
O12 -0.01330 -0.00217 -0.02742
O13 0.03277 0.10773 0.08023
O14 -0.00790 0.02646 -0.02299
O15 0.00095 -0.00643 0.00682
Ca1 -0.00142 0.00137 0.01774
Ti1 0.04772 -0.00883 -0.04632
Ti2 -0.01426 -0.03617 -0.04872
V1 0.01285 0.00741 0.02149
V2 -0.06601 0.18910 -0.27989
V3 -0.03444 -0.00130 0.00861
V4 -0.00948 0.00139 -0.01247

O1 moved by 0.00491 -0.00463 0.01340; energy -27041.127812
O1 -0.10260 0.29433 -0.32182
O2 -0.00427 -0.00272 0.00941
O3 -0.00393 0.00578 0.01669
O4 -0.05551 0.00309 0.03763
O5 0.00172 -0.00669 -0.00889
O6 0.00281 0.00561 -0.00632
O7 0.06028 -0.01563 -0.02972
O8 0.00726 0.00038 -0.00054
O9 0.06848 0.00010 0.01521
O10 -0.02236 -0.01346 0.01018
O11 -0.00125 -0.00663 -0.00791
O12 0.01356 0.00299 0.02811
O13 -0.03270 -0.10681 -0.07937
O14 0.00784 -0.02678 0.02334
O15 -0.00087 0.00711 -0.00668
Ca1 0.00152 -0.00097 -0.01780
Ti1 -0.05015 0.00865 0.04541
Ti2 0.01790 0.03060 0.05237
V1 -0.01345 -0.00947 -0.02361
V2 0.06058 -0.16765 0.25982
V3 0.03506 -0.00048 -0.00658
V4 0.01008 -0.00139 0.01104

O2 moved by 0.00000 -0.01500 0.00000; energy -27041.130139
O1 -0.00002 -0.00209 0.00228
O2 0.04024 0.10450 -0.12562
O3 -0.00159 0.00138 0.00032
O4 -0.01743 0.00301 0.00280
O5 0.00173 0.00370 0.00442
O6 0.00166 -0.00465 0.00328
O7 -0.00362 -0.00053 0.00391
O8 0.00079 -0.00283 0.00140
O9 -0.00251 -0.00005 -0.00314
O10 0.00191 -0.01084 0.00971
O11 0.01389 0.02732 -0.01864
O12 -0.00018 -0.00013 0.00238
O13 0.00017 0.00206 0.00181
O14 -0.00157 -0.00066 0.00247
O15 0.00256 -0.01792 0.02670
Ca1 -0.00223 -0.00366 0.00071
Ti1 -0.00570 0.00106 -0.01193
Ti2 0.00419 0.00212 -0.00730
V1 -0.00022 -0.00186 -0.00101
V2 0.00641 -0.00082 -0.00513
V3 -0.03362 -0.10496 0.11831
V4 -0.00486 0.00583 -0.00772

O2 moved by 0.00000 0.01500 0.00000; energy -27041.130136
O1 -0.00020 0.00254 -0.00301
O2 -0.04084 -0.10663 0.12386
O3 0.00106 -0.00062 0.00174
O4 0.01870 -0.00336 -0.00354
O5 -0.00152 -0.00343 -0.00392
O6 -0.00155 0.00465 -0.00317
O7 0.00363 -0.00003 -0.00398
O8 -0.00166 0.00263 -0.00085
O9 0.00127 0.00010 0.00292
O10 -0.00054 0.01105 -0.00973
O11 -0.01356 -0.02716 0.01868
O12 0.00005 0.00078 -0.00264
O13 -0.00033 -0.00216 -0.00204
O14 0.00137 0.00108 -0.00257
O15 -0.00252 0.01860 -0.02586
Ca1 0.00307 0.00489 -0.00058
Ti1 0.00367 -0.00121 0.01125
Ti2 -0.00214 -0.00242 0.00843
V1 -0.00026 0.00001 -0.00114
V2 -0.00734 0.00111 0.00711
V3 0.03392 0.10516 -0.11709
V4 0.00570 -0.00559 0.00610

O2 moved by -0.01415 0.00499 0.00000; energy -27041.130451
O1 0.00030 -0.00182 0.00244
O2 0.06826 0.00324 -0.06528
O3 -0.00790 0.00131 0.00308
O4 -0.00589 -0.00414 0.02010
O5 0.00074 0.00163 0.00137
O6 0.00084 -0.00147 0.00108
O7 -0.00169 -0.00040 0.00122
O8 -0.00707 0.00159 -0.00001
O9 -0.00260 -0.00067 -0.00266
O10 0.00536 0.00156 0.00150
O11 0.01307 0.00692 -0.00015
O12 -0.00215 0.00162 0.00253
O13 0.00064 0.00212 0.00211
O14 -0.00327 -0.00221 0.00319
O15 0.01394 -0.00648 -0.01953
Ca1 -0.00677 0.00070 0.00096
Ti1 -0.00150 -0.00292 -0.00556
Ti2 -0.00020 0.00124 -0.00675
V1 0.01158 -0.00276 -0.00584
V2 0.00575 -0.00085 -0.00352
V3 -0.07902 0.00241 0.07120
V4 -0.00240 -0.00064 -0.00151

O2 moved by 0.01415 -0.00499 0.00000; energy -27041.130446
O1 -0.00052 0.00222 -0.00312
O2 -0.06970 -0.00294 0.06658
O3 0.00756 -0.00053 -0.00104
O4 0.00669 0.00371 -0.02037
O5 -0.00053 -0.00136 -0.00086
O6 -0.00074 0.00146 -0.00099
O7 0.00177 -0.00016 -0.00132
O8 0.00629 -0.00176 0.00052
O9 0.00122 0.00069 0.00237
O10 -0.00403 -0.00157 -0.00124
O11 -0.01314 -0.00689 -0.00011
O12 0.00203 -0.00106 -0.00278
O13 -0.00079 -0.00218 -0.00232
O14 0.00312 0.00271 -0.00334
O15 -0.01405 0.00711 0.01978
Ca1 0.00691 -0.00016 -0.00106
Ti1 -0.00051 0.00284 0.00495
Ti2 0.00227 -0.00154 0.00786
V1 -0.01221 0.00094 0.00381
V2 -0.00649 0.00112 0.00537
V3 0.08173 -0.00352 -0.07259
V4 0.00314 0.00086 -0.00012

O2 moved by -0.00491 0.00463 -0.01340; energy -27041.127361
O1 -0.00033 0.00605 -0.00802
O2 -0.07969 -0.12674 0.51440
O3 -0.00102 0.00116 0.00543
O4 0.04369 -0.00622 -0.00001
O5 -0.00438 -0.00862 -0.01103
O6 -0.00604 0.00663 -0.01382
O7 0.00708 -0.00080 -0.00854
O8 -0.00668 0.00269 -0.00149
O9 -0.00233 -0.00020 -0.00028
O10 0.00122 0.01020 -0.01360
O11 -0.01574 -0.03709 -0.03485
O12 0.00079 -0.00173 -0.00341
O13 -0.00061 -0.00528 -0.00541
O14 0.00234 0.00307 -0.00383
O15 -0.01582 0.03921 -0.01422
Ca1 -0.00974 -0.01036 -0.02014
Ti1 0.01239 0.00926 0.03645
Ti2 -0.00639 -0.00352 0.01794
V1 0.00181 -0.00040 -0.00476
V2 -0.01114 0.00199 0.01912
V3 0.07859 0.12477 -0.47004
V4 0.01201 -0.00410 0.02010

O2 moved by 0.00491 -0.00463 0.01340; energy -27041.127204
O1 0.00013 -0.00576 0.00746
O2 0.09200 0.13483 -0.54706
O3 0.00037 -0.00036 -0.00336
O4 -0.04381 0.00612 -0.00088
O5 0.00466 0.00907 0.01170
O6 0.00620 -0.00678 0.01407
O7 -0.00723 0.00027 0.00865
O8 0.00575 -0.00287 0.00214
O9 0.00100 0.00023 -0.00006
O10 0.00029 -0.01001 0.01396
O11 0.01636 0.03846 0.03538
O12 -0.00100 0.00238 0.00334
O13 0.00047 0.00531 0.00530
O14 -0.00257 -0.00273 0.00387
O15 0.01629 -0.03943 0.01453
Ca1 0.01006 0.01110 0.02019
Ti1 -0.01461 -0.00964 -0.03767
Ti2 0.00854 0.00330 -0.01727
V1 -0.00214 -0.00144 0.00251
V2 0.01060 -0.00173 -0.01758
V3 -0.08999 -0.13459 0.50282
V4 -0.01135 0.00426 -0.02206

O4 moved by 0.00000 -0.01500 0.00000; energy -27041.130497
O1 -0.01139 0.01013 0.00350
O2 -0.00276 0.00352 -0.00564
O3 -0.00110 -0.00235 -0.00088
O4 -0.02044 0.05793 0.02835
O5 0.00053 0.00037 0.00060
O6 0.00015 0.00024 -0.00050
O7 -0.00290 -0.00097 0.00061
O8 -0.00031 -0.00133 -0.00003
O9 0.00634 0.00158 0.00465
O10 0.00164 -0.00031 -0.00090
O11 -0.00841 0.00747 0.00560
O12 -0.00006 -0.00051 -0.00048
O13 0.01047 -0.00184 -0.01474
O14 -0.00081 0.00118 -0.00131
O15 0.01374 0.00243 -0.00142
Ca1 -0.00082 0.00003 -0.00047
Ti1 -0.00283 0.00164 -0.00266
Ti2 0.00457 0.00272 0.00477
V1 -0.00053 0.00165 0.00013
V2 0.02113 -0.04579 -0.02456
V3 -0.00561 -0.03799 0.00510
V4 -0.00061 0.00017 0.00031

O4 moved by 0.00000 0.01500 0.00000; energy -27041.130497
O1 0.01116 -0.00964 -0.00410
O2 0.00332 -0.00285 0.00375
O3 0.00053 0.00310 0.00286
O4 0.02198 -0.05738 -0.02782
O5 -0.00030 -0.00006 -0.00004
O6 -0.00001 -0.00028 0.00066
O7 0.00289 0.00041 -0.00066
O8 -0.00045 0.00111 0.00054
O9 -0.00752 -0.00150 -0.00483
O10 -0.00029 0.00034 0.00119
O11 0.00873 -0.00717 -0.00557
O12 -0.00012 0.00112 0.00028
O13 -0.01082 0.00179 0.01486
O14 0.00058 -0.00075 0.00123
O15 -0.01336 -0.00178 0.00161
Ca1 0.00083 0.00034 0.00045
Ti1 0.00072 -0.00183 0.00182
Ti2 -0.00250 -0.00305 -0.00373
V1 0.00006 -0.00348 -0.00217
V2 -0.02033 0.04528 0.02446
V3 0.00360 0.03616 -0.00278
V4 0.00129 0.00009 -0.00202

O4 moved by -0.01415 0.00499 0.00000; energy -27041.128147
O1 0.02302 -0.04478 0.03638
O2 -0.01099 -0.01744 0.04458
O3 -0.00619 0.00017 -0.00214
O4 0.37688 -0.04002 -0.15710
O5 -0.00548 -0.00427 -0.00418
O6 -0.00475 0.00327 -0.00295
O7 0.03202 -0.00164 -0.01613
O8 0.00964 0.00022 -0.00061
O9 -0.07263 -0.00460 -0.00852
O10 -0.00977 -0.00130 0.01007
O11 -0.03096 -0.04986 -0.03744
O12 0.00028 0.00336 0.00628
O13 0.01544 0.04891 0.03550
O14 0.00207 -0.00599 0.00826
O15 -0.03403 0.05058 -0.02536
Ca1 0.02585 0.00656 -0.00258
Ti1 0.03208 0.01161 0.04550
Ti2 -0.03365 0.00559 -0.03824
V1 -0.00723 -0.00218 0.00115
V2 -0.12022 0.02803 0.09354
V3 -0.18566 0.01358 0.01688
V4 0.00428 0.00019 -0.00291

O4 moved by 0.01415 -0.00499 0.00000; energy -27041.128103
O1 -0.02266 0.04472 -0.03710
O2 0.01158 0.01876 -0.04818
O3 0.00581 0.00066 0.00434
O4 -0.38864 0.03830 0.15045
O5 0.00579 0.00478 0.00491
O6 0.00495 -0.00347 0.00328
O7 -0.03244 0.00112 0.01625
O8 -0.01066 -0.00046 0.00139
O9 0.07102 0.00468 0.00868
O10 0.01119 0.00137 -0.00987
O11 0.03146 0.05139 0.03842
O12 -0.00034 -0.00269 -0.00641
O13 -0.01526 -0.04844 -0.03562
O14 -0.00220 0.00633 -0.00828
O15 0.03480 -0.05108 0.02601
Ca1 -0.02616 -0.00628 0.00263
Ti1 -0.03416 -0.01202 -0.04724
Ti2 0.03574 -0.00599 0.03928
V1 0.00663 0.00033 -0.00353
V2 0.11152 -0.02687 -0.08308
V3 0.20540 -0.01528 -0.01729
V4 -0.00342 0.00010 0.00095

O4 moved by -0.00491 0.00463 -0.01340; energy -27041.129979
O1 0.00867 0.00730 -0.01722
O2 0.01710 -0.00371 0.01003
O3 -0.00210 -0.00017 -0.00125
O4 0.00234 -0.00037 0.14124
O5 0.00006 -0.00119 -0.00142
O6 0.00037 0.00110 -0.00129
O7 -0.00386 0.00007 0.00069
O8 0.00211 0.00051 -0.00484
O9 0.01298 0.00328 0.01949
O10 0.00347 0.00017 -0.00124
O11 -0.00246 0.00270 0.00676
O12 -0.00325 -0.00100 -0.00489
O13 -0.00143 -0.01213 -0.00528
O14 -0.00241 0.00355 -0.00410
O15 -0.00303 -0.00518 0.00627
Ca1 0.00079 -0.00004 -0.00136
Ti1 -0.00347 -0.00045 -0.00133
Ti2 0.00833 -0.00525 0.01484
V1 0.00478 -0.00240 0.00725
V2 0.05949 -0.00208 -0.13292
V3 -0.09372 0.01518 -0.03441
V4 -0.00479 0.00009 0.00499

O4 moved by 0.00491 -0.00463 0.01340; energy -27041.129985
O1 -0.00919 -0.00699 0.01692
O2 -0.01656 0.00442 -0.01201
O3 0.00155 0.00095 0.00328
O4 0.00201 -0.00111 -0.14160
O5 0.00016 0.00148 0.00197
O6 -0.00026 -0.00111 0.00143
O7 0.00392 -0.00061 -0.00077
O8 -0.00284 -0.00072 0.00535
O9 -0.01442 -0.00332 -0.01995
O10 -0.00215 -0.00015 0.00155
O11 0.00263 -0.00241 -0.00687
O12 0.00305 0.00163 0.00467
O13 0.00128 0.01213 0.00506
O14 0.00218 -0.00313 0.00403
O15 0.00317 0.00594 -0.00623
Ca1 -0.00071 0.00042 0.00133
Ti1 0.00142 0.00025 0.00063
Ti2 -0.00630 0.00506 -0.01384
V1 -0.00523 0.00052 -0.00931
V2 -0.06285 0.00323 0.13551
V3 0.09364 -0.01666 0.03554
V4 0.00548 0.00017 -0.00670

O6 moved by 0.00000 -0.01500 0.00000; energy -27041.127859
O1 0.00013 0.00477 -0.00514
O2 -0.00293 -0.00426 0.00601
O3 -0.00330 0.00251 0.00735
O4 0.00406 0.00012 -0.00032
O5 -0.02689 -0.12689 -0.06666
O6 -0.05783 0.41342 -0.17677
O7 0.05428 -0.00843 -0.01592
O8 -0.05172 -0.00175 0.03334
O9 -0.01494 -0.00469 0.01216
O10 0.06638 -0.00012 0.01109
O11 0.00281 0.00865 0.00558
O12 0.00057 -0.00548 -0.00527
O13 0.00094 -0.00520 -0.00548
O14 -0.00212 0.00772 -0.00765
O15 0.00700 -0.02186 0.02352
Ca1 0.00030 0.00120 -0.01314
Ti1 -0.00257 0.04845 -0.00052
Ti2 -0.04159 -0.00648 0.03993
V1 0.02829 -0.00032 -0.00365
V2 0.00881 0.00333 0.00502
V3 -0.00538 0.00465 -0.00560
V4 0.03569 -0.30937 0.16212

O6 moved by 0.00000 0.01500 0.00000; energy -27041.127978
O1 -0.00050 -0.00433 0.00449
O2 0.00344 0.00502 -0.00813
O3 0.00276 -0.00171 -0.00527
O4 -0.00327 -0.00039 -0.00029
O5 0.02692 0.12658 0.06629
O6 0.05578 -0.38954 0.16559
O7 -0.05504 0.00772 0.01623
O8 0.05024 0.00188 -0.03244
O9 0.01372 0.00458 -0.01251
O10 -0.06370 0.00046 -0.01072
O11 -0.00234 -0.00833 -0.00514
O12 -0.00066 0.00617 0.00514
O13 -0.00116 0.00505 0.00521
O14 0.00198 -0.00734 0.00758
O15 -0.00704 0.02309 -0.02377
Ca1 -0.00030 -0.00079 0.01306
Ti1 -0.00040 -0.04642 -0.00295
Ti2 0.04370 0.00616 -0.03884
V1 -0.02883 -0.00162 0.00158
V2 -0.00952 -0.00294 -0.00331
V3 0.00583 -0.00683 0.00775
V4 -0.03160 0.28349 -0.14957

O6 moved by -0.01415 0.00499 0.00000; energy -27041.129724
O1 -0.00865 0.00109 0.00245
O2 0.00265 0.00344 -0.00986
O3 0.00155 -0.00056 -0.00188
O4 -0.00568 -0.00015 0.00183
O5 0.02395 0.06492 0.04391
O6 0.10477 -0.18646 0.10829
O7 -0.05260 0.01533 0.00752
O8 0.03550 -0.00942 -0.01557
O9 0.00387 -0.00087 0.00157
O10 -0.03025 0.01829 -0.01156
O11 -0.00424 -0.00899 -0.01482
O12 -0.00044 0.00440 0.00324
O13 -0.00245 0.00067 0.00146
O14 -0.00086 -0.00436 0.00507
O15 -0.00783 0.01620 -0.02032
Ca1 -0.00131 -0.00065 0.00776
Ti1 -0.02940 -0.00709 -0.02799
Ti2 0.04073 0.00101 -0.02330
V1 -0.01520 -0.00093 -0.00204
V2 0.00191 0.00051 -0.00421
V3 0.00786 -0.00381 0.01026
V4 -0.06386 0.09738 -0.06185

O6 moved by 0.01415 -0.00499 0.00000; energy -27041.129733
O1 0.00845 -0.00064 -0.00310
O2 -0.00211 -0.00267 0.00768
O3 -0.00206 0.00132 0.00389
O4 0.00641 -0.00013 -0.00243
O5 -0.02355 -0.06418 -0.04315
O6 -0.10279 0.18757 -0.10756
O7 0.05108 -0.01538 -0.00749
O8 -0.03621 0.00944 0.01610
O9 -0.00521 0.00085 -0.00180
O10 0.03141 -0.01888 0.01216
O11 0.00451 0.00917 0.01473
O12 0.00028 -0.00372 -0.00335
O13 0.00224 -0.00076 -0.00166
O14 0.00072 0.00464 -0.00502
O15 0.00780 -0.01532 0.02020
Ca1 0.00130 0.00099 -0.00770
Ti1 0.02719 0.00813 0.02489
Ti2 -0.03809 -0.00124 0.02393
V1 0.01443 -0.00090 -0.00007
V2 -0.00251 -0.00021 0.00595
V3 -0.00735 0.00195 -0.00797
V4 0.06407 -0.10006 0.06175

O6 moved by -0.00491 0.00463 -0.01340; energy -27041.128467
O1 -0.00296 -0.00422 0.00659
O2 0.00373 0.00526 -0.01933
O3 0.00368 -0.00208 -0.00700
O4 -0.00565 -0.00071 0.00008
O5 0.03276 0.09262 0.08558
O6 0.09704 -0.29077 0.23159
O7 -0.06194 0.01051 0.02411
O8 0.05098 0.01020 -0.03200
O9 0.02057 0.00881 -0.01506
O10 -0.05893 0.01424 -0.01232
O11 -0.01578 -0.01879 -0.03013
O12 0.00037 0.00725 0.00598
O13 -0.00135 0.00600 0.00680
O14 0.00202 -0.00780 0.00824
O15 -0.00989 0.02177 -0.03271
Ca1 -0.00193 -0.00098 0.01637
Ti1 -0.02921 -0.00931 -0.06283
Ti2 0.04793 0.00609 -0.04383
V1 -0.03383 -0.00141 0.00282
V2 -0.01025 -0.00243 -0.00913
V3 0.01228 -0.00240 0.02208
V4 -0.03963 0.15813 -0.14592

O6 moved by 0.00491 -0.00463 0.01340; energy -27041.128475
O1 0.00248 0.00460 -0.00710
O2 -0.00314 -0.00441 0.01685
O3 -0.00415 0.00282 0.00895
O4 0.00623 0.00043 -0.00062
O5 -0.03228 -0.09086 -0.08492
O6 -0.09364 0.29970 -0.22848
O7 0.06019 -0.01097 -0.02314
O8 -0.05161 -0.01040 0.03241
O9 -0.02133 -0.00868 0.01453
O10 0.06024 -0.01464 0.01270
O11 0.01561 0.01841 0.02939
O12 -0.00051 -0.00652 -0.00607
O13 0.00110 -0.00602 -0.00695
O14 -0.00209 0.00805 -0.00821
O15 0.00972 -0.02049 0.03196
Ca1 0.00184 0.00135 -0.01616
Ti1 0.02360 0.01500 0.05455
Ti2 -0.04503 -0.00632 0.04429
V1 0.03294 -0.00053 -0.00478
V2 0.00954 0.00279 0.01050
V3 -0.01157 0.00044 -0.01951
V4 0.04187 -0.17379 0.14978

O7 moved by -0.01415 0.00499 0.00000; energy -27041.128104
O1 -0.04212 0.05760 -0.03438
O2 -0.00259 -0.00295 0.00660
O3 -0.00328 0.00389 0.00827
O4 0.03231 -0.00265 -0.01710
O5 -0.02883 -0.04878 -0.02938
O6 -0.03777 0.05384 -0.03534
O7 0.39242 -0.01851 -0.16043
O8 0.03014 0.00285 -0.01590
O9 -0.07676 -0.00080 0.00891
O10 -0.07271 0.00235 0.00918
O11 0.00500 0.03121 0.02816
O12 0.00386 0.02068 0.03046
O13 -0.02921 -0.04899 -0.03317
O14 0.00794 -0.02374 0.01968
O15 0.00634 -0.01889 0.02453
Ca1 0.01278 0.00084 -0.00878
Ti1 -0.09626 0.01538 0.04971
Ti2 -0.09192 -0.00668 0.05163
V1 -0.03090 -0.00925 -0.01284
V2 0.02720 0.00930 0.06337
V3 -0.03298 0.00025 -0.01067
V4 0.02733 -0.01697 0.05746

O7 moved by 0.01415 -0.00499 0.00000; energy -27041.128094
O1 0.04133 -0.05643 0.03341
O2 0.00314 0.00372 -0.00870
O3 0.00275 -0.00311 -0.00623
O4 -0.03134 0.00235 0.01642
O5 0.02900 0.04957 0.03023
O6 0.03846 -0.05463 0.03621
O7 -0.39427 0.02043 0.16145
O8 -0.03123 -0.00308 0.01660
O9 0.07589 0.00079 -0.00942
O10 0.07381 -0.00229 -0.00870
O11 -0.00510 -0.03112 -0.02828
O12 -0.00363 -0.01993 -0.03056
O13 0.02913 0.04872 0.03263
O14 -0.00777 0.02410 -0.01989
O15 -0.00663 0.01968 -0.02439
Ca1 -0.01281 -0.00047 0.00880
Ti1 0.10916 -0.01619 -0.05941
Ti2 0.08073 0.00419 -0.04290
V1 0.03052 0.00738 0.01093
V2 -0.02826 -0.00913 -0.06143
V3 0.03347 -0.00203 0.01269
V4 -0.02635 0.01745 -0.05949

O7 moved by -0.00491 0.00463 -0.01340; energy -27041.130467
O1 -0.01055 0.00279 0.00644
O2 0.00175 0.00280 -0.00653
O3 0.00110 -0.00186 -0.00485
O4 -0.00341 -0.00031 0.00024
O5 0.00159 0.00489 0.01078
O6 -0.01355 0.00588 0.00475
O7 -0.01564 -0.01857 0.06830
O8 -0.00515 0.00050 0.00122
O9 0.00115 0.00027 -0.00446
O10 0.00578 0.00117 -0.00449
O11 0.00418 -0.00547 -0.00277
O12 0.00686 -0.00765 -0.01199
O13 -0.00558 -0.00109 0.00727
O14 0.00646 0.01248 -0.01059
O15 0.00978 0.00934 -0.01768
Ca1 -0.00486 0.00079 0.00588
Ti1 -0.00596 0.00229 -0.02450
Ti2 0.01355 0.00738 -0.03170
V1 0.00705 0.00035 0.00783
V2 0.00018 -0.00133 0.00107
V3 0.00535 -0.00887 0.01016
V4 -0.00009 -0.00579 -0.00441

O7 moved by 0.00491 -0.00463 0.01340; energy -27041.130470
O1 0.01017 -0.00224 -0.00703
O2 -0.00123 -0.00203 0.00448
O3 -0.00162 0.00265 0.00691
O4 0.00410 0.00003 -0.00077
O5 -0.00144 -0.00463 -0.01027
O6 0.01401 -0.00617 -0.00457
O7 0.01595 0.01761 -0.06825
O8 0.00446 -0.00069 -0.00073
O9 -0.00293 -0.00024 0.00429
O10 -0.00397 -0.00115 0.00468
O11 -0.00391 0.00589 0.00289
O12 -0.00719 0.00838 0.01193
O13 0.00541 0.00100 -0.00737
O14 -0.00684 -0.01231 0.01070
O15 -0.00933 -0.00859 0.01746
Ca1 0.00486 -0.00043 -0.00589
Ti1 0.00143 -0.00231 0.02491
Ti2 -0.00936 -0.00732 0.03118
V1 -0.00772 -0.00216 -0.00995
V2 -0.00073 0.00156 0.00078
V3 -0.00477 0.00696 -0.00800
V4 0.00065 0.00615 0.00259

O9 moved by 0.00000 -0.01500 0.00000; energy -27041.130353
O1 0.01328 0.01067 -0.00169
O2 -0.00049 0.00030 -0.00101
O3 0.00198 -0.01065 -0.00746
O4 -0.00410 0.00143 0.00563
O5 0.00450 -0.00988 -0.01275
O6 -0.00249 -0.00464 0.00924
O7 -0.00160 -0.00256 0.00004
O8 0.00115 -0.00044 -0.00034
O9 0.03546 0.07684 0.02722
O10 -0.00073 0.00122 -0.00225
O11 -0.01639 -0.01032 -0.00368
O12 -0.00072 -0.00109 -0.00097
O13 -0.01946 -0.00034 -0.00887
O14 -0.00130 0.00250 -0.00240
O15 0.01297 -0.00492 0.00467
Ca1 -0.00217 -0.00450 -0.00342
Ti1 0.00513 -0.00782 -0.00458
Ti2 0.00310 0.00071 0.00586
V1 -0.00079 0.00028 0.00230
V2 -0.03352 -0.05293 -0.01074
V3 0.00482 0.00812 0.00319
V4 0.00135 0.00798 0.00199

O9 moved by 0.00000 0.01500 0.00000; energy -27041.130358
O1 -0.01337 -0.01011 0.00107
O2 0.00100 0.00045 -0.00102
O3 -0.00242 0.01124 0.00922
O4 0.00466 -0.00165 -0.00604
O5 -0.00436 0.01030 0.01353
O6 0.00261 0.00463 -0.00901
O7 0.00170 0.00201 -0.00015
O8 -0.00191 0.00022 0.00091
O9 -0.03441 -0.07603 -0.02650
O10 0.00212 -0.00119 0.00249
O11 0.01636 0.01063 0.00368
O12 0.00054 0.00167 0.00076
O13 0.01975 0.00024 0.00889
O14 0.00106 -0.00203 0.00229
O15 -0.01292 0.00550 -0.00452
Ca1 0.00225 0.00499 0.00350
Ti1 -0.00670 0.00749 0.00339
Ti2 -0.00098 -0.00104 -0.00475
V1 0.00029 -0.00210 -0.00433
V2 0.02961 0.05236 0.01135
V3 -0.00418 -0.00991 -0.00103
V4 -0.00070 -0.00772 -0.00375

O9 moved by -0.01415 0.00499 0.00000; energy -27041.128049
O1 -0.01800 0.05175 -0.04898
O2 -0.00199 -0.00133 -0.00257
O3 0.00406 0.00299 0.00305
O4 -0.06754 0.00588 0.03981
O5 -0.00227 0.02114 0.02331
O6 0.00082 -0.01205 0.01460
O7 -0.07485 0.00492 0.03123
O8 -0.01119 -0.00092 0.00756
O9 0.40679 0.00541 0.10106
O10 0.01277 0.00095 -0.00512
O11 -0.02597 -0.02365 -0.00729
O12 -0.00148 -0.00078 -0.00809
O13 -0.00304 -0.06078 -0.03542
O14 -0.00316 0.00501 -0.00871
O15 -0.04408 0.03241 -0.01635
Ca1 -0.00679 0.00189 0.00636
Ti1 0.05205 -0.00436 -0.02982
Ti2 0.04711 -0.01016 0.04033
V1 0.00737 -0.00194 0.00064
V2 -0.31243 -0.00800 -0.09177
V3 0.05074 -0.00951 0.00462
V4 -0.00892 0.00111 -0.01845

O9 moved by 0.01415 -0.00499 0.00000; energy -27041.127943
O1 0.01787 -0.05197 0.04890
O2 0.00260 0.00219 0.00032
O3 -0.00469 -0.00198 -0.00052
O4 0.06859 -0.00618 -0.04071
O5 0.00268 -0.02037 -0.02230
O6 -0.00042 0.01189 -0.01439
O7 0.07365 -0.00528 -0.03083
O8 0.01015 0.00068 -0.00687
O9 -0.42822 -0.00980 -0.11289
O10 -0.01138 -0.00093 0.00545
O11 0.02606 0.02373 0.00728
O12 0.00140 0.00151 0.00818
O13 0.00228 0.06170 0.03541
O14 0.00306 -0.00485 0.00889
O15 0.04328 -0.03120 0.01594
Ca1 0.00618 -0.00179 -0.00703
Ti1 -0.05664 0.00385 0.03047
Ti2 -0.04492 0.01001 -0.03988
V1 -0.00775 0.00008 -0.00332
V2 0.33686 0.01209 0.10365
V3 -0.05027 0.00752 -0.00232
V4 0.00962 -0.00092 0.01656

O9 moved by -0.00491 0.00463 -0.01340; energy -27041.129194
O1 -0.02163 0.02216 -0.02544
O2 -0.00376 -0.00297 -0.00133
O3 0.00521 -0.00530 -0.00910
O4 -0.02903 0.00582 0.03597
O5 0.00370 -0.00105 0.00228
O6 0.00623 0.00775 -0.00962
O7 -0.01669 0.00162 0.00301
O8 0.00477 0.00061 -0.00219
O9 0.24275 0.01120 0.17407
O10 -0.00070 0.00225 -0.01053
O11 -0.00936 -0.00604 0.00360
O12 -0.00148 -0.00044 -0.01147
O13 -0.00506 -0.03083 -0.01695
O14 -0.00288 0.00624 -0.00926
O15 -0.02992 0.01928 -0.00257
Ca1 -0.00610 -0.00204 -0.01147
Ti1 0.03187 -0.00199 -0.03592
Ti2 0.02137 -0.00783 0.03077
V1 -0.00361 -0.00163 0.01267
V2 -0.21138 -0.00366 -0.12309
V3 0.02857 -0.00809 0.00100
V4 -0.00288 -0.00508 0.00557

O9 moved by 0.00491 -0.00463 0.01340; energy -27041.129176
O1 0.02209 -0.02201 0.02516
O2 0.00422 0.00365 -0.00068
O3 -0.00569 0.00611 0.01120
O4 0.02985 -0.00624 -0.03697
O5 -0.00340 0.00123 -0.00190
O6 -0.00615 -0.00777 0.00985
O7 0.01706 -0.00219 -0.00325
O8 -0.00546 -0.00083 0.00269
O9 -0.25290 -0.01257 -0.17318
O10 0.00187 -0.00218 0.01071
O11 0.00976 0.00661 -0.00338
O12 0.00135 0.00114 0.01120
O13 0.00481 0.03104 0.01679
O14 0.00270 -0.00583 0.00915
O15 0.02975 -0.01854 0.00284
Ca1 0.00504 0.00173 0.00954
Ti1 -0.03468 0.00183 0.03484
Ti2 -0.01941 0.00766 -0.02973
V1 0.00301 -0.00025 -0.01479
V2 0.22063 0.00588 0.12599
V3 -0.02817 0.00622 0.00101
V4 0.00372 0.00529 -0.00709

O11 moved by 0.00000 -0.01500 0.00000; energy -27041.128798
O1 0.00193 -0.00541 0.00454
O2 0.01753 0.02813 -0.04021
O3 0.00259 -0.00045 -0.00290
O4 -0.05069 0.00730 0.02390
O5 -0.01015 -0.03405 -0.01362
O6 -0.00652 0.00827 -0.01526
O7 0.02870 -0.01113 -0.02053
O8 0.00571 0.00085 -0.00600
O9 -0.02931 -0.01046 -0.00034
O10 -0.00531 0.00227 -0.00513
O11 0.11741 0.28471 0.17127
O12 0.00023 -0.00242 -0.00376
O13 0.00203 0.00747 0.00535
O14 0.00087 0.00240 -0.00202
O15 0.02571 -0.11194 0.03764
Ca1 -0.00640 -0.00728 -0.00509
Ti1 -0.00191 0.02221 -0.02021
Ti2 -0.01703 -0.00136 0.00546
V1 -0.00456 0.00118 0.00512
V2 0.02569 -0.00452 -0.01711
V3 -0.10223 -0.17098 -0.11881
V4 0.00570 -0.00483 0.01768

O11 moved by 0.00000 0.01500 0.00000; energy -27041.128828
O1 -0.00217 0.00586 -0.00526
O2 -0.01636 -0.02636 0.03798
O3 -0.00324 0.00129 0.00513
O4 0.05152 -0.00733 -0.02434
O5 0.01061 0.03526 0.01445
O6 0.00674 -0.00871 0.01566
O7 -0.02973 0.01064 0.02112
O8 -0.00667 -0.00109 0.00669
O9 0.02832 0.01049 -0.00006
O10 0.00675 -0.00226 0.00551
O11 -0.11070 -0.27953 -0.16418
O12 -0.00039 0.00311 0.00369
O13 -0.00219 -0.00760 -0.00564
O14 -0.00105 -0.00207 0.00202
O15 -0.02582 0.11351 -0.03825
Ca1 0.00687 0.00804 0.00451
Ti1 0.00130 -0.01906 0.02200
Ti2 0.01950 0.00116 -0.00463
V1 0.00413 -0.00309 -0.00745
V2 -0.02667 0.00478 0.01908
V3 0.09424 0.15778 0.11161
V4 -0.00498 0.00514 -0.01965

O11 moved by -0.01415 0.00499 0.00000; energy -27041.130333
O1 -0.00086 0.00107 -0.00084
O2 0.01227 0.00426 -0.00686
O3 -0.00487 0.00205 0.00577
O4 -0.01673 -0.01078 -0.00141
O5 -0.00027 0.00518 0.00020
O6 -0.00127 -0.00041 -0.00920
O7 -0.00325 0.00740 0.01027
O8 -0.00052 0.00022 -0.00097
O9 -0.02246 -0.01183 -0.00399
O10 -0.00085 0.00037 -0.00013
O11 0.08877 0.01370 0.03750
O12 -0.00022 0.00138 0.00186
O13 -0.00225 -0.00058 0.00012
O14 0.00044 -0.00144 0.00188
O15 0.01599 0.00871 0.00937
Ca1 -0.00432 0.00496 -0.00470
Ti1 -0.01425 0.01624 0.00596
Ti2 0.00663 0.00021 -0.00507
V1 0.00038 -0.00219 -0.00504
V2 0.01921 -0.00001 -0.00236
V3 -0.07255 -0.03503 -0.03483
V4 0.00098 -0.00351 0.00243

O11 moved by 0.01415 -0.00499 0.00000; energy -27041.130326
O1 0.00065 -0.00073 0.00023
O2 -0.01180 -0.00349 0.00503
O3 0.00444 -0.00131 -0.00384
O4 0.01741 0.01026 0.00063
O5 0.00043 -0.00505 0.00026
O6 0.00135 0.00037 0.00940
O7 0.00328 -0.00781 -0.01015
O8 -0.00021 -0.00045 0.00150
O9 0.02128 0.01208 0.00373
O10 0.00216 -0.00035 0.00042
O11 -0.09030 -0.01354 -0.03823
O12 0.00006 -0.00076 -0.00205
O13 0.00211 0.00057 -0.00030
O14 -0.00066 0.00187 -0.00195
O15 -0.01583 -0.00803 -0.00920
Ca1 0.00448 -0.00455 0.00460
Ti1 0.01213 -0.01723 -0.00715
Ti2 -0.00455 -0.00047 0.00603
V1 -0.00091 0.00037 0.00298
V2 -0.01995 0.00023 0.00406
V3 0.07469 0.03416 0.03808
V4 -0.00025 0.00381 -0.00408

O11 moved by -0.00491 0.00463 -0.01340; energy -27041.129683
O1 0.00146 -0.00366 0.00381
O2 -0.00485 -0.02066 -0.03458
O3 0.00142 -0.00110 -0.00101
O4 -0.02979 -0.00021 0.01575
O5 -0.00732 -0.00904 -0.01066
O6 -0.01125 0.00301 -0.02345
O7 0.01588 -0.00683 -0.00752
O8 0.00575 0.00094 -0.00608
O9 -0.01080 -0.00543 0.00381
O10 -0.00772 0.00179 -0.00551
O11 0.09828 0.10216 0.18526
O12 0.00123 0.00092 -0.00332
O13 0.00114 0.00512 0.00391
O14 0.00108 0.00100 -0.00236
O15 0.02107 -0.00905 0.02875
Ca1 -0.01172 -0.00293 -0.00182
Ti1 -0.00423 0.02317 -0.02143
Ti2 -0.00806 -0.00074 0.00291
V1 -0.00487 -0.00082 0.00391
V2 0.01331 -0.00297 -0.01364
V3 -0.06691 -0.06644 -0.13311
V4 0.00690 -0.00824 0.01636

O11 moved by 0.00491 -0.00463 0.01340; energy -27041.129685
O1 -0.00168 0.00407 -0.00449
O2 0.00513 0.02050 0.03188
O3 -0.00199 0.00190 0.00310
O4 0.03066 -0.00006 -0.01635
O5 0.00760 0.00921 0.01127
O6 0.01172 -0.00303 0.02423
O7 -0.01605 0.00631 0.00749
O8 -0.00662 -0.00118 0.00669
O9 0.00938 0.00540 -0.00417
O10 0.00915 -0.00178 0.00582
O11 -0.09727 -0.09787 -0.18375
O12 -0.00137 -0.00028 0.00314
O13 -0.00129 -0.00519 -0.00412
O14 -0.00129 -0.00060 0.00231
O15 -0.02064 0.00973 -0.02828
Ca1 0.01205 0.00356 0.00118
Ti1 0.00213 -0.02346 0.02041
Ti2 0.01017 0.00048 -0.00190
V1 0.00443 -0.00103 -0.00611
V2 -0.01407 0.00321 0.01549
V3 0.06603 0.06138 0.13417
V4 -0.00617 0.00870 -0.01805

O12 moved by 0.00000 -0.01500 0.00000; energy -27041.128398
O1 -0.00020 0.00490 -0.00141
O2 0.00154 -0.00009 -0.00397
O3 0.01306 -0.01776 -0.04100
O4 0.00331 -0.00094 -0.00313
O5 0.00181 0.00585 0.00527
O6 0.00231 -0.00582 0.00496
O7 0.02111 -0.00169 -0.01721
O8 -0.05466 0.00181 0.02562
O9 -0.00234 -0.00134 -0.00088
O10 -0.03117 -0.00511 -0.00750
O11 0.00024 -0.00258 -0.00031
O12 0.12073 0.33400 0.07091
O13 -0.00883 -0.02256 -0.01273
O14 0.03052 -0.11235 0.03762
O15 -0.00027 0.00286 -0.00069
Ca1 -0.00724 0.00572 0.00019
Ti1 -0.01510 -0.00009 0.00066
Ti2 0.00406 0.03778 0.01109
V1 -0.10544 -0.22747 -0.05950
V2 0.00110 0.00391 0.00783
V3 -0.00213 -0.00213 0.00527
V4 0.02757 0.00307 -0.02111

O12 moved by 0.00000 0.01500 0.00000; energy -27041.128311
O1 0.00005 -0.00448 0.00104
O2 -0.00098 0.00082 0.00186
O3 -0.01424 0.01875 0.04446
O4 -0.00253 0.00069 0.00251
O5 -0.00161 -0.00557 -0.00470
O6 -0.00219 0.00583 -0.00478
O7 -0.02087 0.00138 0.01718
O8 0.05463 -0.00242 -0.02543
O9 0.00106 0.00142 0.00059
O10 0.03259 0.00531 0.00787
O11 -0.00008 0.00294 0.00036
O12 -0.13054 -0.35268 -0.07535
O13 0.00873 0.02238 0.01261
O14 -0.03127 0.11309 -0.03861
O15 0.00043 -0.00221 0.00081
Ca1 0.00659 -0.00633 0.00052
Ti1 0.01299 -0.00017 -0.00152
Ti2 -0.00282 -0.03947 -0.01153
V1 0.11630 0.24672 0.06181
V2 -0.00187 -0.00357 -0.00613
V3 0.00265 0.00034 -0.00303
V4 -0.02704 -0.00282 0.01943

O12 moved by -0.01415 0.00499 0.00000; energy -27041.130415
O1 -0.00219 0.00422 -0.01146
O2 -0.00230 0.00043 0.00166
O3 0.01010 0.00402 -0.00641
O4 -0.00029 0.00016 -0.00277
O5 -0.00186 -0.00132 -0.00006
O6 -0.00084 0.00251 -0.00083
O7 -0.00191 0.00411 0.01255
O8 -0.01213 -0.01348 0.00391
O9 -0.00173 -0.00012 -0.00099
O10 -0.02827 -0.01061 -0.01024
O11 0.00003 0.00141 0.00162
O12 0.07492 0.00551 0.00478
O13 -0.00259 0.00094 -0.00184
O14 0.01412 0.01341 0.00875
O15 -0.00039 -0.00020 0.00183
Ca1 -0.00807 -0.00045 0.00104
Ti1 0.00502 -0.00097 -0.00481
Ti2 -0.01409 0.00416 -0.00157
V1 -0.04821 -0.00848 0.00185
V2 0.00032 -0.00256 0.00793
V3 0.00242 -0.00096 -0.00181
V4 0.01795 -0.00175 -0.00314

O12 moved by 0.01415 -0.00499 0.00000; energy -27041.130411
O1 0.00200 -0.00380 0.01068
O2 0.00280 0.00035 -0.00366
O3 -0.01050 -0.00334 0.00829
O4 0.00101 -0.00044 0.00221
O5 0.00207 0.00162 0.00061
O6 0.00097 -0.00252 0.00096
O7 0.00183 -0.00465 -0.01265
O8 0.01132 0.01348 -0.00330
O9 0.00044 0.00015 0.00071
O10 0.02924 0.01034 0.01036
O11 0.00021 -0.00101 -0.00158
O12 -0.07397 -0.00280 -0.00499
O13 0.00252 -0.00078 0.00185
O14 -0.01429 -0.01300 -0.00877
O15 0.00054 0.00082 -0.00165
Ca1 0.00808 0.00079 -0.00099
Ti1 -0.00709 0.00073 0.00394
Ti2 0.01648 -0.00406 0.00325
V1 0.04642 0.00422 -0.00443
V2 -0.00103 0.00271 -0.00623
V3 -0.00192 -0.00085 0.00392
V4 -0.01717 0.00204 0.00144

O12 moved by -0.00491 0.00463 -0.01340; energy -27041.130022
O1 -0.01045 0.01235 -0.02460
O2 0.00246 0.00272 -0.00339
O3 -0.00958 -0.01821 0.00400
O4 0.00556 -0.00023 -0.00773
O5 0.00151 0.00393 0.00332
O6 0.00081 -0.00274 0.00278
O7 0.02162 -0.00663 -0.01677
O8 -0.01908 -0.00385 0.01164
O9 -0.00876 -0.00056 -0.00899
O10 -0.01709 -0.00676 0.00189
O11 0.00073 -0.00220 -0.00400
O12 0.03029 0.00318 0.12608
O13 -0.01112 -0.01662 -0.01921
O14 0.01971 -0.00753 0.02851
O15 0.00140 0.00032 -0.00410
Ca1 -0.00352 0.00306 -0.00474
Ti1 -0.01286 0.00106 0.00686
Ti2 -0.01083 0.00090 -0.05141
V1 0.00235 0.03935 -0.05781
V2 0.00653 -0.00064 0.02365
V3 -0.00249 -0.00043 0.00623
V4 0.01280 -0.00049 -0.01223

O12 moved by 0.00491 -0.00463 0.01340; energy -27041.130026
O1 0.00990 -0.01164 0.02325
O2 -0.00189 -0.00196 0.00126
O3 0.00920 0.01913 -0.00241
O4 -0.00464 -0.00007 0.00703
O5 -0.00124 -0.00346 -0.00260
O6 -0.00065 0.00256 -0.00248
O7 -0.02106 0.00597 0.01647
O8 0.01759 0.00361 -0.01077
O9 0.00729 0.00055 0.00867
O10 0.01825 0.00671 -0.00149
O11 -0.00049 0.00255 0.00401
O12 -0.02826 0.00215 -0.12301
O13 0.01074 0.01636 0.01865
O14 -0.01972 0.00759 -0.02810
O15 -0.00124 0.00032 0.00424
Ca1 0.00302 -0.00301 0.00514
Ti1 0.01054 -0.00130 -0.00777
Ti2 0.01199 -0.00335 0.04945
V1 -0.00323 -0.04302 0.05594
V2 -0.00717 0.00087 -0.02163
V3 0.00286 -0.00138 -0.00395
V4 -0.01177 0.00081 0.01010

Ca1 moved by -0.01415 0.00499 0.00000; energy -27041.130254
O1 -0.00136 0.00114 -0.00151
O2 -0.00721 -0.00083 -0.00514
O3 -0.00777 0.00370 -0.01169
O4 0.02386 -0.00088 -0.00833
O5 -0.00063 0.00005 -0.00049
O6 -0.00097 -0.00008 -0.00108
O7 0.01278 0.00038 -0.00983
O8 0.02757 0.00072 -0.00948
O9 -0.00789 -0.00045 -0.00267
O10 -0.00662 0.00373 -0.00544
O11 -0.00736 -0.00352 -0.00985
O12 -0.01090 -0.00810 -0.00368
O13 -0.00146 -0.00062 -0.00179
O14 -0.00573 0.00888 -0.01473
O15 -0.01011 0.00520 0.00023
Ca1 0.08571 -0.02718 -0.00556
Ti1 0.00620 0.00177 0.02544
Ti2 0.01116 -0.01002 0.02261
V1 -0.03461 0.02681 0.03057
V2 -0.01863 -0.00056 -0.00067
V3 -0.02202 -0.00109 0.01700
V4 -0.02401 0.00094 -0.00392

Ca1 moved by 0.01415 -0.00499 0.00000; energy -27041.130245
O1 0.00115 -0.00078 0.00087
O2 0.00753 0.00131 0.00311
O3 0.00839 -0.00416 0.01399
O4 -0.02311 0.00059 0.00763
O5 0.00088 0.00032 0.00111
O6 0.00111 0.00001 0.00130
O7 -0.01280 -0.00093 0.00982
O8 -0.02839 -0.00095 0.01018
O9 0.00675 0.00056 0.00266
O10 0.00764 -0.00360 0.00501
O11 0.00741 0.00389 0.00997
O12 0.01083 0.00896 0.00341
O13 0.00131 0.00060 0.00162
O14 0.00592 -0.00873 0.01460
O15 0.00967 -0.00383 0.00072
Ca1 -0.08659 0.02904 0.00557
Ti1 -0.00822 -0.00211 -0.02647
Ti2 -0.00915 0.00980 -0.02151
V1 0.03441 -0.02960 -0.03330
V2 0.01780 0.00086 0.00256
V3 0.02267 -0.00059 -0.01476
V4 0.02480 -0.00065 0.00188

Ca1 moved by -0.00491 0.00463 -0.01340; energy -27041.129972
O1 0.00278 -0.01065 0.01168
O2 -0.00098 0.00133 -0.02025
O3 -0.00175 0.00162 -0.02631
O4 0.00451 -0.00077 -0.00302
O5 0.00354 0.01185 0.01273
O6 0.00304 -0.01200 0.01093
O7 -0.00390 0.00033 0.00553
O8 0.00809 0.00063 -0.00424
O9 0.00246 -0.00204 -0.01279
O10 0.00287 0.00563 -0.01730
O11 -0.00888 -0.00392 -0.00249
O12 -0.00307 -0.00377 -0.00785
O13 0.00252 0.01126 0.01022
O14 -0.00756 0.00904 -0.00749
O15 -0.00217 0.00090 -0.00428
Ca1 0.02451 -0.02637 0.12504
Ti1 0.00762 -0.01388 -0.04054
Ti2 0.01292 0.00633 -0.04345
V1 -0.00109 0.01081 0.03404
V2 -0.02543 -0.00441 -0.01905
V3 0.01086 0.01326 0.02107
V4 -0.03090 0.00483 -0.02221

Ca1 moved by 0.00491 -0.00463 0.01340; energy -27041.129976
O1 -0.00304 0.01105 -0.01235
O2 0.00140 -0.00074 0.01834
O3 0.00193 -0.00160 0.02845
O4 -0.00396 0.00051 0.00251
O5 -0.00322 -0.01139 -0.01203
O6 -0.00283 0.01182 -0.01065
O7 0.00386 -0.00088 -0.00552
O8 -0.00871 -0.00084 0.00473
O9 -0.00284 0.00267 0.01457
O10 -0.00276 -0.00494 0.01483
O11 0.00898 0.00427 0.00327
O12 0.00322 0.00477 0.00717
O13 -0.00271 -0.01133 -0.01041
O14 0.00742 -0.00860 0.00708
O15 0.00231 -0.00020 0.00463
Ca1 -0.02479 0.02571 -0.12407
Ti1 -0.01017 0.01378 0.03965
Ti2 -0.01032 -0.00656 0.04396
V1 0.00034 -0.01254 -0.03603
V2 0.02508 0.00474 0.02092
V3 -0.01027 -0.01522 -0.01924
V4 0.03108 -0.00449 0.02014

Ti1 moved by 0.00000 -0.01500 0.00000; energy -27041.129486
O1 -0.00371 0.00775 -0.00636
O2 -0.00236 0.00156 0.01096
O3 -0.00257 0.00268 0.00495
O4 0.01372 0.00160 -0.00498
O5 -0.00695 0.00496 0.04181
O6 0.00945 0.04664 0.00088
O7 0.01119 -0.01612 -0.00686
O8 -0.00741 0.00277 0.00756
O9 -0.00831 -0.00766 -0.00212
O10 0.01086 0.00086 0.00468
O11 0.02475 0.01890 0.02291
O12 -0.00097 0.00046 0.00173
O13 0.00084 -0.00650 -0.00534
O14 -0.00001 -0.00119 0.00119
O15 -0.01818 0.03967 -0.00964
Ca1 0.00642 0.01224 -0.01369
Ti1 -0.01373 0.19225 0.02263
Ti2 0.01104 0.00032 0.00083
V1 0.00489 -0.00416 -0.00666
V2 -0.00203 0.00412 0.01350
V3 -0.01633 -0.13260 -0.03080
V4 -0.01059 -0.16855 -0.04722

Ti1 moved by 0.00000 0.01500 0.00000; energy -27041.129473
O1 0.00328 -0.00704 0.00554
O2 0.00295 -0.00072 -0.01293
O3 0.00198 -0.00186 -0.00279
O4 -0.01255 -0.00186 0.00423
O5 0.01011 0.00171 -0.03800
O6 -0.00791 -0.04821 0.00183
O7 -0.01127 0.01515 0.00702
O8 0.00690 -0.00301 -0.00723
O9 0.00578 0.00765 0.00229
O10 -0.00991 -0.00089 -0.00444
O11 -0.02530 -0.02233 -0.02512
O12 0.00080 0.00038 -0.00159
O13 -0.00124 0.00614 0.00495
O14 -0.00018 0.00132 -0.00098
O15 0.01777 -0.03753 0.00862
Ca1 -0.00614 -0.01171 0.01361
Ti1 0.00884 -0.19438 -0.02671
Ti2 -0.00686 -0.00038 -0.00088
V1 -0.00579 0.00222 0.00437
V2 0.00114 -0.00380 -0.01124
V3 0.01566 0.12920 0.03178
V4 0.01191 0.16992 0.04763

Ti1 moved by -0.01415 0.00499 0.00000; energy -27041.128516
O1 0.02725 -0.04169 0.02993
O2 -0.00086 -0.00438 0.00836
O3 0.00031 -0.00331 -0.00695
O4 0.02820 -0.00237 -0.01365
O5 -0.02324 -0.02020 -0.01366
O6 -0.03138 -0.01716 -0.01631
O7 -0.10639 0.02857 0.04569
O8 -0.03162 -0.00438 0.01902
O9 0.05881 0.00802 0.01623
O10 0.04404 -0.00216 0.00369
O11 -0.02195 -0.00782 -0.00654
O12 0.00166 -0.01292 -0.01808
O13 0.02480 0.04218 0.02740
O14 -0.00056 0.01782 -0.01580
O15 -0.00855 -0.01524 -0.00313
Ca1 0.00639 0.00034 0.01215
Ti1 0.31835 -0.07520 -0.03513
Ti2 -0.16501 -0.00878 0.05678
V1 0.02564 0.00445 0.01392
V2 -0.11078 -0.01269 -0.04056
V3 -0.02276 0.05206 -0.01237
V4 -0.01235 0.07485 -0.05100

Ti1 moved by 0.01415 -0.00499 0.00000; energy -27041.128560
O1 -0.02747 0.04226 -0.03088
O2 0.00149 0.00521 -0.01066
O3 -0.00084 0.00417 0.00918
O4 -0.02811 0.00213 0.01345
O5 0.02262 0.02018 0.01443
O6 0.03173 0.01645 0.01876
O7 0.09019 -0.02816 -0.03656
O8 0.03066 0.00421 -0.01838
O9 -0.05847 -0.00823 -0.01813
O10 -0.04243 0.00227 -0.00344
O11 0.02215 0.00893 0.00717
O12 -0.00169 0.01360 0.01790
O13 -0.02495 -0.04246 -0.02791
O14 0.00048 -0.01747 0.01570
O15 0.00777 0.01694 0.00229
Ca1 -0.00680 -0.00002 -0.01223
Ti1 -0.30501 0.07476 0.02400
Ti2 0.16610 0.00834 -0.05489
V1 -0.02609 -0.00634 -0.01614
V2 0.11200 0.01317 0.04252
V3 0.02386 -0.05386 0.01459
V4 0.01280 -0.07613 0.04920

Ti1 moved by -0.00491 0.00463 -0.01340; energy -27041.128668
O1 -0.00026 0.01666 -0.01966
O2 -0.00828 -0.01185 0.03652
O3 -0.00906 0.00570 0.01617
O4 0.05115 -0.00332 -0.02182
O5 -0.02487 -0.04752 -0.04184
O6 -0.03481 -0.01688 -0.05086
O7 0.01207 0.00272 -0.03038
O8 -0.04507 -0.00588 0.03395
O9 -0.00933 0.00075 -0.01922
O10 0.05330 -0.00563 0.01797
O11 -0.01282 -0.02587 -0.03428
O12 -0.00316 -0.00326 0.00253
O13 -0.00168 -0.01942 -0.01784
O14 -0.00394 0.00193 -0.00027
O15 0.00091 -0.02108 -0.05040
Ca1 0.02405 -0.00747 -0.04362
Ti1 0.08768 -0.03991 0.29216
Ti2 -0.00416 -0.00389 0.02805
V1 0.03350 -0.00116 -0.02033
V2 -0.01900 0.00667 0.04829
V3 -0.05880 0.07766 -0.04078
V4 -0.02742 0.10103 -0.08435

Ti1 moved by 0.00491 -0.00463 0.01340; energy -27041.128634
O1 -0.00017 -0.01599 0.01886
O2 0.00877 0.01262 -0.03877
O3 0.00846 -0.00488 -0.01398
O4 -0.04974 0.00292 0.02083
O5 0.02513 0.04890 0.04247
O6 0.03987 0.01078 0.05971
O7 -0.01172 -0.00349 0.02990
O8 0.04452 0.00581 -0.03340
O9 0.00688 -0.00073 0.01940
O10 -0.05202 0.00573 -0.01746
O11 0.01301 0.02556 0.03429
O12 0.00295 0.00402 -0.00243
O13 0.00135 0.01912 0.01751
O14 0.00378 -0.00179 0.00048
O15 -0.00287 0.02508 0.04295
Ca1 -0.02359 0.00749 0.04312
Ti1 -0.09285 0.04309 -0.29345
Ti2 0.00792 0.00371 -0.02791
V1 -0.03431 -0.00075 0.01799
V2 0.01804 -0.00628 -0.04594
V3 0.05840 -0.07729 0.04292
V4 0.02818 -0.10366 0.08289

V1 moved by 0.00000 -0.01500 0.00000; energy -27041.125768
O1 0.00211 -0.00175 0.00773
O2 -0.00202 -0.00055 0.00005
O3 0.03265 -0.10558 -0.12001
O4 -0.00006 0.00243 -0.00097
O5 -0.00070 -0.00001 0.00102
O6 0.00022 0.00077 -0.00031
O7 -0.00494 0.01058 0.00704
O8 -0.00298 -0.03741 -0.00436
O9 -0.00131 0.00120 -0.00032
O10 0.00675 0.00906 0.00302
O11 -0.00053 0.00232 0.00107
O12 -0.09609 -0.24757 -0.00497
O13 0.00094 0.00564 -0.00091
O14 0.08988 -0.15830 0.08845
O15 0.00056 -0.00093 -0.00024
Ca1 0.01453 -0.04191 -0.00657
Ti1 0.00364 -0.00331 -0.00342
Ti2 -0.00939 -0.13166 -0.03784
V1 -0.02845 0.69130 0.06915
V2 0.00005 0.00617 0.00046
V3 0.00141 -0.00032 0.00049
V4 -0.00628 -0.00022 0.00143

V1 moved by 0.00000 0.01500 0.00000; energy -27041.125807
O1 -0.00223 0.00225 -0.00819
O2 0.00256 0.00132 -0.00215
O3 -0.03524 0.10452 0.12252
O4 0.00079 -0.00271 0.00022
O5 0.00087 0.00017 -0.00053
O6 -0.00021 -0.00053 0.00038
O7 0.00508 -0.01100 -0.00691
O8 0.00148 0.03672 0.00404
O9 -0.00002 -0.00118 -0.00008
O10 -0.00495 -0.00897 -0.00249
O11 0.00068 -0.00195 -0.00108
O12 0.08485 0.22661 0.00036
O13 -0.00111 -0.00583 0.00063
O14 -0.09969 0.17044 -0.09895
O15 -0.00042 0.00154 0.00034
Ca1 -0.01563 0.04211 0.00736
Ti1 -0.00554 0.00308 0.00261
Ti2 0.01056 0.13017 0.03789
V1 0.05317 -0.67985 -0.05619
V2 -0.00084 -0.00571 0.00133
V3 -0.00075 -0.00146 0.00173
V4 0.00658 0.00024 -0.00285

V1 moved by -0.01415 0.00499 0.00000; energy -27041.126101
O1 0.00454 -0.00634 0.00628
O2 0.01304 0.00077 -0.00390
O3 -0.10183 0.06783 0.15408
O4 -0.00627 -0.00125 0.00753
O5 -0.00472 -0.02325 -0.02656
O6 -0.00534 0.02661 -0.02365
O7 -0.02999 -0.00743 0.01582
O8 -0.18690 0.01709 -0.02765
O9 0.00684 -0.00087 -0.00640
O10 0.05057 -0.00728 0.01162
O11 -0.00052 -0.00467 -0.00640
O12 -0.05343 -0.02508 -0.00196
O13 0.00525 0.00320 0.00875
O14 -0.14015 0.15350 -0.09917
O15 0.00123 0.00303 -0.00396
Ca1 -0.03344 0.03184 0.01820
Ti1 0.02495 0.00597 0.02786
Ti2 -0.02398 0.05859 -0.04297
V1 0.58286 -0.27557 -0.07595
V2 -0.00100 -0.00130 -0.00997
V3 -0.00472 -0.00218 0.00252
V4 -0.09700 -0.01324 0.07584

V1 moved by 0.01415 -0.00499 0.00000; energy -27041.126030
O1 -0.00488 0.00709 -0.00710
O2 -0.01230 0.00010 0.00138
O3 0.10393 -0.06578 -0.14936
O4 0.00750 0.00101 -0.00840
O5 0.00487 0.02370 0.02739
O6 0.00542 -0.02684 0.02412
O7 0.03063 0.00687 -0.01611
O8 0.20571 -0.01618 0.02606
O9 -0.00835 0.00095 0.00628
O10 -0.04954 0.00721 -0.01127
O11 0.00069 0.00495 0.00637
O12 0.05474 0.02607 0.00085
O13 -0.00555 -0.00356 -0.00909
O14 0.13540 -0.14116 0.08969
O15 -0.00118 -0.00230 0.00406
Ca1 0.03345 -0.03059 -0.01768
Ti1 -0.02727 -0.00622 -0.02896
Ti2 0.02664 -0.05870 0.04500
V1 -0.60445 0.25768 0.08376
V2 0.00009 0.00157 0.01182
V3 0.00501 0.00023 0.00020
V4 0.09944 0.01387 -0.07904

V1 moved by -0.00491 0.00463 -0.01340; energy -27041.125341
O1 0.00887 -0.01347 0.01613
O2 0.00056 0.00073 -0.00408
O3 0.05853 -0.05681 -0.40227
O4 0.00055 0.00002 0.01025
O5 -0.00397 -0.00330 -0.00258
O6 -0.00366 0.00695 -0.00461
O7 -0.02065 -0.00462 0.01717
O8 -0.05018 0.00986 -0.04888
O9 0.00512 0.00243 0.01130
O10 0.02094 -0.00622 0.00277
O11 -0.00181 0.00367 0.00517
O12 -0.01783 -0.01666 -0.06978
O13 0.00810 0.00588 0.01941
O14 -0.14297 0.19548 -0.20000
O15 -0.00102 -0.00219 0.00560
Ca1 0.00801 -0.00225 0.02684
Ti1 0.01964 -0.00222 -0.01521
Ti2 -0.02849 0.07399 -0.05021
V1 0.16793 -0.18523 0.71154
V2 -0.01322 -0.00146 -0.03873
V3 -0.00063 -0.00090 -0.00278
V4 -0.01382 -0.00372 0.01294

V1 moved by 0.00491 -0.00463 0.01340; energy -27041.125372
O1 -0.00899 0.01411 -0.01671
O2 -0.00002 0.00003 0.00208
O3 -0.06757 0.06677 0.42256
O4 0.00001 -0.00025 -0.01089
O5 0.00411 0.00326 0.00275
O6 0.00368 -0.00669 0.00456
O7 0.02078 0.00395 -0.01738
O8 0.05026 -0.00897 0.04843
O9 -0.00625 -0.00240 -0.01171
O10 -0.01946 0.00606 -0.00252
O11 0.00200 -0.00340 -0.00522
O12 0.01712 0.01798 0.06949
O13 -0.00831 -0.00619 -0.01976
O14 0.13108 -0.17621 0.18818
O15 0.00114 0.00290 -0.00550
Ca1 -0.00823 0.00295 -0.02689
Ti1 -0.02170 0.00218 0.01479
Ti2 0.03048 -0.07315 0.05213
V1 -0.14801 0.15242 -0.71996
V2 0.01237 0.00171 0.04049
V3 0.00136 -0.00095 0.00485
V4 0.01414 0.00388 -0.01380

V2 moved by 0.00000 -0.01500 0.00000; energy -27041.125887
O1 0.01401 -0.14532 0.15262
O2 -0.00109 -0.00055 0.00114
O3 -0.00144 0.00611 0.00443
O4 0.01360 -0.04514 -0.02317
O5 -0.00183 -0.00033 -0.00028
O6 0.00162 0.00302 -0.00223
O7 0.01393 0.01173 -0.00268
O8 -0.00051 -0.00007 0.00035
O9 -0.02953 -0.05200 -0.01205
O10 -0.00320 0.00784 0.00458
O11 -0.00164 -0.00440 -0.00434
O12 -0.00147 0.00419 0.00099
O13 0.00136 -0.28296 -0.07646
O14 0.00552 -0.00490 0.00905
O15 0.00097 0.00323 -0.00055
Ca1 -0.00080 0.00010 -0.00478
Ti1 -0.01307 0.00379 0.01236
Ti2 -0.01915 -0.16873 -0.04755
V1 0.00038 0.00487 -0.00116
V2 0.00433 0.66861 -0.00906
V3 0.01458 -0.00114 0.00013
V4 0.00341 -0.00798 -0.00136

V2 moved by 0.00000 0.01500 0.00000; energy -27041.125782
O1 -0.01127 0.13714 -0.13964
O2 0.00168 0.00137 -0.00338
O3 0.00100 -0.00531 -0.00187
O4 -0.01247 0.04590 0.02374
O5 0.00226 0.00082 0.00093
O6 -0.00135 -0.00324 0.00255
O7 -0.01409 -0.01231 0.00252
O8 -0.00038 -0.00016 0.00025
O9 0.02873 0.05327 0.01355
O10 0.00450 -0.00786 -0.00443
O11 0.00190 0.00491 0.00450
O12 0.00148 -0.00329 -0.00098
O13 0.00185 0.30987 0.09063
O14 -0.00576 0.00507 -0.00923
O15 -0.00096 -0.00266 0.00073
Ca1 0.00080 0.00037 0.00498
Ti1 0.01156 -0.00414 -0.01391
Ti2 0.02151 0.16976 0.04980
V1 -0.00077 -0.00702 -0.00129
V2 -0.01302 -0.69016 -0.02129
V3 -0.01433 -0.00068 0.00206
V4 -0.00286 0.00833 -0.00025

V2 moved by -0.01415 0.00499 0.00000; energy -27041.125417
O1 -0.05680 0.07024 -0.08659
O2 0.00917 0.00722 -0.01412
O3 -0.00444 0.00353 0.01244
O4 -0.10921 0.03389 0.11371
O5 0.00723 -0.00858 -0.00925
O6 0.00490 0.00764 -0.00857
O7 0.02307 -0.00550 -0.00929
O8 0.00321 0.00077 -0.00678
O9 -0.33894 -0.01437 -0.11697
O10 -0.00716 -0.00355 -0.00118
O11 0.02906 0.02650 0.01418
O12 0.00163 0.00057 0.00703
O13 -0.05255 0.06719 0.01496
O14 0.00052 -0.00340 0.00491
O15 0.02651 -0.02651 0.01242
Ca1 -0.02115 -0.00862 -0.02053
Ti1 -0.10954 -0.00296 0.01642
Ti2 -0.00911 0.06669 -0.01103
V1 -0.00092 -0.00246 -0.01450
V2 0.70717 -0.21347 0.06190
V3 -0.10489 0.00523 0.02103
V4 0.00222 -0.00008 0.01981

V2 moved by 0.01415 -0.00499 0.00000; energy -27041.125484
O1 0.05582 -0.07298 0.08898
O2 -0.00858 -0.00639 0.01201
O3 0.00380 -0.00263 -0.01001
O4 0.11742 -0.03552 -0.12463
O5 -0.00679 0.00869 0.00955
O6 -0.00463 -0.00756 0.00862
O7 -0.02219 0.00502 0.00889
O8 -0.00390 -0.00100 0.00731
O9 0.31199 0.01031 0.10589
O10 0.00814 0.00360 0.00157
O11 -0.02870 -0.02597 -0.01399
O12 -0.00169 0.00025 -0.00689
O13 0.05292 -0.06654 -0.01504
O14 -0.00051 0.00337 -0.00454
O15 -0.02613 0.02694 -0.01221
Ca1 0.02094 0.00883 0.01999
Ti1 0.10610 0.00266 -0.01674
Ti2 0.01000 -0.06714 0.01066
V1 0.00026 0.00066 0.01197
V2 -0.68848 0.22202 -0.04075
V3 0.10543 -0.00705 -0.01947
V4 -0.00124 0.00041 -0.02120

V2 moved by -0.00491 0.00463 -0.01340; energy -27041.125485
O1 -0.04889 0.17652 -0.26048
O2 -0.00249 -0.00248 0.01259
O3 -0.00428 0.00654 0.02444
O4 0.03617 -0.00211 -0.12503
O5 -0.00009 -0.00922 -0.01113
O6 -0.00196 0.00570 -0.00962
O7 0.06242 -0.00958 -0.02535
O8 -0.00074 -0.00087 0.00463
O9 -0.20959 -0.00543 -0.12975
O10 -0.01690 -0.00524 0.01180
O11 0.00175 -0.00592 -0.01114
O12 0.00969 0.00601 0.02376
O13 -0.02791 -0.05914 -0.07519
O14 0.00796 -0.01684 0.01954
O15 0.00057 0.00848 -0.00977
Ca1 -0.00948 -0.00462 -0.02592
Ti1 -0.07151 0.00912 0.06654
Ti2 -0.06089 0.09742 -0.06940
V1 -0.01086 -0.00301 -0.04165
V2 0.29271 -0.18673 0.63570
V3 0.03472 -0.00067 -0.00474
V4 0.01960 0.00205 0.00015

V2 moved by 0.00491 -0.00463 0.01340; energy -27041.125382
O1 0.05293 -0.19831 0.28202
O2 0.00310 0.00335 -0.01489
O3 0.00378 -0.00574 -0.02211
O4 -0.03187 0.00005 0.12240
O5 0.00036 0.00976 0.01188
O6 0.00230 -0.00581 0.00992
O7 -0.06237 0.00926 0.02527
O8 -0.00030 0.00061 -0.00394
O9 0.19687 0.00258 0.12816
O10 0.01828 0.00539 -0.01143
O11 -0.00149 0.00639 0.01126
O12 -0.00983 -0.00512 -0.02374
O13 0.02758 0.05826 0.07502
O14 -0.00815 0.01691 -0.01957
O15 -0.00021 -0.00803 0.00999
Ca1 0.00909 0.00484 0.02585
Ti1 0.06948 -0.00949 -0.06774
Ti2 0.06268 -0.09908 0.07008
V1 0.01068 0.00115 0.03939
V2 -0.28930 0.21612 -0.65277
V3 -0.03472 -0.00119 0.00703
V4 -0.01888 -0.00192 -0.00208
```

The force constants are Φ(iα, jβ) = −ΔF(jβ)/Δu(iα), with the forces at rest taken off. In the first cell the force on O1 changes by -0.29231 eV/Å along its shift, so its spring that way is 0.29231/0.015 = 19.487 eV/Å² from this one sense. The two senses are averaged, and symmetry supplies the other atoms.

An exact Φ is symmetric, and each row sums to zero over the atoms, since moving the whole crystal costs nothing. The raw one is asymmetric by 0.0019 eV/Å² in root mean square and 0.017 at most, and its sums miss zero by up to 0.0011. Both faults were taken out. That repair, weighted by the masses and applied to a mode's eigenvector, measures the mode's noise, which is taken as no less than the root-mean-square asymmetry divided by the mode's mean mass, weighted by the squared displacements. For the lowest mode its size is 0.000212 eV/Å²/amu, which is worth 521.47 × √0.000212 = 7.6 cm⁻¹. A mode whose frequency is under its own noise can't be told from zero.

Each site's own block of Φ gives the springs that hold it when all other atoms stand still, and the frequencies at which it would rattle alone:

| Site | Atoms | Principal springs (eV/Å²) | Lone frequencies (cm⁻¹) |
| --- | --- | --- | --- |
| O1 | 2 | 4.08 5.52 34.35 | 263 306 764 |
| O2 | 2 | 3.62 5.52 43.25 | 248 306 857 |
| O4 | 2 | 3.53 9.16 32.66 | 245 394 745 |
| O6 | 2 | 4.02 6.79 33.87 | 261 340 759 |
| O7 | 1 | 3.86 3.91 33.21 | 256 258 751 |
| O9 | 2 | 4.56 7.88 33.57 | 278 366 755 |
| O11 | 2 | 4.70 5.69 32.63 | 283 311 745 |
| O12 | 2 | 4.42 8.67 28.24 | 274 384 693 |
| Ca1 | 1 | 5.63 6.04 9.49 | 195 203 254 |
| Ti1 | 2 | 12.60 20.76 24.27 | 268 343 371 |
| V1 | 2 | 39.43 44.54 59.13 | 459 488 562 |
| V2 | 2 | 44.19 45.22 52.26 | 486 491 528 |

### The modes

Dividing Φ by the square roots of the two masses gives the dynamical matrix, whose eigenvalues are the squared frequencies. Three are the crystal's rigid translations, which leaves 63 optical modes. The matrix was first split by the point group's representations, so that each mode has a label however close two frequencies lie. By symmetry the optical modes are 31A + 32B, allowed in both Raman and infrared spectra.

For the highest mode the eigenvalue is 3.9053 eV/Å²/amu, and 521.47 × √3.9053 = 1030.5 cm⁻¹. These are transverse frequencies, without the field of a long polar wave. The number of atoms that take part is the inverse of the sum of the squares of their shares of the kinetic energy.

| Mode | cm⁻¹ | THz | Symmetry | Allowed in | Atoms taking part | Kinetic energy and motion |
| --- | --- | --- | --- | --- | --- | --- |
| 1 | 83.0 | 2.49 | B | Raman and infrared | 13.7 | O 56%, V 27%, Ti 17% |
| 2 | 88.3 | 2.65 | A | Raman and infrared | 11.1 | O 87% |
| 3 | 97.1 | 2.91 | B | Raman and infrared | 15.0 | O 75%, V 17% |
| 4 | 103.0 | 3.09 | A | Raman and infrared | 15.2 | O 67%, V 29% |
| 5 | 113.4 | 3.40 | A | Raman and infrared | 13.3 | O 44%, V 36% |
| 6 | 126.3 | 3.79 | A | Raman and infrared | 14.9 | O 60%, V 36% |
| 7 | 129.4 | 3.88 | B | Raman and infrared | 15.4 | O 63%, Ti 17% |
| 8 | 131.4 | 3.94 | B | Raman and infrared | 16.9 | O 67%, V 25% |
| 9 | 144.2 | 4.32 | B | Raman and infrared | 9.6 | O 45%, Ti 33%, Ca 16% |
| 10 | 150.7 | 4.52 | A | Raman and infrared | 11.3 | O 85% |
| 11 | 157.1 | 4.71 | A | Raman and infrared | 7.6 | O 36%, Ca 31%, V 19% |
| 12 | 165.9 | 4.97 | B | Raman and infrared | 11.4 | O 78% |
| 13 | 181.0 | 5.43 | A | Raman and infrared | 14.3 | O 70% |
| 14 | 186.5 | 5.59 | B | Raman and infrared | 12.5 | O 67%, V 16% |
| 15 | 206.7 | 6.20 | B | Raman and infrared | 7.0 | O 37%, Ca 33%, Ti 16% |
| 16 | 214.2 | 6.42 | B | Raman and infrared | 7.1 | Ti 49%, O 45% |
| 17 | 214.8 | 6.44 | A | Raman and infrared | 7.7 | O 75% |
| 18 | 221.9 | 6.65 | A | Raman and infrared | 14.4 | O 81% |
| 19 | 225.3 | 6.75 | B | Raman and infrared | 5.4 | O 49%, Ca 39% |
| 20 | 241.5 | 7.24 | B | Raman and infrared | 8.3 | O 70%, Ca 20% |
| 21 | 246.9 | 7.40 | A | Raman and infrared | 10.2 | O 55%, Ti 31% |
| 22 | 251.1 | 7.53 | A | Raman and infrared | 16.3 | O 65%, V 18% |
| 23 | 257.7 | 7.73 | B | Raman and infrared | 9.7 | O 66%, V 25% |
| 24 | 264.2 | 7.92 | A | Raman and infrared | 12.4 | O 61%, V 26% |
| 25 | 276.6 | 8.29 | A | Raman and infrared | 12.4 | O 74%, Ti 15% |
| 26 | 279.6 | 8.38 | B | Raman and infrared | 14.0 | O 68%, V 18% |
| 27 | 297.8 | 8.93 | B | Raman and infrared | 14.8 | O 64%, V 19% |
| 28 | 307.8 | 9.23 | A | Raman and infrared | 11.7 | O 61%, V 28% |
| 29 | 319.1 | 9.57 | A | Raman and infrared | 13.3 | O 81% |
| 30 | 322.6 | 9.67 | B | Raman and infrared | 9.5 | O 90% |
| 31 | 335.8 | 10.07 | B | Raman and infrared | 12.7 | O 72%, V 25% |
| 32 | 340.8 | 10.22 | A | Raman and infrared | 9.3 | O 69%, Ti 22% |
| 33 | 345.3 | 10.35 | B | Raman and infrared | 8.2 | O 87% |
| 34 | 355.9 | 10.67 | A | Raman and infrared | 9.7 | O 92% |
| 35 | 357.1 | 10.71 | A | Raman and infrared | 12.2 | O 74%, V 17% |
| 36 | 357.3 | 10.71 | B | Raman and infrared | 14.3 | O 86% |
| 37 | 366.8 | 11.00 | B | Raman and infrared | 14.1 | O 80% |
| 38 | 376.4 | 11.28 | B | Raman and infrared | 16.5 | O 69%, V 25% |
| 39 | 384.0 | 11.51 | A | Raman and infrared | 13.3 | O 81% |
| 40 | 411.3 | 12.33 | B | Raman and infrared | 11.3 | O 64%, Ti 24% |
| 41 | 416.7 | 12.49 | A | Raman and infrared | 9.4 | O 76% |
| 42 | 423.0 | 12.68 | B | Raman and infrared | 6.3 | O 77%, Ti 16% |
| 43 | 423.1 | 12.68 | A | Raman and infrared | 15.6 | O 86% |
| 44 | 430.4 | 12.90 | A | Raman and infrared | 9.9 | O 80% |
| 45 | 434.2 | 13.02 | B | Raman and infrared | 8.3 | O 80% |
| 46 | 457.7 | 13.72 | A | Raman and infrared | 4.6 | Ti 65%, O 34% |
| 47 | 559.3 | 16.77 | B | Raman and infrared | 8.5 | V 51%, O 44% |
| 48 | 572.6 | 17.17 | A | Raman and infrared | 8.1 | V 52%, O 46% |
| 49 | 655.2 | 19.64 | B | Raman and infrared | 3.6 | O 82%, V 16%; stretches V–O |
| 50 | 714.9 | 21.43 | A | Raman and infrared | 8.8 | O 68%, V 29%; stretches V–O |
| 51 | 724.2 | 21.71 | B | Raman and infrared | 6.9 | O 64%, V 34%; stretches V–O |
| 52 | 736.1 | 22.07 | A | Raman and infrared | 8.6 | O 64%, V 34%; stretches V–O |
| 53 | 753.8 | 22.60 | A | Raman and infrared | 6.3 | O 64%, V 34%; stretches V–O |
| 54 | 754.1 | 22.61 | B | Raman and infrared | 12.2 | O 67%, V 32%; stretches V–O |
| 55 | 760.4 | 22.80 | B | Raman and infrared | 7.5 | O 65%, V 34%; stretches V–O |
| 56 | 835.7 | 25.05 | A | Raman and infrared | 6.4 | O 66%, V 31%; stretches V–O |
| 57 | 862.4 | 25.85 | B | Raman and infrared | 11.1 | O 82%, V 17%; stretches V–O |
| 58 | 913.2 | 27.38 | A | Raman and infrared | 8.4 | O 88%; stretches V–O |
| 59 | 938.4 | 28.13 | B | Raman and infrared | 8.3 | O 92%; stretches V–O |
| 60 | 985.4 | 29.54 | B | Raman and infrared | 7.0 | O 84%, V 15%; stretches V–O |
| 61 | 987.1 | 29.59 | A | Raman and infrared | 10.9 | O 89%; stretches V–O |
| 62 | 990.2 | 29.69 | A | Raman and infrared | 4.4 | O 80%, V 20%; stretches V–O |
| 63 | 1030.5 | 30.89 | B | Raman and infrared | 11.0 | O 81%, V 16%; stretches V–O |

The eigenvectors of the lowest and highest modes follow, weighted by mass and of unit length, with one partner of any degenerate set:

| Atom | 83 cm⁻¹ (B) | 88 cm⁻¹ (A) | 97 cm⁻¹ (B) | 990 cm⁻¹ (A) | 1031 cm⁻¹ (B) |
| --- | --- | --- | --- | --- | --- |
| O1 | -0.006 0.257 0.155 | -0.207 0.072 0.152 | 0.118 0.027 -0.169 | -0.012 0.068 -0.059 | 0.077 -0.233 0.217 |
| O2 | -0.032 -0.075 -0.034 | -0.016 0.083 0.137 | 0.166 -0.122 0.063 | -0.134 -0.138 0.534 | 0.064 0.072 -0.290 |
| O3 | -0.032 0.075 -0.034 | 0.016 0.083 -0.137 | 0.166 0.122 0.063 | 0.134 -0.138 -0.534 | 0.064 -0.072 -0.290 |
| O4 | 0.054 0.074 0.137 | -0.001 -0.314 0.089 | -0.061 0.159 -0.200 | 0.063 -0.009 -0.031 | 0.028 0.002 -0.014 |
| O5 | -0.006 -0.257 0.155 | 0.207 0.072 -0.152 | 0.118 -0.027 -0.169 | 0.012 0.068 0.059 | 0.077 0.233 0.217 |
| O6 | -0.152 -0.233 -0.040 | -0.172 0.049 0.163 | 0.146 -0.049 -0.034 | 0.010 -0.078 0.044 | 0.068 -0.256 0.168 |
| O7 | -0.089 0.000 -0.195 | 0.000 0.440 0.000 | 0.142 0.000 0.346 | 0.000 0.006 0.000 | -0.354 0.000 0.170 |
| O8 | 0.054 -0.074 0.137 | 0.001 -0.314 -0.089 | -0.061 -0.159 -0.200 | -0.063 -0.009 0.031 | 0.028 -0.002 -0.014 |
| O9 | 0.025 0.022 0.010 | -0.010 -0.049 0.034 | -0.011 0.110 -0.025 | 0.108 0.018 0.040 | 0.094 0.006 0.014 |
| O10 | 0.025 -0.022 0.010 | 0.010 -0.049 -0.034 | -0.011 -0.110 -0.025 | -0.108 0.018 -0.040 | 0.094 -0.006 0.014 |
| O11 | 0.137 -0.126 -0.055 | -0.139 0.020 0.193 | -0.046 -0.098 0.097 | -0.074 -0.121 -0.069 | -0.042 -0.076 -0.069 |
| O12 | 0.002 0.108 -0.055 | -0.115 0.012 0.010 | -0.242 0.139 0.096 | 0.063 0.104 0.025 | -0.032 -0.062 -0.062 |
| O13 | -0.152 0.233 -0.040 | 0.172 0.049 -0.163 | 0.146 0.049 -0.034 | -0.010 -0.078 -0.044 | 0.068 0.256 0.168 |
| O14 | 0.137 0.126 -0.055 | 0.139 0.020 -0.193 | -0.046 0.098 0.097 | 0.074 -0.121 0.069 | -0.042 0.076 -0.069 |
| O15 | 0.002 -0.108 -0.055 | 0.115 0.012 -0.010 | -0.242 -0.139 0.096 | -0.063 0.104 -0.025 | -0.032 0.062 -0.062 |
| Ca1 | 0.049 0.000 -0.054 | 0.000 0.055 0.000 | -0.081 0.000 0.076 | 0.000 -0.016 0.000 | 0.006 0.000 0.045 |
| Ti1 | -0.049 -0.276 -0.065 | 0.005 0.036 0.112 | -0.021 -0.154 0.102 | 0.010 0.000 0.011 | 0.062 -0.014 -0.080 |
| Ti2 | -0.049 0.276 -0.065 | -0.005 0.036 -0.112 | -0.021 0.154 0.102 | -0.010 0.000 -0.011 | 0.062 0.014 -0.080 |
| V1 | 0.057 0.160 -0.041 | -0.010 -0.041 -0.205 | -0.063 0.114 0.051 | -0.122 0.085 0.268 | -0.017 0.042 0.202 |
| V2 | -0.022 0.300 0.116 | -0.018 -0.072 0.048 | 0.041 0.172 -0.185 | -0.077 0.008 0.046 | -0.091 -0.030 -0.170 |
| V3 | 0.057 -0.160 -0.041 | 0.010 -0.041 0.205 | -0.063 -0.114 0.051 | 0.122 0.085 -0.268 | -0.017 -0.042 0.202 |
| V4 | -0.022 -0.300 0.116 | 0.018 -0.072 -0.048 | 0.041 -0.172 -0.185 | 0.077 0.008 -0.046 | -0.091 0.030 -0.170 |

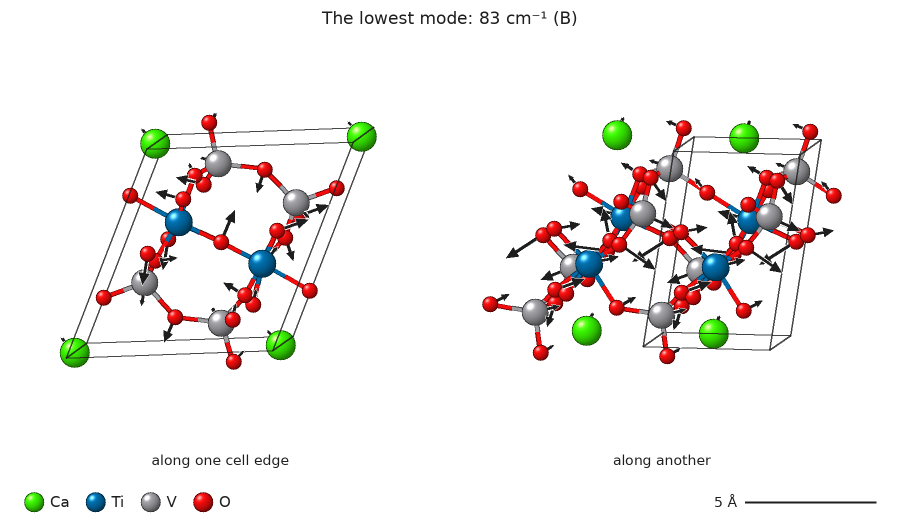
The lowest mode of polymorph S12 of CaTi2V4O15, at 83 cm⁻¹ (B). Its kinetic energy and motion: O 56%, V 27%, Ti 17%. The arrows give the atoms' displacements, much enlarged and seen along two edges of the cell. Those under 15% of the largest are left out.

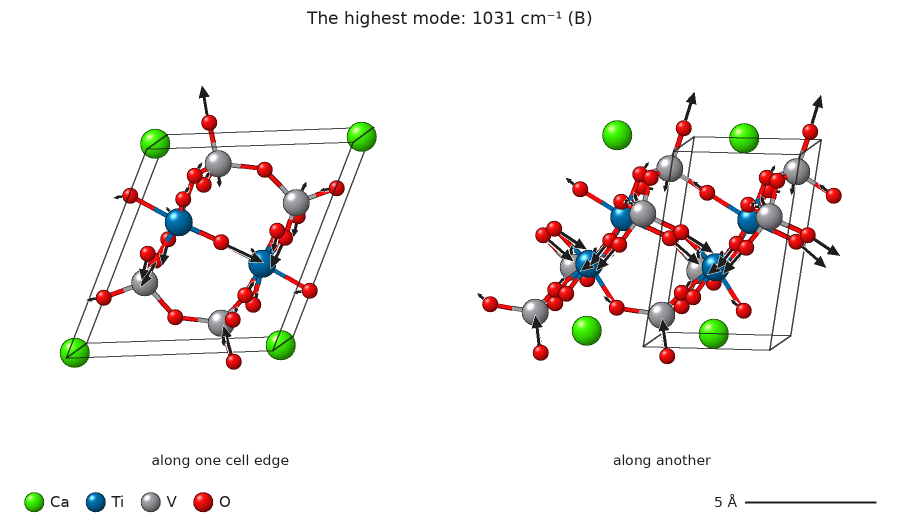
The highest mode of polymorph S12 of CaTi2V4O15, at 1031 cm⁻¹ (B). Its kinetic energy and motion: O 81%, V 16%; stretches V–O. The arrows give the atoms' displacements, much enlarged and seen along two edges of the cell. Those under 15% of the largest are left out.

### Convergence and error bars

To test the settings, a mode was frozen in, by 0.03 Å for the atom that moves most, in both senses. The table has its normal coordinate Q in Å √amu, and the returned forces projected on it, in eV/(Å √amu). The frequency is 521.47 times the root of (F₋ − F₊)/2Q.

| Mode | k-mesh | Cutoff (eV) | Q | F₊ | F₋ | cm⁻¹ |
| --- | --- | --- | --- | --- | --- | --- |
| 247 cm⁻¹ (A) | 5×3×3 | 500 | 0.28962 | -0.065642 | 0.064529 | 247.21 |
| 247 cm⁻¹ (A) | 7×5×5 | 500 | 0.28962 | -0.065633 | 0.064538 | 247.20 |
| 247 cm⁻¹ (A) | 5×3×3 | 650 | 0.28962 | -0.065388 | 0.064703 | 247.13 |
| 1031 cm⁻¹ (B) | 5×3×3 | 500 | 0.30533 | -1.194708 | 1.194705 | 1031.52 |
| 1031 cm⁻¹ (B) | 7×5×5 | 500 | 0.30533 | -1.194704 | 1.194705 | 1031.52 |
| 1031 cm⁻¹ (B) | 5×3×3 | 650 | 0.30533 | -1.194259 | 1.194254 | 1031.33 |

So the mode at 247 cm⁻¹ (A) moves by 0.00 for the finer mesh, 0.08 for the higher cutoff, 0.30 for freezing the mode in place of single atoms and 0.16 for the noise in the force constants, which add in quadrature to ±0.4 cm⁻¹.

So the mode at 1031 cm⁻¹ (B) moves by 0.00 for the finer mesh, 0.19 for the higher cutoff, 1.01 for freezing the mode in place of single atoms and 0.07 for the noise in the force constants, which add in quadrature to ±1.1 cm⁻¹.

The error bars are numerical, and rounded up. They leave out the functional's own error, which is usually the larger, and all effects of temperature.

### Against the learned potential

The search for structures calculated the same modes in its learned interatomic potential, which is neither PET-MAD nor PET-OMat, and returned the frequencies in the last column.

| Place | DFT (cm⁻¹) | Potential (cm⁻¹) |
| --- | --- | --- |
| 1 | 83 | 83 |
| 2 | 88 | 88 |
| 3 | 97 | 97 |
| 4 | 103 | 103 |
| 5 | 113 | 112 |
| 6 | 126 | 116 |
| 7 | 129 | 124 |
| 8 | 131 | 129 |
| 9 | 144 | 135 |
| 10 | 151 | 150 |
| 11 | 157 | 153 |
| 12 | 166 | 155 |
| 13 | 181 | 179 |
| 14 | 186 | 181 |
| 15 | 207 | 191 |
| 16 | 214 | 198 |
| 17 | 215 | 200 |
| 18 | 222 | 212 |
| 19 | 225 | 223 |
| 20 | 242 | 229 |
| 21 | 247 | 236 |
| 22 | 251 | 251 |
| 23 | 258 | 252 |
| 24 | 264 | 257 |
| 25 | 277 | 271 |
| 26 | 280 | 277 |
| 27 | 298 | 291 |
| 28 | 308 | 302 |
| 29 | 319 | 318 |
| 30 | 323 | 321 |
| 31 | 336 | 334 |
| 32 | 341 | 335 |
| 33 | 345 | 344 |
| 34 | 356 | 354 |
| 35 | 357 | 355 |
| 36 | 357 | 358 |
| 37 | 367 | 367 |
| 38 | 376 | 369 |
| 39 | 384 | 385 |
| 40 | 411 | 405 |
| 41 | 417 | 407 |
| 42 | 423 | 411 |
| 43 | 423 | 416 |
| 44 | 430 | 428 |
| 45 | 434 | 437 |
| 46 | 458 | 457 |
| 47 | 559 | 555 |
| 48 | 573 | 566 |
| 49 | 655 | 611 |
| 50 | 715 | 690 |
| 51 | 724 | 708 |
| 52 | 736 | 729 |
| 53 | 754 | 737 |
| 54 | 754 | 743 |
| 55 | 760 | 748 |
| 56 | 836 | 832 |
| 57 | 862 | 865 |
| 58 | 913 | 918 |
| 59 | 938 | 936 |
| 60 | 985 | 979 |
| 61 | 987 | 980 |
| 62 | 990 | 987 |
| 63 | 1031 | 1036 |

Paired in order of frequency, the learned potential's 63 optical modes differ from DFT's by 10 cm⁻¹ in root mean square, and by 44 at most. Above 100 cm⁻¹ the potential is 1.4% lower at the median. Its lowest is 83 cm⁻¹ and its highest 1036. Each method is on its own relaxed cell.

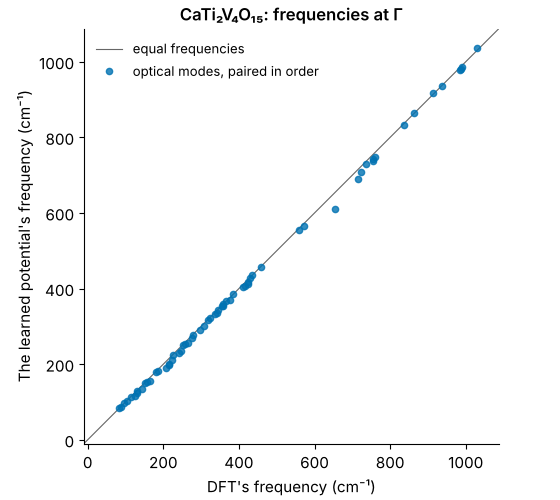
The optical frequencies at Γ of polymorph S12 of CaTi2V4O15, in the learned potential against DFT, paired in order of frequency and not by symmetry. An imaginary frequency is drawn as negative.

```
Our DFT code, r²SCAN+rVV10, a relaxation of the cell and the atoms: 22 atoms (C2 at rest), 5×3×3 k-points, 500 eV, 5 s on one NVIDIA H100 GPU
Our DFT code, r²SCAN+rVV10, the forces and stress at rest: 22 atoms (C2 at rest), 5×3×3 k-points, 500 eV, 3 s on one NVIDIA H100 GPU
Our DFT code, r²SCAN+rVV10, the forces of a displaced cell: 22 atoms (C2 at rest), 5×3×3 k-points, 500 eV, 3 s (median of 68 runs) on one NVIDIA H100 GPU
Our DFT code, r²SCAN+rVV10, the forces of a frozen mode: 22 atoms (C2 at rest), 5×3×3 k-points, 500 eV, 3 s (median of 4 runs) on one NVIDIA H100 GPU
Our DFT code, r²SCAN+rVV10, the forces of a frozen mode: 22 atoms (C2 at rest), 7×5×5 k-points, 500 eV, 4 s (median of 4 runs) on one NVIDIA H100 GPU
Our DFT code, r²SCAN+rVV10, the forces of a frozen mode: 22 atoms (C2 at rest), 5×3×3 k-points, 650 eV, 3 s (median of 4 runs) on one NVIDIA H100 GPU
```

### Limits

Only Γ was calculated, so these modes say nothing of distortions that enlarge the cell. They are harmonic, at 0 K.

## The vibrations under pressure: polymorph S12 of CaTi2V4O15

The modes are from r²SCAN+rVV10, in our DFT code.

Pressure shortens bonds and usually raises their frequencies, and a mode that falls instead may point to a coming distortion. The elastic constants and the atoms' shifts under strain, from strained cells, gave the cell and the atoms for a small pressure of each sign. Each of those cells then had its force constants calculated as the relaxed one had, by displacements of 0.015 Å in r²SCAN+rVV10, in our DFT code.

### The squeezed cell

Its vectors, as rows in Å, are:

```
 0.0000  -5.3217   0.0000
-7.5582   2.6608   0.0186
-2.8109   2.6608  -7.6681
```

It returned this stress in GPa, positive in tension:

```
-0.5503   0.0000  -0.0009
 0.0000  -0.5382   0.0000
-0.0009   0.0000  -0.5494
```

So its pressure is +0.5455 GPa from the relaxed cell's 0.0005, at a volume -1.20% from it. The largest force left on an atom is 5.6 meV/Å. Its displaced cells returned these forces in eV/Å, with the shifts in Å:

```
at rest
O1 -0.00028 0.00107 -0.00216
O2 0.00023 -0.00003 0.00031
O3 -0.00023 -0.00003 -0.00031
O4 -0.00053 0.00059 0.00186
O5 0.00030 0.00105 0.00215
O6 -0.00021 -0.00245 0.00064
O7 0.00000 0.00059 -0.00002
O8 0.00051 0.00061 -0.00189
O9 0.00367 0.00178 0.00387
O10 -0.00366 0.00179 -0.00387
O11 -0.00049 0.00059 -0.00037
O12 -0.00021 0.00001 -0.00030
O13 0.00021 -0.00244 -0.00063
O14 0.00050 0.00059 0.00037
O15 0.00021 0.00000 0.00030
Ca1 0.00000 -0.00349 0.00000
Ti1 -0.00199 -0.00050 0.00001
Ti2 0.00196 -0.00052 0.00002
V1 -0.00054 0.00036 -0.00097
V2 -0.00055 0.00003 0.00114
V3 0.00053 0.00038 0.00098
V4 0.00056 0.00004 -0.00113

O1 moved by 0.00000 -0.01500 0.00000
O1 -0.07683 0.29471 -0.20861
O2 -0.00269 -0.00236 0.00716
O3 -0.00308 0.00355 0.00946
O4 -0.04409 0.01063 0.02951
O5 0.00161 -0.00408 -0.00422
O6 0.00247 0.00205 -0.00359
O7 0.05700 -0.01138 -0.02231
O8 0.00518 0.00083 -0.00206
O9 0.06234 0.01209 0.01034
O10 -0.02273 -0.00864 0.00813
O11 -0.00159 -0.00505 -0.00623
O12 0.00580 0.00470 0.01271
O13 -0.02350 -0.12881 -0.05076
O14 0.00738 -0.03471 0.02009
O15 -0.00020 0.00565 -0.00559
Ca1 0.00056 -0.00479 -0.01284
Ti1 -0.04419 0.00712 0.03619
Ti2 0.02443 -0.00361 0.04813
V1 -0.00849 -0.00166 -0.01450
V2 0.02512 -0.13578 0.14727
V3 0.02537 0.00025 -0.00446
V4 0.01012 -0.00072 0.00618

O1 moved by 0.00000 0.01500 0.00000
O1 0.07607 -0.29470 0.21277
O2 0.00312 0.00229 -0.00653
O3 0.00258 -0.00353 -0.00986
O4 0.04309 -0.00981 -0.02554
O5 -0.00093 0.00620 0.00848
O6 -0.00268 -0.00693 0.00486
O7 -0.05550 0.01268 0.02158
O8 -0.00405 0.00041 -0.00174
O9 -0.05522 -0.00886 -0.00234
O10 0.01495 0.01210 -0.01558
O11 0.00057 0.00610 0.00541
O12 -0.00610 -0.00422 -0.01302
O13 0.02359 0.12337 0.04847
O14 -0.00626 0.03493 -0.01904
O15 0.00058 -0.00551 0.00607
Ca1 -0.00052 -0.00217 0.01269
Ti1 0.03949 -0.00801 -0.03578
Ti2 -0.01832 -0.00271 -0.04420
V1 0.00734 0.00226 0.01245
V2 -0.02895 0.14501 -0.15726
V3 -0.02392 0.00046 0.00633
V4 -0.00895 0.00065 -0.00824

O1 moved by -0.01415 0.00498 0.00003
O1 0.10861 -0.16747 0.12363
O2 0.00159 0.00080 -0.00228
O3 0.00190 -0.00272 -0.00816
O4 0.03300 -0.01351 -0.00872
O5 -0.00254 0.00157 0.00393
O6 -0.00926 -0.00364 0.00231
O7 -0.05335 0.02272 0.01549
O8 -0.00640 0.00015 0.00023
O9 -0.02953 0.01106 -0.01247
O10 0.00150 0.00090 -0.00216
O11 -0.00021 0.00433 0.00393
O12 -0.00431 -0.00151 -0.01431
O13 0.02281 0.06455 0.03568
O14 -0.00555 0.02148 -0.01605
O15 -0.00108 -0.00338 0.00469
Ca1 -0.00117 -0.00229 0.00788
Ti1 0.03786 -0.00631 -0.02270
Ti2 -0.03060 0.00682 -0.03387
V1 0.00746 0.00296 0.01164
V2 -0.06183 0.06032 -0.08206
V3 -0.01255 0.00113 -0.00004
V4 0.00365 0.00204 -0.00660

O1 moved by 0.01415 -0.00498 -0.00003
O1 -0.11103 0.17135 -0.12710
O2 -0.00115 -0.00087 0.00291
O3 -0.00237 0.00270 0.00767
O4 -0.03411 0.01451 0.01252
O5 0.00321 0.00059 0.00039
O6 0.00882 -0.00134 -0.00099
O7 0.05501 -0.02229 -0.01588
O8 0.00746 0.00108 -0.00400
O9 0.03711 -0.00710 0.01975
O10 -0.00882 0.00270 -0.00560
O11 -0.00079 -0.00323 -0.00474
O12 0.00391 0.00164 0.01395
O13 -0.02249 -0.06964 -0.03723
O14 0.00668 -0.02069 0.01696
O15 0.00146 0.00349 -0.00420
Ca1 0.00119 -0.00467 -0.00796
Ti1 -0.04244 0.00539 0.02302
Ti2 0.03459 -0.01023 0.03573
V1 -0.00854 -0.00230 -0.01369
V2 0.06106 -0.05864 0.08212
V3 0.01388 -0.00043 0.00197
V4 -0.00264 -0.00201 0.00437

O1 moved by -0.00491 0.00465 -0.01339
O1 0.10703 -0.31156 0.34316
O2 0.00473 0.00310 -0.01019
O3 0.00342 -0.00537 -0.01583
O4 0.05561 -0.00342 -0.03655
O5 -0.00120 0.00793 0.01132
O6 -0.00263 -0.00798 0.00691
O7 -0.05930 0.01640 0.02905
O8 -0.00681 0.00015 -0.00136
O9 -0.06720 0.00137 -0.01128
O10 0.01938 0.01545 -0.01413
O11 0.00081 0.00724 0.00747
O12 -0.01337 -0.00232 -0.02728
O13 0.03312 0.10523 0.07930
O14 -0.00759 0.02658 -0.02293
O15 0.00098 -0.00660 0.00691
Ca1 -0.00133 -0.00218 0.01781
Ti1 0.04699 -0.00943 -0.04587
Ti2 -0.01327 -0.03600 -0.04882
V1 0.01256 0.00840 0.02181
V2 -0.06837 0.19168 -0.28563
V3 -0.03395 -0.00004 0.00853
V4 -0.00962 0.00138 -0.01240

O1 moved by 0.00491 -0.00465 0.01339
O1 -0.10529 0.29753 -0.32909
O2 -0.00428 -0.00317 0.01074
O3 -0.00391 0.00539 0.01546
O4 -0.05611 0.00433 0.04010
O5 0.00190 -0.00576 -0.00701
O6 0.00249 0.00316 -0.00565
O7 0.06029 -0.01509 -0.02989
O8 0.00801 0.00110 -0.00249
O9 0.07367 0.00220 0.01881
O10 -0.02719 -0.01203 0.00651
O11 -0.00185 -0.00614 -0.00822
O12 0.01337 0.00253 0.02756
O13 -0.03246 -0.10912 -0.07952
O14 0.00873 -0.02612 0.02406
O15 -0.00064 0.00666 -0.00635
Ca1 0.00142 -0.00475 -0.01786
Ti1 -0.05129 0.00849 0.04586
Ti2 0.01870 0.02972 0.05146
V1 -0.01373 -0.00793 -0.02375
V2 0.06237 -0.17023 0.26547
V3 0.03514 0.00081 -0.00670
V4 0.01064 -0.00156 0.01048

O2 moved by 0.00000 -0.01500 0.00000
O1 -0.00021 -0.00122 0.00047
O2 0.04141 0.10544 -0.12522
O3 -0.00149 0.00086 -0.00110
O4 -0.01839 0.00373 0.00494
O5 0.00193 0.00456 0.00631
O6 0.00134 -0.00713 0.00370
O7 -0.00365 0.00033 0.00396
O8 0.00207 -0.00248 -0.00075
O9 0.00179 0.00168 0.00079
O10 -0.00272 -0.00979 0.00588
O11 0.01343 0.02760 -0.01856
O12 -0.00036 -0.00041 0.00214
O13 0.00045 -0.00039 0.00123
O14 -0.00095 -0.00026 0.00281
O15 0.00266 -0.01850 0.02718
Ca1 -0.00254 -0.00782 0.00065
Ti1 -0.00673 0.00056 -0.01155
Ti2 0.00527 0.00177 -0.00779
V1 -0.00065 -0.00055 -0.00077
V2 0.00623 -0.00092 -0.00494
V3 -0.03409 -0.10332 0.11859
V4 -0.00482 0.00626 -0.00800

O2 moved by 0.00000 0.01500 0.00000
O1 -0.00036 0.00343 -0.00488
O2 -0.04209 -0.10843 0.12608
O3 0.00103 -0.00094 0.00051
O4 0.01782 -0.00263 -0.00136
O5 -0.00135 -0.00252 -0.00209
O6 -0.00180 0.00227 -0.00249
O7 0.00367 0.00084 -0.00405
O8 -0.00114 0.00375 -0.00304
O9 0.00561 0.00191 0.00701
O10 -0.00456 0.01356 -0.01394
O11 -0.01432 -0.02665 0.01782
O12 -0.00004 0.00045 -0.00280
O13 -0.00003 -0.00455 -0.00255
O14 0.00195 0.00144 -0.00211
O15 -0.00235 0.01854 -0.02590
Ca1 0.00340 0.00170 -0.00052
Ti1 0.00282 -0.00148 0.01176
Ti2 -0.00138 -0.00284 0.00799
V1 -0.00040 0.00125 -0.00120
V2 -0.00753 0.00102 0.00743
V3 0.03497 0.10609 -0.11757
V4 0.00606 -0.00622 0.00590

O2 moved by -0.01415 0.00498 0.00003
O1 0.00010 -0.00090 0.00061
O2 0.06945 0.00390 -0.06754
O3 -0.00745 0.00086 0.00159
O4 -0.00703 -0.00333 0.02219
O5 0.00096 0.00254 0.00325
O6 0.00061 -0.00399 0.00157
O7 -0.00173 0.00047 0.00122
O8 -0.00634 0.00260 -0.00238
O9 0.00172 0.00108 0.00128
O10 0.00129 0.00332 -0.00228
O11 0.01269 0.00768 -0.00034
O12 -0.00235 0.00114 0.00226
O13 0.00091 -0.00031 0.00154
O14 -0.00284 -0.00171 0.00350
O15 0.01444 -0.00689 -0.01947
Ca1 -0.00683 -0.00300 0.00094
Ti1 -0.00257 -0.00339 -0.00518
Ti2 0.00091 0.00086 -0.00717
V1 0.01141 -0.00142 -0.00540
V2 0.00557 -0.00099 -0.00338
V3 -0.08024 0.00233 0.07488
V4 -0.00268 -0.00086 -0.00171

O2 moved by 0.01415 -0.00498 -0.00003
O1 -0.00067 0.00307 -0.00497
O2 -0.07100 -0.00441 0.07136
O3 0.00716 -0.00092 -0.00220
O4 0.00599 0.00436 -0.01814
O5 -0.00038 -0.00049 0.00097
O6 -0.00107 -0.00088 -0.00037
O7 0.00183 0.00069 -0.00135
O8 0.00736 -0.00131 -0.00144
O9 0.00554 0.00247 0.00646
O10 -0.00862 0.00021 -0.00547
O11 -0.01397 -0.00686 -0.00070
O12 0.00197 -0.00118 -0.00291
O13 -0.00048 -0.00460 -0.00284
O14 0.00389 0.00297 -0.00285
O15 -0.01428 0.00690 0.02014
Ca1 0.00698 -0.00378 -0.00103
Ti1 -0.00132 0.00253 0.00546
Ti2 0.00299 -0.00193 0.00737
V1 -0.01262 0.00216 0.00354
V2 -0.00669 0.00106 0.00574
V3 0.08357 -0.00093 -0.07636
V4 0.00382 0.00089 -0.00042

O2 moved by -0.00491 0.00465 -0.01339
O1 -0.00048 0.00691 -0.00991
O2 -0.08178 -0.12810 0.51512
O3 -0.00103 0.00084 0.00419
O4 0.04274 -0.00562 0.00216
O5 -0.00425 -0.00768 -0.00925
O6 -0.00654 0.00378 -0.01369
O7 0.00698 0.00007 -0.00856
O8 -0.00651 0.00377 -0.00344
O9 0.00199 0.00157 0.00370
O10 -0.00241 0.01247 -0.01749
O11 -0.01633 -0.03625 -0.03532
O12 0.00058 -0.00204 -0.00342
O13 -0.00031 -0.00766 -0.00590
O14 0.00286 0.00335 -0.00326
O15 -0.01570 0.03905 -0.01448
Ca1 -0.00965 -0.01398 -0.02035
Ti1 0.01171 0.00893 0.03720
Ti2 -0.00571 -0.00393 0.01733
V1 0.00212 0.00093 -0.00500
V2 -0.01126 0.00193 0.01952
V3 0.08063 0.12605 -0.46897
V4 0.01236 -0.00436 0.01981

O2 moved by 0.00491 -0.00465 0.01339
O1 -0.00007 -0.00485 0.00567
O2 0.09414 0.13533 -0.54491
O3 0.00044 -0.00087 -0.00477
O4 -0.04469 0.00697 0.00127
O5 0.00490 0.00990 0.01363
O6 0.00613 -0.00878 0.01503
O7 -0.00712 0.00112 0.00865
O8 0.00740 -0.00249 -0.00024
O9 0.00532 0.00199 0.00398
O10 -0.00473 -0.00872 0.00983
O11 0.01573 0.03839 0.03507
O12 -0.00106 0.00209 0.00294
O13 0.00075 0.00285 0.00469
O14 -0.00188 -0.00224 0.00410
O15 0.01643 -0.03989 0.01523
Ca1 0.00998 0.00738 0.02039
Ti1 -0.01580 -0.01008 -0.03752
Ti2 0.00969 0.00294 -0.01757
V1 -0.00304 -0.00022 0.00294
V2 0.01034 -0.00187 -0.01746
V3 -0.09158 -0.13325 0.50129
V4 -0.01131 0.00432 -0.02226

O4 moved by 0.00000 -0.01500 0.00000
O1 -0.01154 0.01135 0.00119
O2 -0.00272 0.00310 -0.00449
O3 -0.00124 -0.00316 -0.00240
O4 -0.02213 0.05885 0.03204
O5 0.00072 0.00125 0.00244
O6 -0.00013 -0.00220 0.00004
O7 -0.00302 -0.00008 0.00063
O8 0.00058 -0.00079 -0.00219
O9 0.01100 0.00336 0.00868
O10 -0.00262 0.00147 -0.00496
O11 -0.00881 0.00800 0.00533
O12 -0.00019 -0.00089 -0.00069
O13 0.01063 -0.00443 -0.01543
O14 -0.00024 0.00161 -0.00096
O15 0.01389 0.00207 -0.00113
Ca1 -0.00084 -0.00368 -0.00050
Ti1 -0.00386 0.00115 -0.00229
Ti2 0.00564 0.00212 0.00449
V1 -0.00088 0.00327 0.00027
V2 0.02156 -0.04600 -0.02523
V3 -0.00535 -0.03646 0.00503
V4 -0.00046 0.00008 0.00013

O4 moved by 0.00000 0.01500 0.00000
O1 0.01095 -0.00909 -0.00547
O2 0.00321 -0.00326 0.00523
O3 0.00073 0.00307 0.00173
O4 0.02190 -0.05681 -0.02719
O5 -0.00012 0.00083 0.00183
O6 -0.00030 -0.00269 0.00123
O7 0.00303 0.00124 -0.00071
O8 0.00048 0.00202 -0.00164
O9 -0.00354 0.00025 -0.00085
O10 -0.00469 0.00210 -0.00277
O11 0.00791 -0.00692 -0.00608
O12 -0.00026 0.00089 0.00008
O13 -0.01040 -0.00046 0.01447
O14 0.00122 -0.00041 0.00168
O15 -0.01325 -0.00204 0.00174
Ca1 0.00086 -0.00328 0.00047
Ti1 -0.00013 -0.00211 0.00234
Ti2 -0.00174 -0.00322 -0.00438
V1 -0.00016 -0.00255 -0.00212
V2 -0.02117 0.04527 0.02566
V3 0.00391 0.03719 -0.00293
V4 0.00154 -0.00001 -0.00233

O4 moved by -0.01415 0.00498 0.00003
O1 0.02291 -0.04373 0.03450
O2 -0.01120 -0.01790 0.04596
O3 -0.00616 -0.00047 -0.00404
O4 0.37612 -0.04016 -0.15507
O5 -0.00521 -0.00328 -0.00222
O6 -0.00490 0.00085 -0.00221
O7 0.03198 -0.00080 -0.01616
O8 0.01111 0.00103 -0.00277
O9 -0.06825 -0.00294 -0.00385
O10 -0.01440 0.00043 0.00611
O11 -0.03146 -0.04898 -0.03780
O12 0.00001 0.00299 0.00568
O13 0.01579 0.04629 0.03443
O14 0.00260 -0.00539 0.00847
O15 -0.03380 0.05026 -0.02517
Ca1 0.02608 0.00294 -0.00235
Ti1 0.03111 0.01135 0.04553
Ti2 -0.03228 0.00535 -0.03831
V1 -0.00809 -0.00106 0.00203
V2 -0.11898 0.02853 0.09418
V3 -0.18741 0.01459 0.01639
V4 0.00442 0.00010 -0.00335

O4 moved by 0.01415 -0.00498 -0.00003
O1 -0.02291 0.04542 -0.03889
O2 0.01175 0.01840 -0.04693
O3 0.00584 0.00048 0.00359
O4 -0.39002 0.03987 0.15274
O5 0.00589 0.00557 0.00666
O6 0.00454 -0.00591 0.00364
O7 -0.03239 0.00200 0.01626
O8 -0.01032 0.00019 -0.00077
O9 0.07531 0.00656 0.01203
O10 0.00716 0.00318 -0.01393
O11 0.03076 0.05128 0.03801
O12 -0.00034 -0.00292 -0.00621
O13 -0.01503 -0.05067 -0.03565
O14 -0.00151 0.00649 -0.00769
O15 0.03484 -0.05138 0.02625
Ca1 -0.02640 -0.00999 0.00240
Ti1 -0.03508 -0.01253 -0.04639
Ti2 0.03620 -0.00651 0.03841
V1 0.00691 0.00175 -0.00425
V2 0.11009 -0.02752 -0.08326
V3 0.20785 -0.01374 -0.01696
V4 -0.00314 -0.00001 0.00089

O4 moved by -0.00491 0.00465 -0.01339
O1 0.00823 0.00818 -0.01920
O2 0.01690 -0.00415 0.01145
O3 -0.00222 -0.00061 -0.00244
O4 0.00250 0.00128 0.14547
O5 0.00024 -0.00040 0.00033
O6 0.00008 -0.00123 -0.00084
O7 -0.00383 0.00093 0.00061
O8 0.00320 0.00129 -0.00734
O9 0.01795 0.00520 0.02324
O10 -0.00077 0.00193 -0.00526
O11 -0.00310 0.00308 0.00635
O12 -0.00363 -0.00120 -0.00537
O13 -0.00143 -0.01491 -0.00596
O14 -0.00191 0.00401 -0.00381
O15 -0.00283 -0.00556 0.00642
Ca1 0.00092 -0.00370 -0.00145
Ti1 -0.00462 -0.00079 -0.00066
Ti2 0.00944 -0.00566 0.01488
V1 0.00475 -0.00139 0.00754
V2 0.05958 -0.00290 -0.13448
V3 -0.09465 0.01666 -0.03450
V4 -0.00481 -0.00005 0.00501

O4 moved by 0.00491 -0.00465 0.01339
O1 -0.00910 -0.00610 0.01521
O2 -0.01644 0.00404 -0.01079
O3 0.00174 0.00055 0.00183
O4 0.00008 -0.00138 -0.14159
O5 0.00035 0.00247 0.00392
O6 -0.00053 -0.00364 0.00208
O7 0.00390 0.00025 -0.00072
O8 -0.00212 -0.00005 0.00351
O9 -0.01075 -0.00170 -0.01569
O10 -0.00657 0.00163 -0.00245
O11 0.00206 -0.00201 -0.00724
O12 0.00316 0.00124 0.00474
O13 0.00188 0.01007 0.00464
O14 0.00289 -0.00282 0.00455
O15 0.00324 0.00570 -0.00596
Ca1 -0.00083 -0.00325 0.00142
Ti1 0.00070 -0.00018 0.00086
Ti2 -0.00557 0.00471 -0.01480
V1 -0.00578 0.00205 -0.00943
V2 -0.06341 0.00390 0.13772
V3 0.09520 -0.01558 0.03540
V4 0.00590 0.00011 -0.00721

O6 moved by 0.00000 -0.01500 0.00000
O1 -0.00001 0.00560 -0.00698
O2 -0.00307 -0.00473 0.00686
O3 -0.00323 0.00206 0.00598
O4 0.00315 0.00083 0.00194
O5 -0.02672 -0.12536 -0.06480
O6 -0.05988 0.41724 -0.17607
O7 0.05446 -0.00760 -0.01586
O8 -0.05046 -0.00119 0.03154
O9 -0.01073 -0.00285 0.01639
O10 0.06258 0.00141 0.00672
O11 0.00213 0.00882 0.00502
O12 0.00046 -0.00581 -0.00545
O13 0.00126 -0.00751 -0.00592
O14 -0.00148 0.00794 -0.00715
O15 0.00738 -0.02204 0.02401
Ca1 0.00028 -0.00242 -0.01317
Ti1 -0.00363 0.04794 -0.00039
Ti2 -0.04090 -0.00711 0.03952
V1 0.02788 0.00116 -0.00348
V2 0.00865 0.00317 0.00511
V3 -0.00521 0.00606 -0.00552
V4 0.03709 -0.31561 0.16167

O6 moved by 0.00000 0.01500 0.00000
O1 -0.00071 -0.00338 0.00264
O2 0.00350 0.00466 -0.00636
O3 0.00276 -0.00210 -0.00655
O4 -0.00419 0.00034 0.00176
O5 0.02710 0.12680 0.06810
O6 0.05713 -0.39770 0.16603
O7 -0.05520 0.00862 0.01614
O8 0.05079 0.00277 -0.03494
O9 0.01816 0.00628 -0.00871
O10 -0.06855 0.00247 -0.01438
O11 -0.00287 -0.00771 -0.00536
O12 -0.00081 0.00589 0.00491
O13 -0.00089 0.00252 0.00456
O14 0.00254 -0.00679 0.00787
O15 -0.00715 0.02264 -0.02382
Ca1 -0.00029 -0.00451 0.01308
Ti1 -0.00120 -0.04673 -0.00218
Ti2 0.04482 0.00602 -0.03935
V1 -0.02898 -0.00055 0.00159
V2 -0.00973 -0.00298 -0.00288
V3 0.00623 -0.00568 0.00748
V4 -0.03247 0.28913 -0.14964

O6 moved by -0.01415 0.00498 0.00003
O1 -0.00858 0.00205 0.00055
O2 0.00267 0.00301 -0.00861
O3 0.00154 -0.00095 -0.00315
O4 -0.00644 0.00059 0.00390
O5 0.02415 0.06521 0.04564
O6 0.10515 -0.19178 0.10970
O7 -0.05288 0.01626 0.00737
O8 0.03618 -0.00856 -0.01811
O9 0.00820 0.00085 0.00556
O10 -0.03507 0.02041 -0.01542
O11 -0.00475 -0.00853 -0.01489
O12 -0.00059 0.00411 0.00306
O13 -0.00217 -0.00183 0.00084
O14 -0.00028 -0.00387 0.00542
O15 -0.00799 0.01588 -0.02038
Ca1 -0.00127 -0.00432 0.00773
Ti1 -0.03019 -0.00712 -0.02801
Ti2 0.04181 0.00082 -0.02394
V1 -0.01542 0.00023 -0.00205
V2 0.00165 0.00038 -0.00371
V3 0.00811 -0.00281 0.01021
V4 -0.06384 0.09997 -0.06173

O6 moved by 0.01415 -0.00498 -0.00003
O1 0.00802 0.00016 -0.00489
O2 -0.00220 -0.00306 0.00906
O3 -0.00199 0.00088 0.00251
O4 0.00535 0.00059 -0.00017
O5 -0.02339 -0.06271 -0.04117
O6 -0.10375 0.18812 -0.10785
O7 0.05138 -0.01458 -0.00736
O8 -0.03507 0.01003 0.01432
O9 -0.00088 0.00267 0.00223
O10 0.02758 -0.01747 0.00801
O11 0.00380 0.00949 0.01403
O12 0.00017 -0.00404 -0.00358
O13 0.00254 -0.00311 -0.00214
O14 0.00135 0.00492 -0.00458
O15 0.00822 -0.01562 0.02070
Ca1 0.00126 -0.00267 -0.00768
Ti1 0.02612 0.00735 0.02580
Ti2 -0.03735 -0.00182 0.02365
V1 0.01408 0.00049 0.00012
V2 -0.00264 -0.00027 0.00597
V3 -0.00703 0.00350 -0.00812
V4 0.06443 -0.10286 0.06114

O6 moved by -0.00491 0.00465 -0.01339
O1 -0.00312 -0.00325 0.00467
O2 0.00361 0.00475 -0.01838
O3 0.00365 -0.00246 -0.00823
O4 -0.00634 0.00001 0.00202
O5 0.03298 0.09284 0.08729
O6 0.09879 -0.29602 0.23335
O7 -0.06236 0.01148 0.02414
O8 0.05125 0.01114 -0.03442
O9 0.02517 0.01058 -0.01149
O10 -0.06394 0.01617 -0.01589
O11 -0.01605 -0.01838 -0.02990
O12 0.00019 0.00694 0.00574
O13 -0.00108 0.00344 0.00611
O14 0.00257 -0.00724 0.00852
O15 -0.01031 0.02179 -0.03332
Ca1 -0.00184 -0.00463 0.01635
Ti1 -0.03103 -0.00822 -0.06404
Ti2 0.04919 0.00599 -0.04437
V1 -0.03389 -0.00033 0.00282
V2 -0.01071 -0.00251 -0.00848
V3 0.01259 -0.00186 0.02231
V4 -0.03933 0.15979 -0.14480

O6 moved by 0.00491 -0.00465 0.01339
O1 0.00228 0.00539 -0.00885
O2 -0.00308 -0.00471 0.01852
O3 -0.00405 0.00237 0.00754
O4 0.00509 0.00117 0.00176
O5 -0.03213 -0.08928 -0.08291
O6 -0.09589 0.29994 -0.22876
O7 0.06060 -0.01021 -0.02317
O8 -0.05005 -0.00990 0.03049
O9 -0.01727 -0.00691 0.01897
O10 0.05656 -0.01302 0.00825
O11 0.01467 0.01879 0.02841
O12 -0.00060 -0.00681 -0.00624
O13 0.00142 -0.00832 -0.00734
O14 -0.00143 0.00825 -0.00769
O15 0.01040 -0.02112 0.03296
Ca1 0.00175 -0.00233 -0.01614
Ti1 0.02345 0.01320 0.05645
Ti2 -0.04445 -0.00698 0.04389
V1 0.03241 0.00093 -0.00460
V2 0.00961 0.00268 0.01037
V3 -0.01130 0.00244 -0.01991
V4 0.04198 -0.17557 0.14800

O7 moved by -0.01415 0.00498 0.00003
O1 -0.04269 0.05857 -0.03618
O2 -0.00267 -0.00340 0.00783
O3 -0.00329 0.00352 0.00686
O4 0.03131 -0.00206 -0.01494
O5 -0.02880 -0.04783 -0.02743
O6 -0.03842 0.05163 -0.03505
O7 0.39910 -0.01733 -0.16489
O8 0.03097 0.00369 -0.01806
O9 -0.07403 0.00088 0.01370
O10 -0.07836 0.00427 0.00588
O11 0.00451 0.03154 0.02769
O12 0.00376 0.02022 0.03047
O13 -0.02927 -0.05162 -0.03395
O14 0.00860 -0.02325 0.02002
O15 0.00651 -0.01916 0.02496
Ca1 0.01289 -0.00283 -0.00878
Ti1 -0.09963 0.01596 0.05216
Ti2 -0.09232 -0.00852 0.05271
V1 -0.03125 -0.00816 -0.01282
V2 0.02773 0.00982 0.06360
V3 -0.03278 0.00177 -0.01078
V4 0.02812 -0.01768 0.05701

O7 moved by 0.01415 -0.00498 -0.00003
O1 0.04154 -0.05563 0.03155
O2 0.00316 0.00336 -0.00729
O3 0.00282 -0.00358 -0.00747
O4 -0.03218 0.00321 0.01858
O5 0.02934 0.05039 0.03198
O6 0.03856 -0.05728 0.03704
O7 -0.40108 0.02117 0.16598
O8 -0.03024 -0.00246 0.01443
O9 0.08184 0.00264 -0.00620
O10 0.07079 -0.00066 -0.01342
O11 -0.00583 -0.03067 -0.02858
O12 -0.00380 -0.02008 -0.03098
O13 0.02977 0.04651 0.03232
O14 -0.00722 0.02439 -0.01943
O15 -0.00654 0.01932 -0.02440
Ca1 -0.01293 -0.00413 0.00880
Ti1 0.11082 -0.01762 -0.06114
Ti2 0.08291 0.00515 -0.04481
V1 0.03031 0.00884 0.01110
V2 -0.02916 -0.00985 -0.06115
V3 0.03385 -0.00100 0.01261
V4 -0.02674 0.01798 -0.05952

O7 moved by -0.00491 0.00465 -0.01339
O1 -0.01080 0.00371 0.00465
O2 0.00171 0.00244 -0.00524
O3 0.00113 -0.00232 -0.00620
O4 -0.00436 0.00040 0.00234
O5 0.00200 0.00592 0.01278
O6 -0.01404 0.00360 0.00527
O7 -0.01731 -0.01764 0.06841
O8 -0.00428 0.00123 -0.00099
O9 0.00563 0.00206 -0.00065
O10 0.00192 0.00298 -0.00877
O11 0.00351 -0.00502 -0.00313
O12 0.00679 -0.00808 -0.01265
O13 -0.00542 -0.00362 0.00675
O14 0.00695 0.01289 -0.01019
O15 0.01001 0.00906 -0.01796
Ca1 -0.00492 -0.00288 0.00588
Ti1 -0.00680 0.00156 -0.02323
Ti2 0.01583 0.00705 -0.03198
V1 0.00692 0.00184 0.00802
V2 -0.00013 -0.00140 0.00141
V3 0.00577 -0.00779 0.01022
V4 -0.00013 -0.00596 -0.00476

O7 moved by 0.00491 -0.00465 0.01339
O1 0.01006 -0.00139 -0.00893
O2 -0.00126 -0.00248 0.00583
O3 -0.00158 0.00228 0.00561
O4 0.00321 0.00077 0.00144
O5 -0.00148 -0.00389 -0.00856
O6 0.01395 -0.00875 -0.00398
O7 0.01766 0.01836 -0.06835
O8 0.00541 0.00003 -0.00286
O9 0.00121 0.00151 0.00850
O10 -0.00877 0.00058 0.00094
O11 -0.00444 0.00623 0.00247
O12 -0.00739 0.00822 0.01219
O13 0.00583 -0.00132 -0.00793
O14 -0.00612 -0.01195 0.01109
O15 -0.00929 -0.00893 0.01816
Ca1 0.00492 -0.00409 -0.00589
Ti1 0.00035 -0.00233 0.02457
Ti2 -0.00980 -0.00773 0.03049
V1 -0.00817 -0.00111 -0.00996
V2 -0.00079 0.00143 0.00096
V3 -0.00460 0.00844 -0.00826
V4 0.00109 0.00613 0.00246

O9 moved by 0.00000 -0.01500 0.00000
O1 0.01308 0.01165 -0.00386
O2 -0.00055 -0.00015 0.00032
O3 0.00225 -0.01180 -0.00917
O4 -0.00510 0.00218 0.00800
O5 0.00483 -0.00927 -0.01121
O6 -0.00277 -0.00700 0.00981
O7 -0.00171 -0.00180 0.00007
O8 0.00210 0.00030 -0.00252
O9 0.04091 0.07889 0.03287
O10 -0.00523 0.00309 -0.00646
O11 -0.01716 -0.01001 -0.00413
O12 -0.00090 -0.00144 -0.00122
O13 -0.01947 -0.00300 -0.00940
O14 -0.00072 0.00294 -0.00209
O15 0.01312 -0.00512 0.00493
Ca1 -0.00282 -0.00837 -0.00461
Ti1 0.00452 -0.00784 -0.00435
Ti2 0.00410 0.00013 0.00563
V1 -0.00109 0.00164 0.00253
V2 -0.03433 -0.05230 -0.01016
V3 0.00525 0.00941 0.00311
V4 0.00169 0.00790 0.00187

O9 moved by 0.00000 0.01500 0.00000
O1 -0.01353 -0.00931 -0.00045
O2 0.00100 0.00009 0.00030
O3 -0.00262 0.01154 0.00826
O4 0.00383 -0.00093 -0.00409
O5 -0.00432 0.01147 0.01572
O6 0.00232 0.00213 -0.00848
O7 0.00183 0.00297 -0.00020
O8 -0.00104 0.00093 -0.00125
O9 -0.03121 -0.07454 -0.02414
O10 -0.00205 0.00048 -0.00132
O11 0.01592 0.01109 0.00334
O12 0.00045 0.00143 0.00060
O13 0.02035 -0.00193 0.00833
O14 0.00168 -0.00170 0.00278
O15 -0.01281 0.00508 -0.00435
Ca1 0.00290 0.00155 0.00467
Ti1 -0.00793 0.00674 0.00404
Ti2 -0.00015 -0.00123 -0.00545
V1 0.00002 -0.00091 -0.00438
V2 0.03001 0.05152 0.01132
V3 -0.00403 -0.00864 -0.00115
V4 -0.00064 -0.00783 -0.00413

O9 moved by -0.01415 0.00498 0.00003
O1 -0.01855 0.05272 -0.05136
O2 -0.00201 -0.00173 -0.00126
O3 0.00414 0.00312 0.00247
O4 -0.06815 0.00690 0.04257
O5 -0.00219 0.02252 0.02568
O6 0.00053 -0.01465 0.01543
O7 -0.07622 0.00625 0.03209
O8 -0.01058 -0.00026 0.00563
O9 0.41799 0.00811 0.10193
O10 0.00876 0.00284 -0.00938
O11 -0.02656 -0.02320 -0.00777
O12 -0.00151 -0.00094 -0.00811
O13 -0.00311 -0.06360 -0.03626
O14 -0.00246 0.00518 -0.00821
O15 -0.04447 0.03219 -0.01655
Ca1 -0.00748 -0.00234 0.00533
Ti1 0.04938 -0.00552 -0.02857
Ti2 0.04848 -0.01077 0.03995
V1 0.00718 -0.00070 0.00013
V2 -0.31551 -0.00878 -0.08925
V3 0.05124 -0.00854 0.00457
V4 -0.00891 0.00123 -0.01907

O9 moved by 0.01415 -0.00498 -0.00003
O1 0.01807 -0.05118 0.04762
O2 0.00256 0.00178 0.00165
O3 -0.00473 -0.00294 -0.00258
O4 0.06736 -0.00576 -0.03916
O5 0.00297 -0.01997 -0.02095
O6 -0.00070 0.00963 -0.01411
O7 0.07502 -0.00488 -0.03170
O8 0.01135 0.00148 -0.00927
O9 -0.43091 -0.00903 -0.10564
O10 -0.01602 0.00072 0.00170
O11 0.02544 0.02406 0.00697
O12 0.00116 0.00107 0.00781
O13 0.00292 0.05968 0.03516
O14 0.00357 -0.00425 0.00920
O15 0.04392 -0.03159 0.01655
Ca1 0.00687 -0.00491 -0.00601
Ti1 -0.05600 0.00420 0.03020
Ti2 -0.04446 0.00986 -0.04044
V1 -0.00813 0.00139 -0.00265
V2 0.33991 0.01276 0.10140
V3 -0.05018 0.00910 -0.00247
V4 0.01001 -0.00123 0.01670

O9 moved by -0.00491 0.00465 -0.01339
O1 -0.02217 0.02262 -0.02705
O2 -0.00388 -0.00344 -0.00004
O3 0.00545 -0.00554 -0.00998
O4 -0.02912 0.00667 0.03782
O5 0.00389 -0.00023 0.00414
O6 0.00596 0.00546 -0.00935
O7 -0.01643 0.00256 0.00279
O8 0.00559 0.00135 -0.00431
O9 0.24720 0.01466 0.17863
O10 -0.00522 0.00423 -0.01485
O11 -0.00970 -0.00537 0.00331
O12 -0.00146 -0.00052 -0.01173
O13 -0.00479 -0.03303 -0.01725
O14 -0.00217 0.00648 -0.00884
O15 -0.03005 0.01890 -0.00253
Ca1 -0.00802 -0.00729 -0.01492
Ti1 0.03128 -0.00266 -0.03528
Ti2 0.02207 -0.00830 0.03027
V1 -0.00408 -0.00042 0.01240
V2 -0.21051 -0.00386 -0.11949
V3 0.02858 -0.00695 0.00083
V4 -0.00242 -0.00531 0.00542

O9 moved by 0.00491 -0.00465 0.01339
O1 0.02229 -0.02069 0.02308
O2 0.00426 0.00329 0.00066
O3 -0.00587 0.00553 0.00945
O4 0.02810 -0.00563 -0.03448
O5 -0.00322 0.00218 -0.00005
O6 -0.00645 -0.01033 0.01069
O7 0.01682 -0.00141 -0.00306
O8 -0.00447 -0.00012 0.00047
O9 -0.24829 -0.01237 -0.16937
O10 -0.00227 -0.00060 0.00701
O11 0.00889 0.00672 -0.00387
O12 0.00106 0.00061 0.01104
O13 0.00513 0.02838 0.01600
O14 0.00319 -0.00530 0.00952
O15 0.03014 -0.01878 0.00323
Ca1 0.00689 -0.00047 0.01286
Ti1 -0.03593 0.00173 0.03507
Ti2 -0.01827 0.00736 -0.03015
V1 0.00291 0.00109 -0.01434
V2 0.21902 0.00585 0.12267
V3 -0.02760 0.00764 0.00098
V4 0.00366 0.00534 -0.00743

O11 moved by 0.00000 -0.01500 0.00000
O1 0.00177 -0.00446 0.00260
O2 0.01772 0.02759 -0.03848
O3 0.00248 -0.00085 -0.00407
O4 -0.05096 0.00817 0.02587
O5 -0.00972 -0.03333 -0.01146
O6 -0.00685 0.00561 -0.01473
O7 0.02856 -0.01034 -0.02047
O8 0.00636 0.00162 -0.00817
O9 -0.02493 -0.00876 0.00393
O10 -0.00944 0.00410 -0.00909
O11 0.11634 0.28439 0.16958
O12 0.00005 -0.00266 -0.00397
O13 0.00229 0.00488 0.00466
O14 0.00144 0.00276 -0.00159
O15 0.02584 -0.11243 0.03783
Ca1 -0.00667 -0.01118 -0.00499
Ti1 -0.00323 0.02127 -0.02004
Ti2 -0.01609 -0.00176 0.00513
V1 -0.00458 0.00241 0.00509
V2 0.02516 -0.00463 -0.01674
V3 -0.10161 -0.16740 -0.11853
V4 0.00607 -0.00499 0.01760

O11 moved by 0.00000 0.01500 0.00000
O1 -0.00236 0.00668 -0.00701
O2 -0.01662 -0.02666 0.03889
O3 -0.00307 0.00085 0.00364
O4 0.04995 -0.00675 -0.02200
O5 0.01054 0.03631 0.01600
O6 0.00652 -0.01092 0.01626
O7 -0.02958 0.01159 0.02105
O8 -0.00550 -0.00040 0.00453
O9 0.03259 0.01233 0.00369
O10 0.00222 -0.00055 0.00145
O11 -0.11098 -0.27871 -0.16333
O12 -0.00048 0.00274 0.00349
O13 -0.00187 -0.00986 -0.00604
O14 -0.00042 -0.00167 0.00240
O15 -0.02570 0.11340 -0.03804
Ca1 0.00714 0.00460 0.00440
Ti1 0.00077 -0.01887 0.02271
Ti2 0.02040 0.00080 -0.00523
V1 0.00357 -0.00177 -0.00723
V2 -0.02651 0.00469 0.01923
V3 0.09430 0.15704 0.11120
V4 -0.00494 0.00512 -0.02005

O11 moved by -0.01415 0.00498 0.00003
O1 -0.00104 0.00190 -0.00268
O2 0.01240 0.00410 -0.00560
O3 -0.00495 0.00161 0.00437
O4 -0.01761 -0.00991 0.00072
O5 -0.00021 0.00612 0.00171
O6 -0.00148 -0.00285 -0.00828
O7 -0.00314 0.00822 0.01014
O8 0.00036 0.00096 -0.00321
O9 -0.01820 -0.01020 0.00014
O10 -0.00513 0.00214 -0.00407
O11 0.08865 0.01376 0.03751
O12 -0.00041 0.00102 0.00165
O13 -0.00195 -0.00300 -0.00043
O14 0.00101 -0.00102 0.00230
O15 0.01633 0.00835 0.00954
Ca1 -0.00436 0.00126 -0.00465
Ti1 -0.01526 0.01615 0.00651
Ti2 0.00748 -0.00012 -0.00555
V1 0.00022 -0.00093 -0.00492
V2 0.01915 -0.00005 -0.00218
V3 -0.07304 -0.03412 -0.03525
V4 0.00115 -0.00340 0.00222

O11 moved by 0.01415 -0.00498 -0.00003
O1 0.00048 0.00021 -0.00162
O2 -0.01201 -0.00415 0.00641
O3 0.00459 -0.00170 -0.00509
O4 0.01645 0.01085 0.00281
O5 0.00074 -0.00423 0.00247
O6 0.00099 -0.00205 0.00958
O7 0.00319 -0.00691 -0.01004
O8 0.00073 0.00027 -0.00059
O9 0.02566 0.01398 0.00761
O10 -0.00222 0.00143 -0.00366
O11 -0.09141 -0.01276 -0.03900
O12 -0.00003 -0.00101 -0.00225
O13 0.00239 -0.00186 -0.00084
O14 -0.00003 0.00221 -0.00157
O15 -0.01590 -0.00829 -0.00894
Ca1 0.00453 -0.00818 0.00454
Ti1 0.01127 -0.01790 -0.00681
Ti2 -0.00357 -0.00090 0.00559
V1 -0.00133 0.00165 0.00305
V2 -0.02026 0.00007 0.00440
V3 0.07575 0.03577 0.03828
V4 -0.00002 0.00351 -0.00436

O11 moved by -0.00491 0.00465 -0.01339
O1 0.00134 -0.00273 0.00191
O2 -0.00465 -0.02059 -0.03339
O3 0.00132 -0.00148 -0.00219
O4 -0.03064 0.00064 0.01789
O5 -0.00738 -0.00794 -0.00926
O6 -0.01130 0.00045 -0.02228
O7 0.01580 -0.00595 -0.00751
O8 0.00648 0.00171 -0.00831
O9 -0.00654 -0.00372 0.00793
O10 -0.01202 0.00362 -0.00953
O11 0.09812 0.10107 0.18644
O12 0.00107 0.00065 -0.00351
O13 0.00144 0.00262 0.00329
O14 0.00170 0.00137 -0.00198
O15 0.02129 -0.00916 0.02879
Ca1 -0.01148 -0.00631 -0.00264
Ti1 -0.00506 0.02340 -0.02076
Ti2 -0.00718 -0.00116 0.00256
V1 -0.00495 0.00043 0.00391
V2 0.01293 -0.00310 -0.01339
V3 -0.06755 -0.06581 -0.13420
V4 0.00723 -0.00800 0.01622

O11 moved by 0.00491 -0.00465 0.01339
O1 -0.00191 0.00491 -0.00628
O2 0.00486 0.01962 0.03332
O3 -0.00183 0.00144 0.00163
O4 0.02966 0.00054 -0.01417
O5 0.00804 0.00987 0.01359
O6 0.01120 -0.00533 0.02415
O7 -0.01595 0.00715 0.00746
O8 -0.00553 -0.00049 0.00460
O9 0.01376 0.00723 -0.00027
O10 0.00478 -0.00007 0.00182
O11 -0.09829 -0.09589 -0.18558
O12 -0.00149 -0.00061 0.00292
O13 -0.00101 -0.00753 -0.00459
O14 -0.00070 -0.00021 0.00273
O15 -0.02057 0.00922 -0.02789
Ca1 0.01184 -0.00039 0.00199
Ti1 0.00108 -0.02449 0.02062
Ti2 0.01112 0.00013 -0.00248
V1 0.00393 0.00028 -0.00592
V2 -0.01407 0.00314 0.01576
V3 0.06717 0.06321 0.13497
V4 -0.00610 0.00826 -0.01840

O12 moved by 0.00000 -0.01500 0.00000
O1 -0.00036 0.00555 -0.00317
O2 0.00132 -0.00047 -0.00259
O3 0.01317 -0.01843 -0.04242
O4 0.00228 -0.00029 -0.00086
O5 0.00198 0.00660 0.00701
O6 0.00205 -0.00828 0.00547
O7 0.02096 -0.00066 -0.01726
O8 -0.05363 0.00248 0.02351
O9 0.00212 0.00037 0.00330
O10 -0.03564 -0.00322 -0.01142
O11 -0.00040 -0.00213 -0.00064
O12 0.12241 0.33763 0.07108
O13 -0.00862 -0.02484 -0.01362
O14 0.03125 -0.11217 0.03800
O15 -0.00019 0.00252 -0.00053
Ca1 -0.00757 0.00182 0.00031
Ti1 -0.01595 -0.00044 0.00112
Ti2 0.00490 0.03729 0.01088
V1 -0.10693 -0.22960 -0.05978
V2 0.00094 0.00393 0.00794
V3 -0.00167 -0.00084 0.00511
V4 0.02759 0.00319 -0.02147

O12 moved by 0.00000 0.01500 0.00000
O1 -0.00014 -0.00335 -0.00089
O2 -0.00083 0.00039 0.00312
O3 -0.01429 0.01860 0.04323
O4 -0.00334 0.00150 0.00455
O5 -0.00140 -0.00455 -0.00273
O6 -0.00249 0.00343 -0.00420
O7 -0.02071 0.00208 0.01722
O8 0.05543 -0.00163 -0.02766
O9 0.00526 0.00325 0.00442
O10 0.02840 0.00698 0.00377
O11 -0.00065 0.00327 -0.00009
O12 -0.13258 -0.35715 -0.07595
O13 0.00910 0.01983 0.01242
O14 -0.03079 0.11366 -0.03820
O15 0.00063 -0.00249 0.00108
Ca1 0.00690 -0.00978 0.00038
Ti1 0.01198 -0.00059 -0.00109
Ti2 -0.00184 -0.03972 -0.01222
V1 0.11732 0.25159 0.06228
V2 -0.00209 -0.00379 -0.00572
V3 0.00277 0.00161 -0.00307
V4 -0.02666 -0.00314 0.01931

O12 moved by -0.01415 0.00498 0.00003
O1 -0.00238 0.00520 -0.01319
O2 -0.00236 -0.00004 0.00290
O3 0.01044 0.00377 -0.00786
O4 -0.00132 0.00092 -0.00084
O5 -0.00168 -0.00047 0.00175
O6 -0.00114 0.00012 -0.00031
O7 -0.00186 0.00496 0.01268
O8 -0.01111 -0.01275 0.00176
O9 0.00266 0.00162 0.00309
O10 -0.03310 -0.00889 -0.01436
O11 -0.00062 0.00175 0.00121
O12 0.07488 0.00572 0.00460
O13 -0.00247 -0.00173 -0.00262
O14 0.01489 0.01386 0.00914
O15 -0.00036 -0.00044 0.00206
Ca1 -0.00817 -0.00439 0.00107
Ti1 0.00412 -0.00135 -0.00434
Ti2 -0.01298 0.00362 -0.00215
V1 -0.04863 -0.00742 0.00234
V2 0.00003 -0.00245 0.00838
V3 0.00294 0.00027 -0.00183
V4 0.01821 -0.00188 -0.00346

O12 moved by 0.01415 -0.00498 -0.00003
O1 0.00182 -0.00301 0.00872
O2 0.00279 -0.00001 -0.00225
O3 -0.01077 -0.00392 0.00709
O4 0.00021 0.00026 0.00460
O5 0.00225 0.00253 0.00252
O6 0.00071 -0.00499 0.00155
O7 0.00178 -0.00377 -0.01280
O8 0.01212 0.01422 -0.00547
O9 0.00469 0.00194 0.00464
O10 0.02539 0.01216 0.00645
O11 -0.00035 -0.00057 -0.00195
O12 -0.07420 -0.00358 -0.00521
O13 0.00299 -0.00296 0.00155
O14 -0.01385 -0.01268 -0.00836
O15 0.00078 0.00044 -0.00145
Ca1 0.00818 -0.00262 -0.00102
Ti1 -0.00807 0.00034 0.00436
Ti2 0.01722 -0.00429 0.00292
V1 0.04627 0.00568 -0.00474
V2 -0.00111 0.00240 -0.00616
V3 -0.00185 0.00047 0.00374
V4 -0.01702 0.00197 0.00126

O12 moved by -0.00491 0.00465 -0.01339
O1 -0.01055 0.01330 -0.02611
O2 0.00237 0.00226 -0.00189
O3 -0.00957 -0.01873 0.00238
O4 0.00423 0.00052 -0.00580
O5 0.00170 0.00473 0.00509
O6 0.00056 -0.00512 0.00327
O7 0.02179 -0.00582 -0.01724
O8 -0.01803 -0.00319 0.00938
O9 -0.00431 0.00118 -0.00511
O10 -0.02188 -0.00506 -0.00218
O11 0.00011 -0.00184 -0.00441
O12 0.03008 0.00212 0.12771
O13 -0.01111 -0.01937 -0.02038
O14 0.02032 -0.00692 0.02875
O15 0.00149 0.00009 -0.00387
Ca1 -0.00324 -0.00028 -0.00496
Ti1 -0.01402 0.00080 0.00755
Ti2 -0.01039 -0.00038 -0.05310
V1 0.00278 0.04168 -0.05681
V2 0.00652 -0.00020 0.02420
V3 -0.00182 0.00080 0.00598
V4 0.01297 -0.00055 -0.01244

O12 moved by 0.00491 -0.00465 0.01339
O1 0.00965 -0.01081 0.02109
O2 -0.00187 -0.00232 0.00241
O3 0.00925 0.01882 -0.00345
O4 -0.00514 0.00063 0.00942
O5 -0.00105 -0.00248 -0.00066
O6 -0.00096 0.00008 -0.00187
O7 -0.02121 0.00688 0.01692
O8 0.01835 0.00440 -0.01284
O9 0.01148 0.00235 0.01281
O10 0.01436 0.00856 -0.00544
O11 -0.00108 0.00297 0.00363
O12 -0.02828 0.00268 -0.12491
O13 0.01130 0.01425 0.01871
O14 -0.01912 0.00774 -0.02753
O15 -0.00106 -0.00007 0.00444
Ca1 0.00275 -0.00701 0.00534
Ti1 0.00982 -0.00181 -0.00757
Ti2 0.01334 -0.00289 0.05011
V1 -0.00424 -0.04284 0.05514
V2 -0.00753 0.00024 -0.02165
V3 0.00278 -0.00006 -0.00390
V4 -0.01154 0.00068 0.00981

Ca1 moved by -0.01415 0.00498 0.00003
O1 -0.00156 0.00203 -0.00333
O2 -0.00736 -0.00139 -0.00372
O3 -0.00799 0.00373 -0.01291
O4 0.02315 -0.00016 -0.00612
O5 -0.00043 0.00096 0.00145
O6 -0.00122 -0.00251 -0.00050
O7 0.01291 0.00123 -0.00996
O8 0.02870 0.00148 -0.01160
O9 -0.00427 0.00078 0.00001
O10 -0.01210 0.00617 -0.01182
O11 -0.00807 -0.00330 -0.01014
O12 -0.01112 -0.00861 -0.00377
O13 -0.00113 -0.00308 -0.00228
O14 -0.00531 0.00957 -0.01406
O15 -0.01032 0.00529 0.00086
Ca1 0.09013 -0.03167 -0.00357
Ti1 0.00536 0.00171 0.02653
Ti2 0.01233 -0.01069 0.02254
V1 -0.03628 0.02868 0.03064
V2 -0.01881 -0.00076 -0.00063
V3 -0.02263 -0.00040 0.01686
V4 -0.02397 0.00093 -0.00448

Ca1 moved by 0.01415 -0.00498 -0.00003
O1 0.00099 0.00008 -0.00099
O2 0.00760 0.00103 0.00432
O3 0.00871 -0.00505 0.01259
O4 -0.02424 0.00131 0.00973
O5 0.00105 0.00117 0.00288
O6 0.00080 -0.00242 0.00182
O7 -0.01291 -0.00007 0.00993
O8 -0.02769 -0.00025 0.00798
O9 0.01176 0.00286 0.00799
O10 0.00446 -0.00249 0.00331
O11 0.00690 0.00445 0.00949
O12 0.01079 0.00888 0.00308
O13 0.00157 -0.00178 0.00102
O14 0.00673 -0.00867 0.01470
O15 0.01011 -0.00451 0.00055
Ca1 -0.09103 0.02622 0.00362
Ti1 -0.00925 -0.00282 -0.02666
Ti2 -0.00850 0.00970 -0.02236
V1 0.03555 -0.02894 -0.03319
V2 0.01759 0.00087 0.00304
V3 0.02385 0.00126 -0.01482
V4 0.02517 -0.00083 0.00194

Ca1 moved by -0.00491 0.00465 -0.01339
O1 0.00261 -0.00973 0.00989
O2 -0.00110 0.00091 -0.01907
O3 -0.00195 0.00150 -0.02782
O4 0.00386 -0.00005 -0.00100
O5 0.00376 0.01274 0.01470
O6 0.00277 -0.01447 0.01146
O7 -0.00384 0.00119 0.00548
O8 0.00930 0.00139 -0.00657
O9 0.00533 -0.00143 -0.01212
O10 -0.00344 0.00879 -0.02582
O11 -0.00943 -0.00344 -0.00369
O12 -0.00311 -0.00400 -0.00828
O13 0.00283 0.00884 0.00966
O14 -0.00695 0.00950 -0.00777
O15 -0.00215 0.00064 -0.00404
Ca1 0.02827 -0.03107 0.13531
Ti1 0.00729 -0.01469 -0.04040
Ti2 0.01463 0.00637 -0.04449
V1 -0.00198 0.01224 0.03462
V2 -0.02626 -0.00478 -0.01881
V3 0.01111 0.01457 0.02134
V4 -0.03156 0.00499 -0.02258

Ca1 moved by 0.00491 -0.00465 0.01339
O1 -0.00323 0.01190 -0.01424
O2 0.00145 -0.00115 0.01980
O3 0.00222 -0.00234 0.02734
O4 -0.00514 0.00124 0.00481
O5 -0.00308 -0.01051 -0.01028
O6 -0.00313 0.00942 -0.01007
O7 0.00381 -0.00002 -0.00549
O8 -0.00810 -0.00015 0.00272
O9 0.00301 0.00568 0.02207
O10 -0.00525 -0.00446 0.01507
O11 0.00829 0.00457 0.00372
O12 0.00299 0.00439 0.00722
O13 -0.00244 -0.01375 -0.01095
O14 0.00803 -0.00829 0.00815
O15 0.00257 -0.00056 0.00481
Ca1 -0.02850 0.02288 -0.13423
Ti1 -0.01172 0.01382 0.04041
Ti2 -0.01018 -0.00736 0.04406
V1 0.00064 -0.01142 -0.03643
V2 0.02554 0.00492 0.02120
V3 -0.00992 -0.01396 -0.01972
V4 0.03212 -0.00484 0.02001

Ti1 moved by 0.00000 -0.01500 0.00000
O1 -0.00395 0.00880 -0.00836
O2 -0.00249 0.00102 0.01234
O3 -0.00254 0.00229 0.00364
O4 0.01289 0.00223 -0.00284
O5 -0.00706 0.00377 0.04392
O6 0.00949 0.04414 0.00296
O7 0.01247 -0.01471 -0.00756
O8 -0.00656 0.00328 0.00552
O9 -0.00467 -0.00554 0.00194
O10 0.00684 0.00243 0.00072
O11 0.02428 0.01870 0.02301
O12 -0.00108 0.00019 0.00167
O13 0.00099 -0.00916 -0.00605
O14 0.00054 -0.00083 0.00166
O15 -0.01783 0.03921 -0.00854
Ca1 0.00671 0.00853 -0.01428
Ti1 -0.01650 0.19203 0.02261
Ti2 0.01257 0.00014 0.00017
V1 0.00459 -0.00297 -0.00671
V2 -0.00193 0.00411 0.01406
V3 -0.01610 -0.13051 -0.03129
V4 -0.01067 -0.16717 -0.04861

Ti1 moved by 0.00000 0.01500 0.00000
O1 0.00315 -0.00633 0.00386
O2 0.00301 -0.00101 -0.01167
O3 0.00202 -0.00231 -0.00413
O4 -0.01356 -0.00103 0.00640
O5 0.01062 0.00473 -0.03643
O6 -0.00853 -0.05050 0.00084
O7 -0.01249 0.01540 0.00769
O8 0.00786 -0.00206 -0.00953
O9 0.01076 0.00906 0.00627
O10 -0.01458 0.00108 -0.00850
O11 -0.02606 -0.02139 -0.02601
O12 0.00064 0.00005 -0.00193
O13 -0.00080 0.00397 0.00458
O14 0.00047 0.00173 -0.00065
O15 0.01769 -0.03775 0.00798
Ca1 -0.00643 -0.01533 0.01420
Ti1 0.00978 -0.19499 -0.02576
Ti2 -0.00655 -0.00097 -0.00115
V1 -0.00606 0.00358 0.00460
V2 0.00065 -0.00399 -0.01129
V3 0.01601 0.12966 0.03207
V4 0.01240 0.16841 0.04855

Ti1 moved by -0.01415 0.00498 0.00003
O1 0.02725 -0.04089 0.02837
O2 -0.00096 -0.00481 0.00985
O3 0.00059 -0.00391 -0.00861
O4 0.02706 -0.00169 -0.01167
O5 -0.02268 -0.01903 -0.01157
O6 -0.03166 -0.01963 -0.01708
O7 -0.10882 0.03110 0.04757
O8 -0.03005 -0.00372 0.01681
O9 0.06199 0.00997 0.02127
O10 0.04000 -0.00039 -0.00076
O11 -0.02279 -0.00755 -0.00696
O12 0.00155 -0.01316 -0.01859
O13 0.02536 0.04014 0.02716
O14 -0.00001 0.01821 -0.01548
O15 -0.00836 -0.01540 -0.00364
Ca1 0.00643 -0.00305 0.01313
Ti1 0.32272 -0.07738 -0.03787
Ti2 -0.16526 -0.00980 0.05703
V1 0.02498 0.00600 0.01450
V2 -0.11223 -0.01339 -0.04001
V3 -0.02260 0.05351 -0.01285
V4 -0.01252 0.07489 -0.05063

Ti1 moved by 0.01415 -0.00498 -0.00003
O1 -0.02782 0.04323 -0.03300
O2 0.00152 0.00482 -0.00951
O3 -0.00106 0.00393 0.00820
O4 -0.02881 0.00291 0.01580
O5 0.02243 0.02075 0.01605
O6 0.03141 0.01410 0.02065
O7 0.09244 -0.02886 -0.03829
O8 0.03090 0.00500 -0.02049
O9 -0.05286 -0.00664 -0.01526
O10 -0.04705 0.00404 -0.00701
O11 0.02178 0.00944 0.00679
O12 -0.00186 0.01324 0.01801
O13 -0.02493 -0.04527 -0.02876
O14 0.00114 -0.01709 0.01618
O15 0.00785 0.01646 0.00323
Ca1 -0.00685 -0.00398 -0.01323
Ti1 -0.31117 0.07606 0.02758
Ti2 0.16817 0.00860 -0.05606
V1 -0.02600 -0.00534 -0.01655
V2 0.11310 0.01368 0.04246
V3 0.02429 -0.05275 0.01488
V4 0.01337 -0.07633 0.04832

Ti1 moved by -0.00491 0.00465 -0.01339
O1 -0.00057 0.01732 -0.02134
O2 -0.00830 -0.01231 0.03815
O3 -0.00886 0.00524 0.01453
O4 0.04968 -0.00266 -0.01936
O5 -0.02432 -0.04648 -0.03954
O6 -0.03579 -0.01968 -0.05239
O7 0.01262 0.00322 -0.02974
O8 -0.04340 -0.00531 0.03212
O9 -0.00473 0.00233 -0.01493
O10 0.04918 -0.00402 0.01378
O11 -0.01362 -0.02568 -0.03470
O12 -0.00323 -0.00352 0.00244
O13 -0.00153 -0.02172 -0.01818
O14 -0.00331 0.00219 0.00025
O15 0.00084 -0.02159 -0.05175
Ca1 0.02436 -0.01140 -0.04375
Ti1 0.08651 -0.04165 0.29500
Ti2 -0.00310 -0.00435 0.02730
V1 0.03264 0.00025 -0.02008
V2 -0.01829 0.00680 0.04801
V3 -0.05878 0.08034 -0.04140
V4 -0.02802 0.10269 -0.08441

Ti1 moved by 0.00491 -0.00465 0.01339
O1 -0.00023 -0.01487 0.01686
O2 0.00872 0.01225 -0.03777
O3 0.00833 -0.00525 -0.01500
O4 -0.05009 0.00371 0.02268
O5 0.02494 0.04957 0.04387
O6 0.04038 0.00871 0.06260
O7 -0.01223 -0.00229 0.02922
O8 0.04468 0.00668 -0.03591
O9 0.01089 0.00122 0.02316
O10 -0.05658 0.00768 -0.02129
O11 0.01259 0.02617 0.03393
O12 0.00275 0.00369 -0.00273
O13 0.00178 0.01657 0.01676
O14 0.00436 -0.00129 0.00077
O15 -0.00261 0.02498 0.04455
Ca1 -0.02389 0.00408 0.04326
Ti1 -0.09357 0.04412 -0.29546
Ti2 0.00871 0.00342 -0.02811
V1 -0.03404 0.00038 0.01791
V2 0.01695 -0.00661 -0.04514
V3 0.05895 -0.07740 0.04335
V4 0.02919 -0.10553 0.08247

V1 moved by 0.00000 -0.01500 0.00000
O1 0.00188 -0.00083 0.00562
O2 -0.00197 -0.00092 0.00141
O3 0.03358 -0.10567 -0.12165
O4 -0.00102 0.00350 0.00103
O5 -0.00052 0.00086 0.00289
O6 -0.00011 -0.00145 0.00012
O7 -0.00515 0.01137 0.00734
O8 -0.00191 -0.03643 -0.00685
O9 0.00300 0.00305 0.00364
O10 0.00276 0.01084 -0.00097
O11 -0.00116 0.00267 0.00064
O12 -0.09755 -0.25147 -0.00508
O13 0.00148 0.00335 -0.00079
O14 0.09023 -0.15591 0.08920
O15 0.00074 -0.00123 0.00001
Ca1 0.01514 -0.04569 -0.00674
Ti1 0.00296 -0.00377 -0.00294
Ti2 -0.00914 -0.13123 -0.03973
V1 -0.02818 0.69308 0.06998
V2 -0.00021 0.00538 0.00095
V3 0.00167 0.00091 0.00038
V4 -0.00653 -0.00040 0.00150

V1 moved by 0.00000 0.01500 0.00000
O1 -0.00235 0.00309 -0.00976
O2 0.00245 0.00088 -0.00086
O3 -0.03612 0.10372 0.12151
O4 -0.00008 -0.00232 0.00252
O5 0.00105 0.00107 0.00130
O6 -0.00044 -0.00315 0.00105
O7 0.00530 -0.01006 -0.00723
O8 0.00225 0.03720 0.00218
O9 0.00432 0.00050 0.00397
O10 -0.00962 -0.00720 -0.00653
O11 0.00010 -0.00151 -0.00143
O12 0.08593 0.22972 0.00007
O13 -0.00107 -0.00839 -0.00058
O14 -0.09875 0.16852 -0.09884
O15 -0.00033 0.00123 0.00052
Ca1 -0.01625 0.03855 0.00750
Ti1 -0.00673 0.00278 0.00303
Ti2 0.01213 0.12896 0.03884
V1 0.05237 -0.67853 -0.05688
V2 -0.00097 -0.00511 0.00137
V3 -0.00042 -0.00013 0.00164
V4 0.00723 0.00021 -0.00340

V1 moved by -0.01415 0.00498 0.00003
O1 0.00432 -0.00552 0.00448
O2 0.01305 0.00021 -0.00201
O3 -0.10385 0.06826 0.15643
O4 -0.00775 -0.00070 0.01018
O5 -0.00457 -0.02211 -0.02458
O6 -0.00566 0.02400 -0.02282
O7 -0.02992 -0.00657 0.01585
O8 -0.18823 0.01777 -0.03017
O9 0.01123 0.00085 -0.00264
O10 0.04639 -0.00563 0.00728
O11 -0.00090 -0.00402 -0.00657
O12 -0.05364 -0.02544 -0.00165
O13 0.00539 0.00082 0.00793
O14 -0.13999 0.15248 -0.09922
O15 0.00163 0.00257 -0.00343
Ca1 -0.03482 0.02902 0.01827
Ti1 0.02359 0.00562 0.02792
Ti2 -0.02307 0.05782 -0.04314
V1 0.58809 -0.27357 -0.07973
V2 -0.00069 -0.00120 -0.00988
V3 -0.00458 -0.00085 0.00151
V4 -0.09604 -0.01377 0.07600

V1 moved by 0.01415 -0.00498 -0.00003
O1 -0.00502 0.00804 -0.00898
O2 -0.01239 -0.00015 0.00214
O3 0.10597 -0.06698 -0.15408
O4 0.00716 0.00191 -0.00674
O5 0.00509 0.02433 0.02913
O6 0.00518 -0.02908 0.02440
O7 0.03058 0.00774 -0.01616
O8 0.20893 -0.01537 0.02431
O9 -0.00410 0.00276 0.01053
O10 -0.05404 0.00911 -0.01494
O11 -0.00014 0.00508 0.00576
O12 0.05469 0.02583 0.00015
O13 -0.00511 -0.00604 -0.00937
O14 0.13642 -0.13950 0.09050
O15 -0.00131 -0.00246 0.00396
Ca1 0.03480 -0.03507 -0.01774
Ti1 -0.02778 -0.00664 -0.02812
Ti2 0.02757 -0.05871 0.04425
V1 -0.61023 0.25823 0.08743
V2 -0.00060 0.00129 0.01226
V3 0.00545 0.00146 0.00102
V4 0.09888 0.01422 -0.07970

V1 moved by -0.00491 0.00465 -0.01339
O1 0.00877 -0.01280 0.01448
O2 0.00091 0.00040 -0.00299
O3 0.06000 -0.05727 -0.40199
O4 0.00023 0.00066 0.01255
O5 -0.00391 -0.00235 -0.00062
O6 -0.00400 0.00448 -0.00397
O7 -0.02057 -0.00368 0.01724
O8 -0.05052 0.01054 -0.05093
O9 0.00899 0.00430 0.01511
O10 0.01663 -0.00453 -0.00146
O11 -0.00235 0.00405 0.00474
O12 -0.01747 -0.01624 -0.06925
O13 0.00844 0.00328 0.01896
O14 -0.14316 0.19498 -0.20105
O15 -0.00073 -0.00250 0.00574
Ca1 0.00743 -0.00563 0.02735
Ti1 0.01886 -0.00269 -0.01494
Ti2 -0.02800 0.07387 -0.05073
V1 0.16805 -0.18414 0.71060
V2 -0.01340 -0.00122 -0.03911
V3 -0.00126 0.00041 -0.00246
V4 -0.01295 -0.00390 0.01274

V1 moved by 0.00491 -0.00465 0.01339
O1 -0.00924 0.01522 -0.01874
O2 -0.00044 -0.00046 0.00364
O3 -0.06902 0.06634 0.41936
O4 -0.00151 0.00057 -0.00887
O5 0.00441 0.00409 0.00450
O6 0.00346 -0.00908 0.00503
O7 0.02072 0.00474 -0.01747
O8 0.05244 -0.00818 0.04611
O9 -0.00147 -0.00073 -0.00749
O10 -0.02382 0.00790 -0.00632
O11 0.00132 -0.00299 -0.00557
O12 0.01649 0.01701 0.06853
O13 -0.00807 -0.00844 -0.02041
O14 0.13232 -0.17491 0.18975
O15 0.00112 0.00259 -0.00521
Ca1 -0.00764 -0.00100 -0.02740
Ti1 -0.02280 0.00188 0.01541
Ti2 0.03183 -0.07381 0.05174
V1 -0.14853 0.15382 -0.71824
V2 0.01216 0.00128 0.04139
V3 0.00258 0.00029 0.00431
V4 0.01368 0.00386 -0.01407

V2 moved by 0.00000 -0.01500 0.00000
O1 0.01525 -0.14342 0.15327
O2 -0.00116 -0.00097 0.00252
O3 -0.00144 0.00622 0.00314
O4 0.01327 -0.04450 -0.02219
O5 -0.00151 0.00046 0.00147
O6 0.00127 0.00053 -0.00165
O7 0.01458 0.01262 -0.00286
O8 0.00038 0.00066 -0.00176
O9 -0.02567 -0.04948 -0.00779
O10 -0.00774 0.00963 0.00079
O11 -0.00219 -0.00402 -0.00479
O12 -0.00133 0.00402 0.00134
O13 0.00053 -0.29111 -0.07608
O14 0.00595 -0.00459 0.00918
O15 0.00106 0.00314 -0.00045
Ca1 -0.00091 -0.00353 -0.00503
Ti1 -0.01458 0.00349 0.01331
Ti2 -0.01910 -0.16764 -0.04994
V1 0.00005 0.00543 -0.00093
V2 0.00421 0.67086 -0.00988
V3 0.01535 0.00006 -0.00003
V4 0.00375 -0.00786 -0.00164

V2 moved by 0.00000 0.01500 0.00000
O1 -0.01283 0.13732 -0.14405
O2 0.00169 0.00097 -0.00212
O3 0.00108 -0.00626 -0.00318
O4 -0.01390 0.04674 0.02702
O5 0.00231 0.00182 0.00289
O6 -0.00157 -0.00561 0.00308
O7 -0.01474 -0.01147 0.00270
O8 0.00053 0.00056 -0.00197
O9 0.03357 0.05432 0.01730
O10 0.00038 -0.00610 -0.00866
O11 0.00124 0.00531 0.00417
O12 0.00109 -0.00370 -0.00173
O13 0.00338 0.31362 0.08908
O14 -0.00498 0.00552 -0.00854
O15 -0.00079 -0.00319 0.00106
Ca1 0.00091 -0.00333 0.00523
Ti1 0.01120 -0.00462 -0.01397
Ti2 0.02331 0.16796 0.05128
V1 -0.00100 -0.00505 -0.00138
V2 -0.01355 -0.69349 -0.01977
V3 -0.01453 0.00067 0.00202
V4 -0.00279 0.00802 -0.00047

V2 moved by -0.01415 0.00498 0.00003
O1 -0.05783 0.07127 -0.09031
O2 0.00913 0.00683 -0.01278
O3 -0.00489 0.00308 0.01137
O4 -0.10879 0.03526 0.11667
O5 0.00734 -0.00780 -0.00762
O6 0.00456 0.00524 -0.00825
O7 0.02335 -0.00480 -0.00961
O8 0.00402 0.00155 -0.00919
O9 -0.33792 -0.01348 -0.11049
O10 -0.01153 -0.00191 -0.00492
O11 0.02847 0.02661 0.01358
O12 0.00131 0.00024 0.00682
O13 -0.05169 0.06580 0.01471
O14 0.00120 -0.00310 0.00555
O15 0.02670 -0.02678 0.01266
Ca1 -0.02124 -0.01257 -0.02116
Ti1 -0.11132 -0.00312 0.01799
Ti2 -0.00828 0.06588 -0.01147
V1 -0.00071 -0.00101 -0.01455
V2 0.70994 -0.21376 0.05990
V3 -0.10429 0.00696 0.02127
V4 0.00246 -0.00038 0.01984

V2 moved by 0.01415 -0.00498 -0.00003
O1 0.05647 -0.07223 0.08906
O2 -0.00861 -0.00682 0.01331
O3 0.00431 -0.00301 -0.01157
O4 0.11497 -0.03548 -0.12325
O5 -0.00653 0.00970 0.01163
O6 -0.00486 -0.01003 0.00940
O7 -0.02245 0.00604 0.00919
O8 -0.00290 -0.00032 0.00539
O9 0.31927 0.01287 0.10767
O10 0.00384 0.00550 -0.00270
O11 -0.02933 -0.02530 -0.01417
O12 -0.00164 -0.00003 -0.00708
O13 0.05263 -0.07006 -0.01590
O14 0.00001 0.00384 -0.00437
O15 -0.02604 0.02659 -0.01202
Ca1 0.02103 0.00543 0.02061
Ti1 0.10601 0.00205 -0.01742
Ti2 0.01100 -0.06708 0.01017
V1 -0.00051 0.00176 0.01220
V2 -0.69101 0.22230 -0.03852
V3 0.10539 -0.00623 -0.01992
V4 -0.00107 0.00052 -0.02172

V2 moved by -0.00491 0.00465 -0.01339
O1 -0.05109 0.17833 -0.26822
O2 -0.00260 -0.00295 0.01406
O3 -0.00432 0.00603 0.02311
O4 0.03539 -0.00194 -0.12465
O5 0.00015 -0.00819 -0.00910
O6 -0.00211 0.00313 -0.00887
O7 0.06221 -0.00906 -0.02539
O8 -0.00001 -0.00018 0.00271
O9 -0.20386 -0.00374 -0.12215
O10 -0.02148 -0.00365 0.00809
O11 0.00107 -0.00554 -0.01158
O12 0.00963 0.00554 0.02365
O13 -0.02723 -0.05952 -0.07414
O14 0.00874 -0.01663 0.02021
O15 0.00059 0.00826 -0.00953
Ca1 -0.00979 -0.00852 -0.02605
Ti1 -0.07205 0.00907 0.06667
Ti2 -0.05975 0.09792 -0.06975
V1 -0.01116 -0.00134 -0.04218
V2 0.29214 -0.18942 0.63837
V3 0.03550 0.00051 -0.00474
V4 0.02001 0.00188 -0.00054

V2 moved by 0.00491 -0.00465 0.01339
O1 0.05497 -0.19852 0.28672
O2 0.00313 0.00300 -0.01371
O3 0.00387 -0.00607 -0.02343
O4 -0.03282 0.00128 0.12622
O5 0.00050 0.01050 0.01357
O6 0.00188 -0.00811 0.01027
O7 -0.06215 0.01047 0.02529
O8 0.00078 0.00138 -0.00636
O9 0.20013 0.00443 0.12884
O10 0.01420 0.00734 -0.01574
O11 -0.00203 0.00677 0.01091
O12 -0.01003 -0.00524 -0.02403
O13 0.02749 0.05366 0.07291
O14 -0.00772 0.01745 -0.01945
O15 0.00003 -0.00843 0.01017
Ca1 0.00940 0.00141 0.02598
Ti1 0.06817 -0.01021 -0.06699
Ti2 0.06337 -0.10034 0.06949
V1 0.01040 0.00203 0.04009
V2 -0.28976 0.21895 -0.65571
V3 -0.03490 0.00019 0.00683
V4 -0.01890 -0.00194 -0.00188
```

### The stretched cell

Its vectors, as rows in Å, are:

```
 0.0000  -5.3587   0.0000
-7.5764   2.6794  -0.0190
-2.8562   2.6794  -7.7955
```

It returned this stress in GPa, positive in tension:

```
 0.5349   0.0000  -0.0005
 0.0000   0.5466   0.0000
-0.0005   0.0000   0.5359
```

So its pressure is -0.5396 GPa from the relaxed cell's 0.0005, at a volume +1.20% from it. The largest force left on an atom is 5.7 meV/Å. Its displaced cells returned these forces in eV/Å, with the shifts in Å:

```
at rest
O1 -0.00014 0.00125 -0.00205
O2 0.00027 0.00022 -0.00001
O3 -0.00027 0.00023 0.00000
O4 -0.00078 0.00060 0.00178
O5 0.00016 0.00122 0.00203
O6 -0.00019 -0.00215 0.00089
O7 -0.00001 0.00063 -0.00001
O8 0.00077 0.00061 -0.00179
O9 0.00361 0.00173 0.00401
O10 -0.00359 0.00173 -0.00399
O11 -0.00042 0.00033 -0.00023
O12 -0.00022 -0.00002 -0.00008
O13 0.00019 -0.00215 -0.00089
O14 0.00043 0.00035 0.00022
O15 0.00022 -0.00004 0.00008
Ca1 0.00000 -0.00324 0.00000
Ti1 -0.00194 -0.00069 0.00019
Ti2 0.00190 -0.00069 -0.00013
V1 -0.00025 0.00024 -0.00105
V2 -0.00050 -0.00022 0.00096
V3 0.00024 0.00026 0.00106
V4 0.00050 -0.00021 -0.00094

O1 moved by 0.00000 -0.01500 0.00000
O1 -0.07337 0.29197 -0.20527
O2 -0.00276 -0.00209 0.00694
O3 -0.00314 0.00385 0.00987
O4 -0.04506 0.00995 0.02942
O5 0.00149 -0.00403 -0.00442
O6 0.00239 0.00247 -0.00347
O7 0.05707 -0.01083 -0.02218
O8 0.00564 0.00084 -0.00227
O9 0.06194 0.01185 0.01141
O10 -0.02186 -0.00814 0.00733
O11 -0.00143 -0.00543 -0.00624
O12 0.00569 0.00514 0.01293
O13 -0.02386 -0.12973 -0.05218
O14 0.00727 -0.03463 0.02017
O15 -0.00033 0.00586 -0.00603
Ca1 0.00064 -0.00443 -0.01289
Ti1 -0.04422 0.00659 0.03674
Ti2 0.02323 0.00046 0.04720
V1 -0.00804 -0.00183 -0.01416
V2 0.02334 -0.13728 0.14484
V3 0.02564 0.00017 -0.00446
V4 0.00971 -0.00074 0.00672

O1 moved by 0.00000 0.01500 0.00000
O1 0.07294 -0.29226 0.20976
O2 0.00327 0.00253 -0.00695
O3 0.00256 -0.00332 -0.00965
O4 0.04358 -0.00913 -0.02562
O5 -0.00110 0.00649 0.00845
O6 -0.00255 -0.00674 0.00524
O7 -0.05563 0.01223 0.02148
O8 -0.00400 0.00040 -0.00136
O9 -0.05502 -0.00875 -0.00316
O10 0.01427 0.01151 -0.01506
O11 0.00055 0.00597 0.00571
O12 -0.00603 -0.00472 -0.01285
O13 0.02393 0.12494 0.04948
O14 -0.00628 0.03437 -0.01941
O15 0.00071 -0.00581 0.00608
Ca1 -0.00060 -0.00205 0.01274
Ti1 0.03967 -0.00785 -0.03600
Ti2 -0.01730 -0.00707 -0.04355
V1 0.00746 0.00223 0.01195
V2 -0.02700 0.14652 -0.15536
V3 -0.02477 0.00031 0.00650
V4 -0.00867 0.00018 -0.00840

O1 moved by -0.01414 0.00500 -0.00004
O1 0.10715 -0.16471 0.12015
O2 0.00174 0.00110 -0.00275
O3 0.00182 -0.00247 -0.00782
O4 0.03304 -0.01333 -0.00836
O5 -0.00271 0.00180 0.00387
O6 -0.00972 -0.00346 0.00277
O7 -0.05315 0.02193 0.01526
O8 -0.00642 0.00014 0.00050
O9 -0.02897 0.01106 -0.01221
O10 0.00154 0.00100 -0.00228
O11 -0.00018 0.00412 0.00404
O12 -0.00430 -0.00175 -0.01440
O13 0.02285 0.06571 0.03621
O14 -0.00552 0.02168 -0.01602
O15 -0.00103 -0.00357 0.00457
Ca1 -0.00122 -0.00217 0.00793
Ti1 0.03789 -0.00631 -0.02244
Ti2 -0.03077 0.00443 -0.03426
V1 0.00782 0.00300 0.01133
V2 -0.06052 0.05880 -0.07960
V3 -0.01311 0.00099 0.00034
V4 0.00372 0.00197 -0.00681

O1 moved by 0.01414 -0.00500 0.00004
O1 -0.10925 0.16886 -0.12351
O2 -0.00123 -0.00065 0.00275
O3 -0.00238 0.00297 0.00796
O4 -0.03467 0.01434 0.01202
O5 0.00310 0.00070 0.00020
O6 0.00933 -0.00091 -0.00095
O7 0.05475 -0.02137 -0.01562
O8 0.00799 0.00109 -0.00409
O9 0.03644 -0.00721 0.01979
O10 -0.00871 0.00249 -0.00573
O11 -0.00068 -0.00355 -0.00456
O12 0.00387 0.00182 0.01447
O13 -0.02258 -0.07022 -0.03827
O14 0.00652 -0.02139 0.01664
O15 0.00141 0.00360 -0.00452
Ca1 0.00123 -0.00431 -0.00801
Ti1 -0.04235 0.00503 0.02313
Ti2 0.03468 -0.00822 0.03588
V1 -0.00834 -0.00258 -0.01355
V2 0.05980 -0.05754 0.07928
V3 0.01387 -0.00053 0.00176
V4 -0.00284 -0.00244 0.00495

O1 moved by -0.00491 0.00461 -0.01340
O1 0.10167 -0.30581 0.33090
O2 0.00482 0.00330 -0.01047
O3 0.00336 -0.00506 -0.01536
O4 0.05597 -0.00236 -0.03596
O5 -0.00136 0.00820 0.01125
O6 -0.00269 -0.00774 0.00738
O7 -0.05929 0.01580 0.02874
O8 -0.00686 0.00012 -0.00087
O9 -0.06546 0.00200 -0.01198
O10 0.01852 0.01473 -0.01361
O11 0.00089 0.00717 0.00775
O12 -0.01350 -0.00266 -0.02773
O13 0.03294 0.10561 0.07974
O14 -0.00709 0.02684 -0.02242
O15 0.00118 -0.00692 0.00692
Ca1 -0.00151 -0.00217 0.01766
Ti1 0.04662 -0.00918 -0.04566
Ti2 -0.01346 -0.03730 -0.04964
V1 0.01284 0.00882 0.02125
V2 -0.06399 0.18576 -0.27361
V3 -0.03462 -0.00013 0.00859
V4 -0.00900 0.00096 -0.01284

O1 moved by 0.00491 -0.00461 0.01340
O1 -0.10012 0.29267 -0.31795
O2 -0.00429 -0.00286 0.01040
O3 -0.00393 0.00560 0.01561
O4 -0.05697 0.00330 0.03937
O5 0.00178 -0.00568 -0.00717
O6 0.00260 0.00351 -0.00563
O7 0.06026 -0.01440 -0.02956
O8 0.00858 0.00113 -0.00280
O9 0.07184 0.00148 0.01974
O10 -0.02615 -0.01140 0.00572
O11 -0.00179 -0.00660 -0.00822
O12 0.01346 0.00283 0.02844
O13 -0.03235 -0.10899 -0.08050
O14 0.00811 -0.02689 0.02327
O15 -0.00083 0.00690 -0.00680
Ca1 0.00160 -0.00428 -0.01773
Ti1 -0.05082 0.00786 0.04601
Ti2 0.01883 0.03056 0.05214
V1 -0.01345 -0.00855 -0.02336
V2 0.05847 -0.16523 0.25431
V3 0.03524 0.00066 -0.00658
V4 0.00989 -0.00163 0.01129

O2 moved by 0.00000 -0.01500 0.00000
O1 -0.00004 -0.00103 0.00052
O2 0.03903 0.10298 -0.12363
O3 -0.00166 0.00132 -0.00059
O4 -0.01856 0.00375 0.00490
O5 0.00175 0.00477 0.00614
O6 0.00141 -0.00673 0.00416
O7 -0.00359 0.00039 0.00384
O8 0.00162 -0.00176 -0.00070
O9 0.00178 0.00170 0.00108
O10 -0.00208 -0.00844 0.00538
O11 0.01319 0.02756 -0.01936
O12 -0.00028 -0.00048 0.00243
O13 0.00044 -0.00004 0.00104
O14 -0.00105 -0.00053 0.00277
O15 0.00273 -0.01800 0.02644
Ca1 -0.00189 -0.00656 0.00077
Ti1 -0.00650 0.00061 -0.01123
Ti2 0.00490 0.00153 -0.00789
V1 -0.00008 -0.00074 -0.00116
V2 0.00628 -0.00117 -0.00500
V3 -0.03284 -0.10415 0.11788
V4 -0.00457 0.00500 -0.00775

O2 moved by 0.00000 0.01500 0.00000
O1 -0.00025 0.00359 -0.00471
O2 -0.03960 -0.10543 0.12387
O3 0.00112 -0.00089 0.00063
O4 0.01751 -0.00262 -0.00148
O5 -0.00146 -0.00240 -0.00215
O6 -0.00182 0.00247 -0.00245
O7 0.00358 0.00088 -0.00392
O8 -0.00016 0.00302 -0.00290
O9 0.00551 0.00178 0.00700
O10 -0.00507 0.01207 -0.01366
O11 -0.01394 -0.02712 0.01892
O12 -0.00014 0.00047 -0.00265
O13 -0.00007 -0.00432 -0.00287
O14 0.00192 0.00124 -0.00238
O15 -0.00241 0.01799 -0.02561
Ca1 0.00273 0.00095 -0.00066
Ti1 0.00270 -0.00190 0.01180
Ti2 -0.00113 -0.00294 0.00780
V1 -0.00040 0.00120 -0.00098
V2 -0.00748 0.00075 0.00712
V3 0.03314 0.10664 -0.11669
V4 0.00568 -0.00546 0.00602

O2 moved by -0.01414 0.00500 -0.00004
O1 0.00029 -0.00080 0.00069
O2 0.06714 0.00199 -0.06068
O3 -0.00835 0.00118 0.00225
O4 -0.00683 -0.00348 0.02225
O5 0.00074 0.00266 0.00308
O6 0.00052 -0.00350 0.00193
O7 -0.00165 0.00050 0.00120
O8 -0.00577 0.00207 -0.00190
O9 0.00167 0.00106 0.00156
O10 0.00085 0.00328 -0.00285
O11 0.01231 0.00668 -0.00059
O12 -0.00222 0.00146 0.00260
O13 0.00092 -0.00001 0.00133
O14 -0.00257 -0.00218 0.00352
O15 0.01372 -0.00673 -0.01937
Ca1 -0.00670 -0.00269 0.00099
Ti1 -0.00226 -0.00341 -0.00486
Ti2 0.00047 0.00068 -0.00738
V1 0.01145 -0.00165 -0.00619
V2 0.00561 -0.00116 -0.00334
V3 -0.07756 0.00493 0.06739
V4 -0.00180 -0.00088 -0.00160

O2 moved by 0.01414 -0.00500 0.00004
O1 -0.00058 0.00332 -0.00484
O2 -0.06852 -0.00204 0.06409
O3 0.00800 -0.00071 -0.00223
O4 0.00529 0.00453 -0.01836
O5 -0.00045 -0.00028 0.00090
O6 -0.00095 -0.00076 -0.00023
O7 0.00172 0.00076 -0.00131
O8 0.00732 -0.00079 -0.00175
O9 0.00548 0.00239 0.00645
O10 -0.00804 0.00015 -0.00515
O11 -0.01345 -0.00639 -0.00015
O12 0.00182 -0.00157 -0.00282
O13 -0.00054 -0.00432 -0.00314
O14 0.00349 0.00295 -0.00317
O15 -0.01355 0.00666 0.01962
Ca1 0.00683 -0.00363 -0.00110
Ti1 -0.00151 0.00219 0.00550
Ti2 0.00330 -0.00209 0.00727
V1 -0.01209 0.00215 0.00417
V2 -0.00662 0.00072 0.00533
V3 0.08022 -0.00368 -0.06891
V4 0.00281 0.00042 -0.00014

O2 moved by -0.00491 0.00461 -0.01340
O1 -0.00039 0.00714 -0.00970
O2 -0.07754 -0.12589 0.51588
O3 -0.00099 0.00090 0.00433
O4 0.04258 -0.00536 0.00205
O5 -0.00428 -0.00761 -0.00922
O6 -0.00610 0.00487 -0.01266
O7 0.00717 0.00010 -0.00854
O8 -0.00482 0.00310 -0.00375
O9 0.00194 0.00151 0.00390
O10 -0.00369 0.01143 -0.01784
O11 -0.01630 -0.03741 -0.03501
O12 0.00073 -0.00206 -0.00358
O13 -0.00036 -0.00746 -0.00627
O14 0.00296 0.00332 -0.00375
O15 -0.01567 0.03872 -0.01376
Ca1 -0.00983 -0.01384 -0.01994
Ti1 0.01127 0.00864 0.03679
Ti2 -0.00531 -0.00404 0.01748
V1 0.00120 0.00072 -0.00442
V2 -0.01135 0.00159 0.01906
V3 0.07679 0.12590 -0.47107
V4 0.01198 -0.00429 0.02006

O2 moved by 0.00491 -0.00461 0.01340
O1 0.00012 -0.00473 0.00569
O2 0.08974 0.13371 -0.54677
O3 0.00031 -0.00042 -0.00426
O4 -0.04502 0.00673 0.00123
O5 0.00465 0.01017 0.01337
O6 0.00574 -0.00927 0.01451
O7 -0.00734 0.00119 0.00864
O8 0.00622 -0.00183 0.00025
O9 0.00526 0.00194 0.00406
O10 -0.00332 -0.00782 0.00992
O11 0.01585 0.03906 0.03504
O12 -0.00123 0.00205 0.00354
O13 0.00075 0.00323 0.00455
O14 -0.00211 -0.00270 0.00429
O15 0.01642 -0.03964 0.01406
Ca1 0.01014 0.00772 0.01997
Ti1 -0.01525 -0.01015 -0.03675
Ti2 0.00915 0.00271 -0.01803
V1 -0.00153 -0.00025 0.00217
V2 0.01053 -0.00204 -0.01736
V3 -0.08807 -0.13345 0.50408
V4 -0.01104 0.00378 -0.02215

O4 moved by 0.00000 -0.01500 0.00000
O1 -0.01146 0.01085 0.00222
O2 -0.00283 0.00336 -0.00447
O3 -0.00096 -0.00217 -0.00171
O4 -0.02075 0.05857 0.02888
O5 0.00058 0.00143 0.00235
O6 -0.00012 -0.00189 0.00031
O7 -0.00278 -0.00009 0.00057
O8 0.00087 -0.00045 -0.00211
O9 0.01028 0.00328 0.00876
O10 -0.00268 0.00139 -0.00499
O11 -0.00916 0.00745 0.00523
O12 -0.00020 -0.00076 -0.00045
O13 0.01086 -0.00381 -0.01539
O14 -0.00024 0.00128 -0.00101
O15 0.01385 0.00214 -0.00151
Ca1 -0.00080 -0.00335 -0.00046
Ti1 -0.00362 0.00117 -0.00196
Ti2 0.00527 0.00238 0.00397
V1 -0.00048 0.00250 0.00009
V2 0.02033 -0.04603 -0.02352
V3 -0.00556 -0.03707 0.00505
V4 -0.00042 -0.00018 0.00018

O4 moved by 0.00000 0.01500 0.00000
O1 0.01115 -0.00823 -0.00629
O2 0.00339 -0.00300 0.00458
O3 0.00038 0.00261 0.00168
O4 0.01991 -0.05657 -0.02420
O5 -0.00026 0.00099 0.00169
O6 -0.00026 -0.00240 0.00145
O7 0.00276 0.00135 -0.00063
O8 0.00070 0.00168 -0.00152
O9 -0.00293 0.00023 -0.00065
O10 -0.00448 0.00207 -0.00300
O11 0.00841 -0.00688 -0.00569
O12 -0.00027 0.00071 0.00027
O13 -0.01068 -0.00050 0.01390
O14 0.00109 -0.00057 0.00143
O15 -0.01320 -0.00219 0.00169
Ca1 0.00081 -0.00313 0.00043
Ti1 -0.00025 -0.00249 0.00236
Ti2 -0.00148 -0.00382 -0.00415
V1 0.00000 -0.00202 -0.00212
V2 -0.01977 0.04484 0.02356
V3 0.00356 0.03755 -0.00275
V4 0.00138 -0.00025 -0.00202

O4 moved by -0.01414 0.00500 -0.00004
O1 0.02289 -0.04386 0.03467
O2 -0.01079 -0.01756 0.04554
O3 -0.00622 0.00021 -0.00260
O4 0.37535 -0.03839 -0.15460
O5 -0.00552 -0.00331 -0.00254
O6 -0.00513 0.00113 -0.00233
O7 0.03205 -0.00072 -0.01611
O8 0.01027 0.00089 -0.00268
O9 -0.06837 -0.00279 -0.00505
O10 -0.01375 0.00046 0.00589
O11 -0.03159 -0.05022 -0.03770
O12 0.00024 0.00312 0.00666
O13 0.01562 0.04692 0.03518
O14 0.00269 -0.00607 0.00869
O15 -0.03398 0.05024 -0.02533
Ca1 0.02560 0.00308 -0.00282
Ti1 0.03120 0.01091 0.04650
Ti2 -0.03322 0.00489 -0.03920
V1 -0.00671 -0.00089 0.00039
V2 -0.12159 0.02707 0.09302
V3 -0.18358 0.01501 0.01722
V4 0.00450 -0.00016 -0.00278

O4 moved by 0.01414 -0.00500 0.00004
O1 -0.02260 0.04594 -0.03887
O2 0.01139 0.01856 -0.04712
O3 0.00582 0.00030 0.00277
O4 -0.38911 0.03815 0.15214
O5 0.00592 0.00594 0.00675
O6 0.00482 -0.00560 0.00426
O7 -0.03248 0.00201 0.01622
O8 -0.00895 0.00034 -0.00070
O9 0.07528 0.00629 0.01347
O10 0.00665 0.00304 -0.01394
O11 0.03102 0.05201 0.03818
O12 -0.00060 -0.00311 -0.00676
O13 -0.01491 -0.05071 -0.03690
O14 -0.00174 0.00668 -0.00822
O15 0.03502 -0.05144 0.02595
Ca1 -0.02591 -0.00965 0.00286
Ti1 -0.03504 -0.01245 -0.04699
Ti2 0.03702 -0.00641 0.03903
V1 0.00609 0.00136 -0.00275
V2 0.11243 -0.02666 -0.08236
V3 0.20320 -0.01438 -0.01770
V4 -0.00336 -0.00024 0.00071

O4 moved by -0.00491 0.00461 -0.01340
O1 0.00888 0.00836 -0.01880
O2 0.01726 -0.00383 0.01094
O3 -0.00196 -0.00031 -0.00237
O4 0.00027 -0.00059 0.14117
O5 0.00011 -0.00004 0.00041
O6 0.00012 -0.00112 -0.00040
O7 -0.00389 0.00097 0.00074
O8 0.00309 0.00118 -0.00661
O9 0.01660 0.00485 0.02386
O10 -0.00088 0.00189 -0.00537
O11 -0.00297 0.00284 0.00654
O12 -0.00317 -0.00140 -0.00463
O13 -0.00086 -0.01390 -0.00596
O14 -0.00177 0.00362 -0.00374
O15 -0.00296 -0.00546 0.00632
Ca1 0.00067 -0.00346 -0.00129
Ti1 -0.00414 -0.00106 -0.00092
Ti2 0.00900 -0.00576 0.01374
V1 0.00452 -0.00101 0.00704
V2 0.05892 -0.00171 -0.13089
V3 -0.09246 0.01614 -0.03444
V4 -0.00443 -0.00021 0.00468

O4 moved by 0.00491 -0.00461 0.01340
O1 -0.00948 -0.00593 0.01503
O2 -0.01671 0.00424 -0.01090
O3 0.00140 0.00077 0.00238
O4 0.00168 0.00064 -0.13729
O5 0.00019 0.00244 0.00361
O6 -0.00053 -0.00315 0.00214
O7 0.00393 0.00030 -0.00084
O8 -0.00151 0.00006 0.00297
O9 -0.00948 -0.00146 -0.01601
O10 -0.00631 0.00155 -0.00259
O11 0.00207 -0.00229 -0.00713
O12 0.00269 0.00137 0.00444
O13 0.00125 0.00963 0.00412
O14 0.00262 -0.00292 0.00416
O15 0.00339 0.00551 -0.00629
Ca1 -0.00059 -0.00300 0.00125
Ti1 0.00032 -0.00028 0.00147
Ti2 -0.00526 0.00447 -0.01396
V1 -0.00498 0.00145 -0.00910
V2 -0.06246 0.00210 0.13351
V3 0.09234 -0.01531 0.03557
V4 0.00540 -0.00021 -0.00651

O6 moved by 0.00000 -0.01500 0.00000
O1 0.00006 0.00588 -0.00688
O2 -0.00285 -0.00438 0.00741
O3 -0.00333 0.00238 0.00639
O4 0.00289 0.00086 0.00166
O5 -0.02683 -0.12642 -0.06489
O6 -0.05623 0.40476 -0.17579
O7 0.05407 -0.00749 -0.01599
O8 -0.05085 -0.00085 0.03089
O9 -0.01056 -0.00303 0.01609
O10 0.06156 0.00183 0.00729
O11 0.00237 0.00899 0.00553
O12 0.00041 -0.00578 -0.00528
O13 0.00119 -0.00743 -0.00639
O14 -0.00162 0.00801 -0.00752
O15 0.00689 -0.02230 0.02324
Ca1 0.00031 -0.00227 -0.01312
Ti1 -0.00337 0.04804 0.00035
Ti2 -0.04050 -0.00679 0.03924
V1 0.02841 0.00063 -0.00374
V2 0.00864 0.00303 0.00527
V3 -0.00529 0.00565 -0.00579
V4 0.03461 -0.30336 0.16204

O6 moved by 0.00000 0.01500 0.00000
O1 -0.00051 -0.00332 0.00276
O2 0.00336 0.00483 -0.00752
O3 0.00279 -0.00190 -0.00633
O4 -0.00443 0.00034 0.00190
O5 0.02695 0.12825 0.06805
O6 0.05380 -0.38565 0.16617
O7 -0.05487 0.00860 0.01630
O8 0.05171 0.00245 -0.03416
O9 0.01788 0.00636 -0.00814
O10 -0.06741 0.00194 -0.01519
O11 -0.00296 -0.00842 -0.00557
O12 -0.00078 0.00581 0.00518
O13 -0.00087 0.00303 0.00451
O14 0.00255 -0.00736 0.00794
O15 -0.00665 0.02284 -0.02350
Ca1 -0.00032 -0.00417 0.01303
Ti1 -0.00138 -0.04709 -0.00258
Ti2 0.04433 0.00536 -0.03938
V1 -0.02896 -0.00025 0.00167
V2 -0.00963 -0.00335 -0.00341
V3 0.00574 -0.00552 0.00790
V4 -0.03035 0.27722 -0.14958

O6 moved by -0.01414 0.00500 -0.00004
O1 -0.00894 0.00207 0.00077
O2 0.00260 0.00329 -0.00881
O3 0.00159 -0.00074 -0.00295
O4 -0.00698 0.00058 0.00401
O5 0.02396 0.06653 0.04576
O6 0.10381 -0.18551 0.10809
O7 -0.05230 0.01617 0.00765
O8 0.03685 -0.00883 -0.01725
O9 0.00814 0.00089 0.00574
O10 -0.03401 0.01965 -0.01583
O11 -0.00487 -0.00892 -0.01539
O12 -0.00057 0.00405 0.00322
O13 -0.00218 -0.00139 0.00073
O14 -0.00031 -0.00432 0.00536
O15 -0.00740 0.01585 -0.02004
Ca1 -0.00136 -0.00406 0.00777
Ti1 -0.03040 -0.00807 -0.02682
Ti2 0.04140 0.00025 -0.02371
V1 -0.01526 0.00035 -0.00193
V2 0.00183 0.00020 -0.00436
V3 0.00790 -0.00237 0.01018
V4 -0.06352 0.09430 -0.06217

O6 moved by 0.01414 -0.00500 0.00004
O1 0.00866 0.00050 -0.00488
O2 -0.00205 -0.00283 0.00864
O3 -0.00211 0.00118 0.00294
O4 0.00539 0.00062 -0.00044
O5 -0.02347 -0.06367 -0.04150
O6 -0.10237 0.18228 -0.10576
O7 0.05077 -0.01440 -0.00762
O8 -0.03523 0.01030 0.01362
O9 -0.00094 0.00252 0.00232
O10 0.02665 -0.01679 0.00815
O11 0.00407 0.00936 0.01481
O12 0.00013 -0.00403 -0.00331
O13 0.00250 -0.00296 -0.00253
O14 0.00124 0.00488 -0.00482
O15 0.00765 -0.01566 0.01991
Ca1 0.00134 -0.00244 -0.00772
Ti1 0.02639 0.00800 0.02497
Ti2 -0.03705 -0.00160 0.02312
V1 0.01447 0.00014 -0.00017
V2 -0.00271 -0.00060 0.00626
V3 -0.00739 0.00283 -0.00792
V4 0.06405 -0.09765 0.06196

O6 moved by -0.00491 0.00461 -0.01340
O1 -0.00302 -0.00325 0.00494
O2 0.00380 0.00517 -0.01802
O3 0.00373 -0.00227 -0.00808
O4 -0.00703 0.00004 0.00238
O5 0.03274 0.09428 0.08740
O6 0.09467 -0.28968 0.23106
O7 -0.06149 0.01131 0.02405
O8 0.05272 0.01070 -0.03381
O9 0.02455 0.01052 -0.01048
O10 -0.06249 0.01577 -0.01686
O11 -0.01665 -0.01867 -0.03098
O12 0.00027 0.00691 0.00602
O13 -0.00105 0.00399 0.00614
O14 0.00260 -0.00783 0.00860
O15 -0.00921 0.02108 -0.03190
Ca1 -0.00201 -0.00442 0.01636
Ti1 -0.02916 -0.01143 -0.06046
Ti2 0.04841 0.00525 -0.04433
V1 -0.03403 -0.00006 0.00292
V2 -0.01012 -0.00279 -0.00943
V3 0.01226 -0.00052 0.02175
V4 -0.03952 0.15588 -0.14724

O6 moved by 0.00491 -0.00461 0.01340
O1 0.00245 0.00575 -0.00891
O2 -0.00320 -0.00462 0.01755
O3 -0.00421 0.00270 0.00802
O4 0.00527 0.00116 0.00125
O5 -0.03217 -0.09043 -0.08326
O6 -0.09190 0.29450 -0.22676
O7 0.05976 -0.00996 -0.02309
O8 -0.05105 -0.00944 0.03008
O9 -0.01679 -0.00696 0.01826
O10 0.05530 -0.01274 0.00899
O11 0.01539 0.01855 0.02974
O12 -0.00070 -0.00685 -0.00609
O13 0.00134 -0.00828 -0.00789
O14 -0.00160 0.00836 -0.00807
O15 0.00934 -0.02051 0.03116
Ca1 0.00192 -0.00206 -0.01617
Ti1 0.02188 0.01592 0.05365
Ti2 -0.04382 -0.00661 0.04358
V1 0.03314 0.00044 -0.00487
V2 0.00914 0.00245 0.01094
V3 -0.01155 0.00089 -0.01922
V4 0.04203 -0.17229 0.15113

O7 moved by -0.01414 0.00500 -0.00004
O1 -0.04177 0.05857 -0.03613
O2 -0.00254 -0.00305 0.00769
O3 -0.00324 0.00368 0.00734
O4 0.03123 -0.00178 -0.01501
O5 -0.02863 -0.04777 -0.02773
O6 -0.03765 0.05148 -0.03425
O7 0.38565 -0.01792 -0.15597
O8 0.03138 0.00346 -0.01798
O9 -0.07092 0.00100 0.01230
O10 -0.07567 0.00392 0.00435
O11 0.00435 0.03140 0.02800
O12 0.00369 0.02049 0.03025
O13 -0.02860 -0.05090 -0.03372
O14 0.00843 -0.02370 0.02000
O15 0.00643 -0.01928 0.02430
Ca1 0.01265 -0.00258 -0.00878
Ti1 -0.09466 0.01390 0.04834
Ti2 -0.08967 -0.00582 0.04946
V1 -0.03083 -0.00790 -0.01277
V2 0.02635 0.00832 0.06345
V3 -0.03288 0.00116 -0.01066
V4 0.02688 -0.01669 0.05757

O7 moved by 0.01414 -0.00500 0.00004
O1 0.04092 -0.05526 0.03169
O2 0.00310 0.00352 -0.00778
O3 0.00269 -0.00322 -0.00731
O4 -0.03258 0.00296 0.01849
O5 0.02889 0.05067 0.03206
O6 0.03781 -0.05652 0.03671
O7 -0.38737 0.02148 0.15691
O8 -0.03015 -0.00223 0.01452
O9 0.07855 0.00241 -0.00452
O10 0.06826 -0.00043 -0.01215
O11 -0.00552 -0.03104 -0.02860
O12 -0.00375 -0.02041 -0.03032
O13 0.02905 0.04636 0.03158
O14 -0.00719 0.02434 -0.01970
O15 -0.00644 0.01935 -0.02417
Ca1 -0.01268 -0.00390 0.00880
Ti1 0.10563 -0.01578 -0.05661
Ti2 0.08024 0.00233 -0.04204
V1 0.03045 0.00835 0.01086
V2 -0.02768 -0.00886 -0.06134
V3 0.03337 -0.00062 0.01266
V4 -0.02562 0.01648 -0.05972

O7 moved by -0.00491 0.00461 -0.01340
O1 -0.01052 0.00382 0.00465
O2 0.00176 0.00260 -0.00549
O3 0.00110 -0.00198 -0.00583
O4 -0.00454 0.00045 0.00237
O5 0.00141 0.00579 0.01238
O6 -0.01360 0.00361 0.00558
O7 -0.01397 -0.01775 0.06820
O8 -0.00396 0.00122 -0.00081
O9 0.00526 0.00196 -0.00013
O10 0.00107 0.00284 -0.00837
O11 0.00371 -0.00539 -0.00304
O12 0.00665 -0.00784 -0.01153
O13 -0.00519 -0.00311 0.00644
O14 0.00711 0.01259 -0.01034
O15 0.00981 0.00894 -0.01719
Ca1 -0.00480 -0.00264 0.00587
Ti1 -0.00696 0.00206 -0.02466
Ti2 0.01307 0.00678 -0.03250
V1 0.00689 0.00130 0.00773
V2 0.00016 -0.00171 0.00108
V3 0.00523 -0.00750 0.01000
V4 0.00029 -0.00606 -0.00435

O7 moved by 0.00491 -0.00461 0.01340
O1 0.01007 -0.00115 -0.00871
O2 -0.00124 -0.00214 0.00546
O3 -0.00162 0.00245 0.00587
O4 0.00290 0.00075 0.00126
O5 -0.00118 -0.00342 -0.00839
O6 0.01354 -0.00815 -0.00380
O7 0.01425 0.01864 -0.06815
O8 0.00559 0.00004 -0.00285
O9 0.00151 0.00150 0.00825
O10 -0.00779 0.00060 0.00030
O11 -0.00451 0.00608 0.00267
O12 -0.00726 0.00790 0.01149
O13 0.00555 -0.00123 -0.00815
O14 -0.00642 -0.01214 0.01094
O15 -0.00910 -0.00890 0.01698
Ca1 0.00480 -0.00385 -0.00589
Ti1 0.00070 -0.00324 0.02630
Ti2 -0.00718 -0.00786 0.03080
V1 -0.00757 -0.00079 -0.00984
V2 -0.00099 0.00123 0.00093
V3 -0.00464 0.00792 -0.00786
V4 0.00056 0.00573 0.00241

O9 moved by 0.00000 -0.01500 0.00000
O1 0.01326 0.01164 -0.00309
O2 -0.00046 0.00019 0.00000
O3 0.00175 -0.01011 -0.00809
O4 -0.00517 0.00216 0.00750
O5 0.00441 -0.00856 -0.01069
O6 -0.00275 -0.00683 0.01002
O7 -0.00149 -0.00156 0.00001
O8 0.00227 0.00027 -0.00241
O9 0.03861 0.07834 0.02985
O10 -0.00484 0.00284 -0.00620
O11 -0.01675 -0.01010 -0.00386
O12 -0.00082 -0.00137 -0.00091
O13 -0.01888 -0.00224 -0.00967
O14 -0.00074 0.00258 -0.00208
O15 0.01308 -0.00537 0.00462
Ca1 -0.00160 -0.00777 -0.00240
Ti1 0.00393 -0.00872 -0.00375
Ti2 0.00387 0.00035 0.00502
V1 -0.00078 0.00136 0.00217
V2 -0.03297 -0.05400 -0.01095
V3 0.00468 0.00927 0.00315
V4 0.00136 0.00762 0.00180

O9 moved by 0.00000 0.01500 0.00000
O1 -0.01341 -0.00895 -0.00098
O2 0.00098 0.00026 -0.00001
O3 -0.00222 0.01040 0.00785
O4 0.00340 -0.00089 -0.00374
O5 -0.00418 0.01108 0.01495
O6 0.00235 0.00256 -0.00818
O7 0.00157 0.00283 -0.00012
O8 -0.00071 0.00096 -0.00118
O9 -0.02901 -0.07410 -0.02084
O10 -0.00229 0.00062 -0.00183
O11 0.01566 0.01068 0.00338
O12 0.00036 0.00129 0.00072
O13 0.01969 -0.00213 0.00807
O14 0.00157 -0.00183 0.00247
O15 -0.01276 0.00526 -0.00447
Ca1 0.00168 0.00139 0.00247
Ti1 -0.00730 0.00726 0.00383
Ti2 -0.00004 -0.00178 -0.00514
V1 0.00028 -0.00086 -0.00419
V2 0.02883 0.05274 0.01168
V3 -0.00404 -0.00874 -0.00102
V4 -0.00043 -0.00805 -0.00368

O9 moved by -0.01414 0.00500 -0.00004
O1 -0.01767 0.05269 -0.05015
O2 -0.00199 -0.00148 -0.00155
O3 0.00398 0.00233 0.00135
O4 -0.06895 0.00631 0.04127
O5 -0.00212 0.02172 0.02455
O6 0.00056 -0.01402 0.01513
O7 -0.07349 0.00537 0.03037
O8 -0.00975 -0.00012 0.00525
O9 0.40385 0.00615 0.10806
O10 0.00821 0.00256 -0.00900
O11 -0.02650 -0.02358 -0.00746
O12 -0.00173 -0.00124 -0.00822
O13 -0.00244 -0.06249 -0.03592
O14 -0.00272 0.00535 -0.00855
O15 -0.04341 0.03196 -0.01596
Ca1 -0.00610 -0.00102 0.00733
Ti1 0.05275 -0.00420 -0.02995
Ti2 0.04750 -0.01048 0.03960
V1 0.00727 -0.00075 0.00119
V2 -0.30923 -0.00760 -0.09376
V3 0.05053 -0.00805 0.00455
V4 -0.00858 0.00057 -0.01813

O9 moved by 0.01414 -0.00500 0.00004
O1 0.01746 -0.05075 0.04657
O2 0.00260 0.00203 0.00132
O3 -0.00461 -0.00165 -0.00085
O4 0.06768 -0.00514 -0.03800
O5 0.00261 -0.01885 -0.02007
O6 -0.00069 0.00961 -0.01332
O7 0.07231 -0.00393 -0.03001
O8 0.01104 0.00134 -0.00872
O9 -0.41655 -0.00707 -0.11171
O10 -0.01534 0.00089 0.00106
O11 0.02552 0.02392 0.00695
O12 0.00135 0.00132 0.00834
O13 0.00221 0.05913 0.03429
O14 0.00369 -0.00490 0.00922
O15 0.04290 -0.03145 0.01554
Ca1 0.00549 -0.00571 -0.00800
Ti1 -0.05898 0.00257 0.03175
Ti2 -0.04360 0.00921 -0.04034
V1 -0.00767 0.00121 -0.00385
V2 0.33301 0.01089 0.10601
V3 -0.05004 0.00837 -0.00229
V4 0.00957 -0.00106 0.01613

O9 moved by -0.00491 0.00461 -0.01340
O1 -0.02129 0.02363 -0.02738
O2 -0.00367 -0.00306 -0.00030
O3 0.00499 -0.00560 -0.01051
O4 -0.03100 0.00643 0.03832
O5 0.00374 0.00007 0.00401
O6 0.00596 0.00548 -0.00854
O7 -0.01694 0.00245 0.00319
O8 0.00601 0.00132 -0.00431
O9 0.24657 0.01131 0.17775
O10 -0.00477 0.00378 -0.01435
O11 -0.01016 -0.00619 0.00325
O12 -0.00176 -0.00098 -0.01140
O13 -0.00476 -0.03316 -0.01798
O14 -0.00244 0.00651 -0.00903
O15 -0.02951 0.01898 -0.00240
Ca1 -0.00426 -0.00408 -0.00823
Ti1 0.03064 -0.00229 -0.03546
Ti2 0.02242 -0.00829 0.03018
V1 -0.00343 -0.00041 0.01300
V2 -0.21219 -0.00387 -0.12626
V3 0.02883 -0.00678 0.00106
V4 -0.00299 -0.00528 0.00542

O9 moved by 0.00491 -0.00461 0.01340
O1 0.02167 -0.02136 0.02363
O2 0.00415 0.00343 0.00030
O3 -0.00548 0.00610 0.01059
O4 0.02951 -0.00537 -0.03517
O5 -0.00335 0.00222 -0.00015
O6 -0.00640 -0.00976 0.01036
O7 0.01730 -0.00120 -0.00344
O8 -0.00438 -0.00008 0.00065
O9 -0.24858 -0.00937 -0.16898
O10 -0.00257 -0.00027 0.00626
O11 0.00949 0.00702 -0.00353
O12 0.00134 0.00101 0.01116
O13 0.00504 0.02912 0.01623
O14 0.00333 -0.00582 0.00942
O15 0.02963 -0.01895 0.00266
Ca1 0.00326 -0.00300 0.00643
Ti1 -0.03526 0.00098 0.03565
Ti2 -0.01876 0.00700 -0.03037
V1 0.00282 0.00084 -0.01511
V2 0.22152 0.00540 0.12956
V3 -0.02844 0.00722 0.00092
V4 0.00410 0.00482 -0.00705

O11 moved by 0.00000 -0.01500 0.00000
O1 0.00188 -0.00441 0.00290
O2 0.01729 0.02808 -0.03963
O3 0.00271 -0.00062 -0.00407
O4 -0.05249 0.00789 0.02615
O5 -0.01033 -0.03284 -0.01216
O6 -0.00673 0.00636 -0.01443
O7 0.02884 -0.01013 -0.02059
O8 0.00713 0.00153 -0.00807
O9 -0.02509 -0.00866 0.00356
O10 -0.00974 0.00393 -0.00932
O11 0.11721 0.28545 0.17214
O12 0.00012 -0.00281 -0.00374
O13 0.00233 0.00549 0.00468
O14 0.00144 0.00255 -0.00180
O15 0.02585 -0.11210 0.03765
Ca1 -0.00614 -0.01047 -0.00521
Ti1 -0.00239 0.02222 -0.01928
Ti2 -0.01619 -0.00189 0.00473
V1 -0.00483 0.00238 0.00526
V2 0.02590 -0.00486 -0.01713
V3 -0.10246 -0.17200 -0.11910
V4 0.00568 -0.00510 0.01746

O11 moved by 0.00000 0.01500 0.00000
O1 -0.00219 0.00699 -0.00709
O2 -0.01611 -0.02660 0.03939
O3 -0.00338 0.00115 0.00429
O4 0.05099 -0.00644 -0.02243
O5 0.01088 0.03617 0.01648
O6 0.00642 -0.01106 0.01641
O7 -0.02988 0.01146 0.02117
O8 -0.00577 -0.00032 0.00461
O9 0.03263 0.01211 0.00433
O10 0.00267 -0.00049 0.00143
O11 -0.11146 -0.27968 -0.16548
O12 -0.00057 0.00284 0.00369
O13 -0.00196 -0.00989 -0.00658
O14 -0.00055 -0.00194 0.00230
O15 -0.02566 0.11295 -0.03824
Ca1 0.00660 0.00437 0.00461
Ti1 0.00000 -0.02023 0.02232
Ti2 0.02037 0.00058 -0.00511
V1 0.00439 -0.00197 -0.00758
V2 -0.02715 0.00442 0.01926
V3 0.09438 0.16086 0.11179
V4 -0.00468 0.00470 -0.01955

O11 moved by -0.01414 0.00500 -0.00004
O1 -0.00089 0.00219 -0.00257
O2 0.01210 0.00386 -0.00579
O3 -0.00476 0.00191 0.00483
O4 -0.01792 -0.01018 0.00070
O5 -0.00012 0.00619 0.00226
O6 -0.00161 -0.00253 -0.00876
O7 -0.00336 0.00834 0.01038
O8 0.00067 0.00093 -0.00298
O9 -0.01812 -0.00999 0.00004
O10 -0.00514 0.00208 -0.00432
O11 0.08773 0.01412 0.03684
O12 -0.00032 0.00110 0.00187
O13 -0.00199 -0.00272 -0.00067
O14 0.00099 -0.00133 0.00211
O15 0.01592 0.00842 0.00940
Ca1 -0.00429 0.00156 -0.00474
Ti1 -0.01506 0.01537 0.00648
Ti2 0.00754 -0.00040 -0.00566
V1 0.00025 -0.00102 -0.00504
V2 0.01895 -0.00043 -0.00221
V3 -0.07175 -0.03344 -0.03448
V4 0.00114 -0.00404 0.00234

O11 moved by 0.01414 -0.00500 0.00004
O1 0.00061 0.00028 -0.00151
O2 -0.01162 -0.00340 0.00598
O3 0.00431 -0.00148 -0.00492
O4 0.01627 0.01114 0.00269
O5 0.00035 -0.00395 0.00168
O6 0.00116 -0.00177 0.01056
O7 0.00337 -0.00693 -0.01027
O8 0.00092 0.00030 -0.00064
O9 0.02548 0.01366 0.00799
O10 -0.00206 0.00137 -0.00366
O11 -0.09037 -0.01371 -0.03809
O12 -0.00013 -0.00115 -0.00203
O13 0.00238 -0.00156 -0.00111
O14 -0.00014 0.00204 -0.00168
O15 -0.01548 -0.00843 -0.00924
Ca1 0.00444 -0.00800 0.00464
Ti1 0.01119 -0.01750 -0.00643
Ti2 -0.00376 -0.00097 0.00539
V1 -0.00079 0.00151 0.00299
V2 -0.01996 -0.00006 0.00406
V3 0.07391 0.03494 0.03773
V4 -0.00013 0.00366 -0.00411

O11 moved by -0.00491 0.00461 -0.01340
O1 0.00137 -0.00264 0.00213
O2 -0.00509 -0.02130 -0.03343
O3 0.00154 -0.00130 -0.00216
O4 -0.03102 0.00041 0.01784
O5 -0.00705 -0.00816 -0.00851
O6 -0.01173 0.00101 -0.02326
O7 0.01596 -0.00594 -0.00754
O8 0.00709 0.00163 -0.00808
O9 -0.00646 -0.00365 0.00786
O10 -0.01201 0.00345 -0.00964
O11 0.09723 0.10361 0.18346
O12 0.00110 0.00056 -0.00332
O13 0.00139 0.00306 0.00317
O14 0.00160 0.00115 -0.00209
O15 0.02112 -0.00959 0.02890
Ca1 -0.01192 -0.00662 -0.00102
Ti1 -0.00522 0.02199 -0.02103
Ti2 -0.00716 -0.00127 0.00218
V1 -0.00508 0.00036 0.00402
V2 0.01335 -0.00330 -0.01355
V3 -0.06594 -0.06456 -0.13208
V4 0.00691 -0.00890 0.01619

O11 moved by 0.00491 -0.00461 0.01340
O1 -0.00167 0.00518 -0.00628
O2 0.00537 0.02083 0.03276
O3 -0.00213 0.00178 0.00224
O4 0.02957 0.00080 -0.01428
O5 0.00741 0.01045 0.01259
O6 0.01169 -0.00530 0.02567
O7 -0.01615 0.00724 0.00751
O8 -0.00564 -0.00042 0.00455
O9 0.01358 0.00705 0.00008
O10 0.00492 -0.00001 0.00168
O11 -0.09735 -0.09917 -0.18254
O12 -0.00153 -0.00058 0.00317
O13 -0.00101 -0.00739 -0.00500
O14 -0.00073 -0.00047 0.00254
O15 -0.02041 0.00957 -0.02845
Ca1 0.01223 0.00040 0.00039
Ti1 0.00135 -0.02338 0.02126
Ti2 0.01098 -0.00011 -0.00240
V1 0.00463 0.00010 -0.00620
V2 -0.01439 0.00283 0.01556
V3 0.06514 0.06191 0.13320
V4 -0.00590 0.00868 -0.01800

O12 moved by 0.00000 -0.01500 0.00000
O1 -0.00026 0.00621 -0.00324
O2 0.00172 -0.00026 -0.00304
O3 0.01299 -0.01765 -0.04192
O4 0.00228 -0.00012 -0.00114
O5 0.00187 0.00703 0.00712
O6 0.00203 -0.00792 0.00579
O7 0.02125 -0.00095 -0.01716
O8 -0.05361 0.00259 0.02347
O9 0.00181 0.00043 0.00310
O10 -0.03528 -0.00350 -0.01172
O11 -0.00026 -0.00251 -0.00063
O12 0.11873 0.32967 0.07049
O13 -0.00849 -0.02479 -0.01319
O14 0.03093 -0.11202 0.03789
O15 -0.00007 0.00254 -0.00064
Ca1 -0.00690 0.00254 0.00003
Ti1 -0.01605 -0.00069 0.00127
Ti2 0.00501 0.03734 0.01028
V1 -0.10423 -0.22290 -0.05910
V2 0.00093 0.00344 0.00805
V3 -0.00231 -0.00097 0.00534
V4 0.02788 0.00250 -0.02103

O12 moved by 0.00000 0.01500 0.00000
O1 0.00004 -0.00365 -0.00059
O2 -0.00116 0.00069 0.00293
O3 -0.01417 0.01833 0.04336
O4 -0.00382 0.00135 0.00469
O5 -0.00158 -0.00464 -0.00307
O6 -0.00242 0.00367 -0.00401
O7 -0.02101 0.00246 0.01711
O8 0.05589 -0.00174 -0.02744
O9 0.00545 0.00308 0.00490
O10 0.02817 0.00713 0.00382
O11 -0.00065 0.00314 0.00019
O12 -0.12874 -0.34880 -0.07487
O13 0.00890 0.02034 0.01145
O14 -0.03060 0.11304 -0.03836
O15 0.00051 -0.00260 0.00075
Ca1 0.00627 -0.00999 0.00067
Ti1 0.01218 -0.00071 -0.00087
Ti2 -0.00206 -0.04018 -0.01196
V1 0.11498 0.24428 0.06141
V2 -0.00198 -0.00378 -0.00620
V3 0.00283 0.00150 -0.00312
V4 -0.02706 -0.00294 0.01922

O12 moved by -0.01414 0.00500 -0.00004
O1 -0.00221 0.00518 -0.01329
O2 -0.00226 0.00033 0.00276
O3 0.00979 0.00370 -0.00729
O4 -0.00136 0.00088 -0.00049
O5 -0.00182 -0.00024 0.00173
O6 -0.00109 0.00035 0.00001
O7 -0.00197 0.00503 0.01240
O8 -0.01107 -0.01274 0.00182
O9 0.00248 0.00161 0.00308
O10 -0.03203 -0.00884 -0.01427
O11 -0.00047 0.00159 0.00139
O12 0.07470 0.00464 0.00482
O13 -0.00215 -0.00097 -0.00241
O14 0.01448 0.01349 0.00899
O15 -0.00015 -0.00062 0.00181
Ca1 -0.00797 -0.00360 0.00098
Ti1 0.00410 -0.00155 -0.00421
Ti2 -0.01344 0.00376 -0.00205
V1 -0.04808 -0.00711 0.00146
V2 0.00027 -0.00311 0.00782
V3 0.00221 0.00024 -0.00190
V4 0.01802 -0.00207 -0.00313

O12 moved by 0.01414 -0.00500 0.00004
O1 0.00194 -0.00264 0.00904
O2 0.00278 0.00013 -0.00274
O3 -0.01020 -0.00333 0.00715
O4 -0.00025 0.00032 0.00409
O5 0.00211 0.00264 0.00230
O6 0.00070 -0.00462 0.00173
O7 0.00187 -0.00375 -0.01251
O8 0.01259 0.01420 -0.00536
O9 0.00477 0.00184 0.00492
O10 0.02450 0.01200 0.00612
O11 -0.00037 -0.00093 -0.00184
O12 -0.07403 -0.00265 -0.00498
O13 0.00262 -0.00315 0.00081
O14 -0.01358 -0.01280 -0.00851
O15 0.00059 0.00054 -0.00164
Ca1 0.00798 -0.00290 -0.00095
Ti1 -0.00794 0.00017 0.00459
Ti2 0.01752 -0.00478 0.00250
V1 0.04629 0.00520 -0.00404
V2 -0.00125 0.00255 -0.00596
V3 -0.00170 0.00027 0.00398
V4 -0.01696 0.00166 0.00131

O12 moved by -0.00491 0.00461 -0.01340
O1 -0.01055 0.01335 -0.02665
O2 0.00252 0.00262 -0.00255
O3 -0.00956 -0.01826 0.00327
O4 0.00478 0.00050 -0.00545
O5 0.00155 0.00507 0.00515
O6 0.00052 -0.00491 0.00363
O7 0.02143 -0.00567 -0.01631
O8 -0.01804 -0.00306 0.00963
O9 -0.00460 0.00120 -0.00472
O10 -0.02090 -0.00496 -0.00219
O11 0.00021 -0.00203 -0.00423
O12 0.03025 0.00354 0.12424
O13 -0.01057 -0.01843 -0.01939
O14 0.02024 -0.00762 0.02889
O15 0.00157 -0.00010 -0.00411
Ca1 -0.00381 -0.00074 -0.00450
Ti1 -0.01353 0.00037 0.00725
Ti2 -0.00951 0.00127 -0.05075
V1 0.00163 0.03947 -0.05868
V2 0.00620 -0.00152 0.02345
V3 -0.00284 0.00076 0.00636
V4 0.01297 -0.00088 -0.01231

O12 moved by 0.00491 -0.00461 0.01340
O1 0.00993 -0.01051 0.02182
O2 -0.00194 -0.00217 0.00244
O3 0.00917 0.01887 -0.00371
O4 -0.00618 0.00068 0.00890
O5 -0.00119 -0.00250 -0.00095
O6 -0.00087 0.00048 -0.00173
O7 -0.02090 0.00683 0.01602
O8 0.01887 0.00427 -0.01292
O9 0.01166 0.00223 0.01269
O10 0.01355 0.00835 -0.00568
O11 -0.00104 0.00265 0.00375
O12 -0.02855 0.00105 -0.12125
O13 0.01073 0.01391 0.01725
O14 -0.01918 0.00795 -0.02799
O15 -0.00113 0.00004 0.00425
Ca1 0.00331 -0.00608 0.00491
Ti1 0.00945 -0.00175 -0.00692
Ti2 0.01243 -0.00478 0.04767
V1 -0.00253 -0.04079 0.05680
V2 -0.00712 0.00102 -0.02127
V3 0.00321 -0.00027 -0.00411
V4 -0.01166 0.00051 0.01006

Ca1 moved by -0.01414 0.00500 -0.00004
O1 -0.00138 0.00219 -0.00326
O2 -0.00708 -0.00083 -0.00424
O3 -0.00750 0.00305 -0.01280
O4 0.02248 -0.00013 -0.00630
O5 -0.00060 0.00108 0.00118
O6 -0.00125 -0.00221 -0.00031
O7 0.01265 0.00129 -0.00970
O8 0.02850 0.00141 -0.01159
O9 -0.00291 0.00174 0.00278
O10 -0.00978 0.00485 -0.00736
O11 -0.00780 -0.00322 -0.01016
O12 -0.01095 -0.00820 -0.00379
O13 -0.00122 -0.00272 -0.00265
O14 -0.00503 0.00871 -0.01471
O15 -0.00962 0.00443 -0.00022
Ca1 0.08135 -0.02976 -0.00738
Ti1 0.00522 0.00088 0.02542
Ti2 0.01175 -0.01030 0.02160
V1 -0.03324 0.02736 0.03056
V2 -0.01877 -0.00082 -0.00040
V3 -0.02115 0.00065 0.01701
V4 -0.02370 0.00053 -0.00369

Ca1 moved by 0.01414 -0.00500 0.00004
O1 0.00110 0.00029 -0.00085
O2 0.00741 0.00101 0.00421
O3 0.00807 -0.00381 0.01308
O4 -0.02406 0.00131 0.00976
O5 0.00093 0.00139 0.00292
O6 0.00087 -0.00211 0.00213
O7 -0.01268 -0.00003 0.00968
O8 -0.02699 -0.00018 0.00814
O9 0.01032 0.00179 0.00551
O10 0.00228 -0.00130 -0.00130
O11 0.00679 0.00387 0.00979
O12 0.01060 0.00839 0.00355
O13 0.00160 -0.00156 0.00086
O14 0.00627 -0.00827 0.01510
O15 0.00949 -0.00381 0.00114
Ca1 -0.08221 0.02474 0.00733
Ti1 -0.00901 -0.00236 -0.02521
Ti2 -0.00803 0.00896 -0.02172
V1 0.03301 -0.02780 -0.03327
V2 0.01767 0.00041 0.00243
V3 0.02180 -0.00002 -0.01480
V4 0.02477 -0.00093 0.00154

Ca1 moved by -0.00491 0.00461 -0.01340
O1 0.00274 -0.00961 0.00989
O2 -0.00087 0.00118 -0.01909
O3 -0.00152 0.00113 -0.02712
O4 0.00308 -0.00002 -0.00080
O5 0.00354 0.01290 0.01437
O6 0.00276 -0.01410 0.01175
O7 -0.00397 0.00124 0.00557
O8 0.00894 0.00132 -0.00615
O9 0.00809 0.00067 -0.00550
O10 0.00044 0.00614 -0.01723
O11 -0.00947 -0.00389 -0.00194
O12 -0.00334 -0.00420 -0.00756
O13 0.00276 0.00912 0.00941
O14 -0.00701 0.00911 -0.00656
O15 -0.00193 0.00052 -0.00432
Ca1 0.02101 -0.02876 0.11526
Ti1 0.00617 -0.01404 -0.03960
Ti2 0.01302 0.00536 -0.04349
V1 -0.00051 0.01182 0.03355
V2 -0.02492 -0.00451 -0.01895
V3 0.01089 0.01436 0.02068
V4 -0.02991 0.00425 -0.02216

Ca1 moved by 0.00491 -0.00461 0.01340
O1 -0.00307 0.01215 -0.01403
O2 0.00132 -0.00090 0.01921
O3 0.00165 -0.00140 0.02722
O4 -0.00485 0.00123 0.00445
O5 -0.00314 -0.01033 -0.01018
O6 -0.00308 0.00965 -0.00986
O7 0.00392 0.00002 -0.00557
O8 -0.00724 -0.00007 0.00249
O9 -0.00001 0.00330 0.01542
O10 -0.00872 -0.00211 0.00676
O11 0.00851 0.00450 0.00221
O12 0.00319 0.00454 0.00691
O13 -0.00243 -0.01346 -0.01121
O14 0.00795 -0.00839 0.00665
O15 0.00235 -0.00052 0.00466
Ca1 -0.02132 0.02140 -0.11441
Ti1 -0.01046 0.01279 0.03997
Ti2 -0.00874 -0.00671 0.04280
V1 -0.00024 -0.01122 -0.03551
V2 0.02430 0.00412 0.02097
V3 -0.01031 -0.01402 -0.01889
V4 0.03039 -0.00460 0.01998

Ti1 moved by 0.00000 -0.01500 0.00000
O1 -0.00370 0.00864 -0.00794
O2 -0.00225 0.00152 0.01191
O3 -0.00257 0.00249 0.00391
O4 0.01247 0.00244 -0.00289
O5 -0.00658 0.00810 0.04331
O6 0.00883 0.04460 0.00009
O7 0.00995 -0.01578 -0.00620
O8 -0.00620 0.00370 0.00535
O9 -0.00338 -0.00628 0.00199
O10 0.00628 0.00276 0.00049
O11 0.02408 0.01964 0.02218
O12 -0.00114 0.00010 0.00161
O13 0.00125 -0.00839 -0.00597
O14 0.00057 -0.00103 0.00138
O15 -0.01826 0.03947 -0.01057
Ca1 0.00614 0.00885 -0.01313
Ti1 -0.01282 0.19129 0.02384
Ti2 0.01130 -0.00044 0.00042
V1 0.00489 -0.00291 -0.00652
V2 -0.00245 0.00368 0.01326
V3 -0.01627 -0.13221 -0.03041
V4 -0.01016 -0.17026 -0.04609

Ti1 moved by 0.00000 0.01500 0.00000
O1 0.00319 -0.00581 0.00364
O2 0.00285 -0.00099 -0.01186
O3 0.00196 -0.00198 -0.00377
O4 -0.01363 -0.00122 0.00630
O5 0.00981 0.00062 -0.03600
O6 -0.00780 -0.05050 0.00422
O7 -0.01009 0.01667 0.00638
O8 0.00801 -0.00249 -0.00918
O9 0.00943 0.00971 0.00645
O10 -0.01383 0.00063 -0.00852
O11 -0.02568 -0.02277 -0.02487
O12 0.00068 0.00008 -0.00144
O13 -0.00111 0.00377 0.00398
O14 0.00031 0.00144 -0.00067
O15 0.01813 -0.03800 0.00951
Ca1 -0.00586 -0.01517 0.01303
Ti1 0.00618 -0.19449 -0.02667
Ti2 -0.00541 -0.00075 -0.00167
V1 -0.00579 0.00329 0.00424
V2 0.00129 -0.00407 -0.01084
V3 0.01560 0.13114 0.03137
V4 0.01174 0.17088 0.04637

Ti1 moved by -0.01414 0.00500 -0.00004
O1 0.02704 -0.04051 0.02789
O2 -0.00080 -0.00452 0.00920
O3 0.00007 -0.00330 -0.00763
O4 0.02724 -0.00159 -0.01138
O5 -0.02358 -0.01939 -0.01213
O6 -0.03159 -0.01930 -0.01411
O7 -0.10390 0.02787 0.04379
O8 -0.03108 -0.00358 0.01698
O9 0.06411 0.00955 0.01938
O10 0.03948 -0.00044 -0.00003
O11 -0.02226 -0.00756 -0.00675
O12 0.00149 -0.01330 -0.01775
O13 0.02479 0.03965 0.02627
O14 0.00004 0.01795 -0.01548
O15 -0.00847 -0.01576 -0.00240
Ca1 0.00634 -0.00335 0.01121
Ti1 0.31222 -0.07394 -0.03152
Ti2 -0.16297 -0.00871 0.05546
V1 0.02598 0.00533 0.01344
V2 -0.10966 -0.01245 -0.04074
V3 -0.02263 0.05303 -0.01202
V4 -0.01184 0.07430 -0.05165

Ti1 moved by 0.01414 -0.00500 0.00004
O1 -0.02733 0.04322 -0.03232
O2 0.00143 0.00504 -0.00949
O3 -0.00060 0.00384 0.00784
O4 -0.02948 0.00282 0.01534
O5 0.02305 0.02152 0.01638
O6 0.03145 0.01430 0.01815
O7 0.08789 -0.02574 -0.03485
O8 0.03246 0.00487 -0.02050
O9 -0.05538 -0.00635 -0.01289
O10 -0.04639 0.00398 -0.00799
O11 0.02139 0.00894 0.00690
O12 -0.00181 0.01331 0.01760
O13 -0.02441 -0.04419 -0.02839
O14 0.00096 -0.01731 0.01587
O15 0.00797 0.01677 0.00154
Ca1 -0.00675 -0.00318 -0.01128
Ti1 -0.30067 0.07249 0.02170
Ti2 0.16578 0.00716 -0.05480
V1 -0.02644 -0.00490 -0.01564
V2 0.11058 0.01222 0.04288
V3 0.02373 -0.05251 0.01422
V4 0.01257 -0.07630 0.04975

Ti1 moved by -0.00491 0.00461 -0.01340
O1 -0.00018 0.01795 -0.02154
O2 -0.00828 -0.01195 0.03722
O3 -0.00922 0.00560 0.01546
O4 0.05053 -0.00251 -0.02001
O5 -0.02516 -0.04652 -0.04052
O6 -0.03431 -0.01873 -0.04790
O7 0.01150 0.00398 -0.03101
O8 -0.04462 -0.00499 0.03153
O9 -0.00532 0.00263 -0.01533
O10 0.04878 -0.00374 0.01400
O11 -0.01315 -0.02550 -0.03448
O12 -0.00335 -0.00361 0.00245
O13 -0.00127 -0.02166 -0.01883
O14 -0.00342 0.00218 -0.00014
O15 0.00127 -0.02130 -0.04878
Ca1 0.02372 -0.01063 -0.04347
Ti1 0.08692 -0.03902 0.29020
Ti2 -0.00345 -0.00437 0.02770
V1 0.03402 -0.00015 -0.02049
V2 -0.02003 0.00608 0.04886
V3 -0.05853 0.07739 -0.04031
V4 -0.02648 0.09885 -0.08459

Ti1 moved by 0.00491 -0.00461 0.01340
O1 -0.00034 -0.01515 0.01726
O2 0.00878 0.01241 -0.03745
O3 0.00860 -0.00509 -0.01529
O4 -0.05143 0.00358 0.02319
O5 0.02553 0.05008 0.04465
O6 0.03875 0.00838 0.05810
O7 -0.01121 -0.00292 0.03054
O8 0.04638 0.00637 -0.03513
O9 0.01145 0.00082 0.02377
O10 -0.05600 0.00727 -0.02177
O11 0.01228 0.02543 0.03400
O12 0.00286 0.00372 -0.00232
O13 0.00148 0.01709 0.01689
O14 0.00433 -0.00176 0.00085
O15 -0.00287 0.02459 0.04149
Ca1 -0.02327 0.00381 0.04296
Ti1 -0.09383 0.04098 -0.29014
Ti2 0.00890 0.00307 -0.02875
V1 -0.03483 0.00055 0.01815
V2 0.01878 -0.00640 -0.04636
V3 0.05815 -0.07474 0.04241
V4 0.02752 -0.10213 0.08299

V1 moved by 0.00000 -0.01500 0.00000
O1 0.00212 -0.00072 0.00625
O2 -0.00209 -0.00074 0.00103
O3 0.03173 -0.10605 -0.12065
O4 -0.00118 0.00286 0.00126
O5 -0.00066 0.00107 0.00274
O6 0.00002 -0.00156 0.00061
O7 -0.00473 0.01155 0.00671
O8 -0.00199 -0.03691 -0.00612
O9 0.00295 0.00283 0.00387
O10 0.00215 0.01076 -0.00115
O11 -0.00104 0.00250 0.00086
O12 -0.09493 -0.24430 -0.00504
O13 0.00096 0.00336 -0.00237
O14 0.09058 -0.16007 0.08826
O15 0.00066 -0.00128 -0.00027
Ca1 0.01392 -0.04517 -0.00640
Ti1 0.00250 -0.00379 -0.00282
Ti2 -0.00788 -0.13298 -0.03701
V1 -0.02887 0.69175 0.06842
V2 -0.00002 0.00648 0.00034
V3 0.00144 0.00086 0.00047
V4 -0.00568 -0.00048 0.00105

V1 moved by 0.00000 0.01500 0.00000
O1 -0.00232 0.00334 -0.01018
O2 0.00264 0.00120 -0.00112
O3 -0.03433 0.10471 0.12115
O4 -0.00039 -0.00166 0.00217
O5 0.00091 0.00121 0.00123
O6 -0.00052 -0.00246 0.00106
O7 0.00487 -0.01016 -0.00660
O8 0.00280 0.03770 0.00167
O9 0.00424 0.00061 0.00402
O10 -0.00888 -0.00724 -0.00659
O11 0.00012 -0.00185 -0.00136
O12 0.08350 0.22288 0.00045
O13 -0.00061 -0.00782 0.00047
O14 -0.09940 0.17278 -0.09830
O15 -0.00024 0.00119 0.00036
Ca1 -0.01501 0.03853 0.00719
Ti1 -0.00617 0.00241 0.00326
Ti2 0.01077 0.13040 0.03585
V1 0.05354 -0.67854 -0.05543
V2 -0.00104 -0.00674 0.00159
V3 -0.00079 -0.00033 0.00173
V4 0.00627 -0.00017 -0.00262

V1 moved by -0.01414 0.00500 -0.00004
O1 0.00454 -0.00522 0.00451
O2 0.01298 0.00075 -0.00347
O3 -0.09980 0.06681 0.14935
O4 -0.00691 -0.00036 0.00914
O5 -0.00465 -0.02245 -0.02492
O6 -0.00555 0.02465 -0.02310
O7 -0.03005 -0.00651 0.01579
O8 -0.18346 0.01786 -0.02935
O9 0.01105 0.00089 -0.00200
O10 0.04614 -0.00544 0.00782
O11 -0.00126 -0.00479 -0.00686
O12 -0.05349 -0.02535 -0.00245
O13 0.00566 0.00104 0.00819
O14 -0.13909 0.15492 -0.09837
O15 0.00113 0.00284 -0.00425
Ca1 -0.03209 0.02756 0.01810
Ti1 0.02446 0.00536 0.02884
Ti2 -0.02312 0.05839 -0.04390
V1 0.57727 -0.27494 -0.07207
V2 -0.00162 -0.00184 -0.00973
V3 -0.00457 -0.00107 0.00339
V4 -0.09760 -0.01312 0.07534

V1 moved by 0.01414 -0.00500 0.00004
O1 -0.00496 0.00809 -0.00879
O2 -0.01223 -0.00019 0.00295
O3 0.10193 -0.06512 -0.14692
O4 0.00581 0.00159 -0.00584
O5 0.00488 0.02500 0.02924
O6 0.00511 -0.02913 0.02518
O7 0.03068 0.00777 -0.01608
O8 0.20450 -0.01552 0.02355
O9 -0.00402 0.00261 0.01017
O10 -0.05361 0.00879 -0.01573
O11 0.00036 0.00533 0.00634
O12 0.05452 0.02567 0.00137
O13 -0.00543 -0.00567 -0.01014
O14 0.13545 -0.14218 0.08943
O15 -0.00079 -0.00281 0.00435
Ca1 0.03212 -0.03319 -0.01761
Ti1 -0.02855 -0.00675 -0.02870
Ti2 0.02748 -0.05961 0.04469
V1 -0.59888 0.25937 0.08019
V2 0.00043 0.00141 0.01174
V3 0.00487 0.00144 -0.00071
V4 0.10032 0.01306 -0.07865

V1 moved by -0.00491 0.00461 -0.01340
O1 0.00875 -0.01219 0.01420
O2 0.00018 0.00050 -0.00282
O3 0.05706 -0.05692 -0.40475
O4 -0.00120 0.00083 0.01218
O5 -0.00381 -0.00230 -0.00094
O6 -0.00385 0.00484 -0.00388
O7 -0.02071 -0.00377 0.01709
O8 -0.04779 0.01062 -0.05104
O9 0.00979 0.00405 0.01562
O10 0.01664 -0.00442 -0.00116
O11 -0.00241 0.00383 0.00496
O12 -0.01845 -0.01767 -0.07047
O13 0.00831 0.00392 0.01851
O14 -0.14153 0.19633 -0.19818
O15 -0.00102 -0.00256 0.00567
Ca1 0.00856 -0.00595 0.02632
Ti1 0.01859 -0.00270 -0.01441
Ti2 -0.02722 0.07313 -0.05078
V1 0.16747 -0.18377 0.71235
V2 -0.01333 -0.00212 -0.03804
V3 0.00026 0.00025 -0.00323
V4 -0.01432 -0.00395 0.01282

V1 moved by 0.00491 -0.00461 0.01340
O1 -0.00895 0.01496 -0.01826
O2 0.00038 -0.00005 0.00283
O3 -0.06606 0.06661 0.42330
O4 -0.00056 0.00041 -0.00867
O5 0.00403 0.00437 0.00459
O6 0.00335 -0.00884 0.00543
O7 0.02084 0.00492 -0.01730
O8 0.05018 -0.00830 0.04647
O9 -0.00240 -0.00060 -0.00775
O10 -0.02368 0.00769 -0.00686
O11 0.00153 -0.00329 -0.00550
O12 0.01744 0.01827 0.07024
O13 -0.00798 -0.00850 -0.02046
O14 0.13088 -0.17683 0.18714
O15 0.00143 0.00256 -0.00558
Ca1 -0.00879 -0.00020 -0.02639
Ti1 -0.02242 0.00152 0.01525
Ti2 0.03092 -0.07341 0.05146
V1 -0.14774 0.15335 -0.72135
V2 0.01222 0.00167 0.03996
V3 0.00045 0.00022 0.00528
V4 0.01491 0.00344 -0.01381

V2 moved by 0.00000 -0.01500 0.00000
O1 0.01252 -0.14506 0.14814
O2 -0.00105 -0.00070 0.00208
O3 -0.00140 0.00547 0.00339
O4 0.01185 -0.04433 -0.01992
O5 -0.00192 0.00084 0.00156
O6 0.00143 0.00095 -0.00145
O7 0.01328 0.01261 -0.00250
O8 0.00067 0.00065 -0.00177
O9 -0.02471 -0.05103 -0.00812
O10 -0.00725 0.00954 0.00023
O11 -0.00223 -0.00425 -0.00452
O12 -0.00187 0.00373 0.00047
O13 0.00274 -0.27918 -0.07805
O14 0.00621 -0.00467 0.00956
O15 0.00116 0.00266 -0.00044
Ca1 -0.00070 -0.00337 -0.00454
Ti1 -0.01339 0.00314 0.01248
Ti2 -0.01740 -0.17066 -0.04619
V1 0.00041 0.00670 -0.00128
V2 0.00412 0.66540 -0.00787
V3 0.01408 0.00009 0.00016
V4 0.00342 -0.00855 -0.00139

V2 moved by 0.00000 0.01500 0.00000
O1 -0.00989 0.13870 -0.13858
O2 0.00164 0.00121 -0.00231
O3 0.00094 -0.00499 -0.00290
O4 -0.01311 0.04652 0.02470
O5 0.00243 0.00177 0.00256
O6 -0.00168 -0.00543 0.00337
O7 -0.01343 -0.01137 0.00233
O8 0.00078 0.00058 -0.00179
O9 0.03240 0.05568 0.01793
O10 0.00004 -0.00613 -0.00835
O11 0.00141 0.00502 0.00419
O12 0.00158 -0.00349 -0.00043
O13 0.00089 0.30138 0.09069
O14 -0.00538 0.00513 -0.00923
O15 -0.00087 -0.00278 0.00062
Ca1 0.00070 -0.00302 0.00472
Ti1 0.01010 -0.00462 -0.01276
Ti2 0.02145 0.17051 0.04721
V1 -0.00082 -0.00652 -0.00112
V2 -0.01281 -0.68677 -0.02247
V3 -0.01380 0.00039 0.00200
V4 -0.00260 0.00820 -0.00033

V2 moved by -0.01414 0.00500 -0.00004
O1 -0.05598 0.07107 -0.08635
O2 0.00917 0.00705 -0.01313
O3 -0.00398 0.00340 0.01118
O4 -0.11153 0.03396 0.11476
O5 0.00735 -0.00742 -0.00729
O6 0.00469 0.00547 -0.00756
O7 0.02279 -0.00443 -0.00900
O8 0.00448 0.00145 -0.00861
O9 -0.33089 -0.01173 -0.11507
O10 -0.01138 -0.00172 -0.00558
O11 0.02849 0.02691 0.01413
O12 0.00165 0.00027 0.00704
O13 -0.05284 0.06398 0.01386
O14 0.00097 -0.00316 0.00493
O15 0.02659 -0.02690 0.01238
Ca1 -0.02104 -0.01177 -0.01991
Ti1 -0.10958 -0.00375 0.01594
Ti2 -0.00818 0.06651 -0.01167
V1 -0.00139 -0.00147 -0.01434
V2 0.70341 -0.21346 0.06415
V3 -0.10517 0.00593 0.02069
V4 0.00233 -0.00022 0.01948

V2 moved by 0.01414 -0.00500 0.00004
O1 0.05496 -0.07169 0.08524
O2 -0.00857 -0.00653 0.01303
O3 0.00334 -0.00281 -0.01076
O4 0.11760 -0.03405 -0.12153
O5 -0.00682 0.00963 0.01107
O6 -0.00494 -0.00965 0.00920
O7 -0.02192 0.00576 0.00858
O8 -0.00285 -0.00022 0.00499
O9 0.31285 0.01118 0.11205
O10 0.00384 0.00520 -0.00231
O11 -0.02921 -0.02611 -0.01443
O12 -0.00200 -0.00010 -0.00687
O13 0.05375 -0.06754 -0.01552
O14 0.00011 0.00342 -0.00406
O15 -0.02593 0.02662 -0.01218
Ca1 0.02085 0.00513 0.01937
Ti1 0.10438 0.00230 -0.01502
Ti2 0.01079 -0.06809 0.01009
V1 0.00072 0.00198 0.01182
V2 -0.68565 0.22111 -0.04259
V3 0.10573 -0.00543 -0.01916
V4 -0.00106 -0.00013 -0.02098

V2 moved by -0.00491 0.00461 -0.01340
O1 -0.04690 0.17637 -0.25614
O2 -0.00242 -0.00259 0.01345
O3 -0.00422 0.00646 0.02340
O4 0.03475 -0.00080 -0.12105
O5 -0.00010 -0.00830 -0.00956
O6 -0.00236 0.00371 -0.00901
O7 0.06259 -0.00834 -0.02531
O8 0.00060 -0.00010 0.00231
O9 -0.20635 -0.00360 -0.12910
O10 -0.02090 -0.00336 0.00736
O11 0.00130 -0.00578 -0.01133
O12 0.00947 0.00584 0.02367
O13 -0.02800 -0.06313 -0.07757
O14 0.00834 -0.01655 0.01952
O15 0.00083 0.00802 -0.00979
Ca1 -0.00919 -0.00782 -0.02579
Ti1 -0.07275 0.00821 0.06743
Ti2 -0.06024 0.09591 -0.07011
V1 -0.01086 -0.00220 -0.04104
V2 0.29267 -0.18437 0.63301
V3 0.03422 0.00059 -0.00485
V4 0.01951 0.00179 0.00053

V2 moved by 0.00491 -0.00461 0.01340
O1 0.05066 -0.19583 0.27357
O2 0.00303 0.00315 -0.01373
O3 0.00370 -0.00598 -0.02310
O4 -0.03285 0.00027 0.12269
O5 0.00046 0.01094 0.01378
O6 0.00218 -0.00808 0.01090
O7 -0.06255 0.00983 0.02522
O8 0.00068 0.00130 -0.00578
O9 0.20184 0.00417 0.13554
O10 0.01376 0.00693 -0.01527
O11 -0.00210 0.00651 0.01097
O12 -0.00989 -0.00562 -0.02364
O13 0.02819 0.05812 0.07577
O14 -0.00744 0.01690 -0.01905
O15 -0.00018 -0.00828 0.01000
Ca1 0.00881 0.00119 0.02570
Ti1 0.06894 -0.00972 -0.06737
Ti2 0.06375 -0.09868 0.06960
V1 0.01065 0.00265 0.03880
V2 -0.28890 0.21267 -0.64912
V3 -0.03423 -0.00014 0.00711
V4 -0.01852 -0.00234 -0.00258
```

### The modes' shifts

Each relaxed mode's eigenvector was applied to the two cells' dynamical matrices, which gives its frequency in each to first order and keeps the modes paired. The bulk modulus from the two cells is 1.0851/0.02400 = 45.2 GPa. For the highest mode the slope is (1033.43 − 1027.29)/1.0851 = 5.66 cm⁻¹ per GPa, and its Grüneisen parameter, the modulus times the slope over the frequency, is 45.2 × 5.66/1030.5 = 0.25. An error bar is half the difference between the slopes from squeezing and from stretching, so it holds both the noise and the curvature.

| cm⁻¹ | Symmetry | Squeezed | Stretched | Slope (cm⁻¹ per GPa) | Grüneisen parameter | Kinetic energy and motion |
| --- | --- | --- | --- | --- | --- | --- |
| 82.97 | B | 82.31 | 83.77 | -1.34 ± 0.14 | -0.73 | O 56%, V 27%, Ti 17% |
| 88.25 | A | 86.66 | 90.17 | -3.23 ± 0.32 | -1.65 | O 87% |
| 97.14 | B | 95.42 | 98.98 | -3.28 ± 0.13 | -1.53 | O 75%, V 17% |
| 102.96 | A | 104.07 | 102.34 | 1.59 ± 0.44 | 0.70 | O 67%, V 29% |
| 113.36 | A | 113.58 | 113.34 | 0.22 ± 0.20 | 0.09 | O 44%, V 36% |
| 126.26 | A | 127.43 | 125.15 | 2.10 ± 0.04 | 0.75 | O 60%, V 36% |
| 129.40 | B | 131.53 | 127.62 | 3.61 ± 0.31 | 1.26 | O 63%, Ti 17% |
| 131.36 | B | 132.70 | 130.30 | 2.21 ± 0.26 | 0.76 | O 67%, V 25% |
| 144.17 | B | 146.52 | 142.12 | 4.05 ± 0.26 | 1.27 | O 45%, Ti 33%, Ca 16% |
| 150.71 | A | 151.45 | 150.50 | 0.87 ± 0.50 | 0.26 | O 85% |
| 157.13 | A | 158.18 | 156.13 | 1.89 ± 0.04 | 0.54 | O 36%, Ca 31%, V 19% |
| 165.94 | B | 167.52 | 164.57 | 2.71 ± 0.18 | 0.74 | O 78% |
| 180.97 | A | 182.09 | 179.99 | 1.93 ± 0.12 | 0.48 | O 70% |
| 186.48 | B | 185.73 | 187.21 | -1.36 ± 0.01 | -0.33 | O 67%, V 16% |
| 206.72 | B | 210.70 | 202.80 | 7.27 ± 0.02 | 1.59 | O 37%, Ca 33%, Ti 16% |
| 214.25 | B | 214.25 | 214.28 | -0.02 ± 0.04 | -0.01 | Ti 49%, O 45% |
| 214.79 | A | 214.88 | 214.79 | 0.08 ± 0.08 | 0.02 | O 75% |
| 221.88 | A | 222.67 | 221.26 | 1.30 ± 0.16 | 0.27 | O 81% |
| 225.28 | B | 229.46 | 221.19 | 7.62 ± 0.03 | 1.53 | O 49%, Ca 39% |
| 241.52 | B | 243.87 | 239.30 | 4.21 ± 0.10 | 0.79 | O 70%, Ca 20% |
| 246.91 | A | 246.30 | 247.44 | -1.05 ± 0.06 | -0.19 | O 55%, Ti 31% |
| 251.09 | A | 251.93 | 250.33 | 1.48 ± 0.08 | 0.27 | O 65%, V 18% |
| 257.68 | B | 260.00 | 255.37 | 4.27 ± 0.02 | 0.75 | O 66%, V 25% |
| 264.16 | A | 266.11 | 262.19 | 3.61 ± 0.03 | 0.62 | O 61%, V 26% |
| 276.60 | A | 276.84 | 276.36 | 0.44 ± 0.01 | 0.07 | O 74%, Ti 15% |
| 279.57 | B | 281.23 | 278.05 | 2.93 ± 0.13 | 0.47 | O 68%, V 18% |
| 297.79 | B | 300.71 | 295.08 | 5.19 ± 0.18 | 0.79 | O 64%, V 19% |
| 307.79 | A | 308.58 | 307.10 | 1.37 ± 0.09 | 0.20 | O 61%, V 28% |
| 319.10 | A | 318.38 | 319.93 | -1.42 ± 0.12 | -0.20 | O 81% |
| 322.58 | B | 322.76 | 322.56 | 0.19 ± 0.15 | 0.03 | O 90% |
| 335.80 | B | 336.84 | 334.87 | 1.81 ± 0.10 | 0.24 | O 72%, V 25% |
| 340.80 | A | 344.39 | 337.39 | 6.45 ± 0.15 | 0.86 | O 69%, Ti 22% |
| 345.27 | B | 350.56 | 340.34 | 9.42 ± 0.28 | 1.23 | O 87% |
| 355.88 | A | 357.48 | 354.39 | 2.84 ± 0.08 | 0.36 | O 92% |
| 357.12 | A | 359.23 | 355.11 | 3.79 ± 0.08 | 0.48 | O 74%, V 17% |
| 357.35 | B | 360.28 | 354.49 | 5.34 ± 0.04 | 0.68 | O 86% |
| 366.83 | B | 367.15 | 366.58 | 0.52 ± 0.06 | 0.06 | O 80% |
| 376.40 | B | 379.03 | 373.90 | 4.73 ± 0.10 | 0.57 | O 69%, V 25% |
| 384.04 | A | 387.34 | 380.90 | 5.93 ± 0.11 | 0.70 | O 81% |
| 411.27 | B | 411.89 | 410.67 | 1.13 ± 0.02 | 0.12 | O 64%, Ti 24% |
| 416.67 | A | 420.74 | 412.70 | 7.41 ± 0.05 | 0.80 | O 76% |
| 423.05 | B | 426.36 | 419.73 | 6.11 ± 0.04 | 0.65 | O 77%, Ti 16% |
| 423.08 | A | 425.54 | 420.65 | 4.50 ± 0.02 | 0.48 | O 86% |
| 430.36 | A | 431.66 | 429.00 | 2.45 ± 0.07 | 0.26 | O 80% |
| 434.15 | B | 436.35 | 431.92 | 4.08 ± 0.06 | 0.43 | O 80% |
| 457.73 | A | 460.93 | 454.53 | 5.90 ± 0.03 | 0.58 | Ti 65%, O 34% |
| 559.27 | B | 562.84 | 555.63 | 6.64 ± 0.10 | 0.54 | V 51%, O 44% |
| 572.60 | A | 575.79 | 569.37 | 5.92 ± 0.07 | 0.47 | V 52%, O 46% |
| 655.20 | B | 660.96 | 649.21 | 10.82 ± 0.27 | 0.75 | O 82%, V 16%; stretches V–O |
| 714.92 | A | 718.51 | 711.10 | 6.83 ± 0.26 | 0.43 | O 68%, V 29%; stretches V–O |
| 724.16 | B | 727.05 | 721.12 | 5.46 ± 0.17 | 0.34 | O 64%, V 34%; stretches V–O |
| 736.11 | A | 737.32 | 734.63 | 2.47 ± 0.27 | 0.15 | O 64%, V 34%; stretches V–O |
| 753.82 | A | 759.18 | 748.04 | 10.27 ± 0.45 | 0.62 | O 64%, V 34%; stretches V–O |
| 754.08 | B | 755.62 | 752.18 | 3.17 ± 0.36 | 0.19 | O 67%, V 32%; stretches V–O |
| 760.42 | B | 765.09 | 755.32 | 9.01 ± 0.44 | 0.54 | O 65%, V 34%; stretches V–O |
| 835.70 | A | 838.57 | 832.41 | 5.68 ± 0.43 | 0.31 | O 66%, V 31%; stretches V–O |
| 862.36 | B | 863.71 | 860.71 | 2.77 ± 0.30 | 0.15 | O 82%, V 17%; stretches V–O |
| 913.22 | A | 912.78 | 913.33 | -0.50 ± 0.31 | -0.02 | O 88%; stretches V–O |
| 938.38 | B | 941.41 | 934.94 | 5.96 ± 0.41 | 0.29 | O 92%; stretches V–O |
| 985.44 | B | 987.25 | 983.45 | 3.50 ± 0.19 | 0.16 | O 84%, V 15%; stretches V–O |
| 987.05 | A | 990.10 | 983.66 | 5.94 ± 0.35 | 0.27 | O 89%; stretches V–O |
| 990.20 | A | 991.30 | 988.96 | 2.15 ± 0.15 | 0.10 | O 80%, V 20%; stretches V–O |
| 1030.52 | B | 1033.43 | 1027.29 | 5.66 ± 0.32 | 0.25 | O 81%, V 16%; stretches V–O |

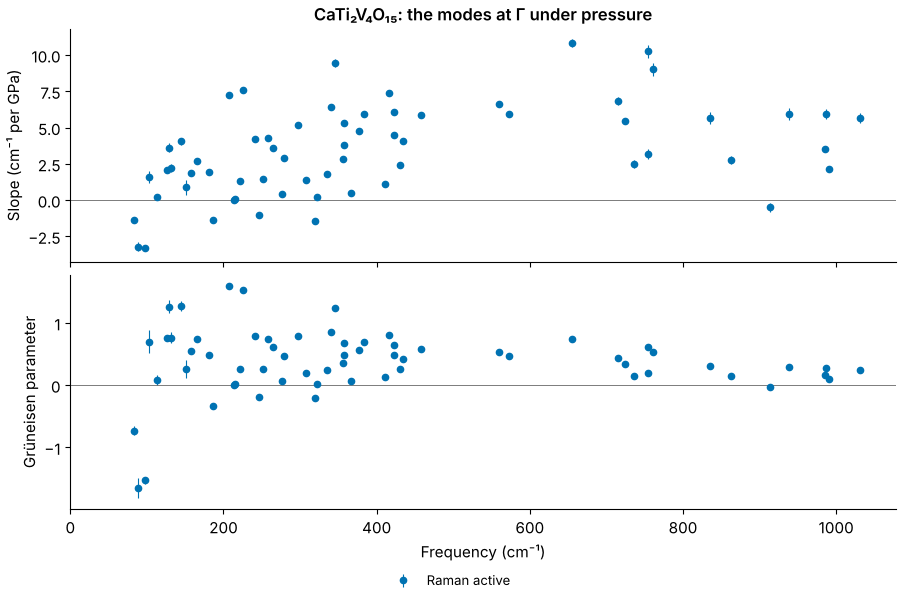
The slope with pressure (top) and the Grüneisen parameter (bottom) of each mode at Γ of polymorph S12 of CaTi2V4O15. An error bar is half the difference between the slopes from squeezing and from stretching.

The error bars are numerical, and rounded up. They leave out the functional's own error, which is usually the larger, and all effects of temperature.

```
Our DFT code, r²SCAN+rVV10, the forces in the squeezed cell: 22 atoms (C2 at rest), 5×3×3 k-points, 500 eV, 3 s (median of 69 runs) on one NVIDIA H100 GPU
Our DFT code, r²SCAN+rVV10, the forces in the stretched cell: 22 atoms (C2 at rest), 5×3×3 k-points, 500 eV, 4 s (median of 69 runs) on one NVIDIA H100 GPU
```

## Optical properties of CaTi2V4O15 in polymorph S12

It is one ordered structure, in space group C2.

#### Set-up

The cell has 22 atoms, and these vectors in Å, which fix the axes x, y and z and all fractional coordinates: a₁ = (0.0000, -5.3401, 0.0000); a₂ = (-7.5638, 2.6700, 0.0062); a₃ = (-2.8384, 2.6700, -7.7255). The ground state is that of r²SCAN+rVV10 in VASP, at 600 eV on a 5×3×3 mesh, with 176 valence electrons.

```
       N       E                     dE             d eps       ncg     rms          rms(c)
DAV:   1    -0.254592127389E+03   -0.25459E+03   -0.44416E+00  9160   0.248E+01    0.299E+00
DAV:   2    -0.254540191817E+03    0.51936E-01   -0.11998E+00  9176   0.211E+01    0.262E+00
DAV:   3    -0.254449818208E+03    0.90374E-01   -0.29022E-01  9144   0.115E+01    0.897E-01
DAV:   4    -0.254453091941E+03   -0.32737E-02   -0.62381E-02  9600   0.246E+00    0.548E-01
DAV:   5    -0.254453418675E+03   -0.32673E-03   -0.11605E-02  9872   0.101E+00    0.356E-01
DAV:   6    -0.254453806863E+03   -0.38819E-03   -0.37285E-03  9584   0.549E-01    0.113E-01
DAV:   7    -0.254453863095E+03   -0.56231E-04   -0.11406E-03  9336   0.338E-01    0.516E-02
DAV:   8    -0.254453881446E+03   -0.18351E-04   -0.32171E-04  8080   0.196E-01    0.198E-02
DAV:   9    -0.254453887507E+03   -0.60611E-05   -0.10494E-04  6560   0.113E-01    0.148E-02
DAV:  10    -0.254453888494E+03   -0.98678E-06   -0.34853E-05  4968   0.574E-02
   1 F= -.25445389E+03 E0= -.25445389E+03  d E =-.324752E-50
```

Its density was then held while many empty bands were found on other meshes. ε₂ is the sum of the squared dipoles of all the vertical transitions at each energy, integrated by tetrahedra, and ε₁ follows from it by the Kramers–Kronig relation. This treats electrons and holes as independent, so it has no excitons, no local fields and no transitions that need a phonon. These are the optical run's main settings.

```
ENCUT = 600
NBANDS = 189
ISMEAR = -5
SIGMA = 0.03
METAGGA = R2SCAN
LUSE_VDW = True
BPARAM = 11.95
CPARAM = 0.0093
ICHARG = 11
LOPTICS = True
OMEGAMAX = 120
NEDOS = 12001
CSHIFT = 1e-06
```

#### Convergence

On the 4×3×3 mesh VASP's real part begins with the static tensor:

```
  frequency dependent      REAL DIELECTRIC FUNCTION (independent particle, no local field effects) density-density
     E(ev)        X           Y           Z          XY          YZ          ZX
    0.000000    4.867159    5.005305    4.763599   -0.000000   -0.000000   -0.045193
```

On the 6×4×4 mesh VASP's real part begins with the static tensor:

```
  frequency dependent      REAL DIELECTRIC FUNCTION (independent particle, no local field effects) density-density
     E(ev)        X           Y           Z          XY          YZ          ZX
    0.000000    4.863406    5.003392    4.760962   -0.000000   -0.000000   -0.043998
```

| Mesh | Distinct points | Bands | Complete to (eV) | Least direct gap (eV) | ε₁(0) along x | Along y | Along z | Mean |
| --- | --- | --- | --- | --- | --- | --- | --- | --- |
| 4×3×3 | 19 | 192 | 25.75 | 2.946 | 4.867 | 5.005 | 4.764 | 4.879 |
| 6×4×4 | 48 | 192 | 25.7 | 2.927 | 4.863 | 5.003 | 4.761 | 4.876 |

A run is complete up to its top band's lowest level, measured from the valence top. VASP rounds the number of bands up to suit its processors, so two meshes can have unlike numbers. The finer mesh is the one used from here on. As a check, the static limit was also summed directly from the dipoles at the mesh's points, as ε = 1 + (8π e²/V) Σ w r²/ΔE, where r² is the squared dipole as a mean over x, y and z, with e² = 14.400 eV Å, V = 312.14 Å³ and w each point's weight with its spins. That gives 4.876, against 4.876 from VASP. Up to 23 eV, where both runs are complete, this sum is 4.731 on the coarser mesh and 4.730 on the finer. The table shows how this sum and the oscillator strengths build up with the transitions' energy.

| Up to (eV) | ε₁(0) so far | Electrons' worth of strength |
| --- | --- | --- |
| 3 | 1.000 | 0.00 |
| 4 | 1.528 | 1.59 |
| 5 | 2.559 | 6.30 |
| 6 | 3.098 | 9.91 |
| 7 | 3.437 | 13.15 |
| 8 | 3.777 | 17.48 |
| 9 | 4.046 | 21.85 |
| 10 | 4.204 | 25.06 |
| 12 | 4.361 | 29.22 |
| 14 | 4.447 | 32.53 |
| 16 | 4.520 | 36.24 |
| 18 | 4.584 | 40.37 |
| 20 | 4.639 | 44.94 |
| 22 | 4.703 | 51.31 |
| 24 | 4.751 | 56.97 |
| 26 | 4.784 | 61.65 |
| 28 | 4.807 | 65.49 |
| 30 | 4.827 | 69.13 |
| all | 4.876 | 88.27 |

A complete set of bands would give about the cell's 176 electrons, so 88 are missing, all in transitions above 25.7 eV. One electron's strength at the energy ΔE adds (4π e² ħ²/mV)/ΔE² = 4.42 eV²/ΔE² to the static permittivity. So the permittivity here is too low, by at most 88 × 4.42/25.7² = 0.59, and by less as far as those transitions lie higher.

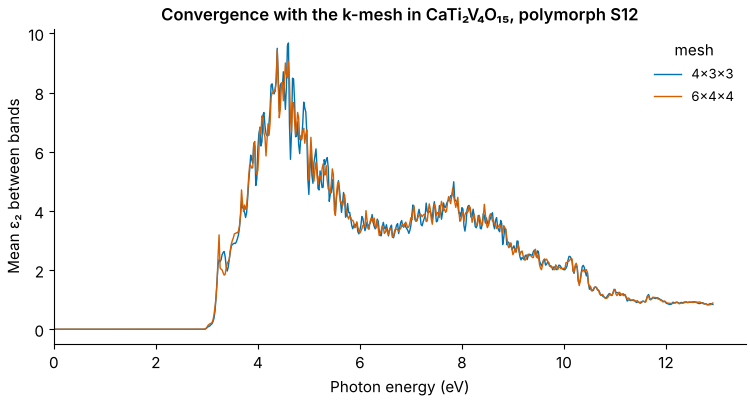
The mean ε₂ of transitions between bands on each k-mesh, as calculated, with no shift and no further smoothing.

#### The gap

The band edges were sought on the finer mesh and in a further run at the held density, at Γ and at the band edges' own points. These are VASP's levels in eV round the gap, where the edges and the least direct gap lie.

```
 k-point     1 :       0.0000    0.5000    0.0000
  band No.  band energies     occupation
     87       0.6564      2.00000
     88       0.9737      2.00000
     89       3.9005      0.00000
     90       3.9658      0.00000
 k-point     2 :       0.0000    0.0000   -0.5000
  band No.  band energies     occupation
     87       0.7603      2.00000
     88       0.8206      2.00000
     89       3.8312      0.00000
     90       3.9266      0.00000
```

So r²SCAN+rVV10 has the valence top at (0, 0.5, 0) and the conduction bottom at (0, 0, -0.5), and its gap is 3.8312 − 0.9737 = 2.857 eV. The least direct gap is 2.927 eV, at (0, 0.5, 0).

A semilocal functional tends to make gaps too narrow, so the levels were calculated again in the hybrid HSE06. A gap needs fewer k-points than a spectrum does. It was run at 500 eV on a 4×3×2 mesh, with the band edges' own points added at no weight where the mesh lacks them. r²SCAN was run first with the same settings and no rVV10, to give the starting orbitals and a gap to compare with.

```
 k-point    15 :       0.0000    0.5000    0.0000
  band No.  band energies     occupation
     87       0.6698      2.00000
     88       0.9848      2.00000
     89       3.9152      0.00000
     90       3.9798      0.00000
 k-point     8 :       0.0000    0.0000    0.5000
  band No.  band energies     occupation
     87       0.7726      2.00000
     88       0.8329      2.00000
     89       3.8458      0.00000
     90       3.9407      0.00000
```

Its gap is 3.8458 − 0.9848 = 2.861 eV, and its least direct gap among these few points 2.930 eV. The hybrid then took these settings and cycles.

```
ENCUT = 500
NBANDS = 110
GGA = PE
LHFCALC = True
HFSCREEN = 0.20787
PRECFOCK = Fast
```

```
       N       E                     dE             d eps       ncg     rms          rms(c)
DAV:   1    -0.247810542179E+03   -0.24781E+03   -0.40086E+00  6150   0.303E+01    0.339E+00
DAV:   2    -0.247641929353E+03    0.16861E+00   -0.45330E-01  6290   0.105E+01    0.180E+00
DAV:   3    -0.247628711266E+03    0.13218E-01   -0.24533E-01  6356   0.608E+00    0.176E+00
DAV:   4    -0.247625928193E+03    0.27831E-02   -0.43420E-02  6138   0.283E+00    0.131E+00
DAV:   5    -0.247621294880E+03    0.46333E-02   -0.17060E-02  5314   0.132E+00    0.865E-01
DAV:   6    -0.247621494050E+03   -0.19917E-03   -0.63194E-03  4770   0.832E-01    0.607E-01
DAV:   7    -0.247620928791E+03    0.56526E-03   -0.64665E-04  2678   0.521E-01    0.451E-01
DAV:   8    -0.247620824971E+03    0.10382E-03   -0.64469E-04  2642   0.384E-01
   1 F= -.24762082E+03 E0= -.24762082E+03  d E =-.554579E-37
```

These are its levels at every point that was run.

```
 k-point     1 :       0.0000    0.0000    0.0000
  band No.  band energies     occupation
     87       0.0553      2.00000
     88       0.1842      2.00000
     89       4.3123      0.00000
     90       4.3737      0.00000
 k-point     2 :       0.2500    0.0000    0.0000
  band No.  band energies     occupation
     87       0.0430      2.00000
     88       0.1536      2.00000
     89       4.4508      0.00000
     90       4.5175      0.00000
 k-point     3 :       0.5000    0.0000    0.0000
  band No.  band energies     occupation
     87      -0.0927      2.00000
     88       0.1853      2.00000
     89       4.5200      0.00000
     90       4.8586      0.00000
 k-point     4 :       0.0000    0.3333    0.0000
  band No.  band energies     occupation
     87       0.0214      2.00000
     88       0.3150      2.00000
     89       4.3882      0.00000
     90       4.4401      0.00000
 k-point     5 :       0.2500    0.3333    0.0000
  band No.  band energies     occupation
     87       0.0732      2.00000
     88       0.1638      2.00000
     89       4.4415      0.00000
     90       4.7148      0.00000
 k-point     6 :       0.5000    0.3333    0.0000
  band No.  band energies     occupation
     87      -0.1551      2.00000
     88       0.1458      2.00000
     89       4.5080      0.00000
     90       4.8475      0.00000
 k-point     7 :      -0.2500    0.3333    0.0000
  band No.  band energies     occupation
     87       0.0444      2.00000
     88       0.1637      2.00000
     89       4.4419      0.00000
     90       4.5804      0.00000
 k-point     8 :       0.0000    0.0000    0.5000
  band No.  band energies     occupation
     87       0.1104      2.00000
     88       0.1700      2.00000
     89       4.2926      0.00000
     90       4.4142      0.00000
 k-point     9 :       0.2500    0.0000    0.5000
  band No.  band energies     occupation
     87       0.0030      2.00000
     88       0.1487      2.00000
     89       4.4337      0.00000
     90       4.5528      0.00000
 k-point    10 :       0.5000    0.0000    0.5000
  band No.  band energies     occupation
     87      -0.1261      2.00000
     88       0.1503      2.00000
     89       4.4988      0.00000
     90       4.8452      0.00000
 k-point    11 :       0.0000    0.3333    0.5000
  band No.  band energies     occupation
     87       0.0356      2.00000
     88       0.2444      2.00000
     89       4.3916      0.00000
     90       4.4605      0.00000
 k-point    12 :       0.2500    0.3333    0.5000
  band No.  band energies     occupation
     87       0.0949      2.00000
     88       0.1449      2.00000
     89       4.4582      0.00000
     90       4.7415      0.00000
 k-point    13 :       0.5000    0.3333    0.5000
  band No.  band energies     occupation
     87      -0.1325      2.00000
     88       0.1655      2.00000
     89       4.5199      0.00000
     90       4.8539      0.00000
 k-point    14 :      -0.2500    0.3333    0.5000
  band No.  band energies     occupation
     87       0.0694      2.00000
     88       0.1462      2.00000
     89       4.4571      0.00000
     90       4.5687      0.00000
 k-point    15 :       0.0000    0.5000    0.0000
  band No.  band energies     occupation
     87       0.0158      2.00000
     88       0.3329      2.00000
     89       4.3864      0.00000
     90       4.4580      0.00000
```

The valence top lies at (0, 0.5, 0) and the conduction bottom at (0, 0, 0.5), so the gap is 4.2926 − 0.3329 = 3.960 eV. Among these points the least direct gap is 4.053 eV, at (0, 0.5, 0). At the same settings the hybrid thus changes the gap by +1.099 eV. Those settings, with no rVV10, a lower cutoff and fewer points, take the gap from r²SCAN+rVV10's 2.857 to 2.861 eV, which no error bar here covers. Against the gap of the spectrum's own bands, HSE06's lies 3.9597 − 2.8575 = 1.1022 eV higher. Moving all their empty levels up by that puts their least direct gap at 2.927 + 1.102 = 4.03 eV.

For an error bar both were run again on a 3×2×2 mesh. First r²SCAN, then HSE06:

```
 k-point     3 :       0.0000    0.5000    0.0000
  band No.  band energies     occupation
     87       0.6703      2.00000
     88       0.9854      2.00000
     89       3.9151      0.00000
     90       3.9795      0.00000
 k-point     5 :       0.0000    0.0000    0.5000
  band No.  band energies     occupation
     87       0.7732      2.00000
     88       0.8335      2.00000
     89       3.8456      0.00000
     90       3.9406      0.00000
```

```
 k-point     3 :       0.0000    0.5000    0.0000
  band No.  band energies     occupation
     87       0.0158      2.00000
     88       0.3330      2.00000
     89       4.3867      0.00000
     90       4.4581      0.00000
 k-point     5 :       0.0000    0.0000    0.5000
  band No.  band energies     occupation
     87       0.1102      2.00000
     88       0.1700      2.00000
     89       4.2926      0.00000
     90       4.4146      0.00000
```

Here the gaps are 3.8456 − 0.9854 = 2.860 eV and 4.2926 − 0.3330 = 3.960 eV, so the hybrid's change is +1.099 eV. HSE06's gaps on the two meshes differ by |3.9597 − 3.9596| = 0.0001 eV.

Spin–orbit coupling was left out, since no p, d or f shell of arsenic or a heavier element makes up 5% of either band edge.

#### Which transitions are allowed

A transition's oscillator strength along an axis is f = ΔE |r|² / (ħ²/2m), with r the dipole between its two states, read from VASP's file WAVEDER. It is added up over degenerate levels, for one spin. ħ²/2m is 3.810 eV Å². Here and below, physical constants are CODATA's. V1 is the highest filled band and C1 the lowest empty one. Here a transition counts as allowed if f reaches 0.05 along some axis, as forbidden if it stays under 0.001, and as weak in between. These are the lowest at the points of the further run, among those from at most the 11 highest filled bands to at most the 7 lowest empty ones, with r²SCAN+rVV10's own energies.

At (0, 0.5, 0):

| ΔE (eV) | From | To | r² along x, y, z (Å²) | f along x | f along y | f along z | Kind |
| --- | --- | --- | --- | --- | --- | --- | --- |
| 2.927 | V1 (O p 98%) | C1 (V d 51% and Ti d 40%) | 0.0000, 0.0086, 0.0000 | 0.0000 | 0.0066 | 0.0000 | weak |
| 2.992 | V1 (O p 98%) | C2 (V d 51% and Ti d 39%) | 0.0006, 0.0000, 0.0051 | 0.0005 | 0.0000 | 0.0040 | weak |
| 3.244 | V2 (O p 97%) | C1 (V d 51% and Ti d 40%) | 0.0353, 0.0000, 0.0170 | 0.0301 | 0.0000 | 0.0145 | weak |
| 3.309 | V2 (O p 97%) | C2 (V d 51% and Ti d 39%) | 0.0000, 0.0265, 0.0000 | 0.0000 | 0.0230 | 0.0000 | weak |
| 3.338 | V3 (O p 95%) | C1 (V d 51% and Ti d 40%) | 0.0192, 0.0000, 0.0005 | 0.0168 | 0.0000 | 0.0004 | weak |
| 3.364 | V1 (O p 98%) | C3 (V d 42%, Ti d 41% and O p 13%) | 0.0274, 0.0000, 0.0232 | 0.0242 | 0.0000 | 0.0205 | weak |
| 3.367 | V1 (O p 98%) | C4 (Ti d 48%, V d 39% and O p 10%) | 0.0000, 0.0000, 0.0000 | 0.0000 | 0.0000 | 0.0000 | forbidden |
| 3.375 | V4 (O p 92%) | C1 (V d 51% and Ti d 40%) | 0.0000, 0.0056, 0.0000 | 0.0000 | 0.0050 | 0.0000 | weak |
| 3.403 | V3 (O p 95%) | C2 (V d 51% and Ti d 39%) | 0.0000, 0.8231, 0.0000 | 0.0000 | 0.7352 | 0.0000 | allowed |
| 3.416 | V5 (O p 93%) | C1 (V d 51% and Ti d 40%) | 0.0091, 0.0000, 0.0042 | 0.0082 | 0.0000 | 0.0038 | weak |
| 3.440 | V4 (O p 92%) | C2 (V d 51% and Ti d 39%) | 0.0020, 0.0000, 0.0051 | 0.0018 | 0.0000 | 0.0046 | weak |
| 3.445 | V6 (O p 95%) | C1 (V d 51% and Ti d 40%) | 0.0000, 0.8714, 0.0000 | 0.0000 | 0.7880 | 0.0000 | allowed |

At (0, 0, -0.5):

| ΔE (eV) | From | To | r² along x, y, z (Å²) | f along x | f along y | f along z | Kind |
| --- | --- | --- | --- | --- | --- | --- | --- |
| 3.011 | V1 (O p 97%) | C1 (V d 49% and Ti d 43%) | 0.0000, 0.0003, 0.0000 | 0.0000 | 0.0002 | 0.0000 | forbidden |
| 3.071 | V2 (O p 97%) | C1 (V d 49% and Ti d 43%) | 0.4367, 0.0000, 0.0304 | 0.3520 | 0.0000 | 0.0245 | allowed |
| 3.106 | V1 (O p 97%) | C2 (V d 50% and Ti d 41%) | 0.0007, 0.0000, 0.0132 | 0.0006 | 0.0000 | 0.0107 | weak |
| 3.148 | V1 (O p 97%) | C3 (V d 53% and Ti d 36%) | 0.0000, 0.0883, 0.0000 | 0.0000 | 0.0730 | 0.0000 | allowed |
| 3.161 | V3 (O p 96%) | C1 (V d 49% and Ti d 43%) | 0.2362, 0.0000, 0.0480 | 0.1960 | 0.0000 | 0.0398 | allowed |
| 3.166 | V2 (O p 97%) | C2 (V d 50% and Ti d 41%) | 0.0000, 0.6878, 0.0000 | 0.0000 | 0.5716 | 0.0000 | allowed |
| 3.208 | V2 (O p 97%) | C3 (V d 53% and Ti d 36%) | 0.0180, 0.0000, 0.0091 | 0.0151 | 0.0000 | 0.0076 | weak |
| 3.257 | V3 (O p 96%) | C2 (V d 50% and Ti d 41%) | 0.0000, 0.0114, 0.0000 | 0.0000 | 0.0097 | 0.0000 | weak |
| 3.273 | V4 (O p 92%) | C1 (V d 49% and Ti d 43%) | 0.0000, 0.0389, 0.0000 | 0.0000 | 0.0335 | 0.0000 | weak |
| 3.299 | V3 (O p 96%) | C3 (V d 53% and Ti d 36%) | 0.0250, 0.0000, 0.0109 | 0.0216 | 0.0000 | 0.0095 | weak |
| 3.360 | V5 (O p 93%) | C1 (V d 49% and Ti d 43%) | 0.0375, 0.0000, 0.0041 | 0.0331 | 0.0000 | 0.0037 | weak |
| 3.368 | V4 (O p 92%) | C2 (V d 50% and Ti d 41%) | 0.0145, 0.0000, 0.0001 | 0.0128 | 0.0000 | 0.0001 | weak |

At Γ:

| ΔE (eV) | From | To | r² along x, y, z (Å²) | f along x | f along y | f along z | Kind |
| --- | --- | --- | --- | --- | --- | --- | --- |
| 3.014 | V1 (O p 97%) | C1 (Ti d 47% and V d 45%) | 0.0000, 0.0019, 0.0000 | 0.0000 | 0.0015 | 0.0000 | weak |
| 3.055 | V1 (O p 97%) | C2 (V d 50% and Ti d 41%) | 0.0013, 0.0000, 0.0024 | 0.0011 | 0.0000 | 0.0019 | weak |
| 3.153 | V2 (O p 96%) | C1 (Ti d 47% and V d 45%) | 0.6453, 0.0000, 0.0126 | 0.5340 | 0.0000 | 0.0104 | allowed |
| 3.156 | V1 (O p 97%) | C3 (V d 52% and Ti d 37%) | 0.0000, 0.1618, 0.0000 | 0.0000 | 0.1340 | 0.0000 | allowed |
| 3.170 | V3 (O p 96%) | C1 (Ti d 47% and V d 45%) | 0.0428, 0.0000, 0.0056 | 0.0356 | 0.0000 | 0.0047 | weak |
| 3.193 | V2 (O p 96%) | C2 (V d 50% and Ti d 41%) | 0.0000, 0.4635, 0.0000 | 0.0000 | 0.3885 | 0.0000 | allowed |
| 3.211 | V3 (O p 96%) | C2 (V d 50% and Ti d 41%) | 0.0000, 0.6137, 0.0000 | 0.0000 | 0.5172 | 0.0000 | allowed |
| 3.221 | V4 (O p 95%) | C1 (Ti d 47% and V d 45%) | 0.0000, 0.0194, 0.0000 | 0.0000 | 0.0164 | 0.0000 | weak |
| 3.261 | V4 (O p 95%) | C2 (V d 50% and Ti d 41%) | 0.0072, 0.0000, 0.0373 | 0.0062 | 0.0000 | 0.0320 | weak |
| 3.295 | V2 (O p 96%) | C3 (V d 52% and Ti d 37%) | 0.0478, 0.0000, 0.0105 | 0.0413 | 0.0000 | 0.0091 | weak |
| 3.312 | V3 (O p 96%) | C3 (V d 52% and Ti d 37%) | 0.0082, 0.0000, 0.0000 | 0.0072 | 0.0000 | 0.0000 | weak |
| 3.362 | V4 (O p 95%) | C3 (V d 52% and Ti d 37%) | 0.0000, 0.0049, 0.0000 | 0.0000 | 0.0043 | 0.0000 | weak |

The lowest transition, at (0, 0.5, 0), goes from O p 98% to V d 51% and Ti d 40%. It is weak, with f = 0.007 along y. The lowest allowed one at the points listed lies 0.144 eV higher, at (0, 0, -0.5).

#### The spectrum

These are rows of VASP's imaginary part, every 0.1 eV and then every 0.5, on the 6×4×4 mesh, from just under the gap, before any shift.

```
  frequency dependent IMAGINARY DIELECTRIC FUNCTION (independent particle, no local field effects) density-density
     E(ev)      X         Y         Z        XY        YZ        ZX
    2.700000    0.000000    0.000000    0.000000    0.000000    0.000000    0.000000
    2.800000    0.000000    0.000000    0.000000    0.000000    0.000000    0.000000
    2.900000    0.000000    0.000000    0.000000    0.000000    0.000000    0.000000
    3.000000    0.098919    0.058701    0.014027   -0.000000   -0.000000    0.023616
    3.100000    0.386542    0.164899    0.119506   -0.000000   -0.000000    0.120635
    3.200000    2.743862    1.507855    0.469705   -0.000000   -0.000000    0.786347
    3.300000    2.083280    3.176318    0.669752   -0.000000   -0.000000    0.468386
    3.400000    2.365521    3.380237    1.003502   -0.000000   -0.000000    0.457314
    3.500000    3.228558    4.118393    1.707610   -0.000000   -0.000000    0.496935
    3.600000    2.900623    4.773068    2.035030   -0.000000   -0.000000    0.600405
    3.700000    3.441805    4.961956    3.060309   -0.000000   -0.000000    0.349489
    3.800000    4.195348    5.949212    3.657695   -0.000000   -0.000000   -0.086982
    3.900000    5.140353    7.394507    3.651488   -0.000000   -0.000000   -0.530823
    4.000000    5.217745    7.396748    3.308869    0.000000   -0.000000   -0.835385
    4.100000    7.150619    9.953436    4.298664   -0.000000   -0.000000   -0.967636
    4.200000    7.489173    9.032038    4.730663   -0.000000   -0.000000   -0.732962
    4.300000    9.121910    8.728368    5.973584   -0.000000   -0.000000   -0.369766
    4.400000    9.064601    9.002966    6.993214    0.000000   -0.000000   -1.899752
    4.500000    7.612710    8.235744    7.088901   -0.000000   -0.000000   -0.329375
    4.600000    9.015277    8.288412   10.704401   -0.000000   -0.000000    0.167490
    4.700000    7.304661    6.327499    9.084397   -0.000000   -0.000000   -0.435369
    4.800000    7.591306    6.167472    8.036216   -0.000000   -0.000000   -0.445004
    4.900000    6.868681    5.414554    7.726799   -0.000000   -0.000000    0.028740
    5.000000    4.576185    4.861005    5.532688   -0.000000   -0.000000   -0.225070
    5.100000    4.555308    4.744170    5.418359   -0.000000   -0.000000    0.312585
    5.200000    5.143963    4.773515    5.646119   -0.000000   -0.000000    0.135273
    5.300000    5.435996    3.789190    6.217219   -0.000000   -0.000000   -0.160523
    5.400000    4.361443    4.421817    5.126110   -0.000000   -0.000000    0.268441
    5.500000    4.024705    3.639248    4.126251   -0.000000   -0.000000    0.017836
    5.600000    4.787837    3.951209    4.749669   -0.000000   -0.000000    0.494700
    5.700000    4.891281    4.148600    4.832933   -0.000000   -0.000000    0.519691
    5.800000    3.919307    3.427096    4.085184   -0.000000   -0.000000    0.270702
    5.900000    3.695743    3.142683    3.452921   -0.000000   -0.000000   -0.031689
    6.000000    3.972866    2.708343    3.064562   -0.000000   -0.000000   -0.200548
    6.100000    3.989628    3.079423    3.209674   -0.000000   -0.000000   -0.225741
    6.200000    4.131168    3.491226    3.504684   -0.000000   -0.000000   -0.131687
    6.300000    3.475399    3.377051    3.566752   -0.000000   -0.000000   -0.442146
    6.400000    3.013369    2.884493    3.795555   -0.000000   -0.000000    0.010675
    6.500000    3.226640    2.909863    3.640518   -0.000000   -0.000000   -0.077948
    6.600000    3.404582    3.313714    3.627487   -0.000000   -0.000000   -0.185771
    6.700000    3.247660    3.489633    3.466294   -0.000000   -0.000000   -0.466714
    6.800000    2.886914    3.331395    3.878082   -0.000000   -0.000000   -0.269266
    6.900000    3.197395    3.524890    4.183469   -0.000000   -0.000000   -0.216597
    7.000000    3.355649    3.556799    4.519273   -0.000000   -0.000000   -0.128628
    7.100000    3.370606    3.181610    4.353776   -0.000000   -0.000000    0.149292
    7.200000    3.643419    3.548743    4.403029   -0.000000   -0.000000    0.223244
    7.300000    3.506336    3.136894    4.169573   -0.000000   -0.000000   -0.116587
    7.400000    3.325951    3.546687    4.292564   -0.000000   -0.000000   -0.025339
    7.500000    3.323548    3.927904    4.151260   -0.000000   -0.000000   -0.189019
    7.600000    3.960020    4.198816    4.864628   -0.000000   -0.000000    0.230762
    7.700000    3.574653    3.825420    4.626407   -0.000000   -0.000000    0.097245
    7.800000    4.403896    3.849059    5.142137   -0.000000   -0.000000   -0.576466
    7.900000    4.346452    3.981226    4.747758   -0.000000   -0.000000    0.063653
    8.000000    3.496707    3.610092    4.515024   -0.000000   -0.000000    0.127940
    8.100000    3.217680    3.614957    4.897913   -0.000000   -0.000000    0.263084
    8.200000    3.052638    3.319703    4.346219   -0.000000   -0.000000    0.132628
    8.300000    2.829686    3.221103    4.454960   -0.000000   -0.000000    0.165012
    8.400000    2.846848    3.213330    4.456103   -0.000000   -0.000000    0.193297
    8.500000    2.996214    3.502358    3.810108   -0.000000   -0.000000   -0.080804
    8.600000    2.946009    3.524730    4.486122   -0.000000   -0.000000   -0.095084
    8.700000    3.322119    3.815960    3.315403   -0.000000   -0.000000   -0.075656
    8.800000    3.374776    2.784481    3.349198    0.000000   -0.000000   -0.728584
    8.900000    2.813474    3.043685    2.712655   -0.000000   -0.000000   -0.169112
    9.000000    2.127299    2.502879    2.847585   -0.000000   -0.000000    0.282293
    9.100000    2.882732    3.094405    2.707035   -0.000000   -0.000000    0.155529
    9.200000    2.662914    2.290837    2.459038   -0.000000   -0.000000   -0.304192
    9.300000    2.689920    2.319744    2.696288   -0.000000   -0.000000   -0.173232
    9.400000    2.775504    1.859099    2.648232    0.000000   -0.000000   -0.583388
    9.500000    2.752298    2.223970    2.802095    0.000000   -0.000000   -0.774988
    9.600000    2.618184    2.182290    2.268602    0.000000   -0.000000   -0.608295
    9.700000    2.438707    2.276040    2.115505   -0.000000   -0.000000   -0.303151
    9.800000    1.980033    2.011191    2.032629   -0.000000   -0.000000   -0.126772
    9.900000    2.062087    2.050626    2.237860   -0.000000   -0.000000   -0.252401
   10.000000    1.872394    1.986384    2.283025   -0.000000   -0.000000   -0.109333
   10.100000    1.793008    2.415134    2.697185   -0.000000   -0.000000   -0.016756
   10.200000    1.575265    1.870280    2.238178   -0.000000   -0.000000    0.151905
   10.300000    1.262111    1.341717    1.771123   -0.000000   -0.000000    0.024654
   10.400000    1.684043    1.800772    2.260918   -0.000000   -0.000000    0.441578
   10.500000    1.253960    1.247016    1.890216   -0.000000   -0.000000    0.184869
   10.600000    1.410161    1.333476    1.505226   -0.000000   -0.000000    0.068457
   10.700000    1.045103    1.202342    1.290375   -0.000000   -0.000000    0.065823
   10.800000    0.965547    1.044931    1.164937   -0.000000   -0.000000   -0.083903
   10.900000    1.069270    1.146606    1.315640   -0.000000   -0.000000   -0.082976
   11.000000    1.171542    1.252885    1.593410   -0.000000   -0.000000   -0.007337
   11.100000    1.070722    1.134672    1.500184   -0.000000   -0.000000    0.138476
   11.200000    1.078680    1.187710    1.267202   -0.000000   -0.000000    0.225452
   11.300000    0.957017    1.050871    0.996255   -0.000000   -0.000000    0.162080
   11.400000    0.871171    0.978961    1.010099   -0.000000   -0.000000    0.177119
   11.500000    0.890939    0.884899    0.964548   -0.000000   -0.000000    0.117780
   11.600000    0.916456    0.870467    0.908941   -0.000000   -0.000000    0.065815
   11.700000    1.032662    0.942452    0.998378   -0.000000   -0.000000    0.032417
   11.800000    1.157532    0.959026    1.098529   -0.000000   -0.000000   -0.028822
   11.900000    1.050067    0.879517    0.992347   -0.000000   -0.000000    0.055331
   12.000000    0.974666    0.798260    0.962924   -0.000000   -0.000000    0.057632
   12.100000    0.890464    0.757842    0.956668   -0.000000   -0.000000   -0.004563
   12.200000    0.943552    0.735714    1.016783   -0.000000   -0.000000   -0.030637
   12.300000    0.853046    0.810175    0.983742   -0.000000   -0.000000   -0.054724
   12.400000    0.921642    0.832704    1.019589   -0.000000   -0.000000   -0.120139
   12.500000    0.963311    0.810867    0.984157    0.000000   -0.000000   -0.142239
   12.600000    0.934896    0.816536    1.023074    0.000000   -0.000000   -0.153218
   12.700000    0.901297    0.788363    1.008470    0.000000   -0.000000   -0.158020
   12.800000    0.775311    0.811132    0.905366    0.000000   -0.000000   -0.112747
   12.900000    0.780169    0.905041    0.930026   -0.000000   -0.000000   -0.082116
   13.000000    0.769722    0.783342    0.951926   -0.000000   -0.000000   -0.034031
   13.500000    0.868153    0.836984    0.893947   -0.000000   -0.000000   -0.002440
   14.000000    0.951181    0.885399    0.841624   -0.000000   -0.000000   -0.025351
   14.500000    0.852061    0.911355    0.913427   -0.000000   -0.000000    0.016393
   15.000000    0.843103    0.819358    0.897213   -0.000000   -0.000000   -0.035296
   15.500000    0.872266    0.849999    0.739239   -0.000000   -0.000000    0.011529
   16.000000    0.869328    0.857732    0.749025   -0.000000   -0.000000    0.054371
   16.500000    0.889730    0.887335    0.804715   -0.000000   -0.000000    0.015931
   17.000000    0.810884    0.805176    0.843068   -0.000000   -0.000000    0.034734
   17.500000    0.918138    0.811409    0.822978   -0.000000   -0.000000    0.028941
   18.000000    0.893859    0.769225    0.792396   -0.000000   -0.000000    0.011102
   18.500000    0.797523    0.831168    0.841288   -0.000000   -0.000000    0.040152
   19.000000    0.874331    0.842453    0.818053   -0.000000   -0.000000    0.026437
   19.500000    0.847343    0.825926    0.900272   -0.000000   -0.000000    0.022005
   20.000000    0.875874    0.912136    0.929926   -0.000000   -0.000000   -0.012890
   20.500000    0.985788    1.002628    1.013609   -0.000000   -0.000000   -0.015149
   21.000000    1.158322    1.200229    1.107790   -0.000000   -0.000000    0.008716
   21.500000    0.972171    0.999334    0.977168   -0.000000   -0.000000   -0.023988
   22.000000    1.129514    1.065627    0.952553   -0.000000   -0.000000   -0.042704
   22.500000    0.951561    0.950597    0.917267   -0.000000   -0.000000   -0.045807
   23.000000    0.857533    0.927458    0.851400   -0.000000   -0.000000   -0.005831
   23.500000    0.742579    0.812564    0.741487   -0.000000   -0.000000   -0.019569
```

Every transition under 30 eV was moved up by the 1.102 eV that brings the gap to HSE06's, with its dipole kept, and ε₁ was found again. That takes the mean static permittivity from 4.88 to 4.28, with principal values from 4.18 to 4.37.

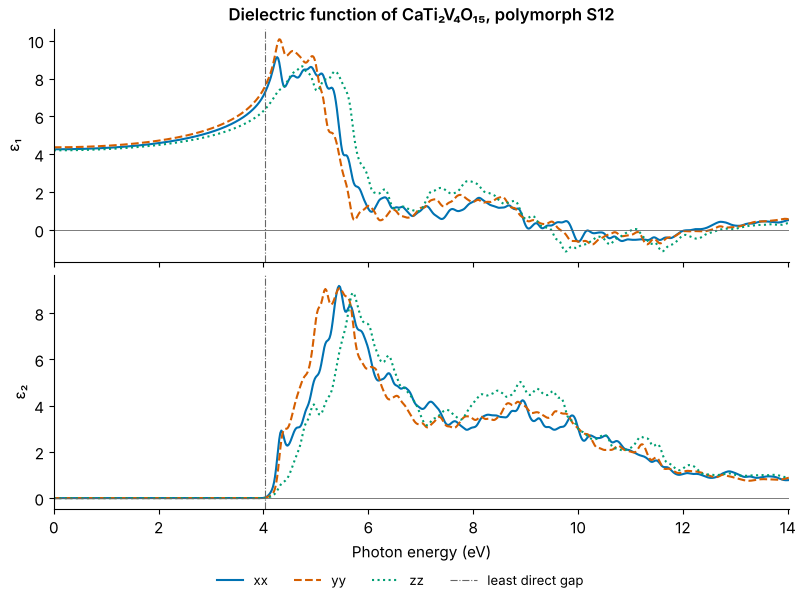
The real (top) and imaginary (bottom) diagonal parts of the dielectric tensor from independent transitions in r²SCAN+rVV10, moved up by 1.10 eV to HSE06's gap, smoothed by 0.05 eV.

The table gives the tensor that results, in the axes above, each value as a mean over 0.02 eV. The complex index is n + ik = √ε, the absorption coefficient is α = 4πk/λ, and the reflectance face on is |(√ε − 1)/(√ε + 1)|². In the table n, k and α are those of the mean of the tensor's diagonal, and R is the mean over its three principal polarisations.

| Energy (eV) | ε₁ xx | ε₁ yy | ε₁ zz | ε₁ xz | ε₂ xx | ε₂ yy | ε₂ zz | ε₂ xz | n | k | α (1/µm) | R (%) |
| --- | --- | --- | --- | --- | --- | --- | --- | --- | --- | --- | --- | --- |
| 0.0 | 4.26 | 4.37 | 4.20 | -0.04 | 0.00 | 0.00 | 0.00 | 0.00 | 2.068 | 0.000 | 0.00 | 12.1 |
| 0.5 | 4.28 | 4.38 | 4.22 | -0.04 | 0.00 | 0.00 | 0.00 | 0.00 | 2.072 | 0.000 | 0.00 | 12.2 |
| 1.0 | 4.33 | 4.44 | 4.27 | -0.04 | 0.00 | 0.00 | 0.00 | 0.00 | 2.085 | 0.000 | 0.00 | 12.4 |
| 1.5 | 4.43 | 4.55 | 4.36 | -0.04 | 0.00 | 0.00 | 0.00 | 0.00 | 2.109 | 0.000 | 0.00 | 12.7 |
| 2.0 | 4.59 | 4.72 | 4.49 | -0.04 | 0.00 | 0.00 | 0.00 | 0.00 | 2.144 | 0.000 | 0.00 | 13.2 |
| 2.5 | 4.82 | 4.97 | 4.68 | -0.04 | 0.00 | 0.00 | 0.00 | 0.00 | 2.196 | 0.000 | 0.00 | 14.0 |
| 3.0 | 5.17 | 5.36 | 4.97 | -0.03 | 0.00 | 0.00 | 0.00 | 0.00 | 2.273 | 0.000 | 0.00 | 15.1 |
| 3.1 | 5.26 | 5.46 | 5.05 | -0.03 | 0.00 | 0.00 | 0.00 | 0.00 | 2.293 | 0.000 | 0.00 | 15.4 |
| 3.2 | 5.37 | 5.57 | 5.13 | -0.03 | 0.00 | 0.00 | 0.00 | 0.00 | 2.314 | 0.000 | 0.00 | 15.7 |
| 3.3 | 5.48 | 5.70 | 5.22 | -0.03 | 0.00 | 0.00 | 0.00 | 0.00 | 2.338 | 0.000 | 0.00 | 16.1 |
| 3.4 | 5.61 | 5.84 | 5.32 | -0.02 | 0.00 | 0.00 | 0.00 | 0.00 | 2.364 | 0.000 | 0.00 | 16.4 |
| 3.5 | 5.76 | 6.00 | 5.43 | -0.02 | 0.00 | 0.00 | 0.00 | 0.00 | 2.393 | 0.000 | 0.00 | 16.9 |
| 3.6 | 5.93 | 6.19 | 5.55 | -0.01 | 0.00 | 0.00 | 0.00 | 0.00 | 2.427 | 0.000 | 0.00 | 17.3 |
| 3.7 | 6.13 | 6.41 | 5.69 | 0.00 | 0.00 | 0.00 | 0.00 | 0.00 | 2.464 | 0.000 | 0.00 | 17.9 |
| 3.8 | 6.36 | 6.67 | 5.85 | 0.02 | 0.00 | 0.00 | 0.00 | 0.00 | 2.509 | 0.000 | 0.00 | 18.5 |
| 3.9 | 6.66 | 6.99 | 6.04 | 0.04 | 0.00 | 0.00 | 0.00 | 0.00 | 2.562 | 0.000 | 0.00 | 19.2 |
| 4.0 | 7.07 | 7.40 | 6.28 | 0.09 | 0.00 | 0.00 | 0.00 | 0.00 | 2.630 | 0.000 | 0.00 | 20.1 |
| 4.1 | 7.75 | 8.02 | 6.60 | 0.21 | 0.10 | 0.06 | 0.02 | 0.03 | 2.731 | 0.011 | 0.45 | 21.5 |
| 4.2 | 8.62 | 8.82 | 6.97 | 0.33 | 0.39 | 0.17 | 0.12 | 0.12 | 2.853 | 0.039 | 1.67 | 23.0 |
| 4.3 | 9.80 | 10.81 | 7.51 | 0.42 | 2.65 | 1.43 | 0.46 | 0.76 | 3.072 | 0.246 | 10.74 | 26.1 |
| 4.4 | 7.40 | 8.92 | 7.57 | -0.27 | 2.12 | 3.22 | 0.68 | 0.48 | 2.844 | 0.353 | 15.73 | 23.8 |
| 4.5 | 8.07 | 9.41 | 8.09 | -0.18 | 2.34 | 3.32 | 0.99 | 0.45 | 2.944 | 0.377 | 17.18 | 25.0 |
| 4.6 | 8.19 | 9.45 | 8.32 | -0.41 | 3.14 | 4.12 | 1.70 | 0.51 | 2.984 | 0.501 | 23.34 | 26.1 |
| 4.7 | 8.01 | 9.16 | 8.48 | -0.57 | 2.93 | 4.77 | 2.08 | 0.61 | 2.975 | 0.548 | 26.09 | 26.2 |
| 4.8 | 8.26 | 8.42 | 7.99 | -1.17 | 4.11 | 5.27 | 3.55 | 0.72 | 2.958 | 0.728 | 35.43 | 27.1 |
| 4.9 | 9.05 | 9.33 | 8.58 | -0.89 | 4.14 | 5.86 | 3.62 | -0.08 | 3.087 | 0.735 | 36.51 | 28.4 |
| 5.0 | 8.11 | 9.77 | 7.10 | -1.37 | 5.19 | 7.46 | 3.73 | -0.48 | 3.024 | 0.903 | 45.74 | 28.5 |
| 5.1 | 8.65 | 7.73 | 7.77 | -1.02 | 5.28 | 7.44 | 3.34 | -0.86 | 2.976 | 0.900 | 46.50 | 28.4 |
| 5.2 | 7.40 | 5.14 | 7.87 | -0.12 | 7.16 | 9.94 | 4.31 | -0.99 | 2.887 | 1.236 | 65.16 | 31.2 |
| 5.3 | 7.74 | 5.31 | 8.05 | -0.14 | 7.30 | 8.73 | 4.62 | -0.70 | 2.905 | 1.185 | 63.66 | 30.8 |
| 5.4 | 6.20 | 4.69 | 8.19 | -0.81 | 9.15 | 8.82 | 5.94 | -0.35 | 2.877 | 1.385 | 75.81 | 32.6 |
| 5.5 | 2.45 | 2.65 | 7.18 | 0.19 | 9.08 | 8.99 | 7.02 | -1.83 | 2.589 | 1.615 | 90.03 | 33.9 |
| 5.6 | 4.04 | 2.27 | 7.09 | 0.92 | 7.75 | 8.38 | 7.24 | -0.32 | 2.593 | 1.503 | 85.28 | 32.6 |
| 5.7 | 2.55 | 0.32 | 5.76 | -0.16 | 8.72 | 8.14 | 10.13 | 0.24 | 2.482 | 1.813 | 104.72 | 36.5 |
| 5.8 | 2.19 | 0.87 | 3.74 | 0.52 | 7.47 | 6.39 | 9.12 | -0.56 | 2.264 | 1.692 | 99.44 | 33.3 |
| 5.9 | 1.19 | 0.94 | 3.24 | 0.45 | 7.49 | 6.13 | 7.89 | -0.38 | 2.143 | 1.674 | 100.09 | 32.7 |
| 6.0 | 0.74 | 1.42 | 2.94 | 0.62 | 6.99 | 5.61 | 7.75 | 0.04 | 2.085 | 1.627 | 98.94 | 31.7 |
| 6.1 | 0.69 | 1.12 | 1.94 | 0.28 | 4.76 | 4.99 | 5.65 | -0.25 | 1.807 | 1.420 | 87.79 | 27.1 |
| 6.2 | 1.92 | 0.27 | 1.86 | 0.67 | 4.60 | 4.94 | 5.57 | 0.29 | 1.811 | 1.390 | 87.35 | 26.9 |
| 6.3 | 1.91 | 0.66 | 2.22 | -0.26 | 5.09 | 4.69 | 5.65 | 0.15 | 1.869 | 1.377 | 87.90 | 26.5 |
| 6.4 | 1.29 | 0.96 | 1.49 | 0.28 | 5.53 | 3.94 | 6.33 | -0.20 | 1.825 | 1.443 | 93.63 | 27.2 |
| 6.5 | 1.15 | 0.93 | 1.25 | 0.43 | 4.49 | 4.51 | 5.16 | 0.25 | 1.726 | 1.368 | 90.11 | 25.9 |
| 6.6 | 0.56 | 0.05 | 0.69 | 0.15 | 4.24 | 3.90 | 4.29 | 0.05 | 1.517 | 1.366 | 91.39 | 26.2 |
| 6.7 | 0.67 | 0.53 | 0.97 | -0.05 | 4.93 | 4.02 | 4.83 | 0.52 | 1.639 | 1.401 | 95.15 | 26.5 |
| 6.8 | 0.67 | 0.72 | 1.14 | -0.19 | 4.87 | 4.00 | 4.72 | 0.50 | 1.651 | 1.372 | 94.53 | 25.8 |
| 6.9 | 0.86 | 0.94 | 1.11 | -0.41 | 3.93 | 3.38 | 4.15 | 0.27 | 1.568 | 1.219 | 85.27 | 22.4 |
| 7.0 | 0.85 | 1.36 | 0.95 | -0.45 | 3.73 | 3.15 | 3.47 | -0.03 | 1.527 | 1.129 | 80.12 | 20.5 |
| 7.1 | 1.34 | 1.18 | 1.50 | -0.24 | 3.93 | 2.75 | 3.08 | -0.20 | 1.559 | 1.044 | 75.15 | 18.3 |
| 7.2 | 1.03 | 1.68 | 2.42 | -0.16 | 4.07 | 3.12 | 3.26 | -0.23 | 1.672 | 1.041 | 76.00 | 19.0 |
| 7.3 | 0.89 | 1.84 | 2.26 | -0.17 | 3.97 | 3.42 | 3.44 | -0.16 | 1.679 | 1.076 | 79.59 | 19.8 |
| 7.4 | 0.41 | 1.20 | 2.15 | 0.04 | 3.54 | 3.42 | 3.61 | -0.44 | 1.581 | 1.115 | 83.63 | 20.5 |
| 7.5 | 0.84 | 1.52 | 2.13 | 0.11 | 3.03 | 2.88 | 3.78 | 0.00 | 1.590 | 1.016 | 77.22 | 18.1 |
| 7.6 | 1.20 | 1.50 | 1.98 | -0.03 | 3.25 | 2.93 | 3.64 | -0.08 | 1.610 | 1.016 | 78.30 | 18.0 |
| 7.7 | 0.89 | 1.92 | 1.98 | -0.19 | 3.39 | 3.23 | 3.60 | -0.19 | 1.636 | 1.041 | 81.22 | 18.8 |
| 7.8 | 0.99 | 1.90 | 2.49 | 0.15 | 3.24 | 3.49 | 3.44 | -0.50 | 1.677 | 1.010 | 79.88 | 18.3 |
| 7.9 | 1.38 | 1.66 | 2.60 | 0.07 | 2.90 | 3.45 | 3.86 | -0.26 | 1.699 | 1.001 | 80.18 | 18.1 |
| 8.0 | 1.44 | 1.38 | 2.55 | 0.18 | 3.15 | 3.50 | 4.19 | -0.21 | 1.707 | 1.058 | 85.82 | 19.3 |
| 8.1 | 1.81 | 1.67 | 2.40 | 0.26 | 3.31 | 3.50 | 4.45 | -0.12 | 1.760 | 1.066 | 87.51 | 19.5 |
| 8.2 | 1.45 | 1.28 | 1.93 | 0.35 | 3.41 | 3.24 | 4.36 | 0.14 | 1.665 | 1.103 | 91.68 | 20.0 |
| 8.3 | 1.22 | 1.46 | 2.00 | 0.05 | 3.66 | 3.56 | 4.39 | 0.21 | 1.693 | 1.144 | 96.22 | 20.9 |
| 8.4 | 1.19 | 1.46 | 1.77 | -0.12 | 3.53 | 3.20 | 4.26 | -0.09 | 1.647 | 1.113 | 94.73 | 20.1 |
| 8.5 | 0.98 | 1.48 | 1.21 | 0.06 | 3.36 | 3.55 | 4.37 | -0.01 | 1.609 | 1.168 | 100.64 | 21.2 |
| 8.6 | 1.05 | 1.72 | 1.06 | -0.19 | 3.38 | 3.95 | 4.30 | -0.14 | 1.638 | 1.184 | 103.21 | 21.7 |
| 8.7 | 1.51 | 1.16 | 1.49 | 0.12 | 3.89 | 4.21 | 4.79 | 0.21 | 1.718 | 1.251 | 110.32 | 23.2 |
| 8.8 | 1.03 | 1.42 | 1.72 | -0.33 | 3.58 | 3.83 | 4.58 | 0.12 | 1.677 | 1.192 | 106.28 | 21.9 |
| 8.9 | 1.38 | 0.77 | 1.21 | -0.17 | 4.33 | 3.87 | 5.19 | -0.54 | 1.692 | 1.320 | 119.05 | 24.6 |
| 9.0 | 0.39 | 0.74 | 0.62 | 0.32 | 4.19 | 3.97 | 4.65 | 0.02 | 1.565 | 1.365 | 124.51 | 25.9 |
| 9.1 | 0.25 | 0.59 | 0.85 | 0.25 | 3.48 | 3.63 | 4.51 | 0.09 | 1.496 | 1.293 | 119.30 | 24.4 |
| 9.2 | 0.45 | 0.51 | 0.61 | -0.03 | 3.24 | 3.64 | 4.92 | 0.28 | 1.498 | 1.313 | 122.39 | 24.6 |
| 9.3 | -0.15 | 0.37 | 0.16 | -0.10 | 3.16 | 3.38 | 4.40 | 0.10 | 1.374 | 1.327 | 125.10 | 25.7 |
| 9.4 | 0.35 | 0.39 | 0.14 | 0.11 | 2.88 | 3.30 | 4.43 | 0.12 | 1.385 | 1.275 | 121.50 | 24.0 |
| 9.5 | 0.14 | 0.64 | 0.24 | 0.00 | 2.87 | 3.23 | 4.47 | 0.19 | 1.392 | 1.264 | 121.72 | 23.8 |
| 9.6 | 0.45 | -0.03 | -0.52 | -0.38 | 2.93 | 3.56 | 3.85 | -0.04 | 1.307 | 1.320 | 128.41 | 26.0 |
| 9.7 | 0.29 | -0.17 | -0.91 | -0.13 | 2.97 | 3.53 | 4.48 | -0.12 | 1.305 | 1.403 | 137.90 | 27.9 |
| 9.8 | 0.66 | -0.37 | -1.15 | -0.45 | 3.29 | 3.80 | 3.30 | -0.05 | 1.263 | 1.371 | 136.18 | 28.7 |
| 9.9 | -0.04 | -0.48 | -0.83 | -0.40 | 3.47 | 2.94 | 3.37 | -0.69 | 1.193 | 1.367 | 137.19 | 29.3 |
| 10.0 | -0.85 | -0.62 | -1.12 | 0.57 | 2.85 | 3.02 | 2.76 | -0.23 | 1.034 | 1.391 | 140.97 | 31.8 |
| 10.1 | -0.33 | -0.59 | -0.89 | 0.06 | 2.18 | 2.55 | 2.90 | 0.29 | 1.003 | 1.268 | 129.76 | 28.5 |
| 10.2 | 0.05 | -0.62 | -0.75 | -0.20 | 2.85 | 3.02 | 2.70 | 0.10 | 1.107 | 1.291 | 133.42 | 27.7 |
| 10.3 | -0.24 | -0.92 | -0.58 | -0.31 | 2.67 | 2.34 | 2.50 | -0.27 | 0.997 | 1.254 | 130.96 | 29.0 |
| 10.4 | -0.14 | -0.42 | -0.34 | -0.32 | 2.66 | 2.25 | 2.69 | -0.17 | 1.060 | 1.194 | 125.86 | 25.6 |
| 10.5 | -0.03 | -0.31 | -0.45 | -0.36 | 2.74 | 1.87 | 2.66 | -0.57 | 1.042 | 1.162 | 123.67 | 25.5 |
| 10.6 | -0.54 | -0.28 | -0.93 | 0.19 | 2.63 | 2.16 | 2.70 | -0.71 | 0.994 | 1.255 | 134.84 | 28.1 |
| 10.7 | -0.16 | -0.05 | -0.35 | 0.16 | 2.60 | 2.13 | 2.24 | -0.60 | 1.035 | 1.122 | 121.65 | 23.2 |
| 10.8 | -0.59 | -0.44 | -0.40 | 0.36 | 2.44 | 2.27 | 2.09 | -0.32 | 0.960 | 1.182 | 129.34 | 26.4 |
| 10.9 | -0.51 | -0.32 | -0.22 | 0.40 | 2.00 | 2.03 | 2.05 | -0.13 | 0.923 | 1.097 | 121.19 | 24.7 |
| 11.0 | -0.55 | -0.21 | 0.00 | 0.48 | 2.05 | 2.04 | 2.18 | -0.25 | 0.961 | 1.086 | 121.09 | 23.6 |
| 11.1 | -0.54 | -0.15 | 0.07 | 0.48 | 1.91 | 1.97 | 2.30 | -0.09 | 0.967 | 1.066 | 119.98 | 23.3 |
| 11.2 | -0.45 | -0.16 | -0.27 | 0.52 | 1.79 | 2.41 | 2.71 | -0.01 | 1.007 | 1.143 | 129.70 | 24.8 |
| 11.3 | -0.51 | -0.82 | -0.22 | 0.45 | 1.62 | 1.92 | 2.27 | 0.16 | 0.862 | 1.123 | 128.58 | 28.2 |
| 11.4 | -0.50 | -0.47 | -0.97 | 0.20 | 1.30 | 1.35 | 1.85 | 0.04 | 0.703 | 1.068 | 123.39 | 30.1 |
| 11.5 | -0.49 | -0.53 | -0.68 | 0.27 | 1.69 | 1.84 | 2.32 | 0.44 | 0.856 | 1.140 | 132.83 | 28.8 |
| 11.6 | -0.52 | -0.73 | -1.23 | -0.13 | 1.26 | 1.26 | 1.87 | 0.20 | 0.653 | 1.121 | 131.78 | 34.1 |
| 11.7 | -0.38 | -0.33 | -0.80 | 0.01 | 1.40 | 1.34 | 1.49 | 0.07 | 0.705 | 1.000 | 118.58 | 27.7 |
| 11.8 | -0.44 | -0.41 | -0.85 | -0.10 | 1.07 | 1.22 | 1.33 | 0.08 | 0.620 | 0.975 | 116.60 | 30.4 |
| 11.9 | -0.25 | -0.26 | -0.60 | -0.02 | 0.97 | 1.05 | 1.17 | -0.08 | 0.616 | 0.865 | 104.37 | 26.5 |
| 12.0 | -0.04 | -0.07 | -0.26 | 0.13 | 1.07 | 1.15 | 1.31 | -0.08 | 0.726 | 0.808 | 98.28 | 19.9 |
| 12.1 | -0.06 | -0.13 | -0.38 | 0.15 | 1.17 | 1.25 | 1.57 | -0.01 | 0.758 | 0.876 | 107.39 | 21.2 |
| 12.2 | 0.05 | -0.07 | -0.47 | 0.21 | 1.06 | 1.15 | 1.49 | 0.13 | 0.734 | 0.839 | 103.80 | 20.8 |
| 12.3 | 0.04 | -0.09 | -0.46 | 0.08 | 1.08 | 1.17 | 1.25 | 0.22 | 0.710 | 0.823 | 102.59 | 21.2 |
| 12.4 | 0.06 | -0.14 | -0.28 | 0.04 | 0.96 | 1.06 | 0.99 | 0.16 | 0.669 | 0.751 | 94.39 | 20.2 |
| 12.5 | 0.16 | -0.02 | -0.16 | -0.03 | 0.87 | 0.98 | 1.02 | 0.18 | 0.690 | 0.693 | 87.76 | 17.2 |
| 12.6 | 0.32 | 0.08 | -0.07 | -0.07 | 0.89 | 0.89 | 0.97 | 0.12 | 0.717 | 0.637 | 81.36 | 14.6 |
| 12.7 | 0.46 | 0.24 | 0.03 | -0.11 | 0.93 | 0.88 | 0.93 | 0.07 | 0.771 | 0.594 | 76.42 | 12.1 |
| 12.8 | 0.42 | 0.07 | 0.05 | -0.13 | 1.03 | 0.96 | 1.00 | 0.04 | 0.773 | 0.645 | 83.69 | 13.7 |
| 12.9 | 0.27 | 0.13 | 0.06 | -0.01 | 1.16 | 0.96 | 1.09 | -0.03 | 0.787 | 0.681 | 89.03 | 14.1 |
| 13.0 | 0.21 | 0.16 | 0.03 | -0.02 | 1.06 | 0.88 | 0.99 | 0.05 | 0.747 | 0.653 | 86.11 | 14.2 |
| 13.1 | 0.19 | 0.19 | 0.12 | -0.10 | 0.98 | 0.80 | 0.97 | 0.06 | 0.741 | 0.620 | 82.27 | 13.2 |
| 13.2 | 0.33 | 0.28 | 0.17 | -0.10 | 0.89 | 0.76 | 0.96 | -0.01 | 0.764 | 0.571 | 76.41 | 11.2 |
| 13.3 | 0.32 | 0.39 | 0.24 | -0.09 | 0.95 | 0.74 | 1.02 | -0.03 | 0.798 | 0.565 | 76.18 | 10.2 |
| 13.4 | 0.39 | 0.44 | 0.26 | -0.10 | 0.85 | 0.81 | 0.99 | -0.05 | 0.810 | 0.545 | 73.97 | 9.4 |
| 13.5 | 0.44 | 0.45 | 0.25 | -0.09 | 0.92 | 0.83 | 1.02 | -0.12 | 0.831 | 0.555 | 75.93 | 9.3 |
| 13.6 | 0.45 | 0.44 | 0.28 | -0.05 | 0.96 | 0.81 | 0.98 | -0.14 | 0.833 | 0.550 | 75.88 | 9.1 |
| 13.7 | 0.42 | 0.49 | 0.30 | -0.01 | 0.93 | 0.81 | 1.02 | -0.15 | 0.839 | 0.548 | 76.16 | 8.9 |
| 13.8 | 0.37 | 0.51 | 0.26 | 0.07 | 0.90 | 0.79 | 1.01 | -0.16 | 0.825 | 0.545 | 76.27 | 9.1 |
| 13.9 | 0.41 | 0.58 | 0.24 | 0.08 | 0.79 | 0.81 | 0.92 | -0.12 | 0.821 | 0.512 | 72.18 | 8.4 |
| 14.0 | 0.53 | 0.59 | 0.39 | 0.11 | 0.78 | 0.90 | 0.92 | -0.08 | 0.868 | 0.499 | 70.81 | 7.3 |
| 14.5 | 0.64 | 0.64 | 0.46 | 0.08 | 0.94 | 0.86 | 0.85 | 0.03 | 0.906 | 0.488 | 71.74 | 6.5 |
| 15.0 | 0.69 | 0.68 | 0.46 | 0.03 | 0.98 | 0.86 | 0.88 | -0.02 | 0.921 | 0.491 | 74.69 | 6.4 |
| 15.5 | 0.62 | 0.76 | 0.58 | 0.04 | 0.93 | 0.97 | 0.95 | 0.03 | 0.951 | 0.501 | 78.65 | 6.3 |
| 16.0 | 0.74 | 0.70 | 0.58 | 0.03 | 0.77 | 0.81 | 0.87 | 0.01 | 0.932 | 0.439 | 71.15 | 5.1 |
| 16.5 | 0.82 | 0.74 | 0.60 | 0.06 | 0.89 | 0.90 | 0.81 | 0.01 | 0.961 | 0.451 | 75.45 | 5.2 |
| 17.0 | 0.79 | 0.77 | 0.63 | 0.05 | 0.86 | 0.85 | 0.75 | 0.05 | 0.956 | 0.429 | 73.99 | 4.7 |
| 17.5 | 0.82 | 0.71 | 0.72 | 0.00 | 0.88 | 0.94 | 0.76 | 0.03 | 0.972 | 0.443 | 78.52 | 4.8 |
| 18.0 | 0.79 | 0.75 | 0.79 | 0.02 | 0.80 | 0.87 | 0.81 | 0.04 | 0.977 | 0.421 | 76.80 | 4.4 |
| 18.5 | 0.83 | 0.74 | 0.75 | -0.01 | 0.91 | 0.80 | 0.84 | 0.06 | 0.981 | 0.432 | 80.96 | 4.6 |
| 19.0 | 0.74 | 0.78 | 0.74 | 0.00 | 0.95 | 0.76 | 0.77 | 0.03 | 0.968 | 0.427 | 82.19 | 4.5 |
| 19.5 | 0.77 | 0.86 | 0.84 | 0.02 | 0.82 | 0.83 | 0.80 | -0.01 | 0.996 | 0.409 | 80.93 | 4.1 |
| 20.0 | 0.81 | 0.85 | 0.78 | -0.01 | 0.80 | 0.81 | 0.82 | 0.02 | 0.990 | 0.409 | 82.88 | 4.1 |
| 20.5 | 0.84 | 0.88 | 0.86 | 0.00 | 0.81 | 0.78 | 0.83 | 0.00 | 1.010 | 0.400 | 83.15 | 3.8 |
| 21.0 | 0.85 | 0.95 | 0.85 | -0.06 | 0.90 | 0.89 | 0.95 | 0.03 | 1.039 | 0.440 | 93.72 | 4.5 |
| 21.5 | 0.81 | 0.93 | 0.85 | -0.03 | 1.21 | 1.00 | 0.96 | 0.04 | 1.056 | 0.500 | 109.02 | 5.7 |
| 22.0 | 0.83 | 0.77 | 0.69 | -0.05 | 1.14 | 1.16 | 1.18 | -0.03 | 1.037 | 0.560 | 124.92 | 7.1 |
| 22.5 | 0.46 | 0.62 | 0.53 | -0.02 | 1.10 | 1.08 | 1.09 | -0.02 | 0.936 | 0.583 | 133.00 | 8.5 |
| 23.0 | 0.53 | 0.55 | 0.49 | -0.03 | 1.07 | 1.04 | 1.02 | 0.04 | 0.918 | 0.567 | 132.21 | 8.2 |
| 23.5 | 0.36 | 0.49 | 0.39 | -0.02 | 0.98 | 0.94 | 0.92 | -0.05 | 0.850 | 0.556 | 132.42 | 8.9 |
| 24.0 | 0.36 | 0.48 | 0.32 | -0.02 | 0.84 | 0.90 | 0.97 | 0.01 | 0.827 | 0.546 | 132.89 | 9.1 |
| 24.5 | 0.34 | 0.40 | 0.30 | 0.00 | 0.73 | 0.85 | 0.77 | 0.01 | 0.775 | 0.504 | 125.14 | 9.0 |
| 25.0 | 0.39 | 0.40 | 0.37 | 0.00 | 0.65 | 0.78 | 0.69 | 0.02 | 0.773 | 0.458 | 115.94 | 7.8 |

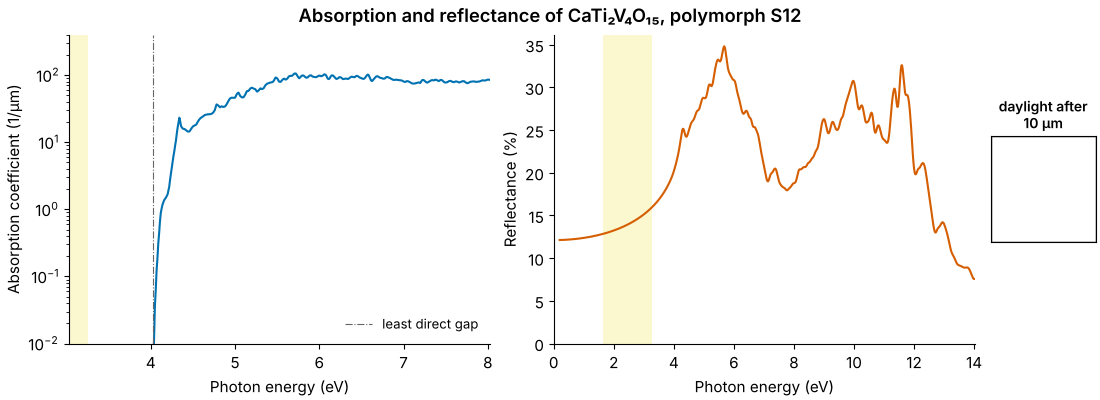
The absorption coefficient of the mean permittivity (left), and the reflectance face on as a mean over polarisations, smoothed by 0.05 eV (middle), moved up by 1.10 eV to HSE06's gap. Yellow marks the visible range. The square is the colour of daylight after 10 µm of the crystal, with no loss to reflection.

Daylight that has passed 10 µm of the crystal has the CIELAB coordinates L* 100, a* 0, b* 0, which is colourless. With no shift it has L* 100, a* -1, b* 3, which is colourless. Daylight and the eye are the CIE's standards, D65 and the observer of 1931. Excitons, which are left out, absorb below the gap, and so could colour it.

These are the most prominent peaks of the mean ε₂ between bands below 14 eV, after smoothing by 0.1 eV. The shares are those of the transitions within 0.25 eV of each, by the shells on which they start and end.

| Energy (eV) | ε₂ | Largest shares |
| --- | --- | --- |
| 5.60 | 8.16 | O p → V d 48%, O p → Ti d 27% and O p → O p 14% |
| 8.90 | 4.28 | O p → V d 38%, O p → Ti d 18% and O p → O p 16% |

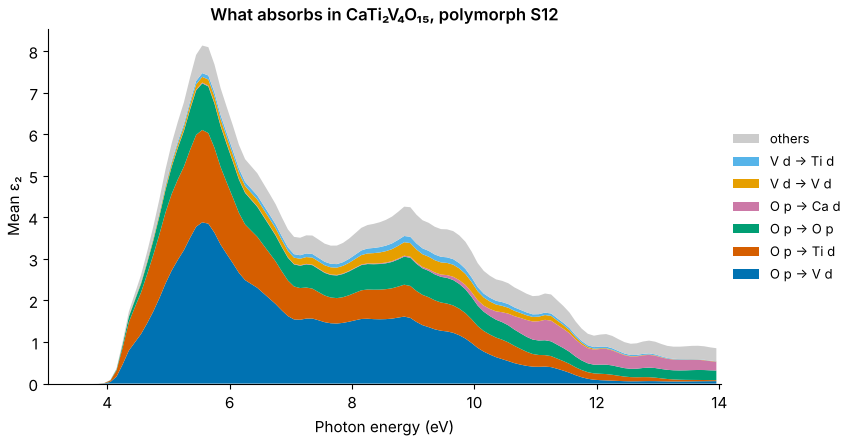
The mean ε₂, moved up by 1.10 eV to HSE06's gap, smoothed by 0.1 eV and split by the shells on which its transitions start and end. The shares are those at the coarser mesh's points, by the states' weights in the atoms' spheres.

#### Energy loss and films

A fast electron loses energy in proportion to −Im(1/ε), which peaks at a plasmon, where ε₁ passes through zero. A peak at which ε₁ stays far from zero comes from transitions between bands, and the main plasmon can lie above the range shown. Local fields, which are left out, move such peaks, and transitions above 30 eV count here only by their static part. The curve is highest near the end of its range, and isn't reliable there, since local fields can damp such a rise strongly and the calculated bands are running out.

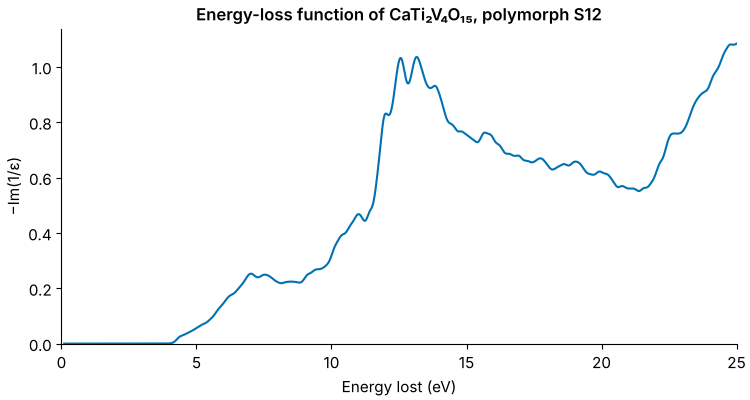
The loss function of the mean permittivity, as fast electrons would see it at small angles, moved up by 1.10 eV to HSE06's gap, smoothed by 0.1 eV.

| Peak (eV) | −Im(1/ε) | ε₁ there | ε₂ there |
| --- | --- | --- | --- |
| 13.16 | 1.04 | 0.22 | 0.88 |

A free-standing film of thickness d passes the share |(1 − r²) e^(iδ) / (1 − r² e^(2iδ))|² of the light, with r = (√ε − 1)/(√ε + 1) and δ = 2π √ε d/λ. The table gives it in %, for the mean permittivity.

| Wavelength (nm) | 50 nm | 200 nm | 1000 nm |
| --- | --- | --- | --- |
| 193 | 0.8 | 0.0 | 0.0 |
| 248 | 5.5 | 0.0 | 0.0 |
| 355 | 58.4 | 60.5 | 50.9 |
| 405 | 55.0 | 69.2 | 66.0 |
| 486 | 57.2 | 81.0 | 97.0 |
| 589 | 62.7 | 58.7 | 67.0 |
| 656 | 66.4 | 68.6 | 59.0 |
| 1064 | 82.1 | 79.9 | 97.2 |
| 1550 | 90.4 | 61.3 | 68.9 |
| 2500 | 96.0 | 68.0 | 67.2 |

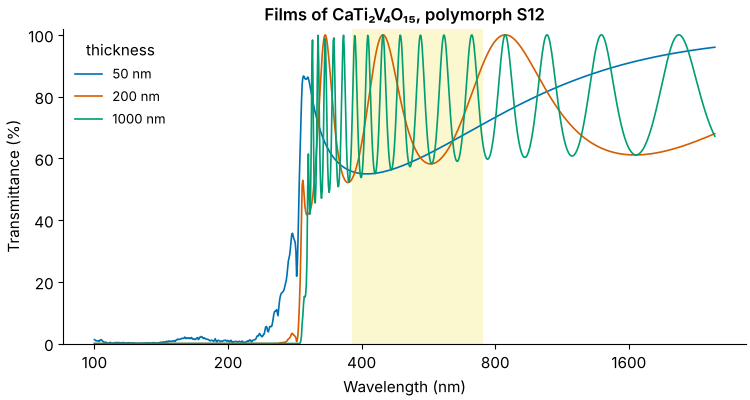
The transmittance of free-standing films of fine grains, with their interference fringes, moved up by 1.10 eV to HSE06's gap. Yellow marks the visible range.

#### Refractive index

Under the gap the principal indices are the roots of the tensor's eigenvalues, and the birefringence is the greatest less the least. The lattice's part, which lowers the index in the infrared, is left out.

| Wavelength (nm) | Least | Middle | Greatest | Mean | Birefringence |
| --- | --- | --- | --- | --- | --- |
| 355 | 2.327 | 2.397 | 2.447 | 2.391 | 0.120 |
| 405 | 2.239 | 2.287 | 2.327 | 2.285 | 0.089 |
| 486 | 2.168 | 2.204 | 2.236 | 2.203 | 0.069 |
| 589 | 2.124 | 2.154 | 2.182 | 2.153 | 0.059 |
| 656 | 2.107 | 2.136 | 2.162 | 2.135 | 0.055 |
| 1064 | 2.068 | 2.093 | 2.115 | 2.092 | 0.048 |
| 1550 | 2.056 | 2.080 | 2.101 | 2.079 | 0.046 |
| 2500 | 2.049 | 2.073 | 2.094 | 2.072 | 0.044 |
| 5000 | 2.046 | 2.070 | 2.090 | 2.069 | 0.044 |

The Abbe number is (n₅₈₉ − 1)/(n₄₈₆ − n₆₅₆) = 1.1535/0.06754 = 17. Infrared phonons and excitons, which are missing, would both lower it.

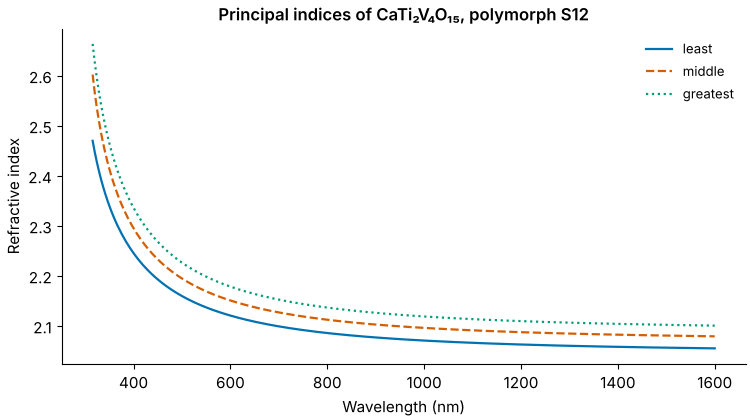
The three principal refractive indices where the crystal doesn't absorb by direct transitions, moved up by 1.10 eV to HSE06's gap. The lattice's part is left out.

Up to 3.02 eV the mean permittivity fits Sellmeier's form n² = 2.1440 + 2.1328 λ²/(λ² − 0.05023), with λ in µm, and misses by 4.2e-04 as a root mean square. From it come the group index, n − λ dn/dλ, and the dispersion of the group velocity, λ³/(2πc²) d²n/dλ². The lattice's part, which turns the dispersion negative in the infrared, is left out.

| Wavelength (nm) | Index | Group index | Dispersion (fs²/mm) |
| --- | --- | --- | --- |
| 486 | 2.203 | 2.535 | 1123 |
| 589 | 2.154 | 2.350 | 733 |
| 656 | 2.135 | 2.285 | 600 |
| 1064 | 2.092 | 2.141 | 295 |
| 1550 | 2.079 | 2.101 | 189 |
| 2500 | 2.072 | 2.081 | 113 |

#### Excitons

The gap is indirect, so this is the exciton between the two band edges, and not the one that light makes directly. The band structure's run gave the edges' curvatures along x, y and z, as inverse masses in units of the free electron's: 0.210, 0.504, 0.273 for holes and 0.940, 0.084, 0.052 for electrons. Their means are 0.329 and 0.359, so the reduced mass is μ = 1/(0.329 + 0.359) = 1.454. With the electronic permittivity ε = 4.28, the hydrogen model binds an exciton by 13.606 eV × μ/ε² = 1082 meV, at a radius of 0.529 Å × ε/μ = 1.6 Å. That radius is under 8 Å, the least at which the model is trusted here, so the number only says that the exciton is tightly bound.

#### Error bars

Each value was found again from the coarser mesh's spectrum, and with the gap raised by its own error bar. Its error bar is the root of the sum of the two changes' squares. That covers the sampling of the Brillouin zone alone. The last column has each value with r²SCAN+rVV10's own gap, and so shows how much it hangs on the functional. Neither covers excitons, local fields or the lattice's motion.

|  | Finer mesh | Coarser mesh | Gap raised by its error bar | ± | With no shift |
| --- | --- | --- | --- | --- | --- |
| Mean electronic permittivity after the shift | 4.276 | 4.279 | 4.276 | 0.003 | 4.876 |
| Least principal permittivity | 4.184 | 4.185 | 4.184 | 0.002 | 4.745 |
| Greatest principal permittivity | 4.365 | 4.367 | 4.365 | 0.002 | 5.003 |
| Mean index at 589 nm | 2.1535 | 2.1541 | 2.1534 | 0.0006 | 2.3768 |
| Birefringence at 589 nm without local fields | 0.0586 | 0.0585 | 0.0586 | 0.0000 | 0.0999 |
| Abbe number | 17.1 | 17.1 | 17.1 | 0.0 | 8.5 |
| Energy at which absorption first reaches 1 per µm (eV) | 4.127 | 4.170 | 4.127 | 0.043 | 3.058 |
| Absorption 0.5 eV above the least direct gap (1/µm) | 17.99 | 17.26 | 17.99 | 0.72 | 13.44 |
| Absorption 1 eV above the least direct gap (1/µm) | 53.40 | 53.24 | 53.39 | 0.16 | 41.47 |
| Reflectance at 589 nm (%) | 13.38 | 13.39 | 13.38 | 0.01 | 16.62 |

The error bar of HSE06's gaps is the 0.0001 eV between its two meshes, and covers the mesh alone.

#### Limits

The least gap is 0.07 eV under the least direct one, and absorption between the two, which needs a phonon, is left out.

The shift rests on HSE06. Another hybrid can give another gap, which the error bars don't cover.

The exciton's radius is too small for the hydrogen model, so its binding is only a rough size.

Local fields differ between the axes, so they can change the birefringence by far more than its error bar here. A self-consistent response to a field includes them, and this spectrum doesn't.

```

at the end of the range, 25 eV, the loss function falls from 1.08 to 0.76, so it is no longer above the highest peak
local fields are still left out, and the other values, tables and pictures keep the first bands
```

Further known sources of error: the limited number of empty bands.

## Carrier masses and polarons of CaTi2V4O15 (S12)

The bands are VASP's, in r²SCAN, with a Hubbard U where the polymorph has one.

The values are those of state S12, which stands for the polymorph.

### The bands

The cell, in Å, is the one relaxed in r²SCAN+rVV10, with 22 atoms. Tensors below are in its Cartesian frame, directions in square brackets are the nearest short multiples of its vectors, within 8°, and k-points are fractions of its reciprocal vectors.

```
    0.0000    -5.3401     0.0000
   -7.5638     2.6700     0.0062
   -2.8384     2.6700    -7.7255
```

The density was found in r²SCAN without spin–orbit coupling, in VASP, with plane waves to 500 eV on a 5×5×5 mesh. rVV10, which serves the forces, is left out.

VASP printed these iterations, with the energy, its change and the residuals:

```
       N       E                     dE             d eps       ncg     rms          rms(c)
DAV:   1    -0.260473429628E+03   -0.26047E+03   -0.57252E+00 15888   0.318E+01    0.574E+00
DAV:   2    -0.260245917062E+03    0.22751E+00   -0.37363E+00 15464   0.362E+01    0.569E+00
DAV:   3    -0.259772944042E+03    0.47297E+00   -0.10263E+00 15896   0.224E+01    0.939E-01
DAV:   4    -0.259783296249E+03   -0.10352E-01   -0.17779E-01 16168   0.378E+00    0.515E-01
DAV:   5    -0.259783675411E+03   -0.37916E-03   -0.25339E-02 16120   0.140E+00    0.242E-01
DAV:   6    -0.259784186211E+03   -0.51080E-03   -0.58300E-03 15936   0.845E-01    0.115E-01
DAV:   7    -0.259784329941E+03   -0.14373E-03   -0.15509E-03 15480   0.488E-01    0.739E-02
DAV:   8    -0.259784332093E+03   -0.21520E-05   -0.37808E-04 12112   0.280E-01    0.251E-02
DAV:   9    -0.259784336895E+03   -0.48020E-05   -0.53217E-05  7136   0.124E-01    0.130E-02
DAV:  10    -0.259784339228E+03   -0.23333E-05   -0.27361E-05  6864   0.904E-02
   1 F= -.25978434E+03 E0= -.25978434E+03  d E =-.182642E-56
```

Transport needs the bands' slopes within a few kT of each edge, which a uniform mesh smooths over where a valley is narrow. So the levels were found on an 8×8×8 mesh. No band bends sharply enough near an edge to need a finer spacing there. The mesh has 150 distinct k-points. 12 valence and 9 conduction bands come within 1.2 eV of the edges, and BoltzTraP2 fitted each by a Fourier series that reaches 114 Å in real space.

These are the levels in eV that VASP returned at those k-points, beginning with the nearest to either edge. V1 is the highest valence level and C1 the lowest conduction level.

| k | V3 | V2 | V1 | C1 | C2 | C3 |
| --- | --- | --- | --- | --- | --- | --- |
| (0, 0.5, 0) | 0.5757 | 0.6703 | 0.9850 | 3.9156 | 3.9802 | 4.3522 |
| (0, 0, 0.5) | 0.6818 | 0.7728 | 0.8333 | 3.8461 | 3.9410 | 3.9824 |
| (0, 0, 0.375) | 0.6812 | 0.7593 | 0.8419 | 3.8486 | 3.9362 | 3.9855 |
| (0, 0, 0.25) | 0.6831 | 0.7358 | 0.8509 | 3.8545 | 3.9242 | 3.9927 |
| (0, 0.375, 0) | 0.5996 | 0.6754 | 0.9756 | 3.9180 | 3.9686 | 4.2318 |
| (0, 0.5, 0.125) | 0.5909 | 0.6743 | 0.9748 | 3.9151 | 3.9861 | 4.3289 |
| (0, 0.375, −0.125) | 0.6092 | 0.6633 | 0.9713 | 3.9200 | 3.9713 | 4.2273 |
| (0, 0, 0.125) | 0.6920 | 0.7146 | 0.8504 | 3.8614 | 3.9112 | 4.0016 |
| (0, 0, 0) | 0.6919 | 0.7080 | 0.8478 | 3.8649 | 3.9054 | 4.0054 |
| (0, 0.125, 0.25) | 0.7101 | 0.7336 | 0.8514 | 3.8702 | 3.9473 | 3.9818 |
| (0, 0.375, 0.125) | 0.6128 | 0.6908 | 0.9605 | 3.9161 | 3.9750 | 4.2152 |
| (0.125, 0, 0.375) | 0.6714 | 0.7272 | 0.8257 | 3.8706 | 3.9968 | 4.0584 |
| (0, 0.125, 0.375) | 0.7035 | 0.7515 | 0.8427 | 3.8713 | 3.9529 | 3.9749 |
| (0.125, 0, 0.25) | 0.6692 | 0.7158 | 0.8274 | 3.8723 | 3.9876 | 4.0637 |
| (0.125, 0, 0.5) | 0.6628 | 0.7212 | 0.8336 | 3.8735 | 3.9963 | 4.0593 |
| (0, 0.125, 0.125) | 0.6921 | 0.7217 | 0.8696 | 3.8743 | 3.9414 | 3.9898 |
| (0.125, 0, 0.125) | 0.6440 | 0.7126 | 0.8306 | 3.8779 | 3.9748 | 4.0720 |
| (0, 0.125, 0.5) | 0.6829 | 0.7548 | 0.8521 | 3.8781 | 3.9540 | 3.9727 |
| (0.125, 0, −0.375) | 0.6588 | 0.6962 | 0.8459 | 3.8792 | 3.9867 | 4.0659 |
| (0, 0.375, −0.25) | 0.6352 | 0.6623 | 0.9501 | 3.9194 | 3.9836 | 4.2070 |
| (0, 0.125, 0) | 0.6815 | 0.7018 | 0.8883 | 3.8829 | 3.9377 | 3.9929 |
| (0, 0.5, 0.25) | 0.6120 | 0.6864 | 0.9480 | 3.9147 | 4.0004 | 4.2967 |
| (0, 0.25, −0.125) | 0.6482 | 0.6674 | 0.9462 | 3.9182 | 3.9602 | 4.0632 |
| (0.125, 0, 0) | 0.6251 | 0.7078 | 0.8363 | 3.8850 | 3.9649 | 4.0786 |
| (0.125, 0, −0.25) | 0.6650 | 0.6716 | 0.8509 | 3.8855 | 3.9735 | 4.0739 |
| (0, 0.25, 0) | 0.6464 | 0.6874 | 0.9436 | 3.9088 | 3.9648 | 4.0613 |
| (0.125, 0, −0.125) | 0.6418 | 0.6908 | 0.8457 | 3.8883 | 3.9643 | 4.0792 |
| (0, 0.125, −0.375) | 0.6608 | 0.7380 | 0.8751 | 3.8887 | 3.9479 | 3.9758 |
| (0.125, 0.375, −0.125) | 0.5752 | 0.6925 | 0.9409 | 3.9435 | 4.0493 | 4.2740 |
| (0.125, 0.375, 0) | 0.5707 | 0.6992 | 0.9394 | 3.9431 | 4.0496 | 4.2771 |
| (0, 0.125, −0.125) | 0.6729 | 0.6934 | 0.8982 | 3.8935 | 3.9354 | 3.9895 |
| (0, 0.125, −0.25) | 0.6523 | 0.7149 | 0.8935 | 3.8971 | 3.9384 | 3.9825 |
| (0, 0.25, −0.25) | 0.6460 | 0.6763 | 0.9324 | 3.9262 | 3.9595 | 4.0534 |
| (0, 0.375, 0.25) | 0.6328 | 0.7046 | 0.9312 | 3.9167 | 3.9858 | 4.1887 |
| (0.125, 0.25, −0.125) | 0.5933 | 0.6914 | 0.9278 | 3.9460 | 4.0303 | 4.1508 |
| (0.125, 0.375, −0.25) | 0.6140 | 0.6954 | 0.9270 | 3.9448 | 4.0594 | 4.2621 |
| (0, 0.25, 0.125) | 0.6577 | 0.7065 | 0.9247 | 3.9056 | 3.9669 | 4.0496 |
| (0.125, 0.25, 0) | 0.5928 | 0.7070 | 0.9225 | 3.9445 | 4.0309 | 4.1451 |
| (0.125, 0.375, 0.125) | 0.6089 | 0.7107 | 0.9223 | 3.9446 | 4.0599 | 4.2680 |
| (0, 0.25, 0.25) | 0.6765 | 0.7187 | 0.8974 | 3.9089 | 3.9665 | 4.0371 |
| (0, 0.375, −0.375) | 0.6507 | 0.6810 | 0.9210 | 3.9186 | 3.9964 | 4.1831 |
| (0.125, 0.25, −0.25) | 0.6254 | 0.6825 | 0.9182 | 3.9481 | 4.0365 | 4.1444 |
| (0, 0.5, 0.375) | 0.6263 | 0.7020 | 0.9173 | 3.9153 | 4.0141 | 4.2702 |
| (0, 0.25, 0.375) | 0.6855 | 0.7241 | 0.8781 | 3.9152 | 3.9655 | 4.0304 |
| (0, 0.5, 0.5) | 0.6315 | 0.7101 | 0.9031 | 3.9159 | 4.0195 | 4.2601 |
| (0, 0.375, 0.375) | 0.6479 | 0.7121 | 0.9042 | 3.9180 | 3.9959 | 4.1706 |
| (0.125, 0.125, 0.25) | 0.6799 | 0.7223 | 0.8484 | 3.9184 | 4.0040 | 4.0570 |
| (0, 0.375, 0.5) | 0.6536 | 0.7042 | 0.8999 | 3.9186 | 4.0012 | 4.1699 |
| (0.125, 0.125, 0.375) | 0.6899 | 0.7189 | 0.8445 | 3.9194 | 4.0110 | 4.0533 |
| (0, 0.25, 0.5) | 0.6761 | 0.7172 | 0.8834 | 3.9208 | 3.9667 | 4.0307 |
| (0.125, 0.125, 0.125) | 0.6455 | 0.7228 | 0.8652 | 3.9211 | 3.9971 | 4.0623 |
| (0, 0.25, −0.375) | 0.6579 | 0.6984 | 0.9076 | 3.9252 | 3.9651 | 4.0394 |
| (0.125, 0.125, 0.5) | 0.6746 | 0.7084 | 0.8577 | 3.9242 | 4.0137 | 4.0530 |
| (0.125, 0.125, 0) | 0.6173 | 0.7114 | 0.8837 | 3.9258 | 3.9944 | 4.0668 |
| (0.125, 0.25, 0.125) | 0.6257 | 0.7197 | 0.9033 | 3.9459 | 4.0358 | 4.1314 |
| (0.125, 0.375, −0.375) | 0.6477 | 0.7048 | 0.9032 | 3.9470 | 4.0734 | 4.2477 |
| (0.125, 0.125, −0.375) | 0.6579 | 0.6859 | 0.8771 | 3.9301 | 4.0086 | 4.0582 |
| (0.125, 0.125, −0.125) | 0.6178 | 0.6922 | 0.8937 | 3.9305 | 3.9960 | 4.0682 |
| (0.125, 0.25, −0.375) | 0.6613 | 0.6855 | 0.8984 | 3.9495 | 4.0467 | 4.1307 |
| (0.125, 0.125, −0.25) | 0.6390 | 0.6768 | 0.8910 | 3.9328 | 4.0008 | 4.0652 |
| (0.125, 0.375, 0.25) | 0.6443 | 0.7196 | 0.8964 | 3.9481 | 4.0731 | 4.2521 |
| (0.125, 0.25, 0.25) | 0.6621 | 0.7234 | 0.8793 | 3.9489 | 4.0422 | 4.1198 |
| (0.125, 0.375, 0.5) | 0.6669 | 0.7154 | 0.8812 | 3.9498 | 4.0826 | 4.2388 |
| (0.125, 0.25, 0.5) | 0.6827 | 0.7006 | 0.8767 | 3.9501 | 4.0521 | 4.1190 |
| (0.125, 0.375, 0.375) | 0.6657 | 0.7218 | 0.8775 | 3.9504 | 4.0823 | 4.2403 |
| (0.125, 0.25, 0.375) | 0.6828 | 0.7171 | 0.8671 | 3.9505 | 4.0486 | 4.1155 |
| (0.25, −0.125, 0.375) | 0.6196 | 0.6499 | 0.7981 | 3.9654 | 4.0655 | 4.2132 |
| (0.25, −0.125, 0.25) | 0.6301 | 0.6426 | 0.8002 | 3.9670 | 4.0612 | 4.2138 |
| (0.25, 0.375, −0.125) | 0.5468 | 0.7169 | 0.8242 | 3.9710 | 4.2171 | 4.3396 |
| (0.25, −0.125, 0.125) | 0.6251 | 0.6456 | 0.8036 | 3.9716 | 4.0504 | 4.2152 |
| (0.25, 0.25, −0.25) | 0.5929 | 0.7167 | 0.8205 | 3.9732 | 4.2065 | 4.2712 |
| (0.25, 0, 0.5) | 0.6241 | 0.6652 | 0.8072 | 3.9734 | 4.0816 | 4.2123 |
| (0.25, 0.25, −0.125) | 0.5494 | 0.7222 | 0.8257 | 3.9740 | 4.2012 | 4.2644 |
| (0.25, 0, −0.375) | 0.6062 | 0.6721 | 0.8123 | 3.9744 | 4.0749 | 4.2129 |
| (0.25, 0.375, 0) | 0.5905 | 0.7202 | 0.8219 | 3.9746 | 4.2235 | 4.3384 |
| (0.25, 0, 0.375) | 0.6352 | 0.6777 | 0.8013 | 3.9759 | 4.0804 | 4.2110 |
| (0.25, 0.125, −0.25) | 0.5885 | 0.7096 | 0.8213 | 3.9770 | 4.1373 | 4.2138 |
| (0.25, 0.125, −0.375) | 0.6171 | 0.7049 | 0.8150 | 3.9775 | 4.1445 | 4.2198 |
| (0.25, −0.125, 0) | 0.6245 | 0.6477 | 0.8049 | 3.9776 | 4.0385 | 4.2175 |
| (0.25, 0.25, −0.375) | 0.6269 | 0.7216 | 0.8131 | 3.9787 | 4.2174 | 4.2721 |
| (0.25, 0, −0.25) | 0.5864 | 0.6863 | 0.8144 | 3.9790 | 4.0637 | 4.2114 |
| (0.25, 0, 0.25) | 0.6410 | 0.6914 | 0.7996 | 3.9810 | 4.0711 | 4.2084 |
| (0.25, −0.125, −0.125) | 0.6286 | 0.6463 | 0.8047 | 3.9811 | 4.0320 | 4.2186 |
| (0.25, 0.25, 0) | 0.5874 | 0.7322 | 0.8248 | 3.9812 | 4.2029 | 4.2571 |
| (0.25, 0.125, −0.125) | 0.5568 | 0.7217 | 0.8246 | 3.9816 | 4.1275 | 4.2099 |
| (0.25, 0.125, 0.5) | 0.6295 | 0.7147 | 0.8085 | 3.9825 | 4.1434 | 4.2258 |
| (0.25, 0.375, 0.125) | 0.6280 | 0.7306 | 0.8149 | 3.9839 | 4.2377 | 4.3367 |
| (0.25, 0, −0.125) | 0.5730 | 0.6983 | 0.8131 | 3.9851 | 4.0534 | 4.2097 |
| (0.25, 0, 0.125) | 0.6310 | 0.6991 | 0.8032 | 3.9866 | 4.0587 | 4.2070 |
| (0.25, 0.25, 0.5) | 0.6382 | 0.7394 | 0.8048 | 3.9882 | 4.2244 | 4.2708 |
| (0.25, 0, 0) | 0.5997 | 0.7029 | 0.8088 | 3.9890 | 4.0506 | 4.2078 |
| (0.25, 0.125, 0) | 0.5905 | 0.7335 | 0.8212 | 3.9899 | 4.1183 | 4.2105 |
| (0.25, 0.125, 0.375) | 0.6353 | 0.7320 | 0.8021 | 3.9903 | 4.1343 | 4.2256 |
| (0.25, 0.25, 0.125) | 0.6281 | 0.7435 | 0.8159 | 3.9915 | 4.2072 | 4.2567 |
| (0.375, 0.25, −0.25) | 0.5095 | 0.6491 | 0.7497 | 3.9944 | 4.3417 | 4.4405 |
| (0.25, 0.375, 0.25) | 0.6414 | 0.7486 | 0.8034 | 3.9949 | 4.2522 | 4.3382 |
| (0.25, 0.125, 0.125) | 0.6305 | 0.7402 | 0.8112 | 3.9967 | 4.1157 | 4.2162 |
| (0.25, 0.125, 0.25) | 0.6423 | 0.7417 | 0.8020 | 3.9969 | 4.1222 | 4.2221 |
| (0.25, 0.25, 0.375) | 0.6391 | 0.7578 | 0.7967 | 3.9969 | 4.2194 | 4.2679 |
| (0.375, 0.25, −0.125) | 0.5070 | 0.6532 | 0.7550 | 3.9974 | 4.3442 | 4.4253 |
| (0.25, 0.25, 0.25) | 0.6421 | 0.7566 | 0.8020 | 3.9991 | 4.2117 | 4.2627 |
| (0.25, 0.375, 0.375) | 0.6406 | 0.7618 | 0.7940 | 3.9997 | 4.2572 | 4.3386 |
| (0.5, 0, 0) | 0.4838 | 0.5784 | 0.8313 | 4.0562 | 4.3652 | 4.4104 |
| (0.375, 0.125, −0.25) | 0.5081 | 0.6465 | 0.7761 | 4.0018 | 4.3183 | 4.3607 |
| (0.375, 0.25, −0.375) | 0.5423 | 0.6453 | 0.7632 | 4.0025 | 4.3535 | 4.4528 |
| (0.375, 0.125, −0.375) | 0.5305 | 0.6374 | 0.7791 | 4.0039 | 4.3199 | 4.3776 |
| (0.5, 0.125, 0.125) | 0.4729 | 0.5603 | 0.8258 | 4.0605 | 4.3678 | 4.4132 |
| (0.5, 0, 0.125) | 0.4717 | 0.5781 | 0.8246 | 4.0529 | 4.3637 | 4.4139 |
| (0.375, 0.125, −0.125) | 0.5035 | 0.6591 | 0.7854 | 4.0096 | 4.3198 | 4.3492 |
| (0.375, 0.25, 0) | 0.5443 | 0.6546 | 0.7764 | 4.0107 | 4.3589 | 4.4117 |
| (0.5, 0.125, 0) | 0.4846 | 0.5562 | 0.8200 | 4.0563 | 4.3604 | 4.4152 |
| (0.5, 0.25, 0.25) | 0.4651 | 0.5382 | 0.8200 | 4.0647 | 4.3681 | 4.4180 |
| (0.5, 0.125, 0.25) | 0.4613 | 0.5599 | 0.8189 | 4.0579 | 4.3673 | 4.4172 |
| (0.375, 0.125, 0.5) | 0.5302 | 0.6451 | 0.7890 | 4.0143 | 4.3234 | 4.3889 |
| (0.5, 0.25, 0.125) | 0.4737 | 0.5303 | 0.8142 | 4.0611 | 4.3633 | 4.4210 |
| (0.375, 0, 0.125) | 0.5396 | 0.6514 | 0.8141 | 4.0483 | 4.2316 | 4.3427 |
| (0.375, 0, 0) | 0.5363 | 0.6535 | 0.8136 | 4.0427 | 4.2336 | 4.3334 |
| (0.375, 0.25, 0.5) | 0.5443 | 0.6542 | 0.7849 | 4.0179 | 4.3694 | 4.4542 |
| (0.375, 0.125, 0.125) | 0.5435 | 0.6724 | 0.8131 | 4.0337 | 4.3163 | 4.3648 |
| (0.375, 0.125, 0.25) | 0.5228 | 0.6719 | 0.8120 | 4.0354 | 4.3199 | 4.3780 |
| (0.5, 0, 0.25) | 0.4558 | 0.5711 | 0.8109 | 4.0464 | 4.3579 | 4.4238 |
| (0.375, −0.25, −0.25) | 0.5354 | 0.5999 | 0.8092 | 4.0598 | 4.1785 | 4.3266 |
| (0.375, 0, −0.375) | 0.5250 | 0.6096 | 0.7970 | 4.0223 | 4.2457 | 4.3436 |
| (0.375, 0.25, 0.25) | 0.5264 | 0.6682 | 0.8087 | 4.0357 | 4.3831 | 4.4238 |
| (0.375, −0.25, −0.375) | 0.5339 | 0.5996 | 0.8084 | 4.0657 | 4.1725 | 4.3312 |
| (0.375, 0.125, 0) | 0.5393 | 0.6673 | 0.8018 | 4.0229 | 4.3187 | 4.3524 |
| (0.375, 0, 0.25) | 0.5249 | 0.6393 | 0.8077 | 4.0456 | 4.2331 | 4.3534 |
| (0.375, 0, −0.25) | 0.5078 | 0.6293 | 0.7990 | 4.0242 | 4.2444 | 4.3330 |
| (0.5, 0.125, 0.375) | 0.4501 | 0.5480 | 0.8065 | 4.0501 | 4.3610 | 4.4267 |
| (0.375, 0, −0.125) | 0.5081 | 0.6460 | 0.8063 | 4.0324 | 4.2390 | 4.3295 |
| (0.375, −0.25, −0.125) | 0.5331 | 0.5917 | 0.8061 | 4.0550 | 4.1817 | 4.3280 |
| (0.375, 0.25, 0.125) | 0.5473 | 0.6614 | 0.7985 | 4.0268 | 4.3763 | 4.4112 |
| (0.5, 0.125, −0.125) | 0.4682 | 0.5539 | 0.8042 | 4.0470 | 4.3513 | 4.4234 |
| (0.375, 0.125, 0.375) | 0.5155 | 0.6618 | 0.8014 | 4.0272 | 4.3235 | 4.3882 |
| (0.375, 0, 0.5) | 0.5264 | 0.6035 | 0.7982 | 4.0279 | 4.2429 | 4.3552 |
| (0.375, −0.25, 0.5) | 0.5293 | 0.5915 | 0.8029 | 4.0691 | 4.1664 | 4.3385 |
| (0.375, 0.25, 0.375) | 0.5253 | 0.6658 | 0.8028 | 4.0320 | 4.3835 | 4.4416 |
| (0.375, −0.25, 0) | 0.5357 | 0.5732 | 0.8020 | 4.0539 | 4.1805 | 4.3344 |
| (0.5, 0, 0.375) | 0.4438 | 0.5571 | 0.8015 | 4.0394 | 4.3514 | 4.4313 |
| (0.375, 0, 0.375) | 0.5154 | 0.6195 | 0.8011 | 4.0370 | 4.2377 | 4.3584 |
| (0.5, 0.25, 0) | 0.4922 | 0.5168 | 0.7995 | 4.0513 | 4.3511 | 4.4283 |
| (0.5, 0, 0.5) | 0.4387 | 0.5496 | 0.7994 | 4.0371 | 4.3484 | 4.4347 |
| (0.375, −0.25, 0.125) | 0.5411 | 0.5485 | 0.7977 | 4.0571 | 4.1745 | 4.3433 |
| (0.375, −0.25, 0.375) | 0.5239 | 0.5736 | 0.7959 | 4.0683 | 4.1640 | 4.3462 |
| (0.5, 0.125, 0.5) | 0.4621 | 0.5317 | 0.7954 | 4.0417 | 4.3491 | 4.4332 |
| (0.375, −0.25, 0.25) | 0.5225 | 0.5552 | 0.7941 | 4.0631 | 4.1679 | 4.3494 |
| (0.5, 0.125, −0.375) | 0.4655 | 0.5285 | 0.7882 | 4.0370 | 4.3425 | 4.4374 |
| (0.5, 0.25, −0.25) | 0.4444 | 0.5196 | 0.7761 | 4.0374 | 4.3357 | 4.4397 |
| (0.5, 0.125, −0.25) | 0.4611 | 0.5420 | 0.7904 | 4.0390 | 4.3446 | 4.4325 |
| (0.5, 0.25, −0.375) | 0.4680 | 0.5195 | 0.7833 | 4.0412 | 4.3404 | 4.4361 |

BoltzTraP2 returned 0.9850 eV for the valence band's top and 3.8461 eV for the conduction band's bottom. Their difference is a gap of 2.861 eV, against 2.857 eV in the run that relaxed the cell, which had rVV10 and other settings. A semilocal gap is too narrow, and a hybrid functional widens it by mixing in exact exchange. In separate runs in our DFT code, the dielectric-dependent hybrid of r²SCAN made this state's gap 1.957 eV wider than r²SCAN did, so for transport the two sides were moved that much further apart. That matters only for carriers that heat excites across it, and leaves the masses as they are.

A series can swing between its points, so 40 further k-points beside the edges were calculated and kept out of the fit:

| k | V1 calculated | V1 fitted | C1 calculated | C1 fitted |
| --- | --- | --- | --- | --- |
| (0.004, −0.013, −0.009) | 0.8481 | 0.8481 | 3.8650 | 3.8649 |
| (−0.02, 0.013, 0.034) | 0.8474 | 0.8476 | 3.8647 | 3.8644 |
| (−0.012, 0.036, −0.023) | 0.8526 | 0.8523 | 3.8671 | 3.8662 |
| (−0.051, 0.095, 0.08) | 0.8539 | 0.8543 | 3.8702 | 3.8689 |
| (0.004, −0.013, 0.116) | 0.8527 | 0.8523 | 3.8632 | 3.8628 |
| (−0.02, 0.013, 0.159) | 0.8499 | 0.8499 | 3.8599 | 3.8598 |
| (−0.012, 0.036, 0.102) | 0.8470 | 0.8478 | 3.8618 | 3.8617 |
| (−0.051, 0.095, 0.205) | 0.8437 | 0.8450 | 3.8619 | 3.8612 |
| (0.004, −0.013, 0.241) | 0.8540 | 0.8538 | 3.8564 | 3.8567 |
| (−0.02, 0.013, 0.284) | 0.8487 | 0.8487 | 3.8529 | 3.8528 |
| (−0.012, 0.036, 0.227) | 0.8453 | 0.8459 | 3.8543 | 3.8541 |
| (−0.051, 0.095, 0.33) | 0.8372 | 0.8383 | 3.8565 | 3.8560 |
| (0.004, −0.013, 0.366) | 0.8448 | 0.8445 | 3.8498 | 3.8503 |
| (−0.02, 0.013, 0.409) | 0.8388 | 0.8390 | 3.8476 | 3.8476 |
| (−0.012, 0.036, 0.352) | 0.8393 | 0.8399 | 3.8490 | 3.8486 |
| (−0.051, 0.095, 0.455) | 0.8341 | 0.8355 | 3.8559 | 3.8561 |
| (0.004, −0.013, 0.491) | 0.8336 | 0.8336 | 3.8465 | 3.8465 |
| (−0.02, 0.013, −0.466) | 0.8337 | 0.8339 | 3.8465 | 3.8464 |
| (−0.012, 0.036, 0.477) | 0.8335 | 0.8343 | 3.8478 | 3.8478 |
| (−0.051, 0.095, −0.42) | 0.8455 | 0.8450 | 3.8604 | 3.8616 |
| (0.004, 0.363, −0.009) | 0.9742 | 0.9741 | 3.9183 | 3.9181 |
| (−0.02, 0.388, 0.034) | 0.9738 | 0.9739 | 3.9183 | 3.9184 |
| (−0.012, 0.411, −0.023) | 0.9798 | 0.9798 | 3.9180 | 3.9184 |
| (−0.051, 0.47, 0.08) | 0.9736 | 0.9744 | 3.9213 | 3.9220 |
| (0.004, 0.363, 0.116) | 0.9596 | 0.9597 | 3.9162 | 3.9159 |
| (−0.02, 0.388, 0.159) | 0.9554 | 0.9557 | 3.9168 | 3.9170 |
| (−0.012, 0.411, 0.102) | 0.9702 | 0.9703 | 3.9163 | 3.9168 |
| (−0.051, 0.47, 0.205) | 0.9538 | 0.9550 | 3.9208 | 3.9216 |
| (0.004, 0.363, −0.134) | 0.9693 | 0.9693 | 3.9207 | 3.9206 |
| (−0.02, 0.388, −0.091) | 0.9731 | 0.9732 | 3.9204 | 3.9205 |
| (−0.012, 0.411, −0.148) | 0.9696 | 0.9695 | 3.9185 | 3.9185 |
| (−0.051, 0.47, −0.045) | 0.9745 | 0.9753 | 3.9219 | 3.9225 |
| (0.004, 0.488, −0.009) | 0.9849 | 0.9849 | 3.9156 | 3.9157 |
| (−0.02, −0.487, 0.034) | 0.9837 | 0.9838 | 3.9164 | 3.9165 |
| (−0.012, −0.464, −0.023) | 0.9833 | 0.9832 | 3.9159 | 3.9163 |
| (−0.051, −0.405, 0.08) | 0.9749 | 0.9756 | 3.9224 | 3.9230 |
| (0.004, 0.488, 0.116) | 0.9753 | 0.9754 | 3.9149 | 3.9152 |
| (−0.02, −0.487, 0.159) | 0.9699 | 0.9701 | 3.9160 | 3.9159 |
| (−0.012, −0.464, 0.102) | 0.9791 | 0.9791 | 3.9161 | 3.9161 |
| (−0.051, −0.405, 0.205) | 0.9601 | 0.9611 | 3.9224 | 3.9226 |

Over all the bands, weighted by how near each level is to its edge, the root mean square miss is 1.0 meV. The series doesn't overshoot the calculated edges.

### Valleys and band edges

A valley is a minimum of a band's distance from the gap. Minima with a barrier of under 15 meV between them count as one valley, which is placed at a point of symmetry if it holds one, and its depth is that of its lowest point. These lie within 0.3 eV of their edge. Copies are those that symmetry makes, less any that are joined in that way, and more copies or bands hold more carriers at the same energy.

| Carriers | k | Depth (eV) | Copies | Bands |
| --- | --- | --- | --- | --- |
| holes | (0, 0.5, 0) | 0.000 | 1 | 1 |
| holes | (0.5, 0.5, 0.5) | 0.154 | 1 | 1 |
| holes | (0, 0, 0.5) | 0.212 | 1 | 1 |
| holes | (0.25, 0.375, 0.375) | 0.223 | 2 | 1 |
| holes | (0, −0.139, −0.278) | 0.274 | 2 | 1 |
| electrons | (0, 0, 0.5) | 0.000 | 1 | 1 |
| electrons | (0, 0, 0) | 0.059 | 1 | 1 |
| electrons | (0, 0, 0.5) | 0.126 | 1 | 1 |

The highest valence band is 0.24 eV wide among the calculated points, and the lowest conduction band 0.22 eV.

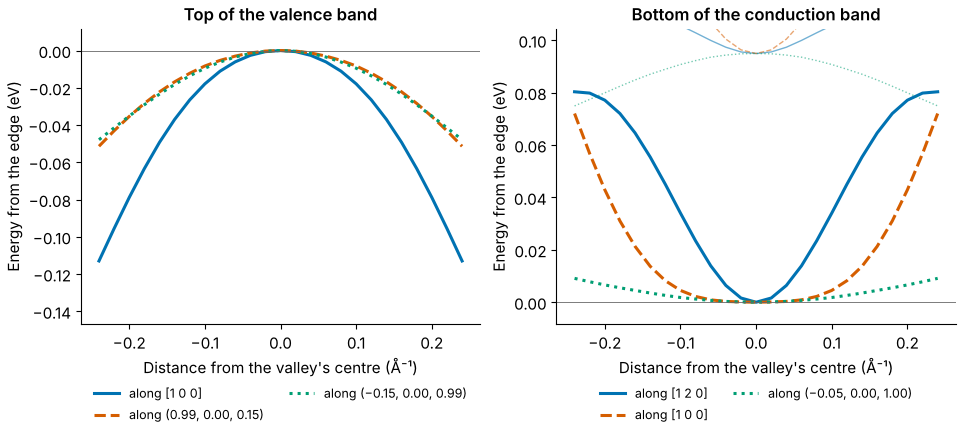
The interpolated bands of CaTi2V4O15 (S12) near each edge, in r²SCAN, along the three principal axes of that side's conductivity. Thick lines are the band at the edge, and thin ones any of the next three that come into view. The two panels have their own scales.

The band at the holes' edge, in eV from that edge, through k = (0, 0.5, 0):

| Distance (Å⁻¹) | Along [1 0 0] | Along (0.99, 0.00, 0.15) | Along (−0.15, 0.00, 0.99) |
| --- | --- | --- | --- |
| −0.24 | −0.1130 | −0.0514 | −0.0479 |
| −0.22 | −0.0956 | −0.0431 | −0.0415 |
| −0.20 | −0.0789 | −0.0354 | −0.0352 |
| −0.18 | −0.0634 | −0.0284 | −0.0291 |
| −0.16 | −0.0493 | −0.0222 | −0.0234 |
| −0.14 | −0.0370 | −0.0168 | −0.0182 |
| −0.12 | −0.0265 | −0.0122 | −0.0136 |
| −0.10 | −0.0179 | −0.0083 | −0.0095 |
| −0.08 | −0.0111 | −0.0053 | −0.0062 |
| −0.06 | −0.0061 | −0.0030 | −0.0035 |
| −0.04 | −0.0026 | −0.0013 | −0.0016 |
| −0.02 | −0.0006 | −0.0003 | −0.0004 |
| 0.00 | 0.0000 | 0.0000 | 0.0000 |
| 0.02 | −0.0006 | −0.0003 | −0.0004 |
| 0.04 | −0.0026 | −0.0013 | −0.0016 |
| 0.06 | −0.0061 | −0.0030 | −0.0035 |
| 0.08 | −0.0111 | −0.0053 | −0.0062 |
| 0.10 | −0.0179 | −0.0083 | −0.0095 |
| 0.12 | −0.0265 | −0.0122 | −0.0136 |
| 0.14 | −0.0370 | −0.0168 | −0.0182 |
| 0.16 | −0.0493 | −0.0222 | −0.0234 |
| 0.18 | −0.0634 | −0.0284 | −0.0291 |
| 0.20 | −0.0789 | −0.0354 | −0.0352 |
| 0.22 | −0.0956 | −0.0431 | −0.0415 |
| 0.24 | −0.1130 | −0.0514 | −0.0479 |

Its rise is its mean move away from the gap at ±0.04 Å⁻¹, and a parabola has m/mₑ = 3.81 eV Å² × k² over that rise. These masses are the fitted series' at this one point, and the next section's average over all the warm carriers.

| Along | Rise (meV) | Mass (mₑ) |
| --- | --- | --- |
| [1 0 0] | 2.60 | 2.3 |
| (0.99, 0.00, 0.15) | 1.30 | 4.7 |
| (−0.15, 0.00, 0.99) | 1.60 | 3.8 |

The band at the electrons' edge, in eV from that edge, through k = (0, 0, 0.5):

| Distance (Å⁻¹) | Along [1 2 0] | Along [1 0 0] | Along (−0.05, 0.00, 1.00) |
| --- | --- | --- | --- |
| −0.24 | 0.0803 | 0.0720 | 0.0091 |
| −0.22 | 0.0798 | 0.0567 | 0.0078 |
| −0.20 | 0.0771 | 0.0429 | 0.0066 |
| −0.18 | 0.0720 | 0.0310 | 0.0055 |
| −0.16 | 0.0646 | 0.0213 | 0.0045 |
| −0.14 | 0.0554 | 0.0137 | 0.0035 |
| −0.12 | 0.0450 | 0.0082 | 0.0026 |
| −0.10 | 0.0340 | 0.0045 | 0.0018 |
| −0.08 | 0.0234 | 0.0022 | 0.0012 |
| −0.06 | 0.0139 | 0.0009 | 0.0007 |
| −0.04 | 0.0064 | 0.0003 | 0.0003 |
| −0.02 | 0.0016 | 0.0001 | 0.0001 |
| 0.00 | 0.0000 | 0.0000 | 0.0000 |
| 0.02 | 0.0016 | 0.0001 | 0.0001 |
| 0.04 | 0.0064 | 0.0003 | 0.0003 |
| 0.06 | 0.0139 | 0.0009 | 0.0007 |
| 0.08 | 0.0234 | 0.0022 | 0.0012 |
| 0.10 | 0.0340 | 0.0045 | 0.0018 |
| 0.12 | 0.0450 | 0.0082 | 0.0026 |
| 0.14 | 0.0554 | 0.0137 | 0.0035 |
| 0.16 | 0.0646 | 0.0213 | 0.0045 |
| 0.18 | 0.0720 | 0.0310 | 0.0055 |
| 0.20 | 0.0771 | 0.0429 | 0.0066 |
| 0.22 | 0.0798 | 0.0567 | 0.0078 |
| 0.24 | 0.0803 | 0.0720 | 0.0091 |

Its rises and masses are found in the same way. A rise that is smaller than the fit's miss gives only a rough mass.

| Along | Rise (meV) | Mass (mₑ) |
| --- | --- | --- |
| [1 2 0] | 6.40 | 0.95 |
| [1 0 0] | 0.30 | 20 |
| (−0.05, 0.00, 1.00) | 0.30 | 20 |

### Effective masses

The mass that counts for conduction averages over every valley and band that the carriers occupy. With one time τ between collisions, σ = ne²τ/m, so the calculated σ/τ and n give the tensor 1/m without any knowledge of τ.

For holes at 300 K, BoltzTraP2 returned these densities and conductivities, with σ/τ in 10¹⁶ S/(m s):

| Fermi level into the band (eV) | Holes per cm³ | xx | xy | xz | yy | yz | zz |
| --- | --- | --- | --- | --- | --- | --- | --- |
| −0.250 | 1.16×10¹⁶ | 0.0063 | 0.0000 | 0.0003 | 0.0140 | 0.0000 | 0.0047 |
| −0.230 | 2.51×10¹⁶ | 0.0137 | 0.0000 | 0.0006 | 0.0305 | 0.0000 | 0.0102 |
| −0.210 | 5.44×10¹⁶ | 0.0298 | 0.0000 | 0.0012 | 0.0660 | 0.0000 | 0.0221 |
| −0.190 | 1.18×10¹⁷ | 0.0646 | 0.0000 | 0.0027 | 0.1431 | 0.0000 | 0.0478 |
| −0.170 | 2.55×10¹⁷ | 0.1399 | 0.0000 | 0.0058 | 0.3100 | 0.0000 | 0.1037 |
| −0.150 | 5.53×10¹⁷ | 0.3030 | 0.0000 | 0.0125 | 0.6716 | 0.0000 | 0.2245 |
| −0.130 | 1.20×10¹⁸ | 0.6561 | 0.0001 | 0.0271 | 1.4541 | 0.0000 | 0.4859 |
| −0.110 | 2.59×10¹⁸ | 1.4182 | 0.0002 | 0.0584 | 3.1436 | 0.0000 | 1.0494 |
| −0.090 | 5.58×10¹⁸ | 3.0561 | 0.0003 | 0.1253 | 6.7755 | 0.0001 | 2.2571 |
| −0.070 | 1.20×10¹⁹ | 6.5420 | 0.0007 | 0.2658 | 14.5103 | 0.0002 | 4.8122 |
| −0.050 | 2.53×10¹⁹ | 13.8144 | 0.0014 | 0.5502 | 30.6692 | 0.0004 | 10.0763 |
| −0.030 | 5.24×10¹⁹ | 28.4091 | 0.0026 | 1.0869 | 63.1930 | 0.0008 | 20.3721 |

Between those rows, the 1.0×10¹⁷ holes per cm³ of a net doping of 10¹⁷ have this σ/τ, in the same unit:

```
    0.054792     0.000006     0.002266
    0.000006     0.121430     0.000002
    0.002266     0.000002     0.040608
```

Dividing by ne²/mₑ = 0.2818, also in that unit, gives 1/m in 1/mₑ:

```
    0.19444     0.00002     0.00804
    0.00002     0.43092     0.00001
    0.00804     0.00001     0.14410
```

Its principal masses are 2.3 along [−1 0 0], 5.1 along (0.99, 0.00, 0.15) and 7.0 along (−0.15, 0.00, 0.99). The conductivity mass of grains side by side is their harmonic mean, 3.90 mₑ. The Fermi level lies 0.194 eV from the edge, inside the gap, where one parabolic band of free electrons would hold 1.37×10¹⁶ per cm³. The density-of-states mass is therefore (1.00×10¹⁷/1.37×10¹⁶)^(2/3) = 3.76 mₑ.

With four different tenths of the k-points left out of the fit, though never the two at the edges, the conductivity mass is 3.901, 3.895, 3.897 and 3.895. Its largest change, 0.0041 mₑ, is taken as the error from the sampling.

For electrons at 300 K, BoltzTraP2 returned these densities and conductivities, with σ/τ in 10¹⁶ S/(m s):

| Fermi level into the band (eV) | Electrons per cm³ | xx | xy | xz | yy | yz | zz |
| --- | --- | --- | --- | --- | --- | --- | --- |
| −0.260 | 1.46×10¹⁶ | 0.0171 | 0.0000 | 0.0008 | 0.0135 | 0.0000 | 0.0006 |
| −0.240 | 3.16×10¹⁶ | 0.0371 | 0.0000 | 0.0017 | 0.0292 | 0.0000 | 0.0012 |
| −0.220 | 6.84×10¹⁶ | 0.0803 | 0.0000 | 0.0038 | 0.0633 | 0.0000 | 0.0027 |
| −0.200 | 1.48×10¹⁷ | 0.1741 | 0.0000 | 0.0082 | 0.1373 | 0.0000 | 0.0057 |
| −0.180 | 3.21×10¹⁷ | 0.3773 | 0.0000 | 0.0177 | 0.2976 | 0.0000 | 0.0125 |
| −0.160 | 6.96×10¹⁷ | 0.8172 | 0.0000 | 0.0384 | 0.6448 | 0.0000 | 0.0270 |
| −0.140 | 1.51×10¹⁸ | 1.7689 | 0.0000 | 0.0831 | 1.3966 | 0.0000 | 0.0584 |
| −0.120 | 3.26×10¹⁸ | 3.8224 | 0.0000 | 0.1792 | 3.0224 | 0.0000 | 0.1262 |
| −0.100 | 7.04×10¹⁸ | 8.2300 | 0.0000 | 0.3847 | 6.5284 | 0.0000 | 0.2715 |
| −0.080 | 1.51×10¹⁹ | 17.5846 | −0.0001 | 0.8167 | 14.0452 | 0.0000 | 0.5796 |
| −0.060 | 3.22×10¹⁹ | 36.9766 | −0.0001 | 1.6941 | 29.9649 | 0.0001 | 1.2166 |
| −0.040 | 6.75×10¹⁹ | 75.3089 | −0.0003 | 3.3571 | 62.8642 | 0.0002 | 2.4708 |

Between those rows, the 1.0×10¹⁷ electrons per cm³ of a net doping of 10¹⁷ have this σ/τ, in the same unit:

```
    0.117460    -0.000001     0.005522
   -0.000001     0.092627     0.000000
    0.005522     0.000000     0.003879
```

Dividing by ne²/mₑ = 0.2818, also in that unit, gives 1/m in 1/mₑ:

```
    0.41683     0.00000     0.01960
    0.00000     0.32871     0.00000
    0.01960     0.00000     0.01376
```

Its principal masses are 2.4 along [−1 −2 0], 3.0 along [−1 0 0] and over 30 along (−0.05, 0.00, 1.00). The conductivity mass of grains side by side is their harmonic mean, 3.95 mₑ. The Fermi level lies 0.210 eV from the edge, inside the gap, where one parabolic band of free electrons would hold 7.39×10¹⁵ per cm³. The density-of-states mass is therefore (1.00×10¹⁷/7.39×10¹⁵)^(2/3) = 5.68 mₑ.

With four different tenths of the k-points left out of the fit, though never the two at the edges, the conductivity mass is 3.964, 3.986, 3.950 and 3.974. Its largest change, 0.035 mₑ, is taken as the error from the sampling. BoltzTraP2's four fits and sums, for both carriers, took 20 s on 4 CPUs (AMD EPYC).

Hotter carriers reach further from the edge, where a band is no longer a parabola and other valleys begin:

| Carriers | T (K) | Lightest | Middle | Heaviest | Conductivity mass | Density-of-states mass |
| --- | --- | --- | --- | --- | --- | --- |
| holes | 300 | 2.32 | 5.11 | 7.00 | 3.90 | 3.76 |
| holes | 600 | 3.54 | 8.79 | 15.7 | 6.52 | 4.38 |
| holes | 900 | 5.16 | 13.9 | 27.1 | 9.92 | 4.85 |
| electrons | 300 | 2.39 | 3.04 | over 30 | 3.95 | 5.68 |
| electrons | 600 | 3.43 | 5.44 | over 30 | 6.21 | 6.27 |
| electrons | 900 | 3.85 | 7.58 | over 30 | 7.54 | 6.39 |

### Polarons

A carrier in a polar crystal polarises the ions round it, and drags that cloud along. The coupling comes from the gap between the electronic permittivity ε∞ and the static one ε₀, which were calculated with the infrared response:

```
    4.566     0.000    -0.069
    0.000     4.706     0.000
   -0.069     0.000     3.772
```

```
   23.733     0.000    -0.822
    0.000    25.629     0.000
   -0.822     0.000     8.720
```

For long waves along x, y and z the longitudinal modes are the zeros of ε(ω), and each contributes a part of 1/ε∞ − 1/ε₀, here divided by three for the mean over the directions. The strongest are:

| Wave along | Energy (meV) | Frequency (THz) | Part of 1/ε∞ − 1/ε₀ |
| --- | --- | --- | --- |
| x | 123.8 | 29.92 | 0.0182 |
| y | 125.3 | 30.29 | 0.0174 |
| y | 120.0 | 29.02 | 0.0168 |
| y | 60.4 | 14.60 | 0.0143 |
| z | 59.0 | 14.27 | 0.0141 |
| x | 121.0 | 29.26 | 0.0122 |
| z | 129.9 | 31.41 | 0.0104 |
| x | 55.7 | 13.47 | 0.0103 |
| z | 126.0 | 30.48 | 0.0052 |
| z | 117.7 | 28.46 | 0.0042 |
| z | 115.3 | 27.88 | 0.0032 |
| x | 32.5 | 7.86 | 0.0027 |
| z | 32.5 | 7.85 | 0.0026 |
| z | 31.1 | 7.51 | 0.0025 |
| x | 37.8 | 9.14 | 0.0024 |
| x | 115.8 | 28.00 | 0.0024 |
| y | 45.6 | 11.03 | 0.0020 |
| y | 49.7 | 12.03 | 0.0018 |
| x | 35.8 | 8.66 | 0.0017 |
| z | 35.0 | 8.47 | 0.0015 |
| x | 51.9 | 12.56 | 0.0014 |
| x | 31.6 | 7.65 | 0.0014 |
| z | 28.8 | 6.97 | 0.0012 |
| y | 43.6 | 10.55 | 0.0011 |
| y | 112.9 | 27.29 | 0.0011 |
| x | 19.0 | 4.60 | 0.0011 |
| x | 127.9 | 30.93 | 0.0010 |
| x | 53.6 | 12.95 | 0.0009 |
| z | 81.7 | 19.77 | 0.0008 |
| x | 29.5 | 7.14 | 0.0007 |

All of them add up to 0.1669. They are replaced by the one phonon that a slow carrier would absorb as often, which is 65.2 meV at 300 K.

For holes, with their conductivity mass at 300 K, Fröhlich's coupling is α = (1/ε∞ − 1/ε₀) √(m Ry/ħω) = 0.1669 × √(3.90 × 13.606/0.0652) = 4.76. Feynman's model ties the carrier by a spring to a second particle that stands for the cloud, and chooses its two frequencies v and w, in units of ω, to make the energy least. At 0 K they are 3.93 and 2.20, which binds the polaron by 336 meV. At 300 K the free energy is least for 5.47 and 2.25. The length √(ħ/mω) is 5.5 Å, so the radius is 5.5 × √(3v/(2(v² − w²))) = 3.1 Å. That is under 5 Å, no more than a few bonds, so the continuum fails: its binding isn't to be believed, and its mass and mobility aren't given. Such a carrier is likely to trap itself on one site and move by hopping.

For electrons, with their conductivity mass at 300 K, Fröhlich's coupling is α = (1/ε∞ − 1/ε₀) √(m Ry/ħω) = 0.1669 × √(3.95 × 13.606/0.0652) = 4.79. Feynman's model ties the carrier by a spring to a second particle that stands for the cloud, and chooses its two frequencies v and w, in units of ω, to make the energy least. At 0 K they are 3.94 and 2.19, which binds the polaron by 338 meV. At 300 K the free energy is least for 5.50 and 2.24. The length √(ħ/mω) is 5.4 Å, so the radius is 5.4 × √(3v/(2(v² − w²))) = 3.1 Å. That is under 5 Å, no more than a few bonds, so the continuum fails: its binding isn't to be believed, and its mass and mobility aren't given. Such a carrier is likely to trap itself on one site and move by hopping.

| Carriers | T (K) | Phonon (meV) | α | v | w | Radius (Å) |
| --- | --- | --- | --- | --- | --- | --- |
| holes | 300 | 65.2 | 4.76 | 5.47 | 2.25 | 3.1 |
| holes | 600 | 72.6 | 4.51 | 7.36 | 3.77 | 2.7 |
| holes | 900 | 74.3 | 4.46 | 9.62 | 5.59 | 2.5 |
| electrons | 300 | 65.2 | 4.79 | 5.50 | 2.24 | 3.1 |
| electrons | 600 | 72.6 | 4.54 | 7.39 | 3.76 | 2.7 |
| electrons | 900 | 74.3 | 4.49 | 9.64 | 5.57 | 2.5 |

The model takes one round, parabolic band, with its mass at 300 K in every row, and one phonon, and leaves out the short-range pull of the lattice, which can trap a carrier even where the radius is large.

### The undoped crystal, and its dopants

A band holds carriers as N = 2(m kT/2πħ²)^(3/2) levels at its edge would, with m the density-of-states mass above. Heat then excites nᵢ = √(N_c N_v) exp(−E_g/2kT) of each kind. The gap is 2.861 + 1.957 = 4.818 eV, with the correction from the dielectric-dependent hybrid of r²SCAN, and is kept at its value for atoms at rest. Hybrids differ in how much exact exchange they mix in, and so in the gap. In the calculation of this polymorph's optics, HSE06 widens it by 3.960 − 2.857 = 1.103 eV. That would multiply nᵢ at 300 K by exp((1.957 − 1.103) eV/2kT), which is about 1.5×10⁷, and shows how uncertain nᵢ is.

| T (K) | N_c (per cm³) | N_v (per cm³) | E_g/2kT | nᵢ (per cm³) | Fermi level above the valence top (eV) |
| --- | --- | --- | --- | --- | --- |
| 300 | 3.40×10²⁰ | 1.83×10²⁰ | 93.19 | 8.44×10⁻²¹ | 2.401 |
| 600 | 1.12×10²¹ | 6.50×10²⁰ | 46.59 | 4.95 | 2.395 |
| 900 | 2.11×10²¹ | 1.39×10²¹ | 31.06 | 5.54×10⁷ | 2.393 |

A singly charged acceptor that kept the band's shape would hold one of its holes as a hydrogen atom does. With the mean static permittivity of 19.36, it is bound by 13.606 eV × 3.90/19.36² = 142 meV, at a radius of 0.529 Å × 19.36/3.90 = 2.6 Å. That is under 5 Å, too small for this picture, so the real level depends on the dopant and is likely to be deep.

A singly charged donor that kept the band's shape would hold one of its electrons as a hydrogen atom does. With the mean static permittivity of 19.36, it is bound by 13.606 eV × 3.95/19.36² = 143 meV, at a radius of 0.529 Å × 19.36/3.95 = 2.6 Å. That is under 5 Å, too small for this picture, so the real level depends on the dopant and is likely to be deep.

### Limits

A mass's error bar is its largest change when a tenth of the k-points is left out of the fit. That covers the sampling alone, and not the functional or the model. No Boltzmann mobility is given for holes. The holes' conductivity mass is over 3 electron masses, so they would go only about an atomic spacing between collisions, and band transport doesn't describe them. No Boltzmann mobility is given for electrons. The electrons' conductivity mass is over 3 electron masses, so they would go only about an atomic spacing between collisions, and band transport doesn't describe them. Whether the crystal can be doped is a question for its defects.

## The gap against temperature of CaTi2V4O15 in polymorph S12

Structure: S12 (C2), 22 atoms

Atoms move even at 0 K, and that moves the band edges. The shift is found here by freezing the motion. In a supercell every phonon is given its root mean square amplitude at a temperature, with a random sign, and DFT gives the levels of that one arrangement. Each pattern of signs is calculated forward and reversed, which cancels every term that is odd in the displacements, and several patterns show how much is left of the cross terms between modes. The same signs serve at every temperature. Freezing the atoms is sound between levels that lie far more than a phonon's energy apart, and is rough for closer ones.

The levels are from VASP with r²SCAN+rVV10 at a cutoff of 500 eV. The density is summed at the one wave vector (¼, ¼, ¼) of the supercell, which can split degenerate levels a little, and the wave vectors of the band edges are added with no weight. The weighted point alone sets the Fermi level, so the occupations that VASP prints at the others mean nothing, and the edges are found by counting bands. Only differences from the same supercell at rest are used. A single edge's shift is measured from the cell's mean electrostatic potential, and only the gap's is free of that reference.

### The supercells and their phonons

A displaced supercell samples only the phonons whose waves fit it, so it should be wide in every direction. Among the multiples of the cell of its size, the roundest was taken, and a smaller one to show how much the size matters.

| Supercell | Atoms | Rows, in the cell's vectors | Lengths (Å) | Volume (Å³) |
| --- | --- | --- | --- | --- |
| Main | 88 | −1 1 −1; −2 −1 0; −1 0 1 | 10.52, 11.02, 11.48 | 1249 |
| Small | 44 | 0 1 0; 0 0 1; 2 0 0 | 8.02, 8.65, 10.68 | 624 |

The phonons come from PET-MAD, a potential learned from r²SCAN, which is the one meant here unless another is named, by displacements of 0.02 Å at DFT's lattice. Its atoms were first relaxed, and moved by at most 0.050 Å. The modes are then laid on DFT's own positions. The main supercell has 261 modes besides the translations, all real. Their frequencies in THz are:

```
1.96 1.96 2.12 2.29 2.33 2.43 2.43 2.54 2.54 2.54 2.58 2.71 2.77 2.77 2.84 2.90
2.92 2.93 2.93 3.11 3.11 3.25 3.29 3.29 3.36 3.40 3.45 3.45 3.61 3.63 3.63 3.68
3.73 3.85 3.86 3.93 3.93 4.12 4.29 4.29 4.29 4.34 4.50 4.50 4.58 4.58 4.65 4.65
4.66 4.78 4.97 4.97 4.99 5.16 5.16 5.24 5.30 5.35 5.45 5.45 5.45 5.46 5.58 5.58
5.66 6.00 6.00 6.01 6.06 6.14 6.23 6.25 6.25 6.32 6.33 6.41 6.53 6.53 6.53 6.75
6.75 6.87 6.87 6.93 7.04 7.04 7.09 7.11 7.11 7.15 7.19 7.19 7.24 7.30 7.31 7.41
7.41 7.51 7.51 7.53 7.62 7.66 7.77 7.77 7.80 7.95 7.95 7.96 7.97 8.10 8.21 8.26
8.43 8.43 8.58 8.60 8.60 8.61 8.68 8.68 8.79 8.88 9.00 9.06 9.06 9.19 9.19 9.22
9.23 9.33 9.37 9.37 9.49 9.66 9.66 9.72 9.76 9.79 9.81 9.84 9.84 10.01 10.06 10.06
10.11 10.22 10.34 10.35 10.35 10.35 10.50 10.59 10.59 10.70 10.70 10.71 10.78 10.96 10.98 10.98
11.11 11.13 11.22 11.38 11.38 11.43 11.43 11.74 11.86 11.88 11.88 11.97 12.05 12.07 12.08 12.08
12.13 12.20 12.30 12.30 12.33 12.61 12.75 12.75 12.75 12.75 12.99 12.99 13.16 13.45 14.16 14.91
14.91 16.34 16.37 16.37 16.44 16.45 16.58 16.58 16.77 19.17 19.25 19.25 19.27 20.43 20.56 20.56
20.61 20.75 20.98 21.06 21.06 21.42 22.00 22.01 22.01 22.02 22.04 22.04 22.08 22.30 22.44 22.99
22.99 23.76 23.87 23.87 23.97 24.33 25.02 25.09 25.10 25.10 25.82 26.10 26.10 26.37 27.43 27.52
27.52 27.88 27.93 28.29 28.29 28.82 28.85 28.85 28.89 28.96 29.04 29.18 29.21 29.21 29.41 29.80
29.80 30.02 30.17 30.18 30.18
```

A mode of angular frequency ω has the mean square amplitude σ² = (ħ/2ω) coth(ħω/2kT), in coordinates weighted by the square root of the mass. Summed over the modes, that gives each element's root mean square displacement along one axis, in pm:

| T (K) | O | Ca | Ti | V |
| --- | --- | --- | --- | --- |
| 0 | 6.4 | 4.9 | 4.0 | 3.7 |
| 75 | 6.8 | 5.2 | 4.4 | 4.1 |
| 150 | 8.1 | 6.2 | 5.2 | 4.9 |
| 300 | 10.5 | 8.3 | 6.9 | 6.5 |
| 600 | 14.5 | 11.6 | 9.6 | 9.0 |

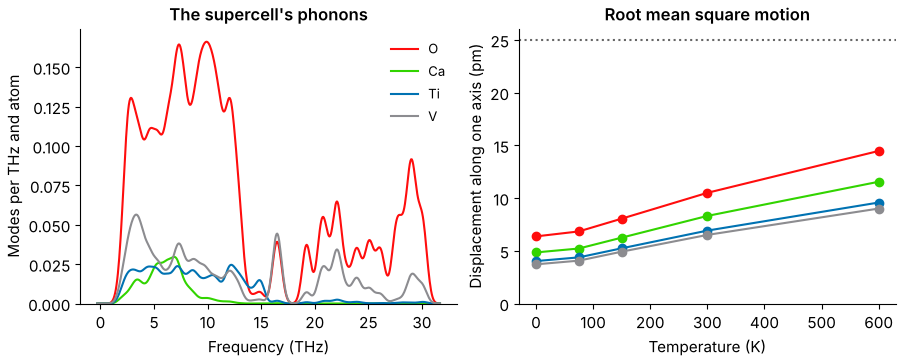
The phonons from which the supercell of 88 atoms is displaced, divided among the elements by their shares of each mode's kinetic energy (left), and each element's harmonic motion (right). Temperatures at which any element passes the dotted line aren't used.

Harmonic motion is taken as a guide only up to 25 pm, and the supercells are displaced as at 0, 300 and 600 K.

### The main supercell, of 88 atoms

At rest its 704 electrons fill 352 bands. VASP's settings, its cycles and its levels round the gap were:

```
ENCUT = 500
EDIFF = 2.6399999999999998e-05
NBANDS = 432
ISMEAR = 0
SIGMA = 0.02
METAGGA = R2SCAN
LUSE_VDW = True
BPARAM = 11.95
CPARAM = 0.0093
ISYM = -1
```

```
       N       E                     dE             d eps       ncg     rms          rms(c)
DAV:   1    -0.101810361360E+04   -0.10181E+04   -0.17325E+01  4670   0.228E+01    0.657E+00
DAV:   2    -0.101790879590E+04    0.19482E+00   -0.52871E+00  4780   0.216E+01    0.621E+00
DAV:   3    -0.101737895814E+04    0.52984E+00   -0.12851E+00  4820   0.123E+01    0.167E+00
DAV:   4    -0.101739811217E+04   -0.19154E-01   -0.30177E-01  4970   0.265E+00    0.919E-01
DAV:   5    -0.101739798511E+04    0.12706E-03   -0.47128E-02  5190   0.125E+00    0.570E-01
DAV:   6    -0.101739980700E+04   -0.18219E-02   -0.16310E-02  4880   0.829E-01    0.349E-01
DAV:   7    -0.101739931865E+04    0.48835E-03   -0.55549E-03  4880   0.604E-01    0.160E-01
DAV:   8    -0.101739936620E+04   -0.47546E-04   -0.23375E-03  4420   0.236E-01    0.526E-02
DAV:   9    -0.101739932697E+04    0.39230E-04   -0.62346E-04  3710   0.139E-01    0.318E-02
DAV:  10    -0.101739934814E+04   -0.21172E-04   -0.14559E-04  2630   0.734E-02    0.203E-02
DAV:  11    -0.101739934004E+04    0.81058E-05   -0.47288E-05  2200   0.559E-02    0.107E-02
DAV:  12    -0.101739934136E+04   -0.13282E-05   -0.20363E-05  2070   0.417E-02
   1 F= -.10173993E+04 E0= -.10173993E+04  d E =-.218265E-69
```

```
 k-point     2 :      -0.5000   -0.5000    0.0000
  band No.  band energies     occupation
    347       0.6812      2.00000
    348       0.6812      2.00000
    349       0.7896      2.00000
    350       0.7896      2.00000
    351       0.8219      2.00000
    352       0.9761      2.00000
    353       3.9042      0.00000
    354       3.9697      0.00000
    355       3.9701      0.00000
    356       3.9702      0.00000
    357       4.0451      0.00000
    358       4.0603      0.00000
 k-point     3 :      -0.5000    0.0000   -0.5000
  band No.  band energies     occupation
    347       0.7219      2.00000
    348       0.7631      2.00000
    349       0.8151      2.00000
    350       0.8151      2.00000
    351       0.8220      2.00000
    352       0.8230      2.00000
    353       3.8349      0.00000
    354       3.9303      0.00000
    355       3.9696      0.00000
    356       3.9697      0.00000
    357       3.9720      0.00000
    358       4.0452      0.00000
```

In the supercell's zone the valence edge lies at (−0.5, −0.5, 0), and the conduction edge at (−0.5, 0, −0.5). The gap at rest is 3.8349 − 0.9761 = 2.8588 eV, the energy is −1017.3993 eV, and the root mean square force 0.013 eV/Å.

Vibrations mix levels that are closer than a phonon's energy, which here reaches 125 meV. So each edge is followed as the mean of a group of levels, cut off at the widest spacing that starts within 100 meV of the edge and ends beyond 35 meV. That is one level for the valence edge, at 0.9761 eV, and one level for the conduction edge, at 3.8349 eV. Their separation at rest is 2.8588 eV, and its change is taken as the gap's shift.

#### Main supercell at 0 K

Pattern 1, forward: 12 cycles, energy −1014.0494 eV, root mean square force 0.997 eV/Å.

```
 k-point     2 :      -0.5000   -0.5000    0.0000
  band No.  band energies     occupation
    347       0.7977      2.00000
    348       0.8518      2.00000
    349       0.8936      2.00000
    350       0.9173      2.00000
    351       1.0184      2.00000
    352       1.0770      2.00000
    353       3.7739      0.00000
    354       3.8997      0.00000
    355       3.9191      0.00000
    356       3.9553      0.00000
    357       4.0393      0.00000
    358       4.0560      0.00000
 k-point     3 :      -0.5000    0.0000   -0.5000
  band No.  band energies     occupation
    347       0.8102      2.00000
    348       0.8563      2.00000
    349       0.9232      2.00000
    350       0.9340      2.00000
    351       0.9873      2.00000
    352       1.0078      2.00000
    353       3.7640      0.00000
    354       3.8358      0.00000
    355       3.9316      0.00000
    356       3.9746      0.00000
    357       3.9928      0.00000
    358       4.0523      0.00000
```

Pattern 1, reversed: 12 cycles, energy −1013.9696 eV, root mean square force 1.025 eV/Å.

```
 k-point     2 :      -0.5000   -0.5000    0.0000
  band No.  band energies     occupation
    347       0.7995      2.00000
    348       0.8483      2.00000
    349       0.8892      2.00000
    350       0.8955      2.00000
    351       0.9965      2.00000
    352       1.0569      2.00000
    353       3.8197      0.00000
    354       3.8555      0.00000
    355       3.8741      0.00000
    356       3.9312      0.00000
    357       3.9546      0.00000
    358       3.9935      0.00000
 k-point     3 :      -0.5000    0.0000   -0.5000
  band No.  band energies     occupation
    347       0.8400      2.00000
    348       0.8830      2.00000
    349       0.9145      2.00000
    350       0.9182      2.00000
    351       0.9632      2.00000
    352       0.9907      2.00000
    353       3.7485      0.00000
    354       3.7886      0.00000
    355       3.8712      0.00000
    356       3.9216      0.00000
    357       3.9599      0.00000
    358       4.0127      0.00000
```

Pattern 2, forward: 12 cycles, energy −1013.9857 eV, root mean square force 1.064 eV/Å.

```
 k-point     2 :      -0.5000   -0.5000    0.0000
  band No.  band energies     occupation
    347       0.8394      2.00000
    348       0.8621      2.00000
    349       0.9190      2.00000
    350       1.0047      2.00000
    351       1.0334      2.00000
    352       1.2863      2.00000
    353       3.7284      0.00000
    354       3.8276      0.00000
    355       3.8806      0.00000
    356       3.8906      0.00000
    357       3.9603      0.00000
    358       4.0414      0.00000
 k-point     3 :      -0.5000    0.0000   -0.5000
  band No.  band energies     occupation
    347       0.8464      2.00000
    348       0.8840      2.00000
    349       0.9289      2.00000
    350       0.9742      2.00000
    351       1.0866      2.00000
    352       1.2270      2.00000
    353       3.6915      0.00000
    354       3.7450      0.00000
    355       3.8530      0.00000
    356       3.9359      0.00000
    357       3.9634      0.00000
    358       4.0491      0.00000
```

Pattern 2, reversed: 12 cycles, energy −1014.0248 eV, root mean square force 0.966 eV/Å.

```
 k-point     2 :      -0.5000   -0.5000    0.0000
  band No.  band energies     occupation
    347       0.8311      2.00000
    348       0.8455      2.00000
    349       0.8746      2.00000
    350       0.9052      2.00000
    351       0.9777      2.00000
    352       1.1034      2.00000
    353       3.7291      0.00000
    354       3.7859      0.00000
    355       3.8160      0.00000
    356       3.9400      0.00000
    357       3.9713      0.00000
    358       4.0110      0.00000
 k-point     3 :      -0.5000    0.0000   -0.5000
  band No.  band energies     occupation
    347       0.8562      2.00000
    348       0.8679      2.00000
    349       0.9041      2.00000
    350       0.9583      2.00000
    351       0.9793      2.00000
    352       1.0478      2.00000
    353       3.6965      0.00000
    354       3.7527      0.00000
    355       3.8213      0.00000
    356       3.9037      0.00000
    357       3.9852      0.00000
    358       3.9963      0.00000
```

Pattern 3, forward: 12 cycles, energy −1014.0029 eV, root mean square force 0.981 eV/Å.

```
 k-point     2 :      -0.5000   -0.5000    0.0000
  band No.  band energies     occupation
    347       0.7741      2.00000
    348       0.8440      2.00000
    349       0.8581      2.00000
    350       0.8865      2.00000
    351       0.9364      2.00000
    352       1.1551      2.00000
    353       3.8745      0.00000
    354       3.9053      0.00000
    355       3.9109      0.00000
    356       3.9702      0.00000
    357       4.0520      0.00000
    358       4.0740      0.00000
 k-point     3 :      -0.5000    0.0000   -0.5000
  band No.  band energies     occupation
    347       0.7858      2.00000
    348       0.8319      2.00000
    349       0.8662      2.00000
    350       0.8761      2.00000
    351       1.0185      2.00000
    352       1.0778      2.00000
    353       3.8141      0.00000
    354       3.8676      0.00000
    355       3.9134      0.00000
    356       3.9633      0.00000
    357       3.9855      0.00000
    358       4.0554      0.00000
```

Pattern 3, reversed: 12 cycles, energy −1013.9667 eV, root mean square force 1.045 eV/Å.

```
 k-point     2 :      -0.5000   -0.5000    0.0000
  band No.  band energies     occupation
    347       0.7687      2.00000
    348       0.8082      2.00000
    349       0.8343      2.00000
    350       0.9333      2.00000
    351       0.9468      2.00000
    352       1.0241      2.00000
    353       3.7585      0.00000
    354       3.8173      0.00000
    355       3.8835      0.00000
    356       3.9535      0.00000
    357       4.0018      0.00000
    358       4.0211      0.00000
 k-point     3 :      -0.5000    0.0000   -0.5000
  band No.  band energies     occupation
    347       0.7936      2.00000
    348       0.8025      2.00000
    349       0.8217      2.00000
    350       0.9111      2.00000
    351       0.9212      2.00000
    352       0.9899      2.00000
    353       3.7390      0.00000
    354       3.7815      0.00000
    355       3.8893      0.00000
    356       3.9332      0.00000
    357       3.9705      0.00000
    358       4.0070      0.00000
```

| Pattern | Separation, forward (eV) | Reversed (eV) | Their mean (eV) | Less that at rest (meV) | Valence edge's shift (meV) | Conduction edge's shift (meV) |
| --- | --- | --- | --- | --- | --- | --- |
| 1 | 2.6870 | 2.6916 | 2.6893 | −169.5 | +90.8 | −78.7 |
| 2 | 2.4052 | 2.5931 | 2.4991 | −359.7 | +218.8 | −140.9 |
| 3 | 2.6590 | 2.7149 | 2.6869 | −171.9 | +113.5 | −58.4 |

The mean shift of the gap is −233.7 meV, with a standard error of 63.0 meV over the 3 patterns.

#### Main supercell at 300 K

Pattern 1, forward: 12 cycles, energy −1012.4188 eV, root mean square force 1.031 eV/Å.

```
 k-point     2 :      -0.5000   -0.5000    0.0000
  band No.  band energies     occupation
    347       0.8209      2.00000
    348       0.9063      2.00000
    349       0.9431      2.00000
    350       0.9552      2.00000
    351       1.0741      2.00000
    352       1.1199      2.00000
    353       3.7536      0.00000
    354       3.8684      0.00000
    355       3.9186      0.00000
    356       3.9286      0.00000
    357       4.0323      0.00000
    358       4.0552      0.00000
 k-point     3 :      -0.5000    0.0000   -0.5000
  band No.  band energies     occupation
    347       0.8529      2.00000
    348       0.8713      2.00000
    349       0.9485      2.00000
    350       0.9714      2.00000
    351       1.0496      2.00000
    352       1.0671      2.00000
    353       3.7490      0.00000
    354       3.8362      0.00000
    355       3.9181      0.00000
    356       3.9526      0.00000
    357       4.0088      0.00000
    358       4.0475      0.00000
```

Pattern 1, reversed: 12 cycles, energy −1012.4238 eV, root mean square force 1.080 eV/Å.

```
 k-point     2 :      -0.5000   -0.5000    0.0000
  band No.  band energies     occupation
    347       0.8328      2.00000
    348       0.8863      2.00000
    349       0.9285      2.00000
    350       0.9452      2.00000
    351       1.0358      2.00000
    352       1.0812      2.00000
    353       3.8158      0.00000
    354       3.8621      0.00000
    355       3.8830      0.00000
    356       3.9361      0.00000
    357       3.9648      0.00000
    358       4.0023      0.00000
 k-point     3 :      -0.5000    0.0000   -0.5000
  band No.  band energies     occupation
    347       0.8741      2.00000
    348       0.9229      2.00000
    349       0.9343      2.00000
    350       0.9636      2.00000
    351       0.9967      2.00000
    352       1.0386      2.00000
    353       3.7591      0.00000
    354       3.7873      0.00000
    355       3.8760      0.00000
    356       3.9361      0.00000
    357       3.9628      0.00000
    358       4.0162      0.00000
```

Pattern 2, forward: 12 cycles, energy −1012.4985 eV, root mean square force 1.088 eV/Å.

```
 k-point     2 :      -0.5000   -0.5000    0.0000
  band No.  band energies     occupation
    347       0.8809      2.00000
    348       0.9168      2.00000
    349       0.9984      2.00000
    350       1.0651      2.00000
    351       1.0922      2.00000
    352       1.3667      2.00000
    353       3.6703      0.00000
    354       3.7956      0.00000
    355       3.8748      0.00000
    356       3.8808      0.00000
    357       3.9434      0.00000
    358       4.0072      0.00000
 k-point     3 :      -0.5000    0.0000   -0.5000
  band No.  band energies     occupation
    347       0.9007      2.00000
    348       0.9237      2.00000
    349       0.9820      2.00000
    350       1.0369      2.00000
    351       1.1520      2.00000
    352       1.3225      2.00000
    353       3.6418      0.00000
    354       3.7015      0.00000
    355       3.8438      0.00000
    356       3.9022      0.00000
    357       3.9678      0.00000
    358       4.0278      0.00000
```

Pattern 2, reversed: 12 cycles, energy −1012.4065 eV, root mean square force 1.021 eV/Å.

```
 k-point     2 :      -0.5000   -0.5000    0.0000
  band No.  band energies     occupation
    347       0.9007      2.00000
    348       0.9136      2.00000
    349       0.9408      2.00000
    350       0.9683      2.00000
    351       1.0328      2.00000
    352       1.1480      2.00000
    353       3.6904      0.00000
    354       3.7412      0.00000
    355       3.7736      0.00000
    356       3.9100      0.00000
    357       3.9428      0.00000
    358       3.9862      0.00000
 k-point     3 :      -0.5000    0.0000   -0.5000
  band No.  band energies     occupation
    347       0.9011      2.00000
    348       0.9393      2.00000
    349       0.9583      2.00000
    350       1.0166      2.00000
    351       1.0370      2.00000
    352       1.1049      2.00000
    353       3.6551      0.00000
    354       3.7216      0.00000
    355       3.7956      0.00000
    356       3.8839      0.00000
    357       3.9406      0.00000
    358       3.9596      0.00000
```

Pattern 3, forward: 12 cycles, energy −1012.3703 eV, root mean square force 1.030 eV/Å.

```
 k-point     2 :      -0.5000   -0.5000    0.0000
  band No.  band energies     occupation
    347       0.8318      2.00000
    348       0.8851      2.00000
    349       0.8917      2.00000
    350       0.9173      2.00000
    351       0.9666      2.00000
    352       1.1678      2.00000
    353       3.8619      0.00000
    354       3.8821      0.00000
    355       3.9116      0.00000
    356       3.9718      0.00000
    357       4.0476      0.00000
    358       4.0749      0.00000
 k-point     3 :      -0.5000    0.0000   -0.5000
  band No.  band energies     occupation
    347       0.8139      2.00000
    348       0.8768      2.00000
    349       0.9034      2.00000
    350       0.9237      2.00000
    351       1.0591      2.00000
    352       1.0796      2.00000
    353       3.8036      0.00000
    354       3.8538      0.00000
    355       3.9108      0.00000
    356       3.9432      0.00000
    357       3.9909      0.00000
    358       4.0620      0.00000
```

Pattern 3, reversed: 12 cycles, energy −1012.4340 eV, root mean square force 1.077 eV/Å.

```
 k-point     2 :      -0.5000   -0.5000    0.0000
  band No.  band energies     occupation
    347       0.8100      2.00000
    348       0.8256      2.00000
    349       0.8762      2.00000
    350       0.9699      2.00000
    351       0.9899      2.00000
    352       1.0329      2.00000
    353       3.7342      0.00000
    354       3.7590      0.00000
    355       3.8580      0.00000
    356       3.9308      0.00000
    357       3.9833      0.00000
    358       4.0132      0.00000
 k-point     3 :      -0.5000    0.0000   -0.5000
  band No.  band energies     occupation
    347       0.8194      2.00000
    348       0.8303      2.00000
    349       0.8498      2.00000
    350       0.9263      2.00000
    351       0.9543      2.00000
    352       1.0299      2.00000
    353       3.7059      0.00000
    354       3.7579      0.00000
    355       3.8580      0.00000
    356       3.8933      0.00000
    357       3.9841      0.00000
    358       3.9960      0.00000
```

| Pattern | Separation, forward (eV) | Reversed (eV) | Their mean (eV) | Less that at rest (meV) | Valence edge's shift (meV) | Conduction edge's shift (meV) |
| --- | --- | --- | --- | --- | --- | --- |
| 1 | 2.6291 | 2.6779 | 2.6535 | −205.3 | +124.4 | −80.8 |
| 2 | 2.2751 | 2.5071 | 2.3911 | −467.7 | +281.2 | −186.5 |
| 3 | 2.6358 | 2.6730 | 2.6544 | −204.4 | +124.2 | −80.2 |

The mean shift of the gap is −292.5 meV, with a standard error of 87.6 meV over the 3 patterns.

#### Main supercell at 600 K

Pattern 1, forward: 12 cycles, energy −1009.0562 eV, root mean square force 1.206 eV/Å.

```
 k-point     2 :      -0.5000   -0.5000    0.0000
  band No.  band energies     occupation
    347       0.9061      2.00000
    348       0.9803      2.00000
    349       1.0216      2.00000
    350       1.0573      2.00000
    351       1.1829      2.00000
    352       1.2369      2.00000
    353       3.7069      0.00000
    354       3.8323      0.00000
    355       3.8743      0.00000
    356       3.8969      0.00000
    357       4.0214      0.00000
    358       4.0247      0.00000
 k-point     3 :      -0.5000    0.0000   -0.5000
  band No.  band energies     occupation
    347       0.9183      2.00000
    348       0.9684      2.00000
    349       1.0114      2.00000
    350       1.0544      2.00000
    351       1.1561      2.00000
    352       1.2094      2.00000
    353       3.7101      0.00000
    354       3.8305      0.00000
    355       3.8750      0.00000
    356       3.9082      0.00000
    357       4.0014      0.00000
    358       4.0188      0.00000
```

Pattern 1, reversed: 12 cycles, energy −1009.2048 eV, root mean square force 1.291 eV/Å.

```
 k-point     2 :      -0.5000   -0.5000    0.0000
  band No.  band energies     occupation
    347       0.9006      2.00000
    348       0.9677      2.00000
    349       1.0218      2.00000
    350       1.0275      2.00000
    351       1.1173      2.00000
    352       1.1413      2.00000
    353       3.7729      0.00000
    354       3.8479      0.00000
    355       3.8679      0.00000
    356       3.9103      0.00000
    357       3.9563      0.00000
    358       3.9939      0.00000
 k-point     3 :      -0.5000    0.0000   -0.5000
  band No.  band energies     occupation
    347       0.9430      2.00000
    348       0.9946      2.00000
    349       0.9958      2.00000
    350       1.0480      2.00000
    351       1.0894      2.00000
    352       1.1160      2.00000
    353       3.7351      0.00000
    354       3.7534      0.00000
    355       3.8656      0.00000
    356       3.9180      0.00000
    357       3.9550      0.00000
    358       4.0094      0.00000
```

Pattern 2, forward: 12 cycles, energy −1009.3905 eV, root mean square force 1.257 eV/Å.

```
 k-point     2 :      -0.5000   -0.5000    0.0000
  band No.  band energies     occupation
    347       0.9672      2.00000
    348       1.0518      2.00000
    349       1.1028      2.00000
    350       1.2064      2.00000
    351       1.2489      2.00000
    352       1.5069      2.00000
    353       3.5722      0.00000
    354       3.7232      0.00000
    355       3.8325      0.00000
    356       3.8398      0.00000
    357       3.9062      0.00000
    358       3.9504      0.00000
 k-point     3 :      -0.5000    0.0000   -0.5000
  band No.  band energies     occupation
    347       0.9759      2.00000
    348       1.0357      2.00000
    349       1.1067      2.00000
    350       1.1983      2.00000
    351       1.2895      2.00000
    352       1.4795      2.00000
    353       3.5496      0.00000
    354       3.6280      0.00000
    355       3.8003      0.00000
    356       3.8575      0.00000
    357       3.9322      0.00000
    358       3.9797      0.00000
```

Pattern 2, reversed: 12 cycles, energy −1009.0889 eV, root mean square force 1.215 eV/Å.

```
 k-point     2 :      -0.5000   -0.5000    0.0000
  band No.  band energies     occupation
    347       0.9940      2.00000
    348       1.0175      2.00000
    349       1.0464      2.00000
    350       1.1234      2.00000
    351       1.1315      2.00000
    352       1.2368      2.00000
    353       3.5865      0.00000
    354       3.6515      0.00000
    355       3.7066      0.00000
    356       3.8652      0.00000
    357       3.8821      0.00000
    358       3.9422      0.00000
 k-point     3 :      -0.5000    0.0000   -0.5000
  band No.  band energies     occupation
    347       0.9922      2.00000
    348       1.0449      2.00000
    349       1.0945      2.00000
    350       1.1133      2.00000
    351       1.1378      2.00000
    352       1.2140      2.00000
    353       3.5584      0.00000
    354       3.6642      0.00000
    355       3.7178      0.00000
    356       3.8467      0.00000
    357       3.8622      0.00000
    358       3.9161      0.00000
```

Pattern 3, forward: 12 cycles, energy −1008.9985 eV, root mean square force 1.223 eV/Å.

```
 k-point     2 :      -0.5000   -0.5000    0.0000
  band No.  band energies     occupation
    347       0.9411      2.00000
    348       0.9623      2.00000
    349       0.9818      2.00000
    350       1.0008      2.00000
    351       1.0718      2.00000
    352       1.2310      2.00000
    353       3.8141      0.00000
    354       3.8420      0.00000
    355       3.9201      0.00000
    356       3.9247      0.00000
    357       4.0457      0.00000
    358       4.0604      0.00000
 k-point     3 :      -0.5000    0.0000   -0.5000
  band No.  band energies     occupation
    347       0.9199      2.00000
    348       0.9598      2.00000
    349       0.9777      2.00000
    350       1.0238      2.00000
    351       1.1414      2.00000
    352       1.1564      2.00000
    353       3.7819      0.00000
    354       3.8000      0.00000
    355       3.8922      0.00000
    356       3.9251      0.00000
    357       3.9893      0.00000
    358       4.0419      0.00000
```

Pattern 3, reversed: 12 cycles, energy −1009.2566 eV, root mean square force 1.253 eV/Å.

```
 k-point     2 :      -0.5000   -0.5000    0.0000
  band No.  band energies     occupation
    347       0.8596      2.00000
    348       0.8923      2.00000
    349       0.9669      2.00000
    350       1.0398      2.00000
    351       1.0769      2.00000
    352       1.1053      2.00000
    353       3.6533      0.00000
    354       3.6730      0.00000
    355       3.8027      0.00000
    356       3.8894      0.00000
    357       3.9490      0.00000
    358       3.9863      0.00000
 k-point     3 :      -0.5000    0.0000   -0.5000
  band No.  band energies     occupation
    347       0.8729      2.00000
    348       0.9134      2.00000
    349       0.9218      2.00000
    350       0.9981      2.00000
    351       1.0437      2.00000
    352       1.1193      2.00000
    353       3.6248      0.00000
    354       3.6951      0.00000
    355       3.7903      0.00000
    356       3.8476      0.00000
    357       3.9507      0.00000
    358       4.0032      0.00000
```

| Pattern | Separation, forward (eV) | Reversed (eV) | Their mean (eV) | Less that at rest (meV) | Valence edge's shift (meV) | Conduction edge's shift (meV) |
| --- | --- | --- | --- | --- | --- | --- |
| 1 | 2.4732 | 2.5938 | 2.5335 | −325.3 | +213.0 | −112.3 |
| 2 | 2.0427 | 2.3216 | 2.1822 | −676.7 | +395.7 | −280.9 |
| 3 | 2.5509 | 2.5195 | 2.5352 | −323.6 | +192.1 | −131.6 |

The mean shift of the gap is −441.9 meV, with a standard error of 117.4 meV over the 3 patterns.

### The small supercell, of 44 atoms

At rest its 352 electrons fill 176 bands. VASP's settings, its cycles and its levels round the gap were:

```
ENCUT = 500
EDIFF = 1.3199999999999999e-05
NBANDS = 216
ISMEAR = 0
SIGMA = 0.02
METAGGA = R2SCAN
LUSE_VDW = True
BPARAM = 11.95
CPARAM = 0.0093
ISYM = -1
```

```
       N       E                     dE             d eps       ncg     rms          rms(c)
DAV:   1    -0.509659030386E+03   -0.50966E+03   -0.98245E+00  2505   0.281E+01    0.735E+00
DAV:   2    -0.509564193546E+03    0.94837E-01   -0.53916E+00  2475   0.325E+01    0.806E+00
DAV:   3    -0.508631865635E+03    0.93233E+00   -0.14394E+00  2490   0.198E+01    0.137E+00
DAV:   4    -0.508648406184E+03   -0.16541E-01   -0.28366E-01  2535   0.320E+00    0.726E-01
DAV:   5    -0.508649220050E+03   -0.81387E-03   -0.35033E-02  2520   0.146E+00    0.396E-01
DAV:   6    -0.508649844581E+03   -0.62453E-03   -0.87526E-03  2505   0.899E-01    0.260E-01
DAV:   7    -0.508649501352E+03    0.34323E-03   -0.27450E-03  2535   0.586E-01    0.858E-02
DAV:   8    -0.508649548145E+03   -0.46793E-04   -0.76651E-04  2550   0.199E-01    0.398E-02
DAV:   9    -0.508649545658E+03    0.24871E-05   -0.15658E-04  2145   0.908E-02    0.212E-02
DAV:  10    -0.508649534766E+03    0.10892E-04   -0.18816E-05  1260   0.620E-02    0.134E-02
DAV:  11    -0.508649523323E+03    0.11443E-04   -0.10706E-05  1215   0.439E-02    0.681E-03
DAV:  12    -0.508649514847E+03    0.84764E-05   -0.83679E-06  1215   0.305E-02
   1 F= -.50864951E+03 E0= -.50864951E+03  d E =-.148390E-12
```

```
 k-point     2 :      -0.5000    0.0000    0.0000
  band No.  band energies     occupation
    171       0.5302      2.00000
    172       0.5397      2.00000
    173       0.5662      2.00000
    174       0.6612      2.00000
    175       0.7906      2.00000
    176       0.9776      0.65668
    177       3.9034      0.00000
    178       3.9687      0.00000
    179       4.0250      0.00000
    180       4.3351      0.00000
    181       4.3405      0.00000
    182       4.3436      0.00000
 k-point     3 :       0.0000   -0.5000    0.0000
  band No.  band energies     occupation
    171       0.5397      2.00000
    172       0.5617      2.00000
    173       0.6737      2.00000
    174       0.7646      2.00000
    175       0.7909      2.00000
    176       0.8245      2.00000
    177       3.8342      0.00000
    178       3.9294      0.00000
    179       3.9712      0.00000
    180       4.0251      0.00000
    181       4.3355      0.00000
    182       4.3894      0.00000
```

In the supercell's zone the valence edge lies at (−0.5, 0, 0), and the conduction edge at (0, −0.5, 0). The gap at rest is 3.8342 − 0.9776 = 2.8566 eV, the energy is −508.6495 eV, and the root mean square force 0.016 eV/Å.

Vibrations mix levels that are closer than a phonon's energy, which here reaches 125 meV. So each edge is followed as the mean of a group of levels, cut off at the widest spacing that starts within 100 meV of the edge and ends beyond 35 meV. That is one level for the valence edge, at 0.9776 eV, and one level for the conduction edge, at 3.8342 eV. Their separation at rest is 2.8566 eV, and its change is taken as the gap's shift.

#### Small supercell at 300 K

Pattern 1, forward: 12 cycles, energy −506.1448 eV, root mean square force 1.131 eV/Å.

```
 k-point     2 :      -0.5000    0.0000    0.0000
  band No.  band energies     occupation
    171       0.7148      2.00000
    172       0.7608      2.00000
    173       0.8406      2.00000
    174       0.8669      2.00000
    175       0.9030      2.00000
    176       1.1720      2.00000
    177       3.8379      0.00000
    178       3.8665      0.00000
    179       4.0970      0.00000
    180       4.1841      0.00000
    181       4.2089      0.00000
    182       4.2915      0.00000
 k-point     3 :       0.0000   -0.5000    0.0000
  band No.  band energies     occupation
    171       0.6936      2.00000
    172       0.7594      2.00000
    173       0.8018      2.00000
    174       0.8962      2.00000
    175       0.9544      2.00000
    176       1.0327      2.00000
    177       3.8163      0.00000
    178       3.9173      0.00000
    179       3.9488      0.00000
    180       4.0748      0.00000
    181       4.2248      0.00000
    182       4.3190      0.00000
```

Pattern 1, reversed: 12 cycles, energy −506.2618 eV, root mean square force 1.065 eV/Å.

```
 k-point     2 :      -0.5000    0.0000    0.0000
  band No.  band energies     occupation
    171       0.6929      2.00000
    172       0.7334      2.00000
    173       0.8535      2.00000
    174       0.9789      2.00000
    175       1.0147      2.00000
    176       1.0727      2.00000
    177       3.7366      0.00000
    178       3.8651      0.00000
    179       3.9880      0.00000
    180       4.0806      0.00000
    181       4.2234      0.00000
    182       4.2776      0.00000
 k-point     3 :       0.0000   -0.5000    0.0000
  band No.  band energies     occupation
    171       0.7498      2.00000
    172       0.7634      2.00000
    173       0.8454      2.00000
    174       0.9442      2.00000
    175       1.0342      2.00000
    176       1.0440      2.00000
    177       3.7368      0.00000
    178       3.8027      0.00000
    179       3.8938      0.00000
    180       3.9538      0.00000
    181       4.2104      0.00000
    182       4.2576      0.00000
```

Pattern 2, forward: 12 cycles, energy −506.2280 eV, root mean square force 1.073 eV/Å.

```
 k-point     2 :      -0.5000    0.0000    0.0000
  band No.  band energies     occupation
    171       0.6470      2.00000
    172       0.6635      2.00000
    173       0.7290      2.00000
    174       0.9420      2.00000
    175       0.9787      2.00000
    176       1.1151      2.00000
    177       3.8596      0.00000
    178       3.9504      0.00000
    179       3.9862      0.00000
    180       4.1058      0.00000
    181       4.1808      0.00000
    182       4.2926      0.00000
 k-point     3 :       0.0000   -0.5000    0.0000
  band No.  band energies     occupation
    171       0.6895      2.00000
    172       0.7580      2.00000
    173       0.7868      2.00000
    174       0.8646      2.00000
    175       1.0328      2.00000
    176       1.0714      2.00000
    177       3.8246      0.00000
    178       3.8992      0.00000
    179       3.9323      0.00000
    180       4.0706      0.00000
    181       4.1316      0.00000
    182       4.2869      0.00000
```

Pattern 2, reversed: 12 cycles, energy −506.1125 eV, root mean square force 1.051 eV/Å.

```
 k-point     2 :      -0.5000    0.0000    0.0000
  band No.  band energies     occupation
    171       0.6425      2.00000
    172       0.6733      2.00000
    173       0.7803      2.00000
    174       0.8842      2.00000
    175       0.9398      2.00000
    176       1.0589      2.00000
    177       3.8311      0.00000
    178       3.9013      0.00000
    179       4.0029      0.00000
    180       4.1139      0.00000
    181       4.1202      0.00000
    182       4.1718      0.00000
 k-point     3 :       0.0000   -0.5000    0.0000
  band No.  band energies     occupation
    171       0.6568      2.00000
    172       0.6808      2.00000
    173       0.7887      2.00000
    174       0.8162      2.00000
    175       0.8742      2.00000
    176       1.0120      2.00000
    177       3.7351      0.00000
    178       3.8550      0.00000
    179       3.9451      0.00000
    180       3.9623      0.00000
    181       4.1192      0.00000
    182       4.2474      0.00000
```

| Pattern | Separation, forward (eV) | Reversed (eV) | Their mean (eV) | Less that at rest (meV) | Valence edge's shift (meV) | Conduction edge's shift (meV) |
| --- | --- | --- | --- | --- | --- | --- |
| 1 | 2.6443 | 2.6641 | 2.6542 | −202.4 | +144.7 | −57.6 |
| 2 | 2.7095 | 2.6762 | 2.6928 | −163.8 | +109.4 | −54.3 |

The mean shift of the gap is −183.1 meV, with a standard error of 19.3 meV over the 2 patterns.

### Wider groups of levels

Displacements also make the edge's levels repel those a little further out. That narrows the gap in the real crystal too, but a supercell holds only a few of those levels, and one that happens to lie close can push far too hard. In a flat band the outermost level is also just that of the site which the displacements favour most. The mean of a wider group, cut off at the widest spacing between 0.15 and 0.35 eV from the edge, has none of these effects among its own levels, real or not, though it keeps those with deeper ones, and may take in other bands that move differently. Its difference from the edge's own shift is counted as an error. In the main supercell the wide groups have 1 and 6 of the valence and conduction levels, whose means lie 2.9775 eV apart at rest. In the small supercell the wide groups have 1 and 4 of the valence and conduction levels, whose means lie 2.9624 eV apart at rest.

| Supercell | T (K) | Pattern | Separation, forward (eV) | Reversed (eV) | Their mean less that at rest (meV) |
| --- | --- | --- | --- | --- | --- |
| Main | 0 | 1 | 2.8482 | 2.8268 | −140.0 |
| Main | 0 | 2 | 2.5867 | 2.7559 | −306.2 |
| Main | 0 | 3 | 2.7781 | 2.8627 | −157.1 |
| Main | 300 | 1 | 2.7988 | 2.8084 | −173.9 |
| Main | 300 | 2 | 2.4808 | 2.6781 | −398.1 |
| Main | 300 | 3 | 2.7596 | 2.8330 | −181.2 |
| Main | 600 | 1 | 2.6538 | 2.7314 | −284.9 |
| Main | 600 | 2 | 2.2843 | 2.5241 | −573.3 |
| Main | 600 | 3 | 2.6741 | 2.7133 | −283.8 |
| Small | 300 | 1 | 2.7673 | 2.7741 | −191.7 |
| Small | 300 | 2 | 2.8166 | 2.8155 | −146.3 |

### The amplitudes against DFT's forces

The displaced supercells also test the amplitudes. DFT's forces F do the work W = −F·u against the displacements u, which for harmonic motion is twice the energy E above rest. So 2E − W/2 is the quadratic part of DFT's energy, which should equal the potential's harmonic energy, and W/2 − E is the quartic part.

| T (K) | Pattern | Potential's harmonic energy (eV) | E, mean of the pair (eV) | W, mean of the pair (eV) | Quadratic part (eV) | Quartic part (eV) |
| --- | --- | --- | --- | --- | --- | --- |
| 0 | 1 | 3.192 | 3.390 | 6.796 | 3.382 | 0.008 |
| 0 | 2 | 3.192 | 3.394 | 6.829 | 3.374 | 0.020 |
| 0 | 3 | 3.192 | 3.415 | 6.849 | 3.405 | 0.010 |
| 300 | 1 | 4.609 | 4.978 | 10.128 | 4.892 | 0.086 |
| 300 | 2 | 4.609 | 4.947 | 10.035 | 4.876 | 0.071 |
| 300 | 3 | 4.609 | 4.997 | 10.123 | 4.933 | 0.064 |
| 600 | 1 | 7.446 | 8.269 | 17.261 | 7.907 | 0.362 |
| 600 | 2 | 7.446 | 8.160 | 16.854 | 7.892 | 0.267 |
| 600 | 3 | 7.446 | 8.272 | 17.115 | 7.986 | 0.286 |

The mean work over twice the potential's mean harmonic energy is r = 1.069 at 0 K, r = 1.095 at 300 K and r = 1.147 at 600 K. A ratio above 1, from either part, means that DFT's own amplitudes would be smaller. Their squares, and with them the shift, go as 1/√r at 0 K and nearer to 1/r when warm.

### Polar waves longer than the supercell

A periodic supercell holds no wave longer than itself, and so misses the long-range field of those longitudinal optical phonons, which binds a free electron and a free hole. That part is added by Fröhlich's model, to lowest order, over a sphere of wave vectors with the volume of the supercell's zone. Its radius is q = (6π²/1249)^(1/3) = 0.3620 Å⁻¹. A phonon of energy ħω and strength s moves an edge of mass m into the gap by s (e²k/π) [(n + 1) arctan(q/k) + (n/2) ln|(q − k)/(q + k)|], where k = √(2mω/ħ), n is its Bose occupation and e² = 14.400 eV Å. The second term, for absorption, works against the first, so this part need not grow on warming. Its singularity at q = k is rounded off over a tenth of k.

The phonons and strengths are the poles of the inverse of the direction-averaged permittivity, from this structure's Born charges, modes at Γ and electronic permittivity, ε∞ = 4.348. Those three are taken from the calculation of the permittivity and Born charges, by perturbation theory and finite displacements. The strengths add up to 0.1778, which is 1/ε∞ less the inverse of the static permittivity. The bands' curvatures are second differences of VASP's r²SCAN levels in the relaxed structure, at each edge and 0.05 Å⁻¹ to either side of it:

| Inverse mass (1/mₑ) | Along x | Along y | Along z |
| --- | --- | --- | --- |
| Holes | 0.210 | 0.504 | 0.273 |
| Electrons | 0.940 | 0.084 | 0.052 |

The masses are the inverses of these, and are capped at 50 electron masses. An inverse mass under 0.1 means that the level moves by under 1 meV over that step, or the wrong way, so it shows little more than that the band is flat there. The formula is averaged over 400 directions d, along each of which the inverse mass is the sum of d²/m over x, y and z.

| Phonon (meV) | Strength s | Hole at 0 K (meV) | Electron at 0 K (meV) | Hole at 300 K (meV) | Electron at 300 K (meV) | Hole at 600 K (meV) | Electron at 600 K (meV) |
| --- | --- | --- | --- | --- | --- | --- | --- |
| 11.06 | 0.0010 | 0.5 | 0.6 | 1.4 | 1.4 | 2.4 | 2.3 |
| 12.06 | 0.0002 | 0.1 | 0.1 | 0.2 | 0.2 | 0.4 | 0.4 |
| 16.13 | 0.0003 | 0.2 | 0.2 | 0.3 | 0.3 | 0.6 | 0.5 |
| 16.34 | 0.0003 | 0.2 | 0.2 | 0.4 | 0.4 | 0.6 | 0.6 |
| 18.32 | 0.0016 | 1.1 | 1.2 | 1.9 | 1.9 | 3.0 | 2.7 |
| 18.73 | 0.0004 | 0.3 | 0.3 | 0.4 | 0.4 | 0.7 | 0.6 |
| 19.59 | 0.0005 | 0.4 | 0.4 | 0.6 | 0.6 | 1.0 | 0.9 |
| 20.78 | 0.0009 | 0.7 | 0.7 | 1.1 | 1.0 | 1.6 | 1.4 |
| 23.16 | 0.0001 | 0.1 | 0.1 | 0.1 | 0.1 | 0.2 | 0.2 |
| 26.42 | 0.0010 | 0.8 | 0.8 | 1.1 | 1.0 | 1.5 | 1.2 |
| 26.70 | 0.0004 | 0.3 | 0.4 | 0.4 | 0.4 | 0.6 | 0.5 |
| 27.72 | 0.0003 | 0.2 | 0.2 | 0.3 | 0.3 | 0.4 | 0.3 |
| 28.24 | 0.0010 | 0.8 | 0.9 | 1.1 | 1.0 | 1.5 | 1.2 |
| 32.69 | 0.0003 | 0.3 | 0.3 | 0.4 | 0.3 | 0.5 | 0.4 |
| 33.19 | 0.0022 | 1.9 | 2.0 | 2.3 | 2.1 | 3.0 | 2.4 |
| 36.73 | 0.0013 | 1.1 | 1.2 | 1.3 | 1.2 | 1.7 | 1.3 |
| 37.87 | 0.0031 | 2.8 | 3.0 | 3.2 | 3.1 | 4.1 | 3.3 |
| 38.74 | 0.0052 | 4.7 | 5.0 | 5.4 | 5.2 | 6.8 | 5.4 |
| 39.99 | 0.0001 | 0.1 | 0.1 | 0.1 | 0.1 | 0.1 | 0.1 |
| 40.35 | 0.0061 | 5.6 | 6.0 | 6.3 | 6.1 | 7.9 | 6.3 |
| 41.86 | 0.0012 | 1.1 | 1.1 | 1.2 | 1.2 | 1.5 | 1.2 |
| 42.43 | 0.0011 | 1.0 | 1.1 | 1.1 | 1.1 | 1.4 | 1.1 |
| 43.00 | 0.0015 | 1.4 | 1.5 | 1.6 | 1.5 | 1.9 | 1.5 |
| 44.49 | 0.0008 | 0.8 | 0.8 | 0.8 | 0.8 | 1.0 | 0.8 |
| 45.55 | 0.0002 | 0.2 | 0.2 | 0.2 | 0.2 | 0.2 | 0.2 |
| 47.37 | 0.0004 | 0.4 | 0.4 | 0.4 | 0.4 | 0.5 | 0.4 |
| 49.23 | 0.0053 | 5.2 | 5.5 | 5.6 | 5.5 | 6.5 | 5.5 |
| 51.36 | 0.0004 | 0.4 | 0.4 | 0.4 | 0.4 | 0.5 | 0.4 |
| 52.15 | 0.0006 | 0.6 | 0.7 | 0.7 | 0.7 | 0.8 | 0.7 |
| 53.11 | 0.0009 | 0.9 | 0.9 | 0.9 | 0.9 | 1.0 | 0.9 |
| 53.60 | 0.0004 | 0.4 | 0.4 | 0.4 | 0.4 | 0.5 | 0.4 |
| 56.71 | 0.0007 | 0.7 | 0.8 | 0.8 | 0.8 | 0.9 | 0.8 |
| 58.45 | 0.0377 | 38.8 | 40.5 | 40.1 | 40.3 | 44.2 | 39.5 |
| 69.38 | 0.0002 | 0.3 | 0.3 | 0.3 | 0.3 | 0.3 | 0.3 |
| 81.48 | 0.0006 | 0.6 | 0.7 | 0.6 | 0.7 | 0.6 | 0.6 |
| 90.15 | 0.0002 | 0.3 | 0.3 | 0.3 | 0.3 | 0.3 | 0.3 |
| 91.75 | 0.0003 | 0.3 | 0.4 | 0.3 | 0.4 | 0.3 | 0.3 |
| 102.48 | 0.0093 | 11.0 | 11.3 | 11.0 | 11.3 | 10.6 | 11.0 |
| 103.87 | 0.0017 | 2.1 | 2.1 | 2.1 | 2.1 | 2.0 | 2.1 |
| 113.12 | 0.0008 | 1.0 | 1.0 | 1.0 | 1.0 | 0.9 | 1.0 |
| 115.78 | 0.0075 | 9.1 | 9.3 | 9.1 | 9.3 | 8.6 | 9.0 |
| 118.71 | 0.0290 | 35.5 | 36.2 | 35.4 | 36.2 | 33.7 | 35.4 |
| 122.69 | 0.0003 | 0.3 | 0.3 | 0.3 | 0.3 | 0.3 | 0.3 |
| 125.56 | 0.0328 | 40.8 | 41.5 | 40.6 | 41.4 | 38.7 | 40.6 |
| 128.58 | 0.0177 | 22.1 | 22.5 | 22.0 | 22.4 | 21.0 | 22.0 |
| Sum | 0.1778 | 197.7 | 204.0 | 205.6 | 206.8 | 216.9 | 208.4 |

Both edges move into the gap, so its shift is minus their sum. A band isn't parabolic over the whole sphere, so the sum is repeated with every mass halved and doubled, and the larger change is its error bar.

| T (K) | Shift of the gap (meV) | With the masses halved | Doubled | Error bar |
| --- | --- | --- | --- | --- |
| 0 | −401.7 | −335.9 | −460.8 | 65.9 |
| 300 | −412.4 | −352.4 | −459.1 | 60.0 |
| 600 | −425.4 | −388.7 | −438.1 | 36.7 |

Fröhlich's coupling constant, the sum of s e²k/2ħω averaged over directions, is 4.33 for holes and 5.19 for electrons with these masses. The carriers' calculation uses its own bands' thermally averaged masses and one effective phonon, so its constants differ.

### Thermal expansion

The supercells keep the static lattice. In the calculation of compression and biaxial strain, VASP's relaxations under pressure changed this polymorph's gap by dE/d ln V = −0.49 eV. The calculation of thermal expansion and heat capacity works to first order in the phonons' Grüneisen tensors, in the structure search's learned potential, which isn't PET-MAD. It gave the volume's expansion coefficient, in 10⁻⁶/K, as 6.4 at 100 K, 14.8 at 200 K, 19.1 at 300 K, 21.4 at 400 K and 23.6 at 600 K. That is joined by straight lines from zero at 0 K and integrated. This leaves out the expansion by zero-point motion, and takes the cell to swell in the shape in which it shrinks under pressure.

| T (K) | ΔV/V | Shift of the gap (meV) |
| --- | --- | --- |
| 300 | 0.00308 | −0.49 eV × 0.00308 = −1.5 |
| 600 | 0.00960 | −0.49 eV × 0.00960 = −4.7 |

### Error bars and the sum

The sampling error is the standard error over the patterns. The error from the choice of levels is the difference from the wide groups' mean shifts, of −201.1 meV at 0 K, −251.1 meV at 300 K and −380.7 meV at 600 K. The error from the size is the difference between the two supercells' wide groups at 300 K, |−251.1 − (−169.0)| = 82.1 meV, or that difference's standard error of 76.9 meV if it is more. It includes the smaller supercell's sampling noise and its coarser sum over the electrons' wave vectors, and tests no direction in which the two are equally long. At another temperature it is multiplied by the ratio of the wide groups' shifts, capped at 2. The error from the amplitudes is the shift times |1/√r − 1| at 0 K, and times |1/r − 1| above.

| T (K) | Sampling (meV) | Choice of levels (meV) | Supercell's size, by the wider groups (meV) | Amplitudes (meV) | In quadrature (meV) | DFT's restoring work over the harmonic one |
| --- | --- | --- | --- | --- | --- | --- |
| 0 | 63.0 | 32.5 | 65.7 | 7.7 | 97.0 | 1.07 |
| 300 | 87.6 | 41.4 | 82.1 | 25.4 | 129.5 | 1.10 |
| 600 | 117.4 | 61.2 | 124.4 | 56.5 | 190.3 | 1.15 |

The parts add up as follows, and their bars in quadrature.

| T (K) | In the supercell (meV) | By longer polar waves (meV) | By expansion (meV) | In all (meV) |
| --- | --- | --- | --- | --- |
| 0 | −234 ± 97 | −402 ± 66 | 0 | −636 ± 117 |
| 300 | −292 ± 129 | −412 ± 60 | −1 | −705 ± 143 |
| 600 | −442 ± 190 | −425 ± 37 | −5 | −872 ± 194 |

Between 300 and 600 K the slope is (−872 − (−705))/300 = −0.557 meV/K. The patterns' own slopes in the supercell are −0.400, −0.697 and −0.397 meV/K, with a standard error of 0.099. The errors from the levels, the size and the amplitudes change between those temperatures by 0.066, 0.141 and 0.104 meV/K, and all four in quadrature give ±0.212 meV/K.

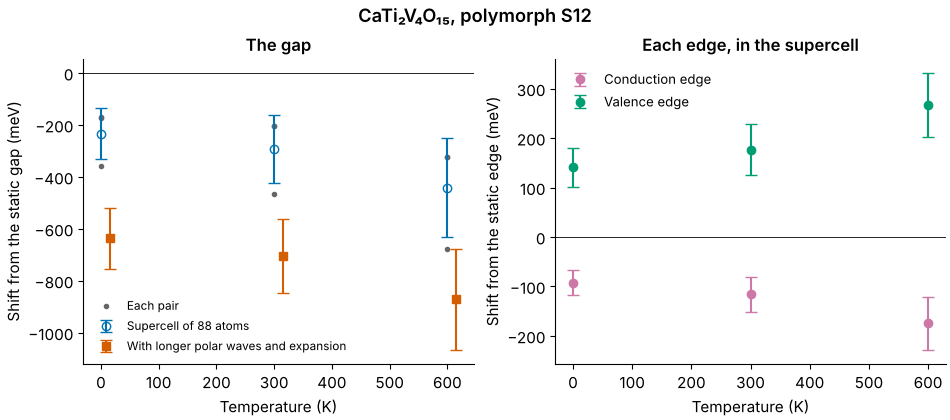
The gap's shift from its value with the atoms at rest, with its error bars (left), and each edge's shift in the main supercell, with its standard error (right). Points of one temperature are set a little apart.

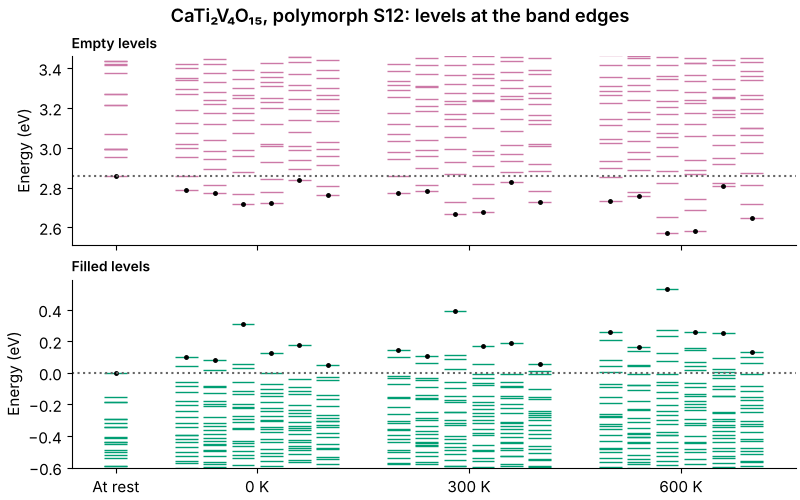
The levels at each band edge's wave vector in the main supercell, at rest and in each displaced arrangement that is used, measured from the highest filled level at rest. Black dots are the means that stand for the edges, and the dotted lines are those at rest.

### Limits

No bar covers the functional's error in the coupling, or the error of the expansion's part. Self-trapping and spin–orbit coupling are left out. Each edge is followed at one wave vector, and another may pass it.

The conduction edge lies among many close levels, so its outermost ones pick out whichever sites the displacements favour. Reversal doesn't cancel that, and it grows with the supercell. Its wider group moves by −60, −74 and −114 meV, which that edge's standard errors don't cover, and the error from the choice of levels is one-sided, towards a smaller shift.

Fröhlich's coupling constant is 4.3 for holes and 5.2 for electrons, from the masses at the very edges and summed over all polar phonons (thermally averaged masses and one effective phonon, as used for mobility, give other values). The longer polar waves are taken only to lowest order, which no bar covers.

The longer polar waves' part is for a free electron and a free hole, and would be smaller for a bound pair. Its bar is from halving and doubling the masses.

The expansion by zero-point motion is left out.

### Wall time and hardware

Phonons by finite displacements in PET-MAD, supercells of 88 and 44 atoms: 68 s of wall time on 16 virtual x86-64 CPUs (AMD EPYC), loading included

## Molecular dynamics of CaTi2V4O15, polymorph S12

Classical molecular dynamics in a learned interatomic potential, by velocity Verlet with stochastic rescaling of the velocities and of the cell, which sample the constant-temperature, constant-pressure ensemble. It asks whether the structure survives heat, where it melts, and how its atoms move. The nuclei are classical, which overstates the heat capacity and the expansion of light or stiffly bound atoms near room temperature, and understates their motion. The potential has no explicit electrons. The runs last tens of picoseconds in small boxes, so surviving them shows that nothing happens quickly, and says nothing of slow decomposition.

### The box

Relaxed again in the learned potential, the cell has 22 atoms, with a = 5.354, b = 8.026 and c = 8.681 Å, α = 65.7°, β = 108.0° and γ = 109.5°. Its volume is 14.277 Å³ per atom, 0.6% more than in r²SCAN+rVV10. This is the smallest cell with its shortest edges, and all directions below refer to it.

| Atom | Element | x | y | z |
| --- | --- | --- | --- | --- |
| 1 | O | 0.3418 | 0.7950 | 0.5034 |
| 2 | O | 0.0722 | 0.1865 | 0.0559 |
| 3 | O | 0.8298 | 0.8135 | 0.9441 |
| 4 | O | 0.2144 | 0.5584 | 0.8292 |
| 5 | O | 0.0433 | 0.2050 | 0.4966 |
| 6 | O | 0.5152 | 0.2133 | 0.4262 |
| 7 | O | 0.4708 | 0.5000 | 0.5000 |
| 8 | O | 0.8268 | 0.4416 | 0.1708 |
| 9 | O | 0.3599 | 0.9590 | 0.7341 |
| 10 | O | 0.6668 | 0.0410 | 0.2659 |
| 11 | O | 0.7950 | 0.2547 | 0.7390 |
| 12 | O | 0.2932 | 0.7651 | 0.1805 |
| 13 | O | 0.8758 | 0.7867 | 0.5738 |
| 14 | O | 0.8013 | 0.7453 | 0.2610 |
| 15 | O | 0.3475 | 0.2349 | 0.8195 |
| 16 | Ca | 0.6047 | 0.0000 | 0.0000 |
| 17 | Ti | 0.4176 | 0.2495 | 0.6032 |
| 18 | Ti | 0.5649 | 0.7505 | 0.3968 |
| 19 | V | 0.9406 | 0.6899 | 0.1409 |
| 20 | V | 0.2009 | 0.7759 | 0.6616 |
| 21 | V | 0.1098 | 0.3101 | 0.8591 |
| 22 | V | 0.7634 | 0.2241 | 0.3384 |

It was repeated 3×2×2 times, which gives 264 atoms and a box 14.2 Å wide at its narrowest. The time step was 2 fs, set by the lightest atom.

### Heating until it flows

Three independent runs began at 100 K and were heated at 20 K/ps at zero pressure, with the cell free to change size and shape. The first run's table has every element. Each row is a mean over 2 ps. An element's order is the projection of its 20 strongest Bragg amplitudes on those of the crystal at rest, Re Σ F(hkl) F₀(hkl)* / Σ |F₀(hkl)|². Vibration lowers it gently, and melting takes it to 0. Its move is the mean squared shift, in Å², of its atoms' mean positions since two rows before. The order counts as lost from where its mean over the atoms stays under 0.25, which sliding layers or turning groups can bring about too. The box flows from where every element's move stays over 1.5 Å².

| T (K) | Enthalpy (meV/atom) | V (Å³/atom) | O order | Ca order | Ti order | V order | Mean order | O move | Ca move | Ti move | V move |
| --- | --- | --- | --- | --- | --- | --- | --- | --- | --- | --- | --- |
| 120 | 0.0 | 14.289 | 0.99 | 1.00 | 0.99 | 0.99 | 0.99 | 0.00 | 0.00 | 0.00 | 0.00 |
| 160 | 9.7 | 14.340 | 0.98 | 0.99 | 0.99 | 0.99 | 0.98 | 0.00 | 0.00 | 0.00 | 0.00 |
| 200 | 20.7 | 14.349 | 0.98 | 0.99 | 0.99 | 0.99 | 0.98 | 0.00 | 0.00 | 0.00 | 0.00 |
| 240 | 31.7 | 14.386 | 0.97 | 0.99 | 0.99 | 0.99 | 0.98 | 0.00 | 0.00 | 0.00 | 0.00 |
| 280 | 39.9 | 14.408 | 0.97 | 0.99 | 0.99 | 0.98 | 0.98 | 0.00 | 0.00 | 0.00 | 0.00 |
| 320 | 53.8 | 14.467 | 0.97 | 0.99 | 0.99 | 0.98 | 0.97 | 0.00 | 0.00 | 0.00 | 0.00 |
| 360 | 66.3 | 14.491 | 0.96 | 0.99 | 0.99 | 0.98 | 0.97 | 0.00 | 0.00 | 0.00 | 0.00 |
| 400 | 71.3 | 14.384 | 0.95 | 0.99 | 0.98 | 0.97 | 0.96 | 0.00 | 0.00 | 0.00 | 0.00 |
| 440 | 86.5 | 14.388 | 0.95 | 0.99 | 0.98 | 0.97 | 0.96 | 0.00 | 0.00 | 0.00 | 0.00 |
| 480 | 93.5 | 14.361 | 0.93 | 0.98 | 0.98 | 0.96 | 0.95 | 0.00 | 0.00 | 0.00 | 0.00 |
| 520 | 105.1 | 14.490 | 0.95 | 0.98 | 0.98 | 0.98 | 0.96 | 0.00 | 0.00 | 0.00 | 0.00 |
| 560 | 120.7 | 14.618 | 0.94 | 0.97 | 0.98 | 0.96 | 0.95 | 0.00 | 0.00 | 0.00 | 0.00 |
| 600 | 126.7 | 14.551 | 0.94 | 0.98 | 0.97 | 0.97 | 0.95 | 0.00 | 0.00 | 0.00 | 0.00 |
| 640 | 141.0 | 14.585 | 0.93 | 0.98 | 0.97 | 0.97 | 0.94 | 0.00 | 0.00 | 0.00 | 0.00 |
| 680 | 147.1 | 14.512 | 0.92 | 0.97 | 0.97 | 0.96 | 0.94 | 0.01 | 0.00 | 0.00 | 0.00 |
| 720 | 162.0 | 14.586 | 0.89 | 0.93 | 0.96 | 0.95 | 0.91 | 0.04 | 0.04 | 0.01 | 0.01 |
| 760 | 168.0 | 14.508 | 0.80 | 0.85 | 0.93 | 0.93 | 0.84 | 0.23 | 0.26 | 0.04 | 0.04 |
| 800 | 175.0 | 14.682 | 0.81 | 0.85 | 0.94 | 0.93 | 0.84 | 0.12 | 0.10 | 0.02 | 0.02 |
| 840 | 191.0 | 14.739 | 0.79 | 0.85 | 0.93 | 0.91 | 0.83 | 0.00 | 0.01 | 0.00 | 0.00 |
| 880 | 205.6 | 14.692 | 0.80 | 0.80 | 0.95 | 0.93 | 0.83 | 0.06 | 0.06 | 0.01 | 0.01 |
| 920 | 220.9 | 14.817 | 0.85 | 0.85 | 0.95 | 0.95 | 0.88 | 0.18 | 0.13 | 0.04 | 0.03 |
| 960 | 233.8 | 14.885 | 0.88 | 0.93 | 0.95 | 0.95 | 0.90 | 0.15 | 0.20 | 0.02 | 0.02 |
| 1000 | 236.2 | 14.710 | 0.84 | 0.89 | 0.95 | 0.94 | 0.87 | 0.07 | 0.09 | 0.01 | 0.01 |
| 1040 | 245.2 | 14.578 | 0.79 | 0.83 | 0.93 | 0.92 | 0.83 | 0.16 | 0.19 | 0.03 | 0.03 |
| 1080 | 255.3 | 14.723 | 0.77 | 0.83 | 0.94 | 0.91 | 0.82 | 0.07 | 0.09 | 0.01 | 0.01 |
| 1120 | 267.1 | 14.697 | 0.77 | 0.85 | 0.93 | 0.90 | 0.81 | 0.02 | 0.03 | 0.00 | 0.01 |
| 1160 | 275.7 | 14.740 | 0.79 | 0.86 | 0.93 | 0.90 | 0.82 | 0.04 | 0.02 | 0.01 | 0.01 |
| 1200 | 286.6 | 14.837 | 0.77 | 0.83 | 0.92 | 0.90 | 0.81 | 0.02 | 0.01 | 0.01 | 0.01 |
| 1240 | 310.3 | 14.850 | 0.76 | 0.81 | 0.92 | 0.90 | 0.81 | 0.05 | 0.02 | 0.01 | 0.02 |
| 1280 | 338.0 | 15.018 | 0.75 | 0.81 | 0.92 | 0.89 | 0.79 | 0.06 | 0.05 | 0.01 | 0.01 |
| 1320 | 330.1 | 14.964 | 0.76 | 0.77 | 0.93 | 0.91 | 0.80 | 0.07 | 0.04 | 0.02 | 0.02 |
| 1360 | 346.9 | 14.943 | 0.73 | 0.81 | 0.92 | 0.88 | 0.78 | 0.05 | 0.03 | 0.02 | 0.02 |
| 1400 | 353.9 | 14.952 | 0.72 | 0.79 | 0.91 | 0.87 | 0.77 | 0.04 | 0.03 | 0.02 | 0.01 |
| 1440 | 347.5 | 14.634 | 0.71 | 0.80 | 0.91 | 0.87 | 0.76 | 0.02 | 0.02 | 0.00 | 0.01 |
| 1480 | 376.2 | 14.972 | 0.72 | 0.79 | 0.91 | 0.87 | 0.77 | 0.06 | 0.04 | 0.02 | 0.02 |
| 1520 | 376.2 | 15.190 | 0.72 | 0.78 | 0.91 | 0.88 | 0.77 | 0.15 | 0.03 | 0.05 | 0.04 |
| 1560 | 384.4 | 15.107 | 0.74 | 0.77 | 0.92 | 0.88 | 0.78 | 0.06 | 0.03 | 0.01 | 0.02 |
| 1600 | 399.0 | 14.985 | 0.69 | 0.75 | 0.90 | 0.85 | 0.74 | 0.10 | 0.06 | 0.03 | 0.02 |
| 1640 | 426.8 | 15.081 | 0.68 | 0.81 | 0.90 | 0.85 | 0.74 | 0.08 | 0.08 | 0.02 | 0.02 |
| 1680 | 422.5 | 15.068 | 0.72 | 0.79 | 0.89 | 0.88 | 0.77 | 0.03 | 0.05 | 0.01 | 0.01 |
| 1720 | 437.3 | 15.176 | 0.70 | 0.80 | 0.89 | 0.85 | 0.75 | 0.04 | 0.03 | 0.02 | 0.01 |
| 1760 | 462.7 | 15.264 | 0.67 | 0.79 | 0.89 | 0.83 | 0.72 | 0.08 | 0.05 | 0.04 | 0.03 |
| 1800 | 454.4 | 15.256 | 0.65 | 0.74 | 0.88 | 0.83 | 0.70 | 0.05 | 0.05 | 0.02 | 0.02 |
| 1840 | 476.9 | 15.505 | 0.64 | 0.77 | 0.86 | 0.80 | 0.70 | 0.09 | 0.04 | 0.05 | 0.04 |
| 1880 | 487.3 | 15.389 | 0.65 | 0.77 | 0.87 | 0.81 | 0.71 | 0.06 | 0.07 | 0.03 | 0.02 |
| 1920 | 545.7 | 15.563 | 0.52 | 0.70 | 0.79 | 0.70 | 0.59 | 0.23 | 0.39 | 0.12 | 0.16 |
| 1960 | 564.3 | 15.398 | 0.41 | 0.63 | 0.70 | 0.55 | 0.47 | 0.83 | 1.84 | 0.29 | 0.39 |
| 2000 | 612.9 | 16.395 | 0.23 | 0.46 | 0.45 | 0.32 | 0.27 | 2.27 | 2.23 | 1.01 | 1.14 |
| 2040 | 633.8 | 15.777 | 0.03 | 0.28 | 0.18 | 0.14 | 0.08 | 5.21 | 7.03 | 3.90 | 3.08 |
| 2080 | 645.8 | 15.532 | 0.01 | 0.11 | 0.00 | 0.04 | 0.02 | 6.61 | 8.20 | 5.70 | 4.52 |
| 2120 | 669.8 | 15.725 | 0.00 | 0.05 | 0.01 | 0.01 | 0.01 | 8.83 | 15.09 | 5.96 | 6.87 |
| 2160 | 693.0 | 16.459 | 0.00 | 0.00 | 0.00 | 0.02 | 0.00 | 8.20 | 14.35 | 5.71 | 4.64 |
| 2200 | 703.2 | 16.133 | 0.00 | 0.01 | 0.03 | 0.05 | 0.01 | 10.22 | 18.65 | 5.96 | 6.96 |
| 2240 | 706.8 | 16.086 | -0.01 | -0.02 | 0.03 | 0.02 | 0.00 | 10.68 | 16.21 | 7.21 | 6.93 |

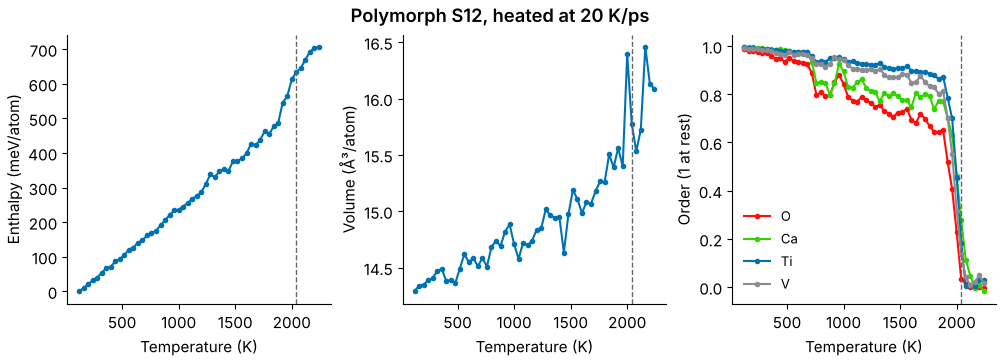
The enthalpy (from the first point), volume and each element's order as polymorph S12 is heated at 20 K/ps in the learned potential. The dashed line, at 2040 K, is where the order's mean over the atoms falls under 0.25 for good.

Heated at 20 K/ps, the crystal lost its order at about 2040 K and flowed from there. A perfect crystal with no surface superheats at this rate, so it would melt below where it flowed.

Another run, with the order's mean over the atoms, and the least move among the elements:

| T (K) | Enthalpy (meV/atom) | V (Å³/atom) | Mean order | Move |
| --- | --- | --- | --- | --- |
| 120 | 0.0 | 14.323 | 0.99 | 0.00 |
| 160 | 11.8 | 14.332 | 0.98 | 0.00 |
| 200 | 23.1 | 14.328 | 0.98 | 0.00 |
| 240 | 30.1 | 14.413 | 0.98 | 0.00 |
| 280 | 42.4 | 14.351 | 0.97 | 0.00 |
| 320 | 51.5 | 14.369 | 0.97 | 0.00 |
| 360 | 65.4 | 14.395 | 0.96 | 0.00 |
| 400 | 77.1 | 14.422 | 0.96 | 0.00 |
| 440 | 85.6 | 14.487 | 0.96 | 0.00 |
| 480 | 96.9 | 14.436 | 0.95 | 0.00 |
| 520 | 106.1 | 14.476 | 0.95 | 0.00 |
| 560 | 110.8 | 14.472 | 0.94 | 0.00 |
| 600 | 122.5 | 14.472 | 0.94 | 0.00 |
| 640 | 138.4 | 14.529 | 0.93 | 0.00 |
| 680 | 151.3 | 14.506 | 0.92 | 0.00 |
| 720 | 164.1 | 14.674 | 0.92 | 0.00 |
| 760 | 171.1 | 14.601 | 0.92 | 0.00 |
| 800 | 178.1 | 14.607 | 0.91 | 0.00 |
| 840 | 197.5 | 14.706 | 0.91 | 0.00 |
| 880 | 210.2 | 14.776 | 0.89 | 0.01 |
| 920 | 217.6 | 14.700 | 0.89 | 0.00 |
| 960 | 230.0 | 14.838 | 0.85 | 0.04 |
| 1000 | 238.2 | 14.629 | 0.82 | 0.02 |
| 1040 | 243.5 | 14.717 | 0.82 | 0.00 |
| 1080 | 253.4 | 14.763 | 0.80 | 0.00 |
| 1120 | 268.9 | 14.890 | 0.80 | 0.01 |
| 1160 | 275.1 | 14.829 | 0.80 | 0.01 |
| 1200 | 290.1 | 14.918 | 0.78 | 0.00 |
| 1240 | 296.7 | 14.928 | 0.79 | 0.01 |
| 1280 | 311.2 | 14.816 | 0.80 | 0.01 |
| 1320 | 327.9 | 14.809 | 0.78 | 0.01 |
| 1360 | 337.4 | 14.926 | 0.78 | 0.01 |
| 1400 | 358.4 | 14.974 | 0.78 | 0.01 |
| 1440 | 367.7 | 14.966 | 0.76 | 0.03 |
| 1480 | 381.6 | 14.919 | 0.76 | 0.01 |
| 1520 | 382.3 | 15.026 | 0.77 | 0.02 |
| 1560 | 388.6 | 15.036 | 0.74 | 0.01 |
| 1600 | 401.4 | 15.096 | 0.72 | 0.03 |
| 1640 | 412.4 | 15.107 | 0.75 | 0.01 |
| 1680 | 441.5 | 15.088 | 0.71 | 0.03 |
| 1720 | 441.6 | 15.313 | 0.74 | 0.03 |
| 1760 | 466.4 | 15.252 | 0.71 | 0.04 |
| 1800 | 463.6 | 15.370 | 0.70 | 0.02 |
| 1840 | 473.5 | 15.104 | 0.68 | 0.04 |
| 1880 | 497.2 | 15.484 | 0.67 | 0.04 |
| 1920 | 521.1 | 15.524 | 0.59 | 0.13 |
| 1960 | 565.0 | 15.917 | 0.50 | 0.20 |
| 2000 | 593.7 | 15.771 | 0.26 | 0.75 |
| 2040 | 639.1 | 15.746 | 0.10 | 2.14 |
| 2080 | 637.4 | 15.911 | 0.04 | 4.03 |
| 2120 | 665.4 | 16.292 | 0.01 | 4.81 |
| 2160 | 690.9 | 16.922 | 0.01 | 6.33 |
| 2200 | 715.1 | 16.441 | 0.00 | 5.50 |
| 2240 | 721.2 | 16.128 | 0.00 | 8.32 |

Another run, with the order's mean over the atoms, and the least move among the elements:

| T (K) | Enthalpy (meV/atom) | V (Å³/atom) | Mean order | Move |
| --- | --- | --- | --- | --- |
| 120 | 0.0 | 14.330 | 0.99 | 0.00 |
| 160 | 10.4 | 14.319 | 0.99 | 0.00 |
| 200 | 21.5 | 14.336 | 0.98 | 0.00 |
| 240 | 30.6 | 14.357 | 0.98 | 0.00 |
| 280 | 42.8 | 14.437 | 0.98 | 0.00 |
| 320 | 51.2 | 14.461 | 0.97 | 0.00 |
| 360 | 63.0 | 14.416 | 0.97 | 0.00 |
| 400 | 72.8 | 14.439 | 0.97 | 0.00 |
| 440 | 83.5 | 14.412 | 0.96 | 0.00 |
| 480 | 97.3 | 14.476 | 0.95 | 0.00 |
| 520 | 105.4 | 14.571 | 0.95 | 0.00 |
| 560 | 123.0 | 14.519 | 0.95 | 0.00 |
| 600 | 128.4 | 14.476 | 0.94 | 0.00 |
| 640 | 138.2 | 14.518 | 0.93 | 0.00 |
| 680 | 147.0 | 14.402 | 0.92 | 0.00 |
| 720 | 157.4 | 14.447 | 0.91 | 0.00 |
| 760 | 168.6 | 14.584 | 0.92 | 0.00 |
| 800 | 178.6 | 14.632 | 0.90 | 0.00 |
| 840 | 196.9 | 14.730 | 0.86 | 0.02 |
| 880 | 204.2 | 14.589 | 0.85 | 0.02 |
| 920 | 209.8 | 14.663 | 0.84 | 0.02 |
| 960 | 216.9 | 14.572 | 0.82 | 0.01 |
| 1000 | 239.3 | 14.814 | 0.83 | 0.00 |
| 1040 | 240.7 | 14.677 | 0.82 | 0.00 |
| 1080 | 255.2 | 14.729 | 0.82 | 0.00 |
| 1120 | 261.5 | 14.952 | 0.82 | 0.00 |
| 1160 | 264.2 | 14.613 | 0.82 | 0.00 |
| 1200 | 280.7 | 14.840 | 0.81 | 0.00 |
| 1240 | 309.2 | 14.930 | 0.81 | 0.03 |
| 1280 | 312.0 | 14.825 | 0.80 | 0.06 |
| 1320 | 320.2 | 14.969 | 0.79 | 0.02 |
| 1360 | 343.0 | 14.984 | 0.78 | 0.05 |
| 1400 | 351.7 | 15.144 | 0.75 | 0.01 |
| 1440 | 365.7 | 15.059 | 0.78 | 0.03 |
| 1480 | 353.8 | 15.092 | 0.80 | 0.01 |
| 1520 | 380.9 | 15.119 | 0.79 | 0.01 |
| 1560 | 392.8 | 15.058 | 0.78 | 0.02 |
| 1600 | 411.6 | 15.329 | 0.71 | 0.03 |
| 1640 | 417.3 | 15.183 | 0.72 | 0.02 |
| 1680 | 427.5 | 15.197 | 0.72 | 0.03 |
| 1720 | 443.8 | 15.423 | 0.75 | 0.02 |
| 1760 | 444.1 | 15.006 | 0.74 | 0.02 |
| 1800 | 473.0 | 15.068 | 0.68 | 0.02 |
| 1840 | 502.4 | 15.268 | 0.68 | 0.02 |
| 1880 | 511.3 | 15.519 | 0.67 | 0.03 |
| 1920 | 520.8 | 15.363 | 0.65 | 0.03 |
| 1960 | 554.3 | 15.260 | 0.62 | 0.07 |
| 2000 | 547.7 | 15.478 | 0.61 | 0.09 |
| 2040 | 599.5 | 15.235 | 0.43 | 0.29 |
| 2080 | 629.4 | 16.083 | 0.19 | 1.47 |
| 2120 | 651.3 | 15.933 | 0.04 | 2.85 |
| 2160 | 679.0 | 15.855 | 0.02 | 4.71 |
| 2200 | 719.0 | 16.090 | 0.00 | 6.91 |
| 2240 | 712.4 | 16.718 | 0.03 | 7.13 |
| 2280 | 724.2 | 17.216 | 0.00 | 7.52 |

Read in the same way, the runs give:

| Run | Order lost (K) | Flows (K) |
| --- | --- | --- |
| 1 | 2040 | 2040 |
| 2 | 2040 | 2040 |
| 3 | 2080 | 2120 |

Over 3 independent heating runs the order was lost at 2053 ± 20 K. That error is the runs' scatter, and leaves out the potential's own. It is the standard error of the mean, or half the step between rows if that is larger.

### The crystal beside its own melt

A second copy of the box was melted, and cooled to 1440 K. That melt and the crystal were each followed there for 8 ps at zero pressure. The enthalpy is from the crystal at rest. Errors are from five blocks, and are doubled, since blocks so short are correlated.

|  | Enthalpy (meV/atom) | V (Å³/atom) |
| --- | --- | --- |
| Crystal | 388.9 ± 4.0 | 15.016 ± 0.111 |
| Melt | 484.4 ± 10.6 | 15.187 ± 0.150 |

So the heat of melting at that temperature is 484.4 − 388.9 = 96 ± 11 meV per atom, and the volume changes by 15.187/15.016 − 1 = 1%. A melt that is thick at that temperature may not have had time to settle, which those errors leave out.

A surface takes away the barrier to melting, so such a melt was stacked on a slab of the crystal 32.2 Å thick, cut across the c axis where that leaves the least dipole. That gave 792 atoms, 49.5 Å long, with two interfaces of 240 Å². Copies settled for 4 ps at each temperature and then ran for 40 ps at zero pressure. Melting takes up heat and freezing gives it out, so the enthalpy shows which side grows. The table has it in meV per atom, from the mean of each run's first three values.

| Time (ps) | 1160 K | 1310 K | 1460 K | 1600 K | 1750 K | 1890 K |
| --- | --- | --- | --- | --- | --- | --- |
| 1 | 3.7 | -9.3 | 5.0 | -5.6 | 4.5 | -8.8 |
| 3 | -0.8 | 4.2 | -2.4 | 2.8 | -7.9 | -0.8 |
| 5 | -2.8 | 5.1 | -2.6 | 2.8 | 3.4 | 9.6 |
| 7 | 6.6 | -9.9 | -3.3 | -4.1 | 13.0 | 18.7 |
| 9 | -7.5 | -3.7 | -4.0 | -1.7 | 8.6 | 18.6 |
| 11 | -4.1 | -2.2 | -10.3 | -5.1 | 17.3 | 10.4 |
| 13 | -13.2 | 3.1 | -14.5 | -11.8 | 30.9 | 22.5 |
| 15 | 2.2 | -12.0 | -15.6 | -8.0 | 34.9 | 23.8 |
| 17 | 2.6 | -1.7 | -9.3 | -1.9 | 23.2 | 6.7 |
| 19 | -0.9 | 0.3 | 0.2 | -5.9 | 33.8 | 13.9 |
| 21 | -3.5 | 0.3 | -8.6 | 0.4 | 25.5 | 18.4 |
| 23 | -5.8 | -1.1 | -10.3 | 2.1 | 14.0 | 14.4 |
| 25 | -8.7 | -1.5 | -4.2 | 2.7 | 32.1 | 32.7 |
| 27 | -5.4 | -5.4 | -6.7 | 5.0 | 34.4 | 25.8 |
| 29 | -7.6 | 5.2 | -2.2 | 10.8 | 26.6 | 32.9 |
| 31 | -8.5 | 0.0 | 6.9 | 17.7 | 37.9 | 34.8 |
| 33 | -10.9 | 3.8 | 5.4 | 28.9 | 53.6 | 29.8 |
| 35 | -14.7 | -6.1 | 8.6 | 24.8 | 50.5 | 35.2 |
| 37 | -4.3 | -6.1 | 5.5 | 27.7 | 38.8 | 31.7 |
| 39 | -16.0 | 1.1 | 4.9 | 24.3 | 42.1 | 25.3 |

The mean of the last three values, over the heat of melting of 96 meV per atom, is the run's rise, which is about the share of the box that melted between those times. It misses what melted sooner, so it can be small in a hot run whose slab has gone. Its error is from the scatter between successive values, taken 1.6 times since they are correlated. The table also gives the share of each element's atoms in the slab that ended within 1.5 Å of where they began, and the share of the melt's atoms within 0.7 Å of the crystal's lattice, carried on beyond its faces, at the start and at the end. A run melts if its rise is over 6% and over twice its error. If instead no element kept 30% of its places, its slab counts as gone, by melting while it settled, provided that a colder run melted. Otherwise it has only left its places, as sliding would do too. It grows if half the melt ends on the lattice, or if the enthalpy fell by 6% and the share on the lattice rose by 10 points, since a cold melt also gives out heat by relaxing.

| T (K) | Rise (%) | O kept (%) | Ca kept (%) | Ti kept (%) | V kept (%) | Melt on the lattice (%) | Verdict |
| --- | --- | --- | --- | --- | --- | --- | --- |
| 1160 | -12 ± 7 | 92 | 79 | 94 | 96 | 5 to 6 | steady |
| 1310 | -4 ± 7 | 79 | 83 | 85 | 85 | 7 to 3 | steady |
| 1460 | 7 ± 5 | 68 | 67 | 75 | 78 | 7 to 3 | steady |
| 1600 | 27 ± 5 | 25 | 25 | 29 | 31 | 5 to 6 | melts |
| 1750 | 46 ± 10 | 4 | 4 | 0 | 3 | 5 to 7 | melts |
| 1890 | 32 ± 8 | 1 | 0 | 2 | 1 | 4 to 3 | melts |

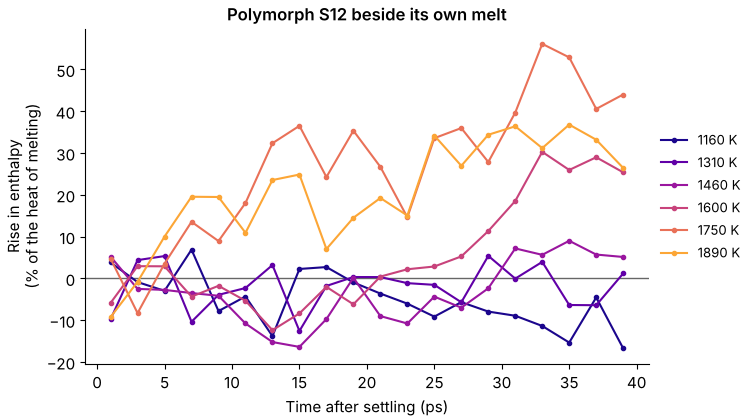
The enthalpy of a box of polymorph S12 and its melt against time, at 6 temperatures, from each run's start and as a share of the heat of melting. A rising line is melting, and a falling one is growth or a relaxing melt. A level line is a slab that neither melts nor grows, or one that has already gone.

Beside its own melt it melted from 1600 K, and at 1460 K did not clearly melt in 40 ps. It was never seen to grow, so the melting point may be well below 1600 K, and below runs in which the slab stood. A complex crystal grows far more slowly than it melts, and a slab this thin can melt a little below the bulk. This is melting to a liquid of the same composition, and a real sample may first split into other compounds, which takes longer than any of these runs.

### Runs at fixed temperatures

Independent runs began from the crystal at rest. Each settled for 10 ps and was measured for 20 ps at zero pressure, and then ran for 20 ps in its mean cell with a weak thermostat, so that the vibrations are undisturbed. The temperatures were chosen from the runs above. The enthalpy is measured from the crystal at rest, and errors are from five blocks.

| T set (K) | T found (K) | Enthalpy (meV/atom) | V (Å³/atom) | a (Å) | b (Å) | c (Å) | α (°) | β (°) | γ (°) |
| --- | --- | --- | --- | --- | --- | --- | --- | --- | --- |
| 300 | 295 | 77.3 ± 0.3 | 14.372 ± 0.027 | 5.370 ± 0.003 | 8.030 ± 0.006 | 8.694 ± 0.018 | 66.01 ± 0.08 | 107.93 ± 0.13 | 109.57 ± 0.12 |
| 550 | 548 | 144.5 ± 2.3 | 14.543 ± 0.030 | 5.377 ± 0.003 | 8.037 ± 0.005 | 8.778 ± 0.013 | 65.89 ± 0.01 | 107.87 ± 0.08 | 109.47 ± 0.16 |
| 825 | 815 | 214.2 ± 1.2 | 14.594 ± 0.029 | 5.362 ± 0.009 | 8.009 ± 0.020 | 8.832 ± 0.024 | 66.24 ± 0.26 | 107.80 ± 0.26 | 109.20 ± 0.21 |
| 1100 | 1109 | 296.8 ± 3.2 | 14.835 ± 0.054 | 5.393 ± 0.009 | 8.053 ± 0.019 | 8.870 ± 0.029 | 66.49 ± 0.37 | 107.49 ± 0.18 | 109.61 ± 0.14 |
| 1350 | 1334 | 362.8 ± 3.3 | 14.968 ± 0.064 | 5.376 ± 0.019 | 8.096 ± 0.016 | 8.970 ± 0.017 | 66.59 ± 0.27 | 108.32 ± 0.19 | 109.95 ± 0.27 |

A run that is still changing shows a drift. These are successive tenths of each measured stretch, as the enthalpy in meV per atom and V in Å³ per atom.

| Tenth | 300 K | 550 K | 825 K | 1100 K | 1350 K |
| --- | --- | --- | --- | --- | --- |
| 1 | 75.7, 14.434 | 149.7, 14.497 | 211.0, 14.800 | 307.6, 14.846 | 370.6, 15.100 |
| 2 | 77.7, 14.459 | 144.3, 14.511 | 213.9, 14.611 | 310.9, 15.081 | 379.1, 15.018 |
| 3 | 76.7, 14.404 | 151.1, 14.578 | 210.3, 14.538 | 295.8, 14.975 | 369.0, 14.930 |
| 4 | 79.7, 14.417 | 145.6, 14.641 | 223.4, 14.574 | 296.4, 14.938 | 358.8, 14.858 |
| 5 | 76.3, 14.404 | 133.3, 14.525 | 210.8, 14.586 | 287.6, 14.721 | 356.9, 15.044 |
| 6 | 78.9, 14.356 | 137.7, 14.374 | 209.8, 14.583 | 296.8, 14.890 | 366.3, 14.906 |
| 7 | 78.6, 14.311 | 140.4, 14.623 | 218.5, 14.630 | 296.8, 14.783 | 353.9, 14.782 |
| 8 | 76.3, 14.282 | 150.1, 14.584 | 211.4, 14.540 | 287.9, 14.739 | 360.8, 14.758 |
| 9 | 76.6, 14.300 | 145.9, 14.626 | 217.1, 14.565 | 290.2, 14.757 | 360.6, 15.160 |
| 10 | 76.5, 14.357 | 146.8, 14.468 | 215.6, 14.513 | 297.6, 14.618 | 352.1, 15.122 |

Straight lines were put through the runs at 300, 550, 825, 1100 and 1350 K. They take the two coldest runs, and further ones for as long as the framework stands, no element diffuses and the relaxed frame stays within 3 meV per atom of the coldest's (below). A line's slope is Σ (T − T̄) y / Σ (T − T̄)², where T is the temperature found and Σ (T − T̄)² = 697351 K². With y = ln V, the volume's expansion is 26.714/697351 = 38 ± 4 × 10⁻⁶/K. The same for a, b and c gives 2 ± 3, 7 ± 4 and 27 ± 3 × 10⁻⁶/K. With y the enthalpy in meV, the heat capacity is 191081/697351 = 0.2740 meV/K per atom, or 3.18 ± 0.04 k. The errors are from the blocks' errors, or from the points' scatter about the line where that is larger. These are means over that range with classical nuclei, and a classical harmonic crystal has exactly 3 k.

### Whether it survives

The last frame of each run was relaxed at 0 K, cell and all. A crystal that only vibrated returns to its starting energy, one that gathered defects ends above it, and an end below it is a lower structure or distortion that this box can hold. The framework counts as standing if the order's mean over the atoms is over 0.2 and some element's is over 0.3.

| T (K) | O order | Ca order | Ti order | V order | Mean order | Relaxed energy (meV/atom) | Relaxed V (Å³/atom) | Atoms off their sites |
| --- | --- | --- | --- | --- | --- | --- | --- | --- |
| 300 | 0.96 | 0.99 | 0.98 | 0.98 | 0.97 | 0.0 | 14.280 | 0 |
| 550 | 0.94 | 0.98 | 0.98 | 0.97 | 0.95 | 0.0 | 14.279 | 0 |
| 825 | 0.80 | 0.85 | 0.94 | 0.92 | 0.84 | -2.2 | 14.265 | 60 O, 6 Ca |
| 1100 | 0.81 | 0.85 | 0.93 | 0.92 | 0.84 | -2.2 | 14.261 | 60 O, 6 Ca |
| 1350 | 0.76 | 0.83 | 0.92 | 0.89 | 0.80 | -0.2 | 14.263 | 24 O, 3 Ca |

The framework stood for 50 ps at 300, 550, 825, 1100 and 1350 K. Relaxed at 0 K, the last frame from 300 and 550 K returned to the starting structure. That from 1100 K ended 2.2 meV per atom below the starting structure, with 66 atoms more than 0.7 Å from any starting site of their element, and 825 K gave a lower state too. That from 1350 K ended level with the starting structure, with 27 atoms more than 0.7 Å from any starting site of their element. No element's own diffusion was resolved while the framework stood.

### Thermal motion

The atoms' paths were followed over the last 40 ps of each run.

The mean squared displacement of O, in Å²:

| Time (ps) | 300 K | 550 K | 825 K | 1100 K | 1350 K |
| --- | --- | --- | --- | --- | --- |
| 0.05 | 0.050 | 0.093 | 0.137 | 0.188 | 0.226 |
| 0.10 | 0.076 | 0.141 | 0.214 | 0.300 | 0.370 |
| 0.15 | 0.091 | 0.171 | 0.264 | 0.375 | 0.474 |
| 0.25 | 0.082 | 0.159 | 0.264 | 0.389 | 0.523 |
| 0.45 | 0.067 | 0.132 | 0.209 | 0.351 | 0.485 |
| 0.75 | 0.067 | 0.133 | 0.216 | 0.358 | 0.488 |
| 1.35 | 0.069 | 0.135 | 0.215 | 0.386 | 0.524 |
| 2.30 | 0.073 | 0.136 | 0.219 | 0.412 | 0.529 |
| 4.00 | 0.066 | 0.137 | 0.217 | 0.440 | 0.551 |
| 6.00 | 0.069 | 0.136 | 0.225 | 0.463 | 0.558 |
| 8.00 | 0.068 | 0.135 | 0.211 | 0.473 | 0.536 |
| 10.00 | 0.068 | 0.135 | 0.222 | 0.514 | 0.581 |
| 12.00 | 0.067 | 0.135 | 0.224 | 0.535 | 0.588 |
| 14.00 | 0.069 | 0.134 | 0.223 | 0.548 | 0.616 |
| 16.00 | 0.069 | 0.143 | 0.218 | 0.546 | 0.587 |

The mean squared displacement of Ca, in Å²:

| Time (ps) | 300 K | 550 K | 825 K | 1100 K | 1350 K |
| --- | --- | --- | --- | --- | --- |
| 0.05 | 0.034 | 0.064 | 0.097 | 0.132 | 0.161 |
| 0.10 | 0.065 | 0.125 | 0.201 | 0.291 | 0.378 |
| 0.15 | 0.063 | 0.129 | 0.227 | 0.358 | 0.493 |
| 0.25 | 0.060 | 0.118 | 0.218 | 0.380 | 0.544 |
| 0.45 | 0.051 | 0.106 | 0.184 | 0.340 | 0.494 |
| 0.75 | 0.052 | 0.106 | 0.191 | 0.353 | 0.502 |
| 1.35 | 0.054 | 0.105 | 0.188 | 0.380 | 0.514 |
| 2.30 | 0.056 | 0.106 | 0.192 | 0.391 | 0.518 |
| 4.00 | 0.051 | 0.107 | 0.191 | 0.415 | 0.540 |
| 6.00 | 0.058 | 0.107 | 0.202 | 0.441 | 0.558 |
| 8.00 | 0.052 | 0.110 | 0.188 | 0.419 | 0.539 |
| 10.00 | 0.051 | 0.105 | 0.206 | 0.437 | 0.515 |
| 12.00 | 0.054 | 0.118 | 0.199 | 0.478 | 0.573 |
| 14.00 | 0.052 | 0.104 | 0.209 | 0.445 | 0.572 |
| 16.00 | 0.051 | 0.120 | 0.188 | 0.446 | 0.634 |

The mean squared displacement of Ti, in Å²:

| Time (ps) | 300 K | 550 K | 825 K | 1100 K | 1350 K |
| --- | --- | --- | --- | --- | --- |
| 0.05 | 0.022 | 0.040 | 0.061 | 0.082 | 0.097 |
| 0.10 | 0.041 | 0.072 | 0.110 | 0.149 | 0.178 |
| 0.15 | 0.049 | 0.087 | 0.134 | 0.187 | 0.229 |
| 0.25 | 0.049 | 0.087 | 0.142 | 0.203 | 0.263 |
| 0.45 | 0.039 | 0.071 | 0.111 | 0.178 | 0.242 |
| 0.75 | 0.039 | 0.071 | 0.113 | 0.169 | 0.219 |
| 1.35 | 0.038 | 0.070 | 0.111 | 0.179 | 0.236 |
| 2.30 | 0.042 | 0.072 | 0.110 | 0.180 | 0.235 |
| 4.00 | 0.034 | 0.073 | 0.114 | 0.188 | 0.254 |
| 6.00 | 0.040 | 0.070 | 0.112 | 0.188 | 0.240 |
| 8.00 | 0.038 | 0.072 | 0.113 | 0.184 | 0.228 |
| 10.00 | 0.037 | 0.068 | 0.109 | 0.216 | 0.245 |
| 12.00 | 0.037 | 0.067 | 0.113 | 0.191 | 0.244 |
| 14.00 | 0.038 | 0.072 | 0.109 | 0.202 | 0.247 |
| 16.00 | 0.042 | 0.078 | 0.117 | 0.198 | 0.245 |

The mean squared displacement of V, in Å²:

| Time (ps) | 300 K | 550 K | 825 K | 1100 K | 1350 K |
| --- | --- | --- | --- | --- | --- |
| 0.05 | 0.016 | 0.030 | 0.046 | 0.062 | 0.075 |
| 0.10 | 0.033 | 0.060 | 0.095 | 0.130 | 0.158 |
| 0.15 | 0.043 | 0.078 | 0.125 | 0.173 | 0.216 |
| 0.25 | 0.041 | 0.075 | 0.126 | 0.182 | 0.239 |
| 0.45 | 0.031 | 0.059 | 0.094 | 0.151 | 0.201 |
| 0.75 | 0.032 | 0.060 | 0.097 | 0.148 | 0.194 |
| 1.35 | 0.031 | 0.059 | 0.096 | 0.155 | 0.208 |
| 2.30 | 0.035 | 0.060 | 0.097 | 0.157 | 0.207 |
| 4.00 | 0.029 | 0.059 | 0.097 | 0.164 | 0.218 |
| 6.00 | 0.032 | 0.057 | 0.099 | 0.167 | 0.209 |
| 8.00 | 0.031 | 0.058 | 0.096 | 0.167 | 0.206 |
| 10.00 | 0.030 | 0.058 | 0.097 | 0.185 | 0.217 |
| 12.00 | 0.031 | 0.057 | 0.098 | 0.176 | 0.218 |
| 14.00 | 0.031 | 0.057 | 0.094 | 0.178 | 0.218 |
| 16.00 | 0.031 | 0.061 | 0.096 | 0.168 | 0.225 |

U is the variance of an atom's position along one direction, for the atoms that kept to one site, with their mean position over each picosecond within 1 Å of it, and B = 8π²U is the thermal factor that diffraction would measure. Their errors are from the scatter among copies of one site, and from how far the run was off its temperature, and are doubled, since the copies don't move independently. The counts and the furthest move compare an atom's mean position in the last picosecond with that in the first, so they leave out vibration and fast turning. D is a sixth of the slope of the mean squared displacement, between a tenth and four tenths of the run. It is resolved if it's over three times its error, from resampling the atoms, and ten atoms went beyond 2 Å, or if it's over twice its error and five went beyond 6 Å. The element then diffuses if two went beyond 6 Å, and otherwise D is an upper limit. Short of that, it changes place if any atom went beyond 2 Å, and strays if over a quarter of its atoms didn't keep to one site. Otherwise it vibrates, off its site if half its atoms ended over 0.5 Å from any.

| T (K) | Element | Atoms | Kept one site | Median from a site (Å) | U (Å²) | B (Å²) | Over 2 Å | Over 6 Å | Furthest (Å) | D (cm²/s) | Verdict |
| --- | --- | --- | --- | --- | --- | --- | --- | --- | --- | --- | --- |
| 300 | O | 180 | 180 | 0.03 | 0.0117 ± 0.0004 | 0.92 ± 0.03 | 0 | 0 | 0.1 | not resolved | vibrates |
| 300 | Ca | 12 | 12 | 0.02 | 0.0087 ± 0.0004 | 0.68 ± 0.03 | 0 | 0 | 0.1 | not resolved | vibrates |
| 300 | Ti | 24 | 24 | 0.02 | 0.0066 ± 0.0002 | 0.52 ± 0.02 | 0 | 0 | 0.0 | not resolved | vibrates |
| 300 | V | 48 | 48 | 0.02 | 0.0054 ± 0.0002 | 0.43 ± 0.01 | 0 | 0 | 0.1 | not resolved | vibrates |
| 550 | O | 180 | 180 | 0.06 | 0.0227 ± 0.0002 | 1.79 ± 0.02 | 0 | 0 | 0.2 | not resolved | vibrates |
| 550 | Ca | 12 | 12 | 0.08 | 0.0177 ± 0.0006 | 1.39 ± 0.05 | 0 | 0 | 0.1 | not resolved | vibrates |
| 550 | Ti | 24 | 24 | 0.04 | 0.0119 ± 0.0003 | 0.94 ± 0.02 | 0 | 0 | 0.1 | not resolved | vibrates |
| 550 | V | 48 | 48 | 0.03 | 0.0100 ± 0.0002 | 0.79 ± 0.01 | 0 | 0 | 0.1 | not resolved | vibrates |
| 825 | O | 180 | 158 | 0.11 | 0.0370 ± 0.0011 | 2.92 ± 0.09 | 0 | 0 | 0.8 | not resolved | vibrates |
| 825 | Ca | 12 | 12 | 0.45 | 0.0328 ± 0.0016 | 2.59 ± 0.13 | 0 | 0 | 0.8 | not resolved | vibrates |
| 825 | Ti | 24 | 24 | 0.17 | 0.0191 ± 0.0005 | 1.51 ± 0.04 | 0 | 0 | 0.2 | not resolved | vibrates |
| 825 | V | 48 | 48 | 0.09 | 0.0165 ± 0.0004 | 1.31 ± 0.04 | 0 | 0 | 0.4 | not resolved | vibrates |
| 1100 | O | 180 | 169 | 0.16 | 0.0806 ± 0.0014 | 6.36 ± 0.11 | 0 | 0 | 0.4 | not resolved | vibrates |
| 1100 | Ca | 12 | 12 | 0.48 | 0.0737 ± 0.0020 | 5.82 ± 0.16 | 0 | 0 | 0.3 | not resolved | vibrates |
| 1100 | Ti | 24 | 24 | 0.17 | 0.0336 ± 0.0007 | 2.66 ± 0.06 | 0 | 0 | 0.1 | not resolved | vibrates |
| 1100 | V | 48 | 48 | 0.12 | 0.0291 ± 0.0006 | 2.30 ± 0.05 | 0 | 0 | 0.2 | not resolved | vibrates |
| 1350 | O | 180 | 158 | 0.26 | 0.0923 ± 0.0024 | 7.29 ± 0.19 | 0 | 0 | 0.8 | not resolved | vibrates |
| 1350 | Ca | 12 | 12 | 0.39 | 0.0874 ± 0.0040 | 6.90 ± 0.31 | 0 | 0 | 0.5 | not resolved | vibrates |
| 1350 | Ti | 24 | 24 | 0.12 | 0.0408 ± 0.0013 | 3.22 ± 0.11 | 0 | 0 | 0.3 | not resolved | vibrates |
| 1350 | V | 48 | 48 | 0.14 | 0.0356 ± 0.0010 | 2.81 ± 0.08 | 0 | 0 | 0.3 | not resolved | vibrates |

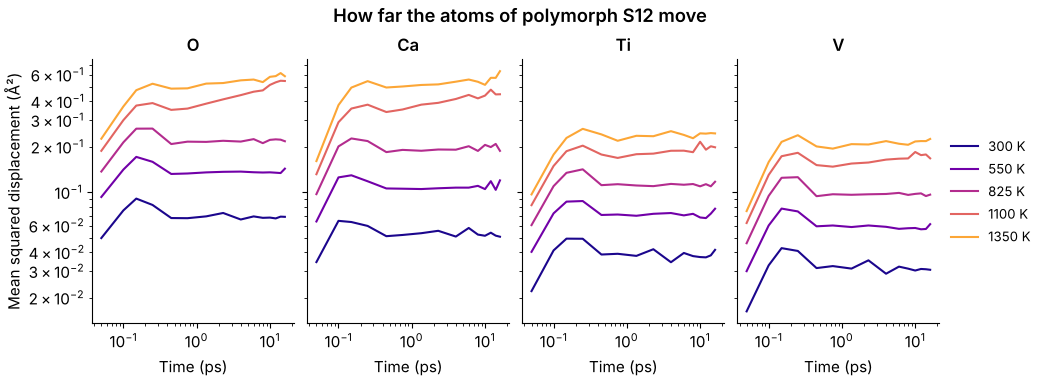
Each element's mean squared displacement against time in polymorph S12, with no defects put in. A level line is bounded motion, such as vibration or a group's turning, and one that keeps rising is hopping, diffusion or the sliding of layers or chains.

### Radial distributions

g(r) is the density of one element's atoms at a distance r from another's, over their mean density. It was gathered in the mean cell in steps of 0.05 Å, and is printed in steps of 0.1 Å from the first that isn't empty.

At 300 K:

| r (Å) | O–O | O–Ca | O–Ti | O–V | Ca–Ca | Ca–Ti | Ca–V | Ti–Ti | Ti–V | V–V |
| --- | --- | --- | --- | --- | --- | --- | --- | --- | --- | --- |
| 1.55 | 0 | 0 | 0 | 0.60 | 0 | 0 | 0 | 0 | 0 | 0 |
| 1.65 | 0 | 0 | 0.12 | 8.89 | 0 | 0 | 0 | 0 | 0 | 0 |
| 1.75 | 0 | 0 | 2.96 | 11.02 | 0 | 0 | 0 | 0 | 0 | 0 |
| 1.85 | 0 | 0 | 6.32 | 2.20 | 0 | 0 | 0 | 0 | 0 | 0 |
| 1.95 | 0 | 0 | 9.19 | 0.06 | 0 | 0 | 0 | 0 | 0 | 0 |
| 2.05 | 0 | 0 | 5.46 | 0 | 0 | 0 | 0 | 0 | 0 | 0 |
| 2.15 | 0 | 0.07 | 1.98 | 0 | 0 | 0 | 0 | 0 | 0 | 0 |
| 2.25 | 0 | 1.62 | 0.41 | 0 | 0 | 0 | 0 | 0 | 0 | 0 |
| 2.35 | 0 | 5.83 | 0.08 | 0 | 0 | 0 | 0 | 0 | 0 | 0 |
| 2.45 | 0.08 | 6.68 | 0 | 0 | 0 | 0 | 0 | 0 | 0 | 0 |
| 2.55 | 0.91 | 4.44 | 0 | 0 | 0 | 0 | 0 | 0 | 0 | 0 |
| 2.65 | 2.98 | 1.99 | 0 | 0 | 0 | 0 | 0 | 0 | 0 | 0 |
| 2.75 | 4.46 | 0.90 | 0 | 0 | 0 | 0 | 0 | 0 | 0 | 0 |
| 2.85 | 3.96 | 0.29 | 0 | 0 | 0 | 0 | 0 | 0 | 0 | 0 |
| 2.95 | 2.04 | 0.12 | 0 | 0 | 0 | 0 | 0.08 | 0 | 0 | 0 |
| 3.05 | 0.73 | 0.03 | 0 | 0.01 | 0 | 0.49 | 1.33 | 0 | 0 | 0.01 |
| 3.15 | 0.43 | 0.01 | 0 | 0.06 | 0 | 6.47 | 4.94 | 0 | 0 | 0.15 |
| 3.25 | 0.44 | 0 | 0 | 0.27 | 0 | 11.21 | 4.20 | 0 | 0.46 | 1.37 |
| 3.35 | 0.49 | 0 | 0 | 0.69 | 0 | 5.25 | 1.45 | 0 | 3.85 | 3.07 |
| 3.45 | 0.51 | 0.03 | 0 | 1.12 | 0 | 0.46 | 0.27 | 0.56 | 8.90 | 1.02 |
| 3.55 | 0.53 | 0.11 | 0.01 | 1.21 | 0 | 0.02 | 0.21 | 6.08 | 6.98 | 0.03 |
| 3.65 | 0.58 | 0.28 | 0.11 | 1.06 | 0 | 0 | 2.33 | 3.13 | 3.57 | 0 |
| 3.75 | 0.74 | 0.50 | 0.54 | 1.24 | 0 | 0 | 6.07 | 0.06 | 1.56 | 0 |
| 3.85 | 1.06 | 0.77 | 1.27 | 1.58 | 0 | 0 | 6.01 | 0 | 0.19 | 0 |
| 3.95 | 1.01 | 0.93 | 1.68 | 1.70 | 0 | 0 | 2.30 | 0 | 0.02 | 0 |
| 4.05 | 0.77 | 0.88 | 1.66 | 1.72 | 0 | 0 | 0.38 | 0 | 0 | 0 |
| 4.15 | 0.74 | 0.87 | 1.74 | 1.99 | 0 | 0 | 0.07 | 0 | 0 | 0.03 |
| 4.25 | 0.82 | 0.89 | 2.18 | 2.12 | 0 | 0 | 0.01 | 0 | 0 | 0.33 |
| 4.35 | 0.91 | 1.24 | 2.45 | 1.73 | 0 | 0 | 0 | 0 | 0 | 1.56 |
| 4.45 | 1.02 | 1.84 | 2.29 | 1.11 | 0 | 0 | 0 | 0 | 0 | 3.17 |
| 4.55 | 1.05 | 2.19 | 2.09 | 0.85 | 0 | 0 | 0 | 0 | 0.02 | 3.63 |
| 4.65 | 0.95 | 1.67 | 1.54 | 0.72 | 0 | 0 | 0 | 0 | 0.29 | 2.24 |
| 4.75 | 0.84 | 1.39 | 0.95 | 0.57 | 0.04 | 0 | 0 | 0 | 1.04 | 1.42 |
| 4.85 | 0.82 | 1.66 | 0.70 | 0.57 | 0.04 | 0 | 0 | 0 | 2.51 | 1.21 |
| 4.95 | 0.97 | 1.76 | 0.63 | 0.75 | 0.03 | 0 | 0 | 0 | 3.44 | 0.95 |
| 5.05 | 1.21 | 1.35 | 0.59 | 0.92 | 0.26 | 0 | 0 | 0.02 | 2.29 | 0.91 |
| 5.15 | 1.37 | 0.86 | 0.67 | 1.08 | 1.29 | 0 | 0 | 0.58 | 0.66 | 0.57 |
| 5.25 | 1.54 | 0.60 | 0.77 | 1.24 | 3.89 | 0 | 0.02 | 3.44 | 0.08 | 1.03 |
| 5.35 | 1.68 | 0.67 | 0.79 | 1.24 | 4.60 | 0.01 | 0.24 | 7.10 | 0.05 | 2.46 |
| 5.45 | 1.56 | 0.63 | 0.85 | 1.21 | 4.69 | 0.10 | 1.20 | 5.03 | 0.21 | 2.41 |
| 5.55 | 1.28 | 0.49 | 0.97 | 1.19 | 1.94 | 0.51 | 2.12 | 1.19 | 0.76 | 1.63 |
| 5.65 | 0.86 | 0.31 | 1.21 | 1.02 | 0.58 | 1.84 | 1.98 | 0.09 | 1.06 | 1.75 |
| 5.75 | 0.61 | 0.35 | 1.19 | 0.98 | 0.10 | 2.62 | 1.80 | 0 | 1.09 | 1.03 |
| 5.85 | 0.60 | 0.35 | 0.97 | 1.06 | 0 | 1.96 | 1.94 | 0 | 1.10 | 0.21 |
| 5.95 | 0.73 | 0.40 | 0.73 | 0.99 | 0 | 0.76 | 2.83 | 0 | 1.13 | 0.15 |

At 550 K:

| r (Å) | O–O | O–Ca | O–Ti | O–V | Ca–Ca | Ca–Ti | Ca–V | Ti–Ti | Ti–V | V–V |
| --- | --- | --- | --- | --- | --- | --- | --- | --- | --- | --- |
| 1.55 | 0 | 0 | 0.01 | 1.01 | 0 | 0 | 0 | 0 | 0 | 0 |
| 1.65 | 0 | 0 | 0.41 | 8.85 | 0 | 0 | 0 | 0 | 0 | 0 |
| 1.75 | 0 | 0 | 3.10 | 10.14 | 0 | 0 | 0 | 0 | 0 | 0 |
| 1.85 | 0 | 0 | 6.51 | 2.77 | 0 | 0 | 0 | 0 | 0 | 0 |
| 1.95 | 0 | 0 | 7.72 | 0.20 | 0 | 0 | 0 | 0 | 0 | 0 |
| 2.05 | 0 | 0.02 | 5.30 | 0.01 | 0 | 0 | 0 | 0 | 0 | 0 |
| 2.15 | 0 | 0.42 | 2.33 | 0 | 0 | 0 | 0 | 0 | 0 | 0 |
| 2.25 | 0 | 2.38 | 0.94 | 0 | 0 | 0 | 0 | 0 | 0 | 0 |
| 2.35 | 0.02 | 5.24 | 0.22 | 0 | 0 | 0 | 0 | 0 | 0 | 0 |
| 2.45 | 0.26 | 5.39 | 0.07 | 0 | 0 | 0 | 0 | 0 | 0 | 0 |
| 2.55 | 1.20 | 3.59 | 0.01 | 0 | 0 | 0 | 0 | 0 | 0 | 0 |
| 2.65 | 2.84 | 2.32 | 0 | 0 | 0 | 0 | 0 | 0 | 0 | 0 |
| 2.75 | 4.00 | 1.15 | 0 | 0 | 0 | 0 | 0 | 0 | 0 | 0 |
| 2.85 | 3.52 | 0.63 | 0 | 0 | 0 | 0 | 0.05 | 0 | 0 | 0 |
| 2.95 | 2.19 | 0.38 | 0 | 0.01 | 0 | 0.12 | 0.23 | 0 | 0 | 0 |
| 3.05 | 1.03 | 0.21 | 0 | 0.05 | 0 | 1.32 | 1.53 | 0 | 0.01 | 0.03 |
| 3.15 | 0.57 | 0.12 | 0 | 0.17 | 0 | 5.20 | 3.28 | 0 | 0.12 | 0.42 |
| 3.25 | 0.46 | 0.09 | 0 | 0.36 | 0 | 8.30 | 3.60 | 0 | 0.99 | 1.52 |
| 3.35 | 0.47 | 0.10 | 0 | 0.65 | 0 | 6.08 | 2.15 | 0.07 | 3.67 | 2.38 |
| 3.45 | 0.49 | 0.14 | 0.02 | 0.90 | 0 | 2.18 | 1.24 | 1.43 | 7.00 | 1.22 |
| 3.55 | 0.53 | 0.25 | 0.11 | 1.04 | 0 | 0.52 | 1.14 | 4.83 | 7.33 | 0.13 |
| 3.65 | 0.58 | 0.33 | 0.27 | 1.17 | 0 | 0.10 | 2.68 | 3.36 | 4.26 | 0.01 |
| 3.75 | 0.74 | 0.48 | 0.64 | 1.27 | 0 | 0 | 4.72 | 0.26 | 1.70 | 0 |
| 3.85 | 0.98 | 0.60 | 1.12 | 1.49 | 0 | 0 | 5.06 | 0.01 | 0.50 | 0 |
| 3.95 | 0.98 | 0.68 | 1.46 | 1.60 | 0 | 0 | 2.71 | 0 | 0.10 | 0 |
| 4.05 | 0.85 | 0.83 | 1.72 | 1.80 | 0 | 0 | 1.01 | 0 | 0.01 | 0.03 |
| 4.15 | 0.79 | 0.82 | 1.90 | 1.90 | 0 | 0 | 0.24 | 0 | 0.01 | 0.11 |
| 4.25 | 0.82 | 0.95 | 2.01 | 1.99 | 0 | 0 | 0.09 | 0 | 0 | 0.54 |
| 4.35 | 0.87 | 1.30 | 2.18 | 1.69 | 0 | 0 | 0.01 | 0 | 0 | 1.45 |
| 4.45 | 0.92 | 1.66 | 2.21 | 1.29 | 0 | 0 | 0 | 0 | 0.02 | 2.41 |
| 4.55 | 0.97 | 1.94 | 1.96 | 0.95 | 0 | 0 | 0 | 0 | 0.10 | 2.75 |
| 4.65 | 0.96 | 1.71 | 1.57 | 0.77 | 0.16 | 0 | 0 | 0 | 0.47 | 2.55 |
| 4.75 | 0.95 | 1.66 | 1.15 | 0.64 | 0 | 0 | 0 | 0 | 1.25 | 1.87 |
| 4.85 | 1.00 | 1.71 | 0.83 | 0.60 | 0.11 | 0 | 0 | 0 | 2.30 | 1.30 |
| 4.95 | 1.04 | 1.56 | 0.68 | 0.71 | 0.55 | 0 | 0 | 0.05 | 2.86 | 1.00 |
| 5.05 | 1.16 | 1.25 | 0.60 | 0.86 | 1.26 | 0 | 0 | 0.37 | 2.04 | 0.96 |
| 5.15 | 1.35 | 0.85 | 0.64 | 1.04 | 2.14 | 0 | 0.01 | 1.38 | 1.08 | 0.93 |
| 5.25 | 1.47 | 0.70 | 0.74 | 1.18 | 2.47 | 0.01 | 0.07 | 3.32 | 0.30 | 1.35 |
| 5.35 | 1.54 | 0.59 | 0.83 | 1.22 | 2.88 | 0.04 | 0.31 | 4.97 | 0.12 | 2.06 |
| 5.45 | 1.44 | 0.58 | 0.92 | 1.28 | 3.38 | 0.15 | 0.84 | 4.24 | 0.22 | 2.16 |
| 5.55 | 1.23 | 0.55 | 1.06 | 1.22 | 2.34 | 0.49 | 1.43 | 2.26 | 0.53 | 1.87 |
| 5.65 | 0.96 | 0.49 | 1.08 | 1.13 | 1.22 | 1.15 | 1.98 | 0.85 | 0.85 | 1.62 |
| 5.75 | 0.77 | 0.46 | 1.06 | 1.03 | 0.82 | 1.76 | 2.11 | 0.15 | 1.00 | 1.01 |
| 5.85 | 0.69 | 0.45 | 0.91 | 0.98 | 0.20 | 1.74 | 2.16 | 0.01 | 1.00 | 0.51 |
| 5.95 | 0.74 | 0.46 | 0.83 | 0.94 | 0.07 | 1.82 | 2.43 | 0.01 | 1.04 | 0.27 |

At 825 K:

| r (Å) | O–O | O–Ca | O–Ti | O–V | Ca–Ca | Ca–Ti | Ca–V | Ti–Ti | Ti–V | V–V |
| --- | --- | --- | --- | --- | --- | --- | --- | --- | --- | --- |
| 1.55 | 0 | 0 | 0.02 | 1.19 | 0 | 0 | 0 | 0 | 0 | 0 |
| 1.65 | 0 | 0 | 0.68 | 8.49 | 0 | 0 | 0 | 0 | 0 | 0 |
| 1.75 | 0 | 0 | 3.09 | 9.66 | 0 | 0 | 0 | 0 | 0 | 0 |
| 1.85 | 0 | 0 | 6.40 | 3.20 | 0 | 0 | 0 | 0 | 0 | 0 |
| 1.95 | 0 | 0 | 7.21 | 0.42 | 0 | 0 | 0 | 0 | 0 | 0 |
| 2.05 | 0 | 0.07 | 5.09 | 0.02 | 0 | 0 | 0 | 0 | 0 | 0 |
| 2.15 | 0 | 0.90 | 2.36 | 0 | 0 | 0 | 0 | 0 | 0 | 0 |
| 2.25 | 0.01 | 2.78 | 1.05 | 0 | 0 | 0 | 0 | 0 | 0 | 0 |
| 2.35 | 0.09 | 4.61 | 0.41 | 0 | 0 | 0 | 0 | 0 | 0 | 0 |
| 2.45 | 0.46 | 4.31 | 0.19 | 0 | 0 | 0 | 0 | 0 | 0 | 0 |
| 2.55 | 1.33 | 3.28 | 0.06 | 0 | 0 | 0 | 0 | 0 | 0 | 0 |
| 2.65 | 2.71 | 2.02 | 0.02 | 0.01 | 0 | 0 | 0 | 0 | 0 | 0 |
| 2.75 | 3.62 | 1.41 | 0.01 | 0.02 | 0 | 0 | 0 | 0 | 0 | 0 |
| 2.85 | 3.28 | 0.85 | 0 | 0.05 | 0 | 0.03 | 0.04 | 0 | 0 | 0 |
| 2.95 | 2.21 | 0.55 | 0 | 0.12 | 0 | 0.29 | 0.38 | 0 | 0 | 0.02 |
| 3.05 | 1.27 | 0.38 | 0 | 0.21 | 0 | 1.50 | 1.43 | 0 | 0.05 | 0.14 |
| 3.15 | 0.73 | 0.28 | 0 | 0.34 | 0 | 4.30 | 2.25 | 0 | 0.39 | 0.56 |
| 3.25 | 0.56 | 0.24 | 0.01 | 0.45 | 0 | 5.84 | 2.67 | 0 | 1.53 | 1.52 |
| 3.35 | 0.51 | 0.22 | 0.03 | 0.64 | 0 | 5.91 | 2.87 | 0.28 | 4.17 | 1.98 |
| 3.45 | 0.52 | 0.22 | 0.10 | 0.73 | 0 | 3.24 | 2.08 | 1.60 | 6.34 | 1.17 |
| 3.55 | 0.54 | 0.29 | 0.25 | 0.91 | 0 | 1.68 | 2.70 | 4.34 | 6.35 | 0.35 |
| 3.65 | 0.60 | 0.38 | 0.49 | 1.03 | 0 | 0.46 | 3.32 | 3.06 | 4.27 | 0.02 |
| 3.75 | 0.73 | 0.42 | 0.76 | 1.23 | 0 | 0.12 | 4.25 | 0.61 | 1.85 | 0.02 |
| 3.85 | 0.88 | 0.54 | 1.11 | 1.39 | 0 | 0.03 | 3.50 | 0.10 | 0.64 | 0.08 |
| 3.95 | 0.88 | 0.61 | 1.37 | 1.56 | 0 | 0 | 2.36 | 0 | 0.19 | 0.19 |
| 4.05 | 0.80 | 0.67 | 1.61 | 1.72 | 0 | 0 | 1.12 | 0 | 0.06 | 0.32 |
| 4.15 | 0.76 | 0.90 | 1.77 | 1.87 | 0 | 0 | 0.53 | 0 | 0.02 | 0.51 |
| 4.25 | 0.78 | 0.97 | 1.99 | 1.79 | 0 | 0 | 0.15 | 0 | 0.01 | 0.60 |
| 4.35 | 0.81 | 1.23 | 2.00 | 1.67 | 0 | 0 | 0.06 | 0 | 0.03 | 0.98 |
| 4.45 | 0.89 | 1.72 | 1.95 | 1.42 | 0.04 | 0 | 0.01 | 0 | 0.13 | 1.45 |
| 4.55 | 0.92 | 1.98 | 1.86 | 1.14 | 0.17 | 0 | 0.02 | 0 | 0.27 | 1.99 |
| 4.65 | 0.97 | 1.92 | 1.64 | 0.91 | 0.04 | 0 | 0 | 0 | 0.66 | 2.37 |
| 4.75 | 0.98 | 1.65 | 1.33 | 0.73 | 0.45 | 0 | 0 | 0.03 | 1.47 | 2.15 |
| 4.85 | 1.05 | 1.54 | 0.98 | 0.63 | 0.58 | 0 | 0 | 0.17 | 2.05 | 1.60 |
| 4.95 | 1.12 | 1.27 | 0.80 | 0.69 | 0.97 | 0 | 0 | 0.64 | 2.29 | 1.32 |
| 5.05 | 1.20 | 1.11 | 0.71 | 0.81 | 1.23 | 0 | 0.02 | 1.20 | 1.87 | 1.20 |
| 5.15 | 1.34 | 0.85 | 0.66 | 0.94 | 1.77 | 0 | 0.08 | 2.09 | 1.10 | 1.26 |
| 5.25 | 1.42 | 0.70 | 0.72 | 1.10 | 2.56 | 0.02 | 0.16 | 2.85 | 0.49 | 1.62 |
| 5.35 | 1.50 | 0.48 | 0.76 | 1.16 | 2.32 | 0.09 | 0.43 | 3.42 | 0.25 | 1.91 |
| 5.45 | 1.42 | 0.46 | 0.82 | 1.23 | 2.61 | 0.25 | 0.86 | 3.08 | 0.20 | 2.01 |
| 5.55 | 1.29 | 0.50 | 0.89 | 1.24 | 1.80 | 0.48 | 1.36 | 2.18 | 0.42 | 1.83 |
| 5.65 | 1.09 | 0.54 | 0.96 | 1.21 | 1.60 | 0.87 | 1.59 | 1.25 | 0.62 | 1.45 |
| 5.75 | 0.93 | 0.54 | 1.00 | 1.14 | 0.88 | 1.31 | 1.88 | 0.64 | 0.96 | 1.03 |
| 5.85 | 0.81 | 0.64 | 0.89 | 1.02 | 0.45 | 1.66 | 1.86 | 0.18 | 1.14 | 0.62 |
| 5.95 | 0.76 | 0.66 | 0.88 | 0.88 | 0.19 | 1.91 | 1.87 | 0.12 | 1.27 | 0.44 |

At 1100 K:

| r (Å) | O–O | O–Ca | O–Ti | O–V | Ca–Ca | Ca–Ti | Ca–V | Ti–Ti | Ti–V | V–V |
| --- | --- | --- | --- | --- | --- | --- | --- | --- | --- | --- |
| 1.45 | 0 | 0 | 0 | 0.01 | 0 | 0 | 0 | 0 | 0 | 0 |
| 1.55 | 0 | 0 | 0.03 | 1.47 | 0 | 0 | 0 | 0 | 0 | 0 |
| 1.65 | 0 | 0 | 0.78 | 8.47 | 0 | 0 | 0 | 0 | 0 | 0 |
| 1.75 | 0 | 0 | 3.51 | 8.90 | 0 | 0 | 0 | 0 | 0 | 0 |
| 1.85 | 0 | 0 | 6.21 | 3.59 | 0 | 0 | 0 | 0 | 0 | 0 |
| 1.95 | 0 | 0 | 6.60 | 0.72 | 0 | 0 | 0 | 0 | 0 | 0 |
| 2.05 | 0 | 0.22 | 4.70 | 0.08 | 0 | 0 | 0 | 0 | 0 | 0 |
| 2.15 | 0 | 1.22 | 2.44 | 0 | 0 | 0 | 0 | 0 | 0 | 0 |
| 2.25 | 0.04 | 2.70 | 1.32 | 0 | 0 | 0 | 0 | 0 | 0 | 0 |
| 2.35 | 0.15 | 4.12 | 0.59 | 0 | 0 | 0 | 0 | 0 | 0 | 0 |
| 2.45 | 0.61 | 3.87 | 0.30 | 0 | 0 | 0 | 0 | 0 | 0 | 0 |
| 2.55 | 1.53 | 2.59 | 0.13 | 0 | 0 | 0 | 0 | 0 | 0 | 0 |
| 2.65 | 2.54 | 2.08 | 0.07 | 0.01 | 0 | 0 | 0 | 0 | 0 | 0 |
| 2.75 | 3.23 | 1.50 | 0.04 | 0.02 | 0 | 0 | 0 | 0 | 0 | 0 |
| 2.85 | 2.95 | 0.96 | 0.01 | 0.06 | 0 | 0.08 | 0.12 | 0 | 0 | 0.01 |
| 2.95 | 2.23 | 0.79 | 0.01 | 0.08 | 0 | 0.42 | 0.42 | 0 | 0 | 0.05 |
| 3.05 | 1.42 | 0.58 | 0.01 | 0.18 | 0 | 1.62 | 1.00 | 0 | 0.05 | 0.26 |
| 3.15 | 0.88 | 0.46 | 0.01 | 0.27 | 0 | 3.76 | 1.85 | 0 | 0.44 | 0.63 |
| 3.25 | 0.63 | 0.40 | 0.02 | 0.42 | 0 | 5.44 | 2.06 | 0.10 | 1.38 | 1.37 |
| 3.35 | 0.54 | 0.40 | 0.04 | 0.57 | 0 | 4.94 | 2.58 | 0.36 | 3.52 | 1.58 |
| 3.45 | 0.52 | 0.38 | 0.10 | 0.67 | 0 | 3.81 | 3.10 | 1.70 | 5.79 | 1.31 |
| 3.55 | 0.53 | 0.41 | 0.25 | 0.90 | 0 | 1.77 | 3.18 | 3.93 | 6.46 | 0.53 |
| 3.65 | 0.62 | 0.37 | 0.48 | 1.06 | 0 | 1.04 | 3.60 | 2.91 | 4.51 | 0.11 |
| 3.75 | 0.73 | 0.43 | 0.73 | 1.23 | 0 | 0.37 | 3.59 | 0.91 | 2.32 | 0.03 |
| 3.85 | 0.81 | 0.47 | 1.06 | 1.43 | 0 | 0.16 | 3.16 | 0.16 | 0.98 | 0.06 |
| 3.95 | 0.82 | 0.57 | 1.30 | 1.58 | 0 | 0.04 | 2.35 | 0.04 | 0.36 | 0.13 |
| 4.05 | 0.84 | 0.60 | 1.54 | 1.75 | 0.05 | 0.01 | 1.32 | 0.01 | 0.08 | 0.21 |
| 4.15 | 0.80 | 0.78 | 1.69 | 1.83 | 0.15 | 0 | 0.82 | 0 | 0.04 | 0.40 |
| 4.25 | 0.80 | 0.99 | 1.93 | 1.80 | 0.05 | 0 | 0.34 | 0 | 0.02 | 0.71 |
| 4.35 | 0.84 | 1.22 | 2.00 | 1.59 | 0.05 | 0 | 0.16 | 0 | 0.06 | 1.04 |
| 4.45 | 0.89 | 1.46 | 1.98 | 1.38 | 0.17 | 0 | 0.10 | 0 | 0.11 | 1.44 |
| 4.55 | 0.93 | 1.77 | 1.88 | 1.13 | 0.13 | 0 | 0.03 | 0 | 0.32 | 1.97 |
| 4.65 | 1.01 | 1.76 | 1.63 | 0.97 | 0.56 | 0 | 0 | 0.02 | 0.72 | 2.11 |
| 4.75 | 1.04 | 1.79 | 1.30 | 0.78 | 0.57 | 0 | 0.01 | 0 | 1.43 | 2.05 |
| 4.85 | 1.10 | 1.60 | 1.02 | 0.71 | 0.55 | 0 | 0.01 | 0.16 | 1.77 | 1.80 |
| 4.95 | 1.15 | 1.35 | 0.78 | 0.71 | 0.81 | 0 | 0.04 | 0.54 | 2.02 | 1.39 |
| 5.05 | 1.24 | 1.13 | 0.70 | 0.80 | 1.16 | 0 | 0.05 | 1.13 | 1.83 | 1.25 |
| 5.15 | 1.30 | 0.87 | 0.69 | 0.92 | 1.70 | 0.02 | 0.12 | 1.82 | 1.26 | 1.29 |
| 5.25 | 1.38 | 0.67 | 0.72 | 1.06 | 1.94 | 0.04 | 0.14 | 2.55 | 0.78 | 1.50 |
| 5.35 | 1.36 | 0.57 | 0.82 | 1.20 | 2.24 | 0.07 | 0.41 | 3.31 | 0.36 | 1.69 |
| 5.45 | 1.33 | 0.53 | 0.91 | 1.23 | 2.04 | 0.09 | 0.72 | 2.90 | 0.27 | 1.97 |
| 5.55 | 1.20 | 0.51 | 0.99 | 1.26 | 1.38 | 0.35 | 1.08 | 2.54 | 0.36 | 1.80 |
| 5.65 | 1.07 | 0.55 | 0.98 | 1.18 | 1.27 | 0.45 | 1.44 | 1.54 | 0.56 | 1.57 |
| 5.75 | 0.95 | 0.66 | 0.96 | 1.12 | 1.07 | 0.91 | 1.82 | 0.89 | 0.80 | 1.14 |
| 5.85 | 0.86 | 0.70 | 0.95 | 1.00 | 0.76 | 1.38 | 1.86 | 0.39 | 0.94 | 0.76 |
| 5.95 | 0.78 | 0.76 | 0.87 | 0.93 | 0.49 | 1.99 | 1.99 | 0.21 | 1.13 | 0.57 |

At 1350 K:

| r (Å) | O–O | O–Ca | O–Ti | O–V | Ca–Ca | Ca–Ti | Ca–V | Ti–Ti | Ti–V | V–V |
| --- | --- | --- | --- | --- | --- | --- | --- | --- | --- | --- |
| 1.45 | 0 | 0 | 0 | 0.01 | 0 | 0 | 0 | 0 | 0 | 0 |
| 1.55 | 0 | 0 | 0.05 | 1.73 | 0 | 0 | 0 | 0 | 0 | 0 |
| 1.65 | 0 | 0 | 0.94 | 8.16 | 0 | 0 | 0 | 0 | 0 | 0 |
| 1.75 | 0 | 0 | 3.80 | 8.69 | 0 | 0 | 0 | 0 | 0 | 0 |
| 1.85 | 0 | 0.01 | 6.18 | 3.64 | 0 | 0 | 0 | 0 | 0 | 0 |
| 1.95 | 0 | 0.03 | 5.91 | 0.96 | 0 | 0 | 0 | 0 | 0 | 0 |
| 2.05 | 0 | 0.26 | 4.43 | 0.14 | 0 | 0 | 0 | 0 | 0 | 0 |
| 2.15 | 0.01 | 1.50 | 2.57 | 0.03 | 0 | 0 | 0 | 0 | 0 | 0 |
| 2.25 | 0.05 | 2.74 | 1.32 | 0 | 0 | 0 | 0 | 0 | 0 | 0 |
| 2.35 | 0.24 | 3.64 | 0.70 | 0 | 0 | 0 | 0 | 0 | 0 | 0 |
| 2.45 | 0.73 | 3.33 | 0.38 | 0 | 0 | 0 | 0 | 0 | 0 | 0 |
| 2.55 | 1.54 | 2.70 | 0.20 | 0.01 | 0 | 0 | 0 | 0 | 0 | 0 |
| 2.65 | 2.45 | 1.93 | 0.12 | 0.02 | 0 | 0 | 0 | 0 | 0 | 0 |
| 2.75 | 2.99 | 1.50 | 0.06 | 0.02 | 0 | 0 | 0 | 0 | 0 | 0.01 |
| 2.85 | 2.85 | 1.10 | 0.04 | 0.05 | 0 | 0.11 | 0.07 | 0 | 0 | 0 |
| 2.95 | 2.13 | 0.70 | 0.02 | 0.10 | 0 | 0.37 | 0.44 | 0 | 0.01 | 0.11 |
| 3.05 | 1.48 | 0.72 | 0.02 | 0.18 | 0 | 1.36 | 1.07 | 0 | 0.16 | 0.23 |
| 3.15 | 0.98 | 0.52 | 0.02 | 0.29 | 0 | 2.90 | 1.69 | 0.02 | 0.54 | 0.77 |
| 3.25 | 0.70 | 0.55 | 0.04 | 0.41 | 0 | 4.10 | 2.41 | 0.08 | 1.67 | 1.19 |
| 3.35 | 0.57 | 0.44 | 0.08 | 0.54 | 0 | 4.16 | 2.30 | 0.60 | 3.58 | 1.57 |
| 3.45 | 0.55 | 0.44 | 0.16 | 0.73 | 0 | 3.91 | 2.99 | 2.36 | 5.29 | 1.22 |
| 3.55 | 0.56 | 0.40 | 0.30 | 0.91 | 0 | 2.91 | 2.95 | 2.79 | 5.68 | 0.63 |
| 3.65 | 0.61 | 0.45 | 0.56 | 1.03 | 0 | 1.60 | 3.44 | 2.92 | 4.46 | 0.16 |
| 3.75 | 0.71 | 0.47 | 0.77 | 1.25 | 0 | 0.89 | 3.47 | 1.12 | 2.63 | 0.03 |
| 3.85 | 0.78 | 0.49 | 1.03 | 1.38 | 0 | 0.46 | 3.13 | 0.30 | 1.21 | 0.06 |
| 3.95 | 0.84 | 0.52 | 1.25 | 1.53 | 0.06 | 0.11 | 2.19 | 0.06 | 0.49 | 0.12 |
| 4.05 | 0.84 | 0.66 | 1.49 | 1.75 | 0.21 | 0.04 | 1.57 | 0 | 0.23 | 0.26 |
| 4.15 | 0.80 | 0.74 | 1.72 | 1.73 | 0.05 | 0.01 | 0.94 | 0 | 0.08 | 0.37 |
| 4.25 | 0.82 | 0.94 | 1.81 | 1.69 | 0.14 | 0.01 | 0.49 | 0 | 0.05 | 0.70 |
| 4.35 | 0.86 | 1.16 | 1.94 | 1.57 | 0.23 | 0 | 0.29 | 0.01 | 0.08 | 1.04 |
| 4.45 | 0.89 | 1.43 | 1.87 | 1.38 | 0.44 | 0 | 0.17 | 0 | 0.20 | 1.39 |
| 4.55 | 0.92 | 1.55 | 1.84 | 1.18 | 0.29 | 0 | 0.09 | 0.01 | 0.46 | 1.71 |
| 4.65 | 0.99 | 1.63 | 1.66 | 1.00 | 0.48 | 0 | 0.05 | 0.02 | 0.78 | 2.01 |
| 4.75 | 1.05 | 1.69 | 1.34 | 0.83 | 0.62 | 0 | 0.06 | 0.12 | 1.34 | 1.92 |
| 4.85 | 1.14 | 1.61 | 1.03 | 0.78 | 0.75 | 0 | 0.03 | 0.29 | 1.73 | 1.74 |
| 4.95 | 1.17 | 1.39 | 0.83 | 0.78 | 0.78 | 0 | 0.06 | 0.62 | 1.95 | 1.67 |
| 5.05 | 1.20 | 1.19 | 0.71 | 0.83 | 1.13 | 0.02 | 0.06 | 1.09 | 1.61 | 1.49 |
| 5.15 | 1.28 | 0.92 | 0.71 | 0.92 | 1.51 | 0.01 | 0.14 | 1.83 | 1.21 | 1.44 |
| 5.25 | 1.31 | 0.81 | 0.75 | 1.05 | 1.87 | 0.02 | 0.26 | 2.62 | 0.79 | 1.59 |
| 5.35 | 1.33 | 0.68 | 0.83 | 1.16 | 1.65 | 0.14 | 0.43 | 2.88 | 0.47 | 1.71 |
| 5.45 | 1.29 | 0.58 | 0.92 | 1.24 | 1.76 | 0.13 | 0.74 | 2.84 | 0.33 | 1.73 |
| 5.55 | 1.19 | 0.58 | 0.97 | 1.23 | 1.67 | 0.28 | 0.96 | 2.38 | 0.33 | 1.77 |
| 5.65 | 1.08 | 0.61 | 0.98 | 1.19 | 1.64 | 0.58 | 1.26 | 1.60 | 0.45 | 1.52 |
| 5.75 | 0.96 | 0.67 | 0.98 | 1.08 | 0.77 | 0.85 | 1.48 | 1.09 | 0.69 | 1.13 |
| 5.85 | 0.86 | 0.71 | 0.93 | 0.99 | 0.59 | 1.31 | 1.89 | 0.54 | 0.77 | 0.89 |
| 5.95 | 0.81 | 0.77 | 0.88 | 0.90 | 0.54 | 1.52 | 2.02 | 0.38 | 1.11 | 0.62 |

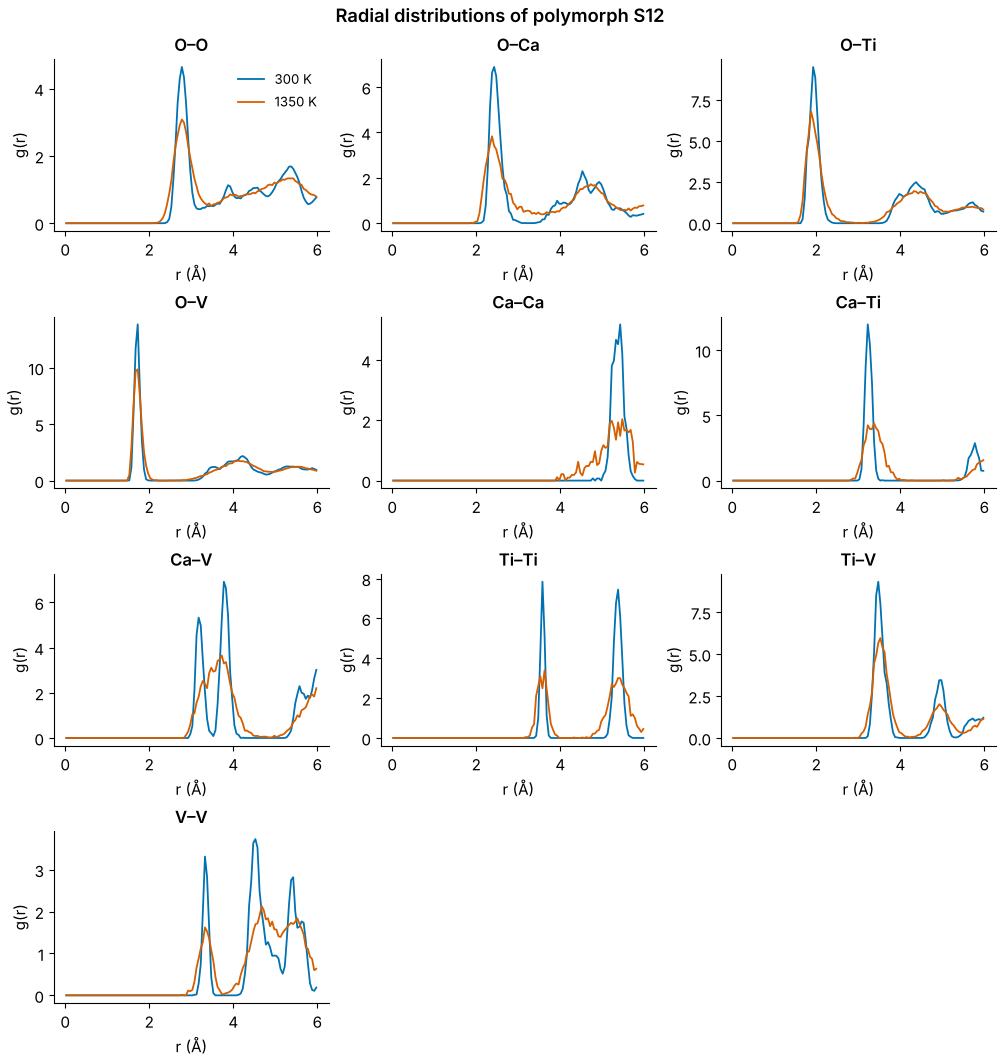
The radial distribution of each pair of elements in polymorph S12, at 300 and 1350 K.

The number of neighbours is the integral of 4πr²ρ g(r) out to the minimum after the first peak, on the finer steps. A peak under 0.8 doesn't count, and a pair is left out unless g(r), smoothed, then falls to under 1 and under 0.6 of the peak within the range gathered.

| T (K) | Pair | Peak (Å) | Height | Minimum (Å) | Of the second round the first | Of the first round the second |
| --- | --- | --- | --- | --- | --- | --- |
| 300 | O–O | 2.78 | 4.6 | 3.25 | 7.40 | 7.40 |
| 550 | O–O | 2.78 | 4.1 | 3.30 | 7.51 | 7.51 |
| 825 | O–O | 2.78 | 3.7 | 3.40 | 7.93 | 7.93 |
| 1100 | O–O | 2.78 | 3.3 | 3.45 | 7.96 | 7.96 |
| 1350 | O–O | 2.78 | 3.1 | 3.50 | 8.09 | 8.09 |
| 300 | O–Ca | 2.43 | 6.9 | 3.30 | 0.53 | 8.00 |
| 550 | O–Ca | 2.38 | 5.8 | 3.30 | 0.53 | 8.02 |
| 825 | O–Ca | 2.33 | 4.8 | 3.40 | 0.54 | 8.16 |
| 1100 | O–Ca | 2.38 | 4.2 | 3.60 | 0.59 | 8.78 |
| 1350 | O–Ca | 2.38 | 3.8 | 3.60 | 0.58 | 8.72 |
| 300 | O–Ti | 1.93 | 9.5 | 2.60 | 0.80 | 6.00 |
| 550 | O–Ti | 1.93 | 8.1 | 2.95 | 0.80 | 6.00 |
| 825 | O–Ti | 1.93 | 7.7 | 3.10 | 0.80 | 6.00 |
| 1100 | O–Ti | 1.93 | 6.9 | 3.00 | 0.80 | 6.00 |
| 1350 | O–Ti | 1.88 | 6.8 | 3.10 | 0.80 | 5.99 |
| 300 | O–V | 1.73 | 13.8 | 2.20 | 1.07 | 4.00 |
| 550 | O–V | 1.73 | 12.1 | 2.20 | 1.07 | 4.00 |
| 825 | O–V | 1.73 | 11.2 | 2.30 | 1.07 | 4.00 |
| 1100 | O–V | 1.68 | 10.3 | 2.35 | 1.07 | 4.00 |
| 1350 | O–V | 1.73 | 9.9 | 2.40 | 1.07 | 4.00 |
| 300 | Ca–Ti | 3.23 | 12.0 | 3.75 | 2.00 | 1.00 |
| 550 | Ca–Ti | 3.23 | 8.8 | 3.85 | 2.00 | 1.00 |
| 825 | Ca–Ti | 3.33 | 6.3 | 4.00 | 2.00 | 1.00 |
| 1100 | Ca–Ti | 3.28 | 5.9 | 4.20 | 2.00 | 1.00 |
| 1350 | Ca–Ti | 3.38 | 4.4 | 4.45 | 2.00 | 1.00 |
| 300 | Ca–V | 3.18 | 5.3 | 3.50 | 2.00 | 0.50 |
| 1100 | Ca–V | 3.68 | 3.8 | 4.70 | 6.00 | 1.50 |
| 1350 | Ca–V | 3.73 | 3.7 | 4.85 | 6.02 | 1.50 |
| 300 | Ti–Ti | 3.58 | 7.8 | 3.90 | 1.00 | 1.00 |
| 550 | Ti–Ti | 3.58 | 5.3 | 4.00 | 1.00 | 1.00 |
| 825 | Ti–Ti | 3.58 | 4.6 | 4.05 | 1.00 | 1.00 |
| 1100 | Ti–Ti | 3.58 | 4.4 | 4.20 | 1.00 | 1.00 |
| 1350 | Ti–Ti | 3.62 | 3.4 | 4.10 | 1.00 | 1.00 |
| 300 | Ti–V | 3.48 | 9.3 | 4.10 | 5.00 | 2.50 |
| 550 | Ti–V | 3.53 | 8.1 | 4.30 | 5.00 | 2.50 |
| 825 | Ti–V | 3.48 | 6.7 | 4.25 | 5.00 | 2.50 |
| 1100 | Ti–V | 3.53 | 6.6 | 4.25 | 5.00 | 2.50 |
| 1350 | Ti–V | 3.53 | 6.0 | 4.25 | 4.98 | 2.49 |
| 300 | V–V | 3.33 | 3.3 | 3.70 | 1.00 | 1.00 |
| 550 | V–V | 3.38 | 2.4 | 3.80 | 1.00 | 1.00 |
| 825 | V–V | 3.38 | 2.1 | 3.75 | 1.00 | 1.00 |
| 1100 | V–V | 3.43 | 1.6 | 3.80 | 1.01 | 1.01 |
| 1350 | V–V | 3.33 | 1.6 | 3.80 | 1.01 | 1.01 |

### Vibrational spectra

Each element's spectrum is the power of the Fourier transform of its velocities, in overlapping windows of 4 ps, with the frequencies corrected for the time step. For comparison the 792 harmonic modes of the same box were found at 0 K by finite displacements, up to 31.7 THz, and none is imaginary beyond 0.3i THz. The difference between the two is from expansion and anharmonic motion.

The spectrum of O in 1/THz, smoothed by a Gaussian of σ = 0.30 THz, up to 36.2 THz and without the empty rows:

| THz | Harmonic | 300 K | 550 K | 825 K | 1100 K | 1350 K |
| --- | --- | --- | --- | --- | --- | --- |
| 0.25 | 0.002 | 0.000 | 0.000 | 0.000 | 0.001 | 0.002 |
| 0.75 | 0.000 | 0.001 | 0.002 | 0.002 | 0.005 | 0.007 |
| 1.25 | 0.004 | 0.007 | 0.008 | 0.012 | 0.017 | 0.018 |
| 1.75 | 0.019 | 0.021 | 0.022 | 0.031 | 0.031 | 0.034 |
| 2.25 | 0.040 | 0.039 | 0.038 | 0.047 | 0.045 | 0.047 |
| 2.75 | 0.058 | 0.056 | 0.054 | 0.053 | 0.053 | 0.055 |
| 3.25 | 0.055 | 0.057 | 0.061 | 0.056 | 0.057 | 0.057 |
| 3.75 | 0.056 | 0.056 | 0.059 | 0.055 | 0.058 | 0.056 |
| 4.25 | 0.053 | 0.055 | 0.054 | 0.052 | 0.056 | 0.053 |
| 4.75 | 0.059 | 0.056 | 0.055 | 0.052 | 0.057 | 0.055 |
| 5.25 | 0.050 | 0.054 | 0.054 | 0.053 | 0.056 | 0.057 |
| 5.75 | 0.048 | 0.055 | 0.054 | 0.056 | 0.057 | 0.058 |
| 6.25 | 0.059 | 0.062 | 0.061 | 0.061 | 0.063 | 0.061 |
| 6.75 | 0.069 | 0.070 | 0.067 | 0.067 | 0.067 | 0.064 |
| 7.25 | 0.076 | 0.074 | 0.070 | 0.071 | 0.065 | 0.064 |
| 7.75 | 0.074 | 0.070 | 0.068 | 0.066 | 0.062 | 0.061 |
| 8.25 | 0.061 | 0.059 | 0.061 | 0.059 | 0.060 | 0.060 |
| 8.75 | 0.049 | 0.053 | 0.059 | 0.058 | 0.063 | 0.065 |
| 9.25 | 0.058 | 0.062 | 0.068 | 0.067 | 0.071 | 0.072 |
| 9.75 | 0.072 | 0.078 | 0.081 | 0.076 | 0.077 | 0.076 |
| 10.25 | 0.088 | 0.084 | 0.080 | 0.079 | 0.075 | 0.075 |
| 10.75 | 0.074 | 0.073 | 0.071 | 0.076 | 0.071 | 0.073 |
| 11.25 | 0.067 | 0.072 | 0.071 | 0.073 | 0.068 | 0.066 |
| 11.75 | 0.079 | 0.073 | 0.069 | 0.065 | 0.059 | 0.056 |
| 12.25 | 0.078 | 0.065 | 0.057 | 0.052 | 0.046 | 0.042 |
| 12.75 | 0.051 | 0.045 | 0.039 | 0.038 | 0.032 | 0.030 |
| 13.25 | 0.030 | 0.026 | 0.024 | 0.025 | 0.023 | 0.023 |
| 13.75 | 0.008 | 0.014 | 0.015 | 0.017 | 0.018 | 0.018 |
| 14.25 | 0.005 | 0.010 | 0.011 | 0.013 | 0.014 | 0.015 |
| 14.75 | 0.006 | 0.007 | 0.009 | 0.011 | 0.012 | 0.013 |
| 15.25 | 0.004 | 0.006 | 0.008 | 0.010 | 0.012 | 0.013 |
| 15.75 | 0.001 | 0.007 | 0.010 | 0.012 | 0.013 | 0.013 |
| 16.25 | 0.008 | 0.013 | 0.014 | 0.013 | 0.013 | 0.013 |
| 16.75 | 0.022 | 0.018 | 0.014 | 0.013 | 0.012 | 0.012 |
| 17.25 | 0.010 | 0.011 | 0.010 | 0.011 | 0.011 | 0.011 |
| 17.75 | 0.002 | 0.007 | 0.008 | 0.009 | 0.011 | 0.011 |
| 18.25 | 0.015 | 0.007 | 0.008 | 0.010 | 0.011 | 0.012 |
| 18.75 | 0.017 | 0.009 | 0.010 | 0.012 | 0.013 | 0.013 |
| 19.25 | 0.002 | 0.011 | 0.013 | 0.013 | 0.015 | 0.015 |
| 19.75 | 0.005 | 0.014 | 0.016 | 0.016 | 0.016 | 0.016 |
| 20.25 | 0.018 | 0.019 | 0.017 | 0.017 | 0.016 | 0.016 |
| 20.75 | 0.022 | 0.018 | 0.016 | 0.017 | 0.016 | 0.016 |
| 21.25 | 0.012 | 0.015 | 0.016 | 0.017 | 0.017 | 0.017 |
| 21.75 | 0.014 | 0.017 | 0.018 | 0.018 | 0.017 | 0.017 |
| 22.25 | 0.024 | 0.023 | 0.020 | 0.017 | 0.016 | 0.017 |
| 22.75 | 0.027 | 0.019 | 0.017 | 0.016 | 0.015 | 0.016 |
| 23.25 | 0.008 | 0.013 | 0.014 | 0.016 | 0.015 | 0.015 |
| 23.75 | 0.013 | 0.013 | 0.015 | 0.015 | 0.014 | 0.014 |
| 24.25 | 0.013 | 0.015 | 0.014 | 0.013 | 0.014 | 0.014 |
| 24.75 | 0.016 | 0.013 | 0.012 | 0.013 | 0.015 | 0.016 |
| 25.25 | 0.006 | 0.011 | 0.013 | 0.015 | 0.016 | 0.017 |
| 25.75 | 0.012 | 0.015 | 0.015 | 0.018 | 0.017 | 0.018 |
| 26.25 | 0.018 | 0.017 | 0.016 | 0.018 | 0.018 | 0.020 |
| 26.75 | 0.020 | 0.016 | 0.017 | 0.019 | 0.020 | 0.022 |
| 27.25 | 0.015 | 0.015 | 0.018 | 0.021 | 0.023 | 0.025 |
| 27.75 | 0.014 | 0.021 | 0.022 | 0.025 | 0.025 | 0.027 |
| 28.25 | 0.036 | 0.029 | 0.027 | 0.028 | 0.030 | 0.030 |
| 28.75 | 0.033 | 0.033 | 0.038 | 0.034 | 0.033 | 0.030 |
| 29.25 | 0.042 | 0.040 | 0.038 | 0.029 | 0.027 | 0.024 |
| 29.75 | 0.029 | 0.024 | 0.025 | 0.023 | 0.021 | 0.018 |
| 30.25 | 0.019 | 0.023 | 0.023 | 0.018 | 0.015 | 0.012 |
| 30.75 | 0.029 | 0.019 | 0.016 | 0.010 | 0.009 | 0.007 |
| 31.25 | 0.018 | 0.008 | 0.007 | 0.005 | 0.005 | 0.005 |
| 31.75 | 0.004 | 0.003 | 0.003 | 0.003 | 0.003 | 0.003 |
| 32.25 | 0.000 | 0.001 | 0.002 | 0.002 | 0.002 | 0.002 |
| 32.75 | 0.000 | 0.001 | 0.001 | 0.001 | 0.002 | 0.002 |
| 33.25 | 0.000 | 0.001 | 0.001 | 0.001 | 0.001 | 0.002 |
| 33.75 | 0.000 | 0.000 | 0.001 | 0.001 | 0.001 | 0.001 |
| 34.25 | 0.000 | 0.000 | 0.001 | 0.001 | 0.001 | 0.001 |
| 34.75 | 0.000 | 0.000 | 0.001 | 0.001 | 0.001 | 0.001 |
| 35.25 | 0.000 | 0.000 | 0.000 | 0.001 | 0.001 | 0.001 |
| 35.75 | 0.000 | 0.000 | 0.000 | 0.001 | 0.001 | 0.001 |
| 36.25 | 0.000 | 0.000 | 0.000 | 0.000 | 0.001 | 0.001 |

The spectrum of Ca in 1/THz, smoothed by a Gaussian of σ = 0.30 THz, up to 36.2 THz and without the empty rows:

| THz | Harmonic | 300 K | 550 K | 825 K | 1100 K | 1350 K |
| --- | --- | --- | --- | --- | --- | --- |
| 0.25 | 0.006 | 0.000 | 0.001 | 0.001 | 0.004 | 0.005 |
| 0.75 | 0.001 | 0.002 | 0.003 | 0.006 | 0.015 | 0.019 |
| 1.25 | 0.008 | 0.013 | 0.016 | 0.026 | 0.043 | 0.053 |
| 1.75 | 0.034 | 0.044 | 0.041 | 0.063 | 0.082 | 0.105 |
| 2.25 | 0.051 | 0.062 | 0.063 | 0.092 | 0.123 | 0.146 |
| 2.75 | 0.071 | 0.080 | 0.095 | 0.120 | 0.145 | 0.162 |
| 3.25 | 0.093 | 0.101 | 0.134 | 0.139 | 0.150 | 0.161 |
| 3.75 | 0.103 | 0.129 | 0.145 | 0.152 | 0.149 | 0.164 |
| 4.25 | 0.108 | 0.143 | 0.153 | 0.160 | 0.148 | 0.150 |
| 4.75 | 0.133 | 0.155 | 0.157 | 0.159 | 0.146 | 0.133 |
| 5.25 | 0.157 | 0.182 | 0.172 | 0.142 | 0.139 | 0.126 |
| 5.75 | 0.216 | 0.198 | 0.166 | 0.132 | 0.123 | 0.119 |
| 6.25 | 0.193 | 0.168 | 0.159 | 0.134 | 0.120 | 0.110 |
| 6.75 | 0.199 | 0.160 | 0.155 | 0.141 | 0.118 | 0.102 |
| 7.25 | 0.189 | 0.143 | 0.129 | 0.126 | 0.102 | 0.085 |
| 7.75 | 0.144 | 0.110 | 0.097 | 0.093 | 0.077 | 0.067 |
| 8.25 | 0.102 | 0.085 | 0.074 | 0.070 | 0.060 | 0.053 |
| 8.75 | 0.055 | 0.056 | 0.048 | 0.047 | 0.048 | 0.041 |
| 9.25 | 0.022 | 0.032 | 0.034 | 0.033 | 0.036 | 0.032 |
| 9.75 | 0.020 | 0.027 | 0.030 | 0.027 | 0.028 | 0.027 |
| 10.25 | 0.021 | 0.024 | 0.026 | 0.023 | 0.026 | 0.021 |
| 10.75 | 0.014 | 0.017 | 0.020 | 0.020 | 0.021 | 0.019 |
| 11.25 | 0.010 | 0.013 | 0.016 | 0.019 | 0.018 | 0.017 |
| 11.75 | 0.012 | 0.012 | 0.013 | 0.015 | 0.013 | 0.013 |
| 12.25 | 0.010 | 0.010 | 0.011 | 0.011 | 0.010 | 0.010 |
| 12.75 | 0.005 | 0.006 | 0.007 | 0.008 | 0.008 | 0.008 |
| 13.25 | 0.002 | 0.004 | 0.005 | 0.006 | 0.006 | 0.007 |
| 13.75 | 0.001 | 0.003 | 0.004 | 0.004 | 0.005 | 0.006 |
| 14.25 | 0.000 | 0.002 | 0.003 | 0.004 | 0.004 | 0.005 |
| 14.75 | 0.000 | 0.001 | 0.002 | 0.003 | 0.004 | 0.004 |
| 15.25 | 0.001 | 0.001 | 0.002 | 0.003 | 0.003 | 0.003 |
| 15.75 | 0.000 | 0.001 | 0.002 | 0.002 | 0.003 | 0.003 |
| 16.25 | 0.001 | 0.002 | 0.002 | 0.002 | 0.002 | 0.002 |
| 16.75 | 0.003 | 0.002 | 0.002 | 0.002 | 0.002 | 0.002 |
| 17.25 | 0.001 | 0.001 | 0.002 | 0.002 | 0.002 | 0.002 |
| 17.75 | 0.000 | 0.001 | 0.001 | 0.001 | 0.001 | 0.002 |
| 18.25 | 0.000 | 0.000 | 0.001 | 0.001 | 0.001 | 0.001 |
| 18.75 | 0.000 | 0.000 | 0.001 | 0.001 | 0.001 | 0.001 |
| 19.25 | 0.000 | 0.000 | 0.000 | 0.001 | 0.001 | 0.001 |
| 19.75 | 0.000 | 0.000 | 0.000 | 0.001 | 0.001 | 0.001 |
| 20.25 | 0.000 | 0.000 | 0.000 | 0.001 | 0.001 | 0.001 |
| 20.75 | 0.000 | 0.000 | 0.000 | 0.001 | 0.001 | 0.001 |
| 21.25 | 0.000 | 0.000 | 0.000 | 0.001 | 0.001 | 0.001 |
| 21.75 | 0.000 | 0.000 | 0.000 | 0.001 | 0.001 | 0.001 |
| 22.25 | 0.000 | 0.001 | 0.000 | 0.000 | 0.000 | 0.001 |
| 22.75 | 0.001 | 0.000 | 0.000 | 0.000 | 0.000 | 0.001 |
| 24.75 | 0.000 | 0.000 | 0.000 | 0.000 | 0.000 | 0.001 |
| 25.25 | 0.000 | 0.000 | 0.000 | 0.000 | 0.000 | 0.001 |
| 25.75 | 0.000 | 0.001 | 0.001 | 0.001 | 0.000 | 0.001 |
| 26.25 | 0.001 | 0.001 | 0.001 | 0.001 | 0.001 | 0.001 |
| 26.75 | 0.001 | 0.001 | 0.001 | 0.001 | 0.001 | 0.001 |
| 27.25 | 0.001 | 0.000 | 0.000 | 0.000 | 0.000 | 0.001 |
| 30.75 | 0.001 | 0.000 | 0.000 | 0.000 | 0.000 | 0.000 |

The spectrum of Ti in 1/THz, smoothed by a Gaussian of σ = 0.30 THz, up to 36.2 THz and without the empty rows:

| THz | Harmonic | 300 K | 550 K | 825 K | 1100 K | 1350 K |
| --- | --- | --- | --- | --- | --- | --- |
| 0.25 | 0.007 | 0.000 | 0.000 | 0.001 | 0.001 | 0.002 |
| 0.75 | 0.001 | 0.003 | 0.003 | 0.005 | 0.009 | 0.011 |
| 1.25 | 0.015 | 0.020 | 0.021 | 0.028 | 0.033 | 0.034 |
| 1.75 | 0.051 | 0.051 | 0.046 | 0.059 | 0.057 | 0.060 |
| 2.25 | 0.066 | 0.062 | 0.056 | 0.071 | 0.069 | 0.069 |
| 2.75 | 0.078 | 0.069 | 0.066 | 0.075 | 0.073 | 0.075 |
| 3.25 | 0.107 | 0.087 | 0.085 | 0.087 | 0.082 | 0.084 |
| 3.75 | 0.105 | 0.098 | 0.091 | 0.089 | 0.086 | 0.084 |
| 4.25 | 0.097 | 0.099 | 0.090 | 0.090 | 0.085 | 0.081 |
| 4.75 | 0.113 | 0.096 | 0.090 | 0.083 | 0.081 | 0.078 |
| 5.25 | 0.089 | 0.086 | 0.080 | 0.074 | 0.075 | 0.075 |
| 5.75 | 0.073 | 0.075 | 0.077 | 0.075 | 0.075 | 0.072 |
| 6.25 | 0.069 | 0.077 | 0.084 | 0.079 | 0.079 | 0.073 |
| 6.75 | 0.069 | 0.078 | 0.085 | 0.081 | 0.082 | 0.076 |
| 7.25 | 0.061 | 0.073 | 0.080 | 0.085 | 0.082 | 0.078 |
| 7.75 | 0.064 | 0.078 | 0.081 | 0.085 | 0.081 | 0.082 |
| 8.25 | 0.075 | 0.078 | 0.080 | 0.080 | 0.081 | 0.086 |
| 8.75 | 0.056 | 0.063 | 0.069 | 0.071 | 0.076 | 0.081 |
| 9.25 | 0.045 | 0.053 | 0.059 | 0.060 | 0.068 | 0.071 |
| 9.75 | 0.041 | 0.052 | 0.057 | 0.056 | 0.059 | 0.059 |
| 10.25 | 0.054 | 0.055 | 0.056 | 0.054 | 0.052 | 0.054 |
| 10.75 | 0.058 | 0.053 | 0.053 | 0.050 | 0.052 | 0.052 |
| 11.25 | 0.050 | 0.056 | 0.055 | 0.050 | 0.053 | 0.050 |
| 11.75 | 0.049 | 0.053 | 0.056 | 0.051 | 0.053 | 0.047 |
| 12.25 | 0.051 | 0.052 | 0.056 | 0.053 | 0.051 | 0.046 |
| 12.75 | 0.053 | 0.052 | 0.054 | 0.052 | 0.047 | 0.047 |
| 13.25 | 0.068 | 0.052 | 0.048 | 0.045 | 0.042 | 0.042 |
| 13.75 | 0.054 | 0.045 | 0.042 | 0.037 | 0.036 | 0.036 |
| 14.25 | 0.037 | 0.042 | 0.035 | 0.031 | 0.029 | 0.031 |
| 14.75 | 0.059 | 0.039 | 0.031 | 0.027 | 0.024 | 0.026 |
| 15.25 | 0.051 | 0.030 | 0.025 | 0.023 | 0.022 | 0.022 |
| 15.75 | 0.009 | 0.020 | 0.019 | 0.020 | 0.020 | 0.020 |
| 16.25 | 0.003 | 0.014 | 0.017 | 0.017 | 0.017 | 0.017 |
| 16.75 | 0.012 | 0.015 | 0.016 | 0.015 | 0.015 | 0.015 |
| 17.25 | 0.010 | 0.011 | 0.012 | 0.013 | 0.012 | 0.014 |
| 17.75 | 0.001 | 0.006 | 0.008 | 0.010 | 0.011 | 0.012 |
| 18.25 | 0.002 | 0.004 | 0.006 | 0.008 | 0.010 | 0.010 |
| 18.75 | 0.002 | 0.004 | 0.006 | 0.007 | 0.009 | 0.009 |
| 19.25 | 0.000 | 0.004 | 0.006 | 0.007 | 0.009 | 0.009 |
| 19.75 | 0.000 | 0.005 | 0.006 | 0.007 | 0.008 | 0.009 |
| 20.25 | 0.004 | 0.007 | 0.007 | 0.008 | 0.008 | 0.008 |
| 20.75 | 0.011 | 0.008 | 0.007 | 0.007 | 0.007 | 0.007 |
| 21.25 | 0.004 | 0.006 | 0.006 | 0.007 | 0.007 | 0.007 |
| 21.75 | 0.005 | 0.006 | 0.007 | 0.007 | 0.007 | 0.006 |
| 22.25 | 0.009 | 0.009 | 0.007 | 0.006 | 0.006 | 0.006 |
| 22.75 | 0.011 | 0.007 | 0.006 | 0.005 | 0.005 | 0.005 |
| 23.25 | 0.003 | 0.004 | 0.005 | 0.005 | 0.004 | 0.005 |
| 23.75 | 0.004 | 0.004 | 0.004 | 0.004 | 0.004 | 0.004 |
| 24.25 | 0.004 | 0.004 | 0.004 | 0.003 | 0.003 | 0.003 |
| 24.75 | 0.005 | 0.003 | 0.003 | 0.002 | 0.003 | 0.003 |
| 25.25 | 0.001 | 0.002 | 0.002 | 0.002 | 0.002 | 0.003 |
| 25.75 | 0.000 | 0.001 | 0.002 | 0.002 | 0.002 | 0.003 |
| 26.25 | 0.001 | 0.002 | 0.002 | 0.002 | 0.002 | 0.003 |
| 26.75 | 0.001 | 0.002 | 0.002 | 0.002 | 0.003 | 0.003 |
| 27.25 | 0.001 | 0.002 | 0.002 | 0.003 | 0.003 | 0.003 |
| 27.75 | 0.001 | 0.002 | 0.003 | 0.003 | 0.003 | 0.003 |
| 28.25 | 0.004 | 0.003 | 0.003 | 0.003 | 0.003 | 0.003 |
| 28.75 | 0.004 | 0.003 | 0.003 | 0.003 | 0.003 | 0.003 |
| 29.25 | 0.002 | 0.002 | 0.003 | 0.003 | 0.003 | 0.003 |
| 29.75 | 0.001 | 0.002 | 0.003 | 0.003 | 0.003 | 0.003 |
| 30.25 | 0.001 | 0.002 | 0.004 | 0.003 | 0.003 | 0.002 |
| 30.75 | 0.004 | 0.003 | 0.003 | 0.002 | 0.002 | 0.002 |
| 31.25 | 0.004 | 0.002 | 0.002 | 0.001 | 0.001 | 0.001 |
| 31.75 | 0.001 | 0.001 | 0.001 | 0.001 | 0.001 | 0.001 |
| 32.25 | 0.000 | 0.000 | 0.001 | 0.001 | 0.001 | 0.001 |
| 32.75 | 0.000 | 0.000 | 0.000 | 0.000 | 0.001 | 0.001 |
| 33.25 | 0.000 | 0.000 | 0.000 | 0.000 | 0.000 | 0.001 |

The spectrum of V in 1/THz, smoothed by a Gaussian of σ = 0.30 THz, up to 36.2 THz and without the empty rows:

| THz | Harmonic | 300 K | 550 K | 825 K | 1100 K | 1350 K |
| --- | --- | --- | --- | --- | --- | --- |
| 0.25 | 0.007 | 0.000 | 0.000 | 0.000 | 0.001 | 0.001 |
| 0.75 | 0.001 | 0.002 | 0.003 | 0.004 | 0.008 | 0.009 |
| 1.25 | 0.012 | 0.017 | 0.017 | 0.024 | 0.029 | 0.030 |
| 1.75 | 0.045 | 0.047 | 0.042 | 0.057 | 0.056 | 0.060 |
| 2.25 | 0.066 | 0.064 | 0.059 | 0.078 | 0.076 | 0.079 |
| 2.75 | 0.073 | 0.076 | 0.077 | 0.087 | 0.084 | 0.092 |
| 3.25 | 0.091 | 0.090 | 0.096 | 0.093 | 0.088 | 0.089 |
| 3.75 | 0.096 | 0.089 | 0.089 | 0.082 | 0.080 | 0.076 |
| 4.25 | 0.072 | 0.074 | 0.069 | 0.070 | 0.073 | 0.067 |
| 4.75 | 0.064 | 0.061 | 0.064 | 0.063 | 0.067 | 0.064 |
| 5.25 | 0.047 | 0.052 | 0.057 | 0.056 | 0.060 | 0.059 |
| 5.75 | 0.043 | 0.049 | 0.050 | 0.051 | 0.053 | 0.054 |
| 6.25 | 0.044 | 0.049 | 0.051 | 0.051 | 0.054 | 0.052 |
| 6.75 | 0.050 | 0.058 | 0.056 | 0.055 | 0.053 | 0.050 |
| 7.25 | 0.064 | 0.063 | 0.054 | 0.055 | 0.048 | 0.046 |
| 7.75 | 0.064 | 0.054 | 0.050 | 0.051 | 0.044 | 0.043 |
| 8.25 | 0.048 | 0.046 | 0.048 | 0.045 | 0.042 | 0.042 |
| 8.75 | 0.044 | 0.041 | 0.043 | 0.041 | 0.043 | 0.043 |
| 9.25 | 0.040 | 0.040 | 0.044 | 0.042 | 0.045 | 0.045 |
| 9.75 | 0.043 | 0.045 | 0.047 | 0.044 | 0.046 | 0.044 |
| 10.25 | 0.046 | 0.045 | 0.045 | 0.044 | 0.043 | 0.043 |
| 10.75 | 0.037 | 0.037 | 0.039 | 0.040 | 0.041 | 0.041 |
| 11.25 | 0.030 | 0.035 | 0.037 | 0.037 | 0.037 | 0.038 |
| 11.75 | 0.035 | 0.035 | 0.035 | 0.033 | 0.034 | 0.034 |
| 12.25 | 0.034 | 0.032 | 0.032 | 0.030 | 0.029 | 0.029 |
| 12.75 | 0.027 | 0.026 | 0.025 | 0.023 | 0.024 | 0.023 |
| 13.25 | 0.018 | 0.017 | 0.017 | 0.017 | 0.021 | 0.021 |
| 13.75 | 0.004 | 0.012 | 0.013 | 0.015 | 0.018 | 0.020 |
| 14.25 | 0.005 | 0.010 | 0.012 | 0.013 | 0.017 | 0.020 |
| 14.75 | 0.008 | 0.009 | 0.012 | 0.014 | 0.019 | 0.022 |
| 15.25 | 0.006 | 0.009 | 0.014 | 0.018 | 0.024 | 0.025 |
| 15.75 | 0.002 | 0.016 | 0.025 | 0.026 | 0.029 | 0.026 |
| 16.25 | 0.030 | 0.044 | 0.044 | 0.035 | 0.032 | 0.028 |
| 16.75 | 0.089 | 0.062 | 0.045 | 0.035 | 0.028 | 0.026 |
| 17.25 | 0.043 | 0.035 | 0.026 | 0.024 | 0.022 | 0.022 |
| 17.75 | 0.004 | 0.013 | 0.015 | 0.017 | 0.018 | 0.019 |
| 18.25 | 0.014 | 0.010 | 0.012 | 0.015 | 0.018 | 0.019 |
| 18.75 | 0.017 | 0.011 | 0.013 | 0.016 | 0.019 | 0.020 |
| 19.25 | 0.002 | 0.014 | 0.018 | 0.019 | 0.021 | 0.022 |
| 19.75 | 0.007 | 0.020 | 0.023 | 0.024 | 0.023 | 0.024 |
| 20.25 | 0.028 | 0.029 | 0.026 | 0.027 | 0.024 | 0.025 |
| 20.75 | 0.037 | 0.031 | 0.027 | 0.028 | 0.026 | 0.026 |
| 21.25 | 0.023 | 0.027 | 0.029 | 0.030 | 0.028 | 0.028 |
| 21.75 | 0.029 | 0.034 | 0.034 | 0.032 | 0.028 | 0.027 |
| 22.25 | 0.052 | 0.047 | 0.039 | 0.031 | 0.026 | 0.026 |
| 22.75 | 0.057 | 0.037 | 0.032 | 0.027 | 0.024 | 0.024 |
| 23.25 | 0.017 | 0.023 | 0.025 | 0.026 | 0.022 | 0.022 |
| 23.75 | 0.024 | 0.022 | 0.025 | 0.023 | 0.020 | 0.019 |
| 24.25 | 0.024 | 0.025 | 0.022 | 0.018 | 0.017 | 0.017 |
| 24.75 | 0.029 | 0.020 | 0.016 | 0.015 | 0.016 | 0.016 |
| 25.25 | 0.009 | 0.013 | 0.013 | 0.015 | 0.014 | 0.015 |
| 25.75 | 0.011 | 0.013 | 0.013 | 0.015 | 0.014 | 0.014 |
| 26.25 | 0.015 | 0.013 | 0.012 | 0.013 | 0.013 | 0.014 |
| 26.75 | 0.014 | 0.011 | 0.011 | 0.011 | 0.012 | 0.014 |
| 27.25 | 0.008 | 0.007 | 0.009 | 0.010 | 0.012 | 0.015 |
| 27.75 | 0.003 | 0.007 | 0.009 | 0.011 | 0.015 | 0.018 |
| 28.25 | 0.007 | 0.009 | 0.013 | 0.018 | 0.022 | 0.023 |
| 28.75 | 0.011 | 0.020 | 0.030 | 0.027 | 0.027 | 0.024 |
| 29.25 | 0.037 | 0.035 | 0.034 | 0.024 | 0.021 | 0.019 |
| 29.75 | 0.027 | 0.021 | 0.022 | 0.019 | 0.016 | 0.013 |
| 30.25 | 0.018 | 0.020 | 0.018 | 0.013 | 0.010 | 0.008 |
| 30.75 | 0.023 | 0.014 | 0.011 | 0.007 | 0.006 | 0.005 |
| 31.25 | 0.012 | 0.005 | 0.005 | 0.003 | 0.003 | 0.003 |
| 31.75 | 0.002 | 0.002 | 0.002 | 0.002 | 0.002 | 0.002 |
| 32.25 | 0.000 | 0.001 | 0.001 | 0.001 | 0.001 | 0.002 |
| 32.75 | 0.000 | 0.001 | 0.001 | 0.001 | 0.001 | 0.001 |
| 33.25 | 0.000 | 0.000 | 0.001 | 0.001 | 0.001 | 0.001 |
| 33.75 | 0.000 | 0.000 | 0.000 | 0.001 | 0.001 | 0.001 |
| 34.25 | 0.000 | 0.000 | 0.000 | 0.001 | 0.001 | 0.001 |
| 34.75 | 0.000 | 0.000 | 0.000 | 0.000 | 0.001 | 0.001 |
| 35.25 | 0.000 | 0.000 | 0.000 | 0.000 | 0.001 | 0.001 |
| 35.75 | 0.000 | 0.000 | 0.000 | 0.000 | 0.000 | 0.001 |

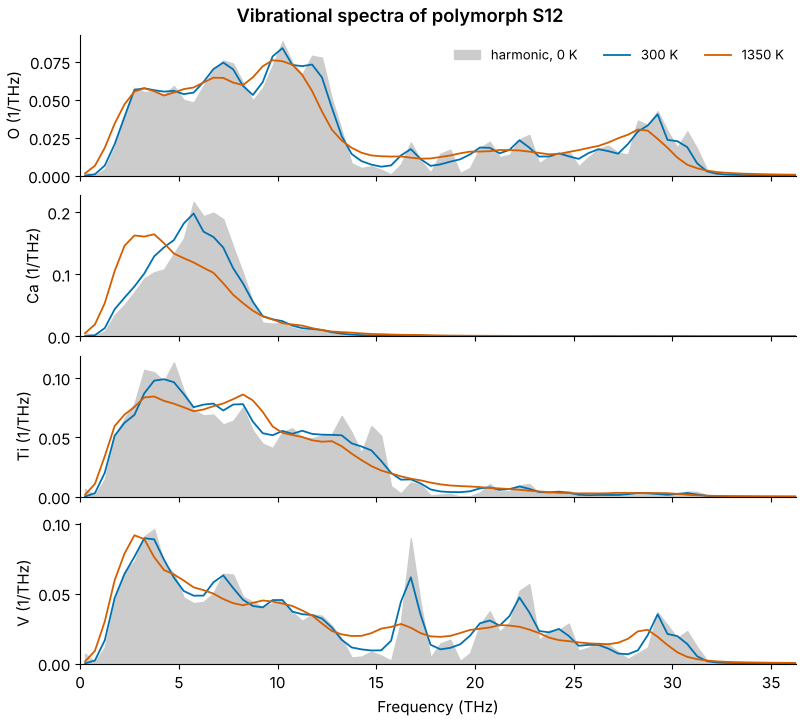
Each element's vibrational spectrum in polymorph S12, from its velocities at 300 and 1350 K, over the harmonic spectrum of the same box at 0 K (grey). Each curve has an area of 1.

Each element's mean frequency is the first moment of its spectrum before smoothing, from 0.2 THz to a quarter above the highest harmonic mode. Broad tails count in it, so it can rise while the peaks fall. The table has it in THz, with the error from the scatter between parts of the run, and its change from the harmonic one.

| Element | Harmonic | 300 K | 550 K | 825 K | 1100 K | 1350 K |
| --- | --- | --- | --- | --- | --- | --- |
| O | 12.64 | 12.46 ± 0.16 (−1.4%) | 12.51 ± 0.07 (−1.0%) | 12.39 ± 0.06 (−2.0%) | 12.28 ± 0.03 (−2.8%) | 12.26 ± 0.09 (−3.0%) |
| Ca | 6.07 | 5.95 ± 0.04 (−2.0%) | 5.88 ± 0.05 (−3.1%) | 5.71 ± 0.09 (−5.9%) | 5.50 ± 0.03 (−9.4%) | 5.27 ± 0.07 (−13.3%) |
| Ti | 8.55 | 8.70 ± 0.09 (+1.7%) | 8.83 ± 0.07 (+3.3%) | 8.66 ± 0.08 (+1.3%) | 8.70 ± 0.07 (+1.8%) | 8.76 ± 0.03 (+2.5%) |
| V | 12.40 | 12.31 ± 0.16 (−0.7%) | 12.32 ± 0.12 (−0.7%) | 11.91 ± 0.06 (−4.0%) | 11.79 ± 0.09 (−4.9%) | 11.78 ± 0.10 (−5.0%) |

## Ion migration in CaTi2V4O15, polymorph S12

Barriers to a vacancy's hops by the climbing-image nudged elastic band, in a learned interatomic potential that is given the cell's charge. It asks whether any ion moves easily enough to conduct. Only single vacancies are followed. Interstitials, the cost of making a vacancy, its trapping by dopants, grain boundaries and electronic conduction are left out, and the nuclei are classical. No run with vacancies was made. No barrier was checked in DFT.

### The cell

The hops below are between the numbered atoms of the cell as the potential relaxed it.

Relaxed again in the learned potential, the cell has 22 atoms, with a = 5.354, b = 8.026 and c = 8.681 Å, α = 65.7°, β = 108.0° and γ = 109.5°. Its volume is 14.277 Å³ per atom, 0.6% more than in r²SCAN+rVV10. This is the smallest cell with its shortest edges, and all directions below refer to it.

(This table is printed above, under “Molecular dynamics of CaTi2V4O15, polymorph S12”.)

### Hops of an O vacancy

Taking out one O ion leaves a cell of charge +2, by the nominal charges, and that was given to the potential. The box was 3×2×2 cells, with 264 sites and a width of 14.2 Å. All energies are differences at one charge. In C2 the cell's 15 O sites are of 8 kinds, with 208 distinct hops of up to 6.5 Å. The shortest, and any others needed to join the sites, were calculated, 34 in all. A longer hop, or a way through another element's sites, can be easier, so the barriers below are upper bounds in that respect.

For each hop both ends were relaxed, and a band of seven images between them was relaxed with its highest image climbing to the saddle, until no nudged force was over 0.03 eV/Å. Each band follows, with the moving ion's fractional coordinates. Energies are measured from the lowest point of all the bands, which is the vacancy's lowest form and can lie between two sites. A band can settle on a ridge or fail to converge, so those that failed, and those within 0.25 eV of the highest crossing, were tried twice more from other starts. The lowest is kept.

Hop 1 takes the ion from the site of atom 14 in cell [0 0 1] to that of atom 3. At the highest image its neighbours are V at 1.61, Ca at 2.35, O at 2.74, O at 2.84, O at 2.95, O at 2.99 Å. The tries that converged had saddles at 2.243, 2.245 and 2.242 eV.

| Path (Å) | x | y | z | Energy (eV) |
| --- | --- | --- | --- | --- |
| 0.00 | 0.846 | 0.784 | 0.942 | 0.413 |
| 0.54 | 0.828 | 0.787 | 0.971 | 0.532 |
| 1.06 | 0.813 | 0.794 | 1.003 | 1.003 |
| 1.60 | 0.799 | 0.805 | 1.023 | 1.601 |
| 2.13 | 0.793 | 0.813 | 1.023 | 2.242 |
| 2.88 | 0.812 | 0.807 | 1.049 | 1.252 |
| 3.62 | 0.819 | 0.802 | 1.111 | 0.545 |
| 4.36 | 0.801 | 0.788 | 1.174 | 0.398 |
| 5.10 | 0.791 | 0.779 | 1.222 | 0.288 |

Hop 2 takes the ion from the site of atom 15 in cell [0 1 0] to that of atom 9. At the highest image its neighbours are Ti at 1.93, V at 2.07, Ca at 2.36, O at 2.49, V at 2.51, O at 2.61 Å.

| Path (Å) | x | y | z | Energy (eV) |
| --- | --- | --- | --- | --- |
| 0.00 | 0.327 | 1.208 | 0.820 | 1.132 |
| 0.93 | 0.313 | 1.182 | 0.810 | 1.338 |
| 1.88 | 0.303 | 1.159 | 0.799 | 1.981 |
| 2.83 | 0.294 | 1.133 | 0.785 | 2.487 |
| 3.79 | 0.285 | 1.080 | 0.763 | 2.808 |
| 4.75 | 0.311 | 1.017 | 0.746 | 1.948 |
| 5.70 | 0.343 | 0.986 | 0.734 | 0.633 |
| 6.65 | 0.355 | 0.976 | 0.727 | 0.309 |
| 7.61 | 0.367 | 0.977 | 0.724 | 0.217 |

Hop 3 takes the ion from the site of atom 15 in cell [0 0 0] to that of atom 11. At the highest image its neighbours are Ti at 1.68, Ca at 2.42, O at 2.60, O at 2.65, O at 2.67, V at 2.73 Å.

| Path (Å) | x | y | z | Energy (eV) |
| --- | --- | --- | --- | --- |
| 0.00 | 0.347 | 0.237 | 0.821 | 0.218 |
| 1.20 | 0.344 | 0.239 | 0.818 | 0.387 |
| 2.41 | 0.375 | 0.253 | 0.802 | 0.780 |
| 3.61 | 0.450 | 0.279 | 0.784 | 1.781 |
| 4.81 | 0.581 | 0.294 | 0.764 | 2.340 |
| 5.91 | 0.696 | 0.278 | 0.745 | 1.686 |
| 7.00 | 0.749 | 0.260 | 0.746 | 0.667 |
| 8.10 | 0.778 | 0.254 | 0.748 | 0.323 |
| 9.20 | 0.787 | 0.269 | 0.737 | 0.217 |

Hop 4 takes the ion from the site of atom 7 in cell [0 0 0] to that of atom 5. At the highest image its neighbours are Ti at 1.68, O at 2.67, O at 2.72, O at 2.75, V at 2.78, Ti at 2.90 Å. The tries that converged had saddles at 1.905, 1.904 and 1.907 eV.

| Path (Å) | x | y | z | Energy (eV) |
| --- | --- | --- | --- | --- |
| 0.00 | 0.432 | 0.499 | 0.500 | 1.015 |
| 0.63 | 0.401 | 0.491 | 0.491 | 1.072 |
| 1.27 | 0.338 | 0.458 | 0.486 | 1.488 |
| 1.93 | 0.251 | 0.396 | 0.488 | 1.904 |
| 2.54 | 0.183 | 0.338 | 0.483 | 1.606 |
| 3.16 | 0.141 | 0.297 | 0.478 | 1.033 |
| 3.79 | 0.113 | 0.273 | 0.477 | 0.531 |
| 4.42 | 0.093 | 0.260 | 0.480 | 0.291 |
| 5.06 | 0.076 | 0.249 | 0.487 | 0.221 |

Hop 5 takes the ion from the site of atom 15 in cell [0 0 −1] to that of atom 2. At the highest image its neighbours are V at 1.64, Ti at 2.33, Ca at 2.39, O at 2.61, O at 2.69, O at 2.74 Å. The tries that converged had saddles at 2.258, 2.263 and 2.260 eV.

| Path (Å) | x | y | z | Energy (eV) |
| --- | --- | --- | --- | --- |
| 0.00 | 0.417 | 0.263 | -0.156 | 0.411 |
| 0.53 | 0.409 | 0.258 | -0.155 | 0.530 |
| 1.06 | 0.396 | 0.252 | -0.155 | 1.007 |
| 1.60 | 0.390 | 0.243 | -0.154 | 1.610 |
| 2.13 | 0.402 | 0.236 | -0.143 | 2.258 |
| 3.02 | 0.414 | 0.242 | -0.138 | 1.061 |
| 3.90 | 0.389 | 0.235 | -0.144 | 0.491 |
| 4.79 | 0.333 | 0.217 | -0.138 | 0.312 |
| 5.69 | 0.309 | 0.210 | -0.140 | 0.218 |

Hop 6 takes the ion from the site of atom 14 in cell [0 −1 0] to that of atom 10. At the highest image its neighbours are V at 1.93, Ti at 2.01, V at 2.30, Ca at 2.42, O at 2.59, O at 2.60 Å. The tries that converged had saddles at 2.333 and 2.332 eV.

| Path (Å) | x | y | z | Energy (eV) |
| --- | --- | --- | --- | --- |
| 0.00 | 0.791 | -0.252 | 0.249 | 1.086 |
| 1.85 | 0.774 | -0.252 | 0.243 | 1.675 |
| 3.71 | 0.782 | -0.239 | 0.247 | 0.798 |
| 5.56 | 0.803 | -0.215 | 0.268 | 0.156 |
| 7.41 | 0.813 | -0.141 | 0.274 | 1.248 |
| 9.27 | 0.787 | -0.054 | 0.280 | 2.332 |
| 10.77 | 0.713 | -0.004 | 0.286 | 1.341 |
| 12.27 | 0.678 | 0.016 | 0.282 | 0.628 |
| 13.76 | 0.649 | 0.038 | 0.267 | 0.288 |

Hop 7 takes the ion from the site of atom 6 in cell [−1 0 0] to that of atom 5. At the highest image its neighbours are V at 1.64, Ti at 2.14, O at 2.67, O at 2.70, O at 2.77, O at 2.83 Å. The tries that converged had saddles at 1.942 and 1.943 eV.

| Path (Å) | x | y | z | Energy (eV) |
| --- | --- | --- | --- | --- |
| 0.00 | -0.446 | 0.178 | 0.455 | 1.015 |
| 2.50 | -0.105 | 0.196 | 0.479 | 1.598 |
| 5.00 | 0.087 | 0.202 | 0.446 | 0.000 |
| 7.52 | 0.040 | 0.209 | 0.464 | 0.981 |
| 10.03 | 0.045 | 0.206 | 0.492 | 0.238 |
| 12.54 | 0.016 | 0.217 | 0.489 | 1.942 |
| 13.72 | 0.012 | 0.191 | 0.501 | 1.606 |
| 14.90 | 0.028 | 0.170 | 0.516 | 1.186 |
| 16.08 | 0.051 | 0.165 | 0.509 | 1.121 |

Hop 8 takes the ion from the site of atom 13 in cell [0 0 0] to that of atom 7. At the highest image its neighbours are Ti at 1.84, Ti at 1.87, O at 2.63, O at 2.64, O at 2.69, O at 2.86 Å. The tries that converged had saddles at 1.948 and 1.947 eV.

| Path (Å) | x | y | z | Energy (eV) |
| --- | --- | --- | --- | --- |
| 0.00 | 0.858 | 0.757 | 0.576 | 0.220 |
| 0.73 | 0.829 | 0.713 | 0.572 | 0.303 |
| 1.47 | 0.781 | 0.657 | 0.567 | 0.745 |
| 2.22 | 0.694 | 0.588 | 0.554 | 1.821 |
| 2.97 | 0.606 | 0.538 | 0.539 | 1.947 |
| 3.87 | 0.573 | 0.527 | 0.528 | 1.746 |
| 4.75 | 0.532 | 0.513 | 0.515 | 1.319 |
| 5.64 | 0.469 | 0.497 | 0.497 | 1.178 |
| 6.52 | 0.418 | 0.486 | 0.486 | 1.154 |

Hop 10 takes the ion from the site of atom 13 in cell [0 0 0] to that of atom 1. At the highest image its neighbours are V at 1.78, Ti at 1.93, O at 2.65, O at 2.69, V at 2.83, O at 2.84 Å. The tries that converged had saddles at 1.792, 1.790 and 1.790 eV.

| Path (Å) | x | y | z | Energy (eV) |
| --- | --- | --- | --- | --- |
| 0.00 | 0.866 | 0.777 | 0.575 | 1.029 |
| 0.74 | 0.850 | 0.781 | 0.577 | 1.139 |
| 1.47 | 0.831 | 0.784 | 0.579 | 1.534 |
| 2.21 | 0.812 | 0.785 | 0.584 | 1.790 |
| 3.63 | 0.802 | 0.784 | 0.603 | 0.788 |
| 5.02 | 0.776 | 0.785 | 0.607 | 0.599 |
| 6.42 | 0.692 | 0.791 | 0.596 | 1.477 |
| 7.82 | 0.571 | 0.794 | 0.570 | 1.493 |
| 9.20 | 0.442 | 0.793 | 0.540 | 1.154 |

Hop 11 takes the ion from the site of atom 14 in cell [0 0 0] to that of atom 13. At the highest image its neighbours are V at 1.80, Ti at 1.93, V at 2.14, O at 2.43, O at 2.56, O at 2.68 Å. The tries that converged had saddles at 1.284, 1.289 and 1.286 eV.

| Path (Å) | x | y | z | Energy (eV) |
| --- | --- | --- | --- | --- |
| 0.00 | 0.840 | 0.737 | 0.335 | 1.154 |
| 0.88 | 0.875 | 0.753 | 0.372 | 1.221 |
| 1.76 | 0.902 | 0.760 | 0.397 | 1.214 |
| 2.64 | 0.921 | 0.754 | 0.414 | 0.916 |
| 3.53 | 0.910 | 0.740 | 0.439 | 0.977 |
| 4.39 | 0.882 | 0.733 | 0.468 | 1.284 |
| 5.17 | 0.873 | 0.750 | 0.516 | 0.924 |
| 5.93 | 0.872 | 0.775 | 0.549 | 0.442 |
| 6.69 | 0.871 | 0.793 | 0.563 | 0.289 |

Hop 13 takes the ion from the site of atom 9 in cell [0 −1 0] to that of atom 5. At the highest image its neighbours are V at 1.80, Ti at 1.93, V at 2.35, O at 2.42, O at 2.59, O at 2.60 Å. The tries that converged had saddles at 1.984, 1.982 and 1.984 eV.

| Path (Å) | x | y | z | Energy (eV) |
| --- | --- | --- | --- | --- |
| 0.00 | 0.364 | -0.018 | 0.721 | 1.016 |
| 0.88 | 0.345 | -0.013 | 0.716 | 1.059 |
| 1.75 | 0.283 | 0.017 | 0.677 | 1.488 |
| 2.61 | 0.200 | 0.059 | 0.614 | 1.982 |
| 3.75 | 0.140 | 0.071 | 0.574 | 1.505 |
| 4.89 | 0.111 | 0.080 | 0.554 | 1.490 |
| 6.01 | 0.089 | 0.105 | 0.537 | 1.660 |
| 7.13 | 0.059 | 0.166 | 0.518 | 1.377 |
| 8.23 | 0.049 | 0.212 | 0.493 | 1.134 |

Hop 14 takes the ion from the site of atom 9 in cell [0 −1 0] to that of atom 6. At the highest image its neighbours are V at 1.81, Ti at 1.99, O at 2.44, V at 2.44, O at 2.68, O at 2.75 Å. The tries that converged had saddles at 1.503, 1.503 and 1.503 eV.

| Path (Å) | x | y | z | Energy (eV) |
| --- | --- | --- | --- | --- |
| 0.00 | 0.332 | -0.032 | 0.745 | 1.121 |
| 1.06 | 0.324 | -0.032 | 0.745 | 1.190 |
| 2.14 | 0.343 | -0.027 | 0.739 | 0.999 |
| 3.24 | 0.371 | -0.029 | 0.723 | 0.779 |
| 4.34 | 0.394 | -0.019 | 0.690 | 1.020 |
| 5.42 | 0.435 | 0.015 | 0.615 | 1.503 |
| 6.25 | 0.459 | 0.040 | 0.573 | 1.331 |
| 7.08 | 0.464 | 0.053 | 0.555 | 1.206 |
| 7.92 | 0.465 | 0.063 | 0.544 | 1.134 |

Hop 15 takes the ion from the site of atom 11 in cell [0 0 0] to that of atom 7. At the highest image its neighbours are Ti at 1.75, V at 2.27, Ti at 2.59, O at 2.65, O at 2.72, O at 2.80 Å. The tries that converged had saddles at 1.062, 1.064 and 1.061 eV.

| Path (Å) | x | y | z | Energy (eV) |
| --- | --- | --- | --- | --- |
| 0.00 | 0.795 | 0.270 | 0.733 | 0.219 |
| 0.68 | 0.792 | 0.312 | 0.693 | 0.241 |
| 1.37 | 0.777 | 0.348 | 0.656 | 0.327 |
| 2.06 | 0.751 | 0.375 | 0.626 | 0.668 |
| 2.77 | 0.719 | 0.395 | 0.605 | 0.967 |
| 3.46 | 0.679 | 0.435 | 0.572 | 1.061 |
| 4.42 | 0.593 | 0.482 | 0.531 | 0.529 |
| 5.37 | 0.536 | 0.494 | 0.517 | 0.312 |
| 6.34 | 0.480 | 0.499 | 0.502 | 0.217 |

Hop 16 takes the ion from the site of atom 4 in cell [0 0 −1] to that of atom 2. At the highest image its neighbours are V at 1.59, O at 2.65, O at 2.74, O at 2.85, O at 2.87, O at 2.97 Å.

| Path (Å) | x | y | z | Energy (eV) |
| --- | --- | --- | --- | --- |
| 0.00 | 0.255 | 0.571 | -0.163 | 0.408 |
| 0.98 | 0.267 | 0.580 | -0.197 | 1.119 |
| 1.96 | 0.273 | 0.556 | -0.182 | 1.571 |
| 2.92 | 0.254 | 0.552 | -0.190 | 2.252 |
| 3.88 | 0.228 | 0.544 | -0.194 | 2.496 |
| 5.27 | 0.241 | 0.526 | -0.158 | 1.569 |
| 6.67 | 0.225 | 0.448 | -0.093 | 1.153 |
| 8.05 | 0.149 | 0.357 | -0.009 | 1.895 |
| 9.43 | 0.065 | 0.188 | 0.054 | 1.833 |

Hop 17 takes the ion from the site of atom 8 in cell [0 0 0] to that of atom 6. At the highest image its neighbours are V at 1.69, Ti at 2.19, O at 2.69, O at 2.74, O at 2.75, O at 2.77 Å. The tries that converged had saddles at 2.120, 2.121 and 2.122 eV.

| Path (Å) | x | y | z | Energy (eV) |
| --- | --- | --- | --- | --- |
| 0.00 | 0.737 | 0.392 | 0.269 | 1.124 |
| 0.65 | 0.720 | 0.385 | 0.277 | 1.131 |
| 1.30 | 0.691 | 0.374 | 0.306 | 1.280 |
| 1.95 | 0.642 | 0.344 | 0.346 | 1.801 |
| 2.60 | 0.582 | 0.296 | 0.386 | 2.120 |
| 3.03 | 0.558 | 0.266 | 0.403 | 2.066 |
| 3.47 | 0.545 | 0.239 | 0.420 | 1.950 |
| 3.91 | 0.534 | 0.219 | 0.432 | 1.867 |
| 4.34 | 0.526 | 0.207 | 0.439 | 1.849 |

Hop 18 takes the ion from the site of atom 8 in cell [−1 0 0] to that of atom 5. At the highest image its neighbours are V at 1.73, Ti at 1.91, O at 2.64, O at 2.66, O at 2.67, O at 2.73 Å. The tries that converged had saddles at 1.907, 1.909 and 1.907 eV.

| Path (Å) | x | y | z | Energy (eV) |
| --- | --- | --- | --- | --- |
| 0.00 | -0.069 | 0.385 | 0.262 | 1.016 |
| 0.88 | -0.035 | 0.370 | 0.311 | 1.014 |
| 1.78 | 0.002 | 0.352 | 0.362 | 1.069 |
| 2.68 | 0.027 | 0.322 | 0.402 | 1.222 |
| 3.59 | 0.036 | 0.257 | 0.453 | 1.772 |
| 4.50 | 0.040 | 0.213 | 0.487 | 1.907 |
| 4.90 | 0.041 | 0.210 | 0.490 | 1.888 |
| 5.30 | 0.043 | 0.206 | 0.495 | 1.855 |
| 5.70 | 0.044 | 0.200 | 0.500 | 1.849 |

Hop 19 takes the ion from the site of atom 15 in cell [0 0 0] to that of atom 7. At the highest image its neighbours are V at 1.85, Ti at 1.95, Ti at 2.29, O at 2.52, O at 2.65, O at 2.67 Å. The tries that converged had saddles at 0.393, 0.390 and 0.391 eV.

| Path (Å) | x | y | z | Energy (eV) |
| --- | --- | --- | --- | --- |
| 0.00 | 0.362 | 0.256 | 0.810 | 0.219 |
| 0.71 | 0.367 | 0.303 | 0.770 | 0.283 |
| 1.43 | 0.355 | 0.351 | 0.716 | 0.366 |
| 2.16 | 0.334 | 0.381 | 0.669 | 0.328 |
| 2.91 | 0.316 | 0.408 | 0.624 | 0.281 |
| 3.65 | 0.335 | 0.436 | 0.599 | 0.363 |
| 4.37 | 0.356 | 0.466 | 0.570 | 0.390 |
| 5.04 | 0.387 | 0.483 | 0.558 | 0.323 |
| 5.70 | 0.411 | 0.489 | 0.551 | 0.218 |

Hop 20 takes the ion from the site of atom 15 in cell [0 0 0] to that of atom 5. At the highest image its neighbours are V at 1.76, Ti at 1.84, O at 2.58, O at 2.68, O at 2.73, O at 2.74 Å. The tries that converged had saddles at 1.194, 1.193 and 1.194 eV.

| Path (Å) | x | y | z | Energy (eV) |
| --- | --- | --- | --- | --- |
| 0.00 | 0.363 | 0.236 | 0.819 | 1.016 |
| 1.00 | 0.313 | 0.229 | 0.790 | 1.063 |
| 2.00 | 0.233 | 0.248 | 0.716 | 1.193 |
| 2.87 | 0.181 | 0.263 | 0.659 | 1.085 |
| 3.74 | 0.132 | 0.255 | 0.616 | 0.923 |
| 4.61 | 0.098 | 0.242 | 0.586 | 0.825 |
| 5.48 | 0.076 | 0.239 | 0.568 | 0.566 |
| 6.36 | 0.055 | 0.242 | 0.548 | 0.306 |
| 7.24 | 0.042 | 0.224 | 0.537 | 0.218 |

Hop 21 takes the ion from the site of atom 10 in cell [0 0 0] to that of atom 8. At the highest image its neighbours are V at 1.64, V at 2.53, O at 2.59, O at 2.62, O at 2.81, O at 2.85 Å. The tries that converged had saddles at 2.116, 2.113 and 2.112 eV.

| Path (Å) | x | y | z | Energy (eV) |
| --- | --- | --- | --- | --- |
| 0.00 | 0.675 | 0.084 | 0.243 | 1.849 |
| 1.79 | 0.650 | 0.101 | 0.227 | 1.818 |
| 3.59 | 0.613 | 0.115 | 0.201 | 1.051 |
| 5.38 | 0.736 | 0.268 | 0.186 | 2.112 |
| 5.80 | 0.762 | 0.306 | 0.188 | 1.891 |
| 6.22 | 0.788 | 0.337 | 0.191 | 1.487 |
| 6.64 | 0.811 | 0.361 | 0.194 | 1.219 |
| 7.06 | 0.833 | 0.380 | 0.199 | 1.104 |
| 7.48 | 0.850 | 0.391 | 0.202 | 1.086 |

Hop 22 takes the ion from the site of atom 14 in cell [−1 0 0] to that of atom 12. At the highest image its neighbours are O at 1.47, V at 1.89, O at 2.47, Ca at 2.56, O at 3.53, O at 3.54 Å.

| Path (Å) | x | y | z | Energy (eV) |
| --- | --- | --- | --- | --- |
| 0.00 | -0.198 | 0.753 | 0.254 | 0.228 |
| 0.91 | -0.209 | 0.764 | 0.204 | 0.441 |
| 1.84 | -0.206 | 0.752 | 0.132 | 1.844 |
| 2.77 | -0.128 | 0.770 | 0.094 | 4.861 |
| 3.72 | -0.111 | 0.752 | 0.071 | 5.349 |
| 4.75 | -0.024 | 0.735 | 0.048 | 3.924 |
| 5.77 | 0.116 | 0.763 | 0.077 | 1.111 |
| 6.80 | 0.223 | 0.787 | 0.131 | 0.249 |
| 7.81 | 0.244 | 0.787 | 0.137 | 0.288 |

Hop 23 takes the ion from the site of atom 9 in cell [0 0 0] to that of atom 3. At the highest image its neighbours are V at 1.70, Ti at 2.12, Ca at 2.42, O at 2.67, O at 2.70, O at 2.75 Å. The tries that converged had saddles at 1.830 and 1.826 eV.

| Path (Å) | x | y | z | Energy (eV) |
| --- | --- | --- | --- | --- |
| 0.00 | 0.366 | 0.959 | 0.737 | 0.414 |
| 0.90 | 0.361 | 0.961 | 0.737 | 0.772 |
| 1.79 | 0.364 | 0.962 | 0.737 | 1.562 |
| 2.69 | 0.371 | 0.961 | 0.740 | 1.826 |
| 6.19 | 0.356 | 0.965 | 0.745 | 1.167 |
| 9.70 | 0.541 | 0.815 | 0.877 | 1.157 |
| 13.21 | 0.758 | 0.791 | 0.906 | 0.004 |
| 16.79 | 0.539 | 0.817 | 0.874 | 1.159 |
| 20.38 | 0.805 | 0.823 | 0.946 | 1.133 |

Hop 25 takes the ion from the site of atom 15 in cell [0 0 0] to that of atom 4. At the highest image its neighbours are V at 1.59, O at 2.65, O at 2.81, O at 2.84, O at 2.91, O at 2.95 Å.

| Path (Å) | x | y | z | Energy (eV) |
| --- | --- | --- | --- | --- |
| 0.00 | 0.348 | 0.239 | 0.824 | 1.833 |
| 1.59 | 0.321 | 0.333 | 0.820 | 2.497 |
| 3.17 | 0.293 | 0.451 | 0.876 | 2.385 |
| 4.75 | 0.204 | 0.562 | 0.849 | 2.279 |
| 6.31 | 0.220 | 0.544 | 0.800 | 2.761 |
| 7.24 | 0.218 | 0.547 | 0.828 | 2.549 |
| 8.16 | 0.211 | 0.572 | 0.792 | 2.299 |
| 9.07 | 0.199 | 0.558 | 0.774 | 0.447 |
| 9.97 | 0.203 | 0.552 | 0.774 | 0.218 |

Hop 26 takes the ion from the site of atom 6 in cell [0 1 0] to that of atom 1. At the highest image its neighbours are V at 1.81, V at 1.86, O at 2.62, O at 2.69, Ti at 2.86, O at 2.87 Å. The tries that converged had saddles at 1.288, 1.278 and 1.278 eV.

| Path (Å) | x | y | z | Energy (eV) |
| --- | --- | --- | --- | --- |
| 0.00 | 0.460 | 1.072 | 0.509 | 1.028 |
| 0.37 | 0.461 | 1.062 | 0.507 | 1.066 |
| 0.74 | 0.461 | 1.040 | 0.502 | 1.175 |
| 1.11 | 0.461 | 1.011 | 0.496 | 1.258 |
| 1.47 | 0.462 | 0.982 | 0.491 | 1.278 |
| 1.92 | 0.465 | 0.949 | 0.485 | 1.222 |
| 2.36 | 0.469 | 0.929 | 0.483 | 1.145 |
| 2.79 | 0.472 | 0.922 | 0.486 | 1.120 |
| 3.22 | 0.475 | 0.918 | 0.492 | 1.125 |

Hop 27 takes the ion from the site of atom 14 in cell [−1 0 0] to that of atom 1. At the highest image its neighbours are V at 1.78, Ti at 2.12, V at 2.24, O at 2.54, O at 2.74, O at 2.77 Å. The tries that converged had saddles at 1.558, 1.559 and 1.558 eV.

| Path (Å) | x | y | z | Energy (eV) |
| --- | --- | --- | --- | --- |
| 0.00 | -0.188 | 0.749 | 0.255 | 1.029 |
| 0.79 | -0.153 | 0.739 | 0.297 | 1.105 |
| 1.58 | -0.101 | 0.741 | 0.340 | 1.349 |
| 2.37 | -0.053 | 0.758 | 0.372 | 1.558 |
| 3.26 | -0.028 | 0.760 | 0.392 | 1.265 |
| 4.14 | 0.059 | 0.756 | 0.411 | 0.962 |
| 5.01 | 0.172 | 0.756 | 0.428 | 0.685 |
| 5.87 | 0.239 | 0.752 | 0.445 | 0.431 |
| 6.73 | 0.264 | 0.751 | 0.459 | 0.288 |

Hop 28 takes the ion from the site of atom 3 in cell [−1 −1 −1] to that of atom 2. At the highest image its neighbours are V at 1.65, Ca at 2.38, O at 2.63, O at 2.74, O at 2.88, O at 2.95 Å. The tries that converged had saddles at 2.087, 2.072 and 2.075 eV.

| Path (Å) | x | y | z | Energy (eV) |
| --- | --- | --- | --- | --- |
| 0.00 | -0.175 | -0.183 | -0.057 | 0.411 |
| 1.53 | -0.196 | -0.179 | -0.042 | 1.481 |
| 3.07 | -0.193 | -0.160 | -0.029 | 2.057 |
| 4.59 | -0.114 | -0.051 | -0.003 | 1.883 |
| 6.11 | -0.084 | 0.031 | -0.003 | 1.647 |
| 7.62 | -0.042 | 0.134 | 0.012 | 2.072 |
| 8.87 | 0.016 | 0.174 | 0.038 | 1.949 |
| 10.12 | 0.038 | 0.183 | 0.047 | 1.210 |
| 11.36 | 0.067 | 0.183 | 0.058 | 0.413 |

Hop 29 takes the ion from the site of atom 11 in cell [0 1 0] to that of atom 3. At the highest image its neighbours are V at 1.70, Ca at 2.29, O at 2.65, O at 2.76, O at 2.81, O at 3.02 Å.

| Path (Å) | x | y | z | Energy (eV) |
| --- | --- | --- | --- | --- |
| 0.00 | 0.798 | 1.255 | 0.740 | 0.410 |
| 1.48 | 0.790 | 1.234 | 0.763 | 1.422 |
| 2.97 | 0.787 | 1.214 | 0.789 | 2.195 |
| 4.46 | 0.849 | 1.134 | 0.890 | 2.656 |
| 6.49 | 0.878 | 0.989 | 0.962 | 1.701 |
| 8.51 | 0.870 | 0.939 | 0.938 | 1.555 |
| 10.55 | 0.830 | 0.833 | 0.937 | 1.631 |
| 12.57 | 0.810 | 0.800 | 0.944 | 0.677 |
| 14.58 | 0.832 | 0.815 | 0.943 | 0.218 |

Hop 30 takes the ion from the site of atom 8 in cell [−1 0 0] to that of atom 2. At the highest image its neighbours are V at 1.64, O at 2.72, O at 2.74, O at 2.75, O at 2.76, Ca at 3.07 Å.

| Path (Å) | x | y | z | Energy (eV) |
| --- | --- | --- | --- | --- |
| 0.00 | -0.171 | 0.441 | 0.173 | 0.409 |
| 1.82 | -0.121 | 0.435 | 0.172 | 1.663 |
| 3.64 | -0.068 | 0.423 | 0.150 | 1.328 |
| 5.46 | -0.147 | 0.436 | 0.115 | 0.955 |
| 7.28 | -0.147 | 0.498 | 0.042 | 1.318 |
| 9.09 | -0.041 | 0.454 | 0.063 | 1.648 |
| 10.90 | 0.018 | 0.339 | 0.058 | 2.742 |
| 12.09 | 0.055 | 0.258 | 0.058 | 2.215 |
| 13.29 | 0.073 | 0.183 | 0.055 | 1.848 |

Hop 31 takes the ion from the site of atom 6 in cell [0 0 0] to that of atom 2. At the highest image its neighbours are V at 1.66, V at 2.42, O at 2.65, O at 2.73, O at 2.77, O at 2.88 Å. The tries that converged had saddles at 1.907, 1.906 and 2.007 eV.

| Path (Å) | x | y | z | Energy (eV) |
| --- | --- | --- | --- | --- |
| 0.00 | 0.507 | 0.195 | 0.432 | 0.408 |
| 1.38 | 0.477 | 0.226 | 0.374 | 1.288 |
| 2.76 | 0.443 | 0.271 | 0.258 | 1.232 |
| 4.13 | 0.424 | 0.272 | 0.196 | 1.140 |
| 5.49 | 0.373 | 0.237 | 0.177 | 1.570 |
| 6.84 | 0.303 | 0.213 | 0.139 | 1.906 |
| 7.77 | 0.205 | 0.201 | 0.103 | 1.614 |
| 8.70 | 0.102 | 0.184 | 0.068 | 1.169 |
| 9.64 | 0.073 | 0.183 | 0.057 | 1.124 |

Hop 32 takes the ion from the site of atom 10 in cell [0 0 0] to that of atom 2. At the highest image its neighbours are V at 1.65, O at 2.60, O at 2.73, O at 2.81, O at 2.81, V at 2.81 Å. The tries that converged had saddles at 1.859, 1.859 and 1.859 eV.

| Path (Å) | x | y | z | Energy (eV) |
| --- | --- | --- | --- | --- |
| 0.00 | 0.658 | 0.036 | 0.263 | 0.408 |
| 1.54 | 0.570 | 0.120 | 0.177 | 0.913 |
| 3.10 | 0.537 | 0.174 | 0.136 | 0.816 |
| 4.61 | 0.542 | 0.160 | 0.142 | 0.968 |
| 6.10 | 0.501 | 0.161 | 0.136 | 1.497 |
| 7.58 | 0.361 | 0.180 | 0.111 | 1.859 |
| 8.37 | 0.263 | 0.184 | 0.098 | 1.690 |
| 9.17 | 0.159 | 0.181 | 0.076 | 1.275 |
| 9.96 | 0.074 | 0.182 | 0.055 | 1.086 |

Hop 33 takes the ion from the site of atom 15 in cell [1 1 0] to that of atom 3. At the highest image its neighbours are V at 1.74, Ca at 2.37, V at 2.63, O at 2.67, O at 2.74, O at 2.77 Å.

| Path (Å) | x | y | z | Energy (eV) |
| --- | --- | --- | --- | --- |
| 0.00 | 1.352 | 1.242 | 0.823 | 0.413 |
| 1.91 | 1.304 | 1.191 | 0.840 | 1.767 |
| 3.82 | 1.194 | 1.083 | 0.914 | 2.853 |
| 5.01 | 1.095 | 1.002 | 0.944 | 2.458 |
| 6.22 | 0.979 | 0.951 | 0.935 | 2.533 |
| 7.44 | 0.897 | 0.877 | 0.934 | 1.877 |
| 8.66 | 0.845 | 0.833 | 0.939 | 0.765 |
| 9.87 | 0.827 | 0.816 | 0.944 | 0.354 |
| 11.07 | 0.830 | 0.815 | 0.943 | 0.218 |

A hop's forward barrier is its saddle less its start, and its backward one the saddle less its end. The last column is the furthest that any other atom ends from where it began, which is large when the hop rearranges its surroundings.

| Hop | Length (Å) | Start (eV) | Saddle (eV) | End (eV) | Forward (eV) | Back (eV) | Steps | Others move (Å) |
| --- | --- | --- | --- | --- | --- | --- | --- | --- |
| 1 | 2.62 | 0.413 | 2.242 | 0.288 | 1.828 | 1.954 | 123 | 2.17 |
| 2 | 2.63 | 1.132 | 2.808 | 0.217 | 1.676 | 2.591 | 221 | 2.36 |
| 3 | 2.63 | 0.218 | 2.340 | 0.217 | 2.122 | 2.124 | 229 | 2.57 |
| 4 | 2.69 | 1.015 | 1.904 | 0.221 | 0.889 | 1.683 | 107 | 1.15 |
| 5 | 2.71 | 0.411 | 2.258 | 0.218 | 1.847 | 2.041 | 120 | 2.69 |
| 6 | 2.72 | 1.086 | 2.332 | 0.288 | 1.245 | 2.044 | 284 | 2.46 |
| 7 | 2.72 | 1.015 | 1.942 | 1.121 | 0.927 | 0.821 | 358 | 1.18 |
| 8 | 2.73 | 0.220 | 1.947 | 1.154 | 1.727 | 0.793 | 134 | 1.04 |
| 9 | 2.75 | did not converge |  |  |  |  |  |  |
| 10 | 2.75 | 1.029 | 1.790 | 1.154 | 0.761 | 0.636 | 195 | 0.99 |
| 11 | 2.76 | 1.154 | 1.284 | 0.289 | 0.130 | 0.995 | 121 | 1.90 |
| 12 | 2.78 | did not converge |  |  |  |  |  |  |
| 13 | 2.78 | 1.016 | 1.982 | 1.134 | 0.967 | 0.849 | 199 | 1.28 |
| 14 | 2.78 | 1.121 | 1.503 | 1.134 | 0.381 | 0.369 | 251 | 1.51 |
| 15 | 2.81 | 0.219 | 1.061 | 0.217 | 0.841 | 0.844 | 104 | 2.56 |
| 16 | 2.82 | 0.408 | 2.496 | 1.833 | 2.088 | 0.663 | 260 | 2.73 |
| 17 | 2.82 | 1.124 | 2.120 | 1.849 | 0.997 | 0.272 | 92 | 0.76 |
| 18 | 2.82 | 1.016 | 1.907 | 1.849 | 0.892 | 0.058 | 238 | 0.78 |
| 19 | 2.83 | 0.219 | 0.390 | 0.218 | 0.172 | 0.173 | 100 | 2.27 |
| 20 | 2.84 | 1.016 | 1.193 | 0.218 | 0.177 | 0.975 | 148 | 2.28 |
| 21 | 2.86 | 1.849 | 2.112 | 1.086 | 0.263 | 1.026 | 323 | 0.91 |
| 22 | 2.87 | 0.228 | 5.349 | 0.288 | 5.122 | 5.062 | 259 | 2.67 |
| 23 | 2.90 | 0.414 | 1.826 | 1.133 | 1.412 | 0.693 | 353 | 2.80 |
| 24 | 2.90 | did not converge |  |  |  |  |  |  |
| 25 | 2.95 | 1.833 | 2.761 | 0.218 | 0.928 | 2.544 | 305 | 2.35 |
| 26 | 3.01 | 1.028 | 1.278 | 1.125 | 0.250 | 0.153 | 63 | 0.79 |
| 27 | 3.02 | 1.029 | 1.558 | 0.288 | 0.529 | 1.270 | 144 | 2.43 |
| 28 | 3.26 | 0.411 | 2.072 | 0.413 | 1.660 | 1.659 | 170 | 2.73 |
| 29 | 3.28 | 0.410 | 2.656 | 0.218 | 2.246 | 2.438 | 281 | 2.71 |
| 30 | 3.35 | 0.409 | 2.742 | 1.848 | 2.333 | 0.893 | 252 | 2.73 |
| 31 | 3.40 | 0.408 | 1.906 | 1.124 | 1.498 | 0.782 | 178 | 2.75 |
| 32 | 3.46 | 0.408 | 1.859 | 1.086 | 1.451 | 0.773 | 259 | 2.76 |
| 33 | 3.59 | 0.413 | 2.853 | 0.218 | 2.440 | 2.636 | 180 | 2.71 |
| 34 | 3.62 | did not converge |  |  |  |  |  |  |

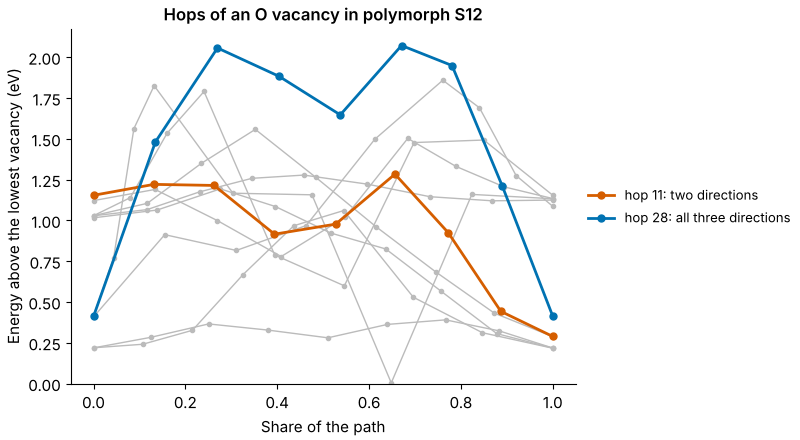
The energy along the ten lowest hops of an O vacancy in polymorph S12, and 1 more that opens a way across, with a point for each image of the band. The coloured ones are those that first open a way across the crystal.

The ends also give a vacancy's energy on each kind of site. Where the lowest and highest differ, the vacancy can relax in more than one way.

| Atoms | Lowest end (eV) | Highest end (eV) |
| --- | --- | --- |
| 12 and 15 | 0.217 | 0.228 |
| 11 and 14 | 0.217 | 0.289 |
| 7 | 0.219 | 0.221 |
| 2 and 3 | 0.408 | 0.414 |
| 1 and 5 | 1.015 | 1.029 |
| 9 and 10 | 1.086 | 1.134 |
| 6 and 13 | 1.121 | 1.154 |
| 4 and 8 | 1.833 | 1.849 |

An easy hop may only rattle a vacancy between two sites. So the hops and their copies under the symmetry were added in order of their saddles, until they joined a site to its own image in another cell. That saddle, measured from the lowest vacancy, is the barrier to crossing the crystal.

| Crosses | Barrier (eV) | Set by hop |
| --- | --- | --- |
| within the (0 0 1) planes | 1.284 | 11 |
| in all three directions | 2.072 | 28 |

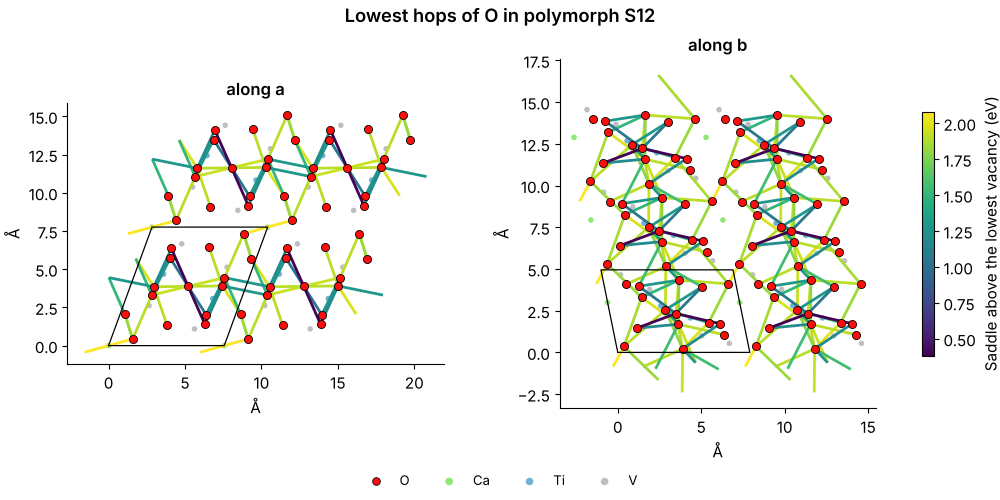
The O sites of polymorph S12 (outlined) and the hops between them whose saddles lie at most 2.07 eV above the lowest vacancy, drawn as straight lines and coloured by that height. They cross the crystal in all three directions. The black outline is the smallest cell (a, b, c = 5.35, 8.03, 8.68 Å; α, β, γ = 66°, 108°, 109°), whose axes needn't be the conventional cell's. Hops that overlap in projection may lie at different depths.

A vacancy's strain and charge reach its images, so the limiting hop was found again in 4×3×3 cells (792 sites, 19.8 Å wide). The largest of the changes in a hop's forward barrier, its backward barrier and its saddle's height above the band's lowest point is taken as the error, or 0.01 eV if it's less.

| Hop | The band's energies in the larger box (eV) | Forward and back there (eV) | In the first box (eV) |
| --- | --- | --- | --- |
| 11 | 0.000, 0.019, 0.114, 0.318, 0.438, 0.239, -0.211, -0.491, -0.559 | 0.438, 0.996 | 0.130, 0.995 |

In hop 11 the difference between the ends, or the band's dip below its start, changes by over 0.1 eV, so the vacancy relaxed differently in the larger box.

An O vacancy crosses the crystal within the (0 0 1) planes over 1.28 ± 0.31 eV and in all three directions over 2.07 eV. The error is the change in the limiting hop's own barrier in a larger box,
  though a way in more directions may need an earlier row's hop too, and share its error. It leaves out any change in that hop's height above the lowest vacancy, and the potential's own error. Of the 34 bands, 4 did not converge and are left out, so an easier way may exist.

With no vacancies put in, no diffusion of O through the framework was resolved in 40 ps at up to 1350 K.

### Hops of a Ca vacancy

Taking out one Ca ion leaves a cell of charge -2, by the nominal charges, and that was given to the potential. The box was 3×2×2 cells, with 264 sites and a width of 14.2 Å. All energies are differences at one charge. In C2 the cell's 1 Ca site is of 1 kind, with 1 distinct hop of up to 6.5 Å. All were calculated. A longer hop, or a way through another element's sites, can be easier, so the barriers below are upper bounds in that respect.

For each hop both ends were relaxed, and a band of seven images between them was relaxed with its highest image climbing to the saddle, until no nudged force was over 0.03 eV/Å. Each band follows, with the moving ion's fractional coordinates. Energies are measured from the lowest point of all the bands, which is the vacancy's lowest form and can lie between two sites. A band can settle on a ridge or fail to converge, so those that failed, and those within 0.25 eV of the highest crossing, were tried twice more from other starts. The lowest is kept.

Hop 1 takes the ion from the site of atom 16 in cell [−1 0 0] to that of atom 16. At the highest image its neighbours are O at 2.17, O at 2.26, O at 2.34, O at 2.56, O at 2.68, V at 2.76 Å. The tries that converged had saddles at 2.166, 2.218 and 2.210 eV.

| Path (Å) | x | y | z | Energy (eV) |
| --- | --- | --- | --- | --- |
| 0.00 | -0.397 | 0.000 | 0.000 | 0.000 |
| 1.14 | -0.351 | 0.003 | 0.013 | 0.201 |
| 2.28 | -0.195 | 0.010 | 0.061 | 1.380 |
| 3.42 | -0.016 | -0.003 | 0.144 | 2.166 |
| 5.05 | 0.122 | -0.013 | 0.278 | 1.169 |
| 6.67 | 0.175 | 0.003 | 0.234 | 1.304 |
| 8.28 | 0.255 | 0.021 | 0.075 | 1.687 |
| 9.90 | 0.401 | -0.001 | 0.005 | 0.787 |
| 11.52 | 0.608 | 0.000 | 0.000 | 0.001 |

A hop's forward barrier is its saddle less its start, and its backward one the saddle less its end. The last column is the furthest that any other atom ends from where it began, which is large when the hop rearranges its surroundings.

| Hop | Length (Å) | Start (eV) | Saddle (eV) | End (eV) | Forward (eV) | Back (eV) | Steps | Others move (Å) |
| --- | --- | --- | --- | --- | --- | --- | --- | --- |
| 1 | 5.35 | 0.000 | 2.166 | 0.001 | 2.166 | 2.165 | 365 | 0.31 |

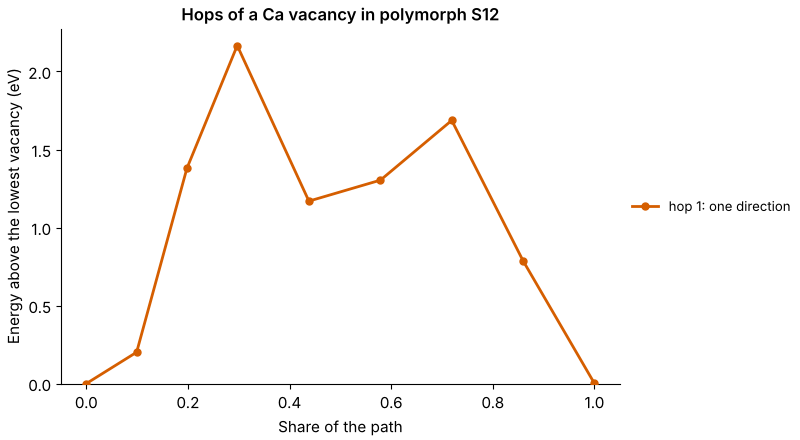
The energy along 1 hop of a Ca vacancy in polymorph S12, with a point for each image of the band.

The ends also give a vacancy's energy on each kind of site. Where the lowest and highest differ, the vacancy can relax in more than one way.

| Atoms | Lowest end (eV) | Highest end (eV) |
| --- | --- | --- |
| 16 | 0.000 | 0.001 |

An easy hop may only rattle a vacancy between two sites. So the hops and their copies under the symmetry were added in order of their saddles, until they joined a site to its own image in another cell. That saddle, measured from the lowest vacancy, is the barrier to crossing the crystal.

| Crosses | Barrier (eV) | Set by hop |
| --- | --- | --- |
| along [1 0 0] | 2.166 | 1 |

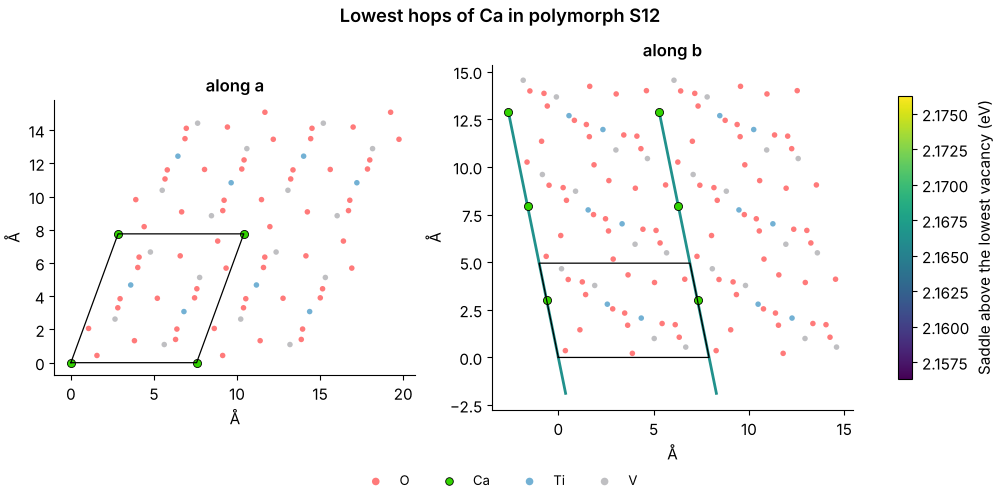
The Ca sites of polymorph S12 (outlined) and the hops between them whose saddles lie at most 2.17 eV above the lowest vacancy, drawn as straight lines and coloured by that height. They cross the crystal along [1 0 0]. The black outline is the smallest cell (a, b, c = 5.35, 8.03, 8.68 Å; α, β, γ = 66°, 108°, 109°), whose axes needn't be the conventional cell's. Hops that overlap in projection may lie at different depths.

A vacancy's strain and charge reach its images, so the limiting hop was found again in 4×3×3 cells (792 sites, 19.8 Å wide). The largest of the changes in a hop's forward barrier, its backward barrier and its saddle's height above the band's lowest point is taken as the error, or 0.01 eV if it's less.

| Hop | The band's energies in the larger box (eV) | Forward and back there (eV) | In the first box (eV) |
| --- | --- | --- | --- |
| 1 | 0.000, 0.145, 1.239, 2.067, 1.011, 1.145, 1.560, 0.735, -0.002 | 2.067, 2.069 | 2.166, 2.165 |

A Ca vacancy crosses the crystal along [1 0 0] over 2.17 ± 0.10 eV. The error is the change in the limiting hop's own barrier in a larger box,
  though a way in more directions may need an earlier row's hop too, and share its error. It leaves out any change in that hop's height above the lowest vacancy, and the potential's own error. No chain of the hops tried crosses it in another direction.

With no vacancies put in, no diffusion of Ca through the framework was resolved in 40 ps at up to 1350 K.

No run with vacancies was made.

Further known sources of error: forms, sites, paths or phases that the search missed.

## NMR shieldings of CaTi2V4O15, polymorph S12

A magnetic field drives currents in the electrons, whose own field at a nucleus is −σB. The shielding tensor σ has principal values σ₁₁ ≤ σ₂₂ ≤ σ₃₃. Their mean is the isotropic shielding, which places a line under fast spinning. The span σ₃₃ − σ₁₁ and the skew, 3(mean − σ₂₂)/span, give the shape of a powder's line at rest. A spectrum shows shifts and not shieldings, δ = σ(reference) − σ, so each reference here is calculated too.

VASP finds the currents by linear response with gauge-including projectors (GIPAW), at a cutoff of 600 eV and with scalar relativity. It has that response neither for hybrids nor with the kinetic-energy density, so the functional is r²SCAN-L, the form of r²SCAN that takes the density's Laplacian in its place, on the structures as r²SCAN+rVV10 relaxed them. Its gaps are too narrow, which tends to stretch the differences between sites. The k-meshes are moved off Γ, which makes them converge faster, and each crystal is run on two. Their difference is the error bar, which leaves out the functional's error, vibrations and spin–orbit coupling.

VASP lists each atom's tensor without and with the field of the sample's own magnetisation. The first is used here, and that field is added for a sphere from the valence electrons' susceptibility, since spherical cores add nothing to another nucleus's isotropic shielding. VASP has two approximations to that susceptibility, and this is the one called vGv, whereas its own second column takes pGv. The tensors are then averaged over the crystal's symmetry, of which VASP may use only a part.

Polymorph S12 has the space group C2 and 22 atoms in its cell.

For reference, CaV2O6, V2O5 and TiO2 are relaxed in the same way and put through the same calculation. They made up the lowest mixture of competing phases at 0 K in the learned potential of the structure search. DFT may favour another mixture, so a sample that split could hold other phases, with other spectra.

### CaTi2V4O15, polymorph S12

Within 0.02 Å its space group is C2, and its cell of 22 atoms has these vectors in Å, which fix x, y and z: a₁ = (0.0000, -5.3401, 0.0000); a₂ = (-7.5638, 2.6700, 0.0000); a₃ = (-2.8321, 2.6700, -7.7278). Each atom's number in VASP's tables for this cell (a supercell has its own), its site and its fractional coordinates are:

```
  1 O1    0.34197 0.79610 0.50381
  2 O2    0.07095 0.18630 0.05714
  3 O2    0.82751 0.81370 0.94286
  4 O3    0.21495 0.55726 0.82942
  5 O1    0.04206 0.20390 0.49619
  6 O4    0.51422 0.21394 0.42483
  7 O5    0.46691 0.50000 0.50000
  8 O3    0.82827 0.44274 0.17058
  9 O6    0.35858 0.95783 0.73549
 10 O6    0.66526 0.04217 0.26451
 11 O7    0.79616 0.25534 0.73871
 12 O8    0.29142 0.76463 0.17919
 13 O4    0.87544 0.78606 0.57517
 14 O7    0.80212 0.74466 0.26129
 15 O8    0.34760 0.23537 0.82081
 16 Ca1   0.61123 0.00000 0.00000
 17 Ti1   0.41838 0.24958 0.60236
 18 Ti1   0.56645 0.75042 0.39765
 19 V1    0.94068 0.69003 0.13975
 20 V2    0.20147 0.77563 0.66263
 21 V1    0.11090 0.30997 0.86025
 22 V2    0.76321 0.22437 0.33737
```

| Site | Atoms in the cell | Neighbours (within 1.2 times either atom's nearest, as they are or scaled by covalent radii, with no atom but hydrogen between; a cation among anions lists only those) |
| --- | --- | --- |
| O1 | 2 | 1 V at 1.69 Å; 1 Ti at 1.91 Å |
| O2 | 2 | 1 V at 1.62 Å; 1 Ca at 2.43 Å |
| O3 | 2 | 2 V at 1.76–1.80 Å |
| O4 | 2 | 1 V at 1.69 Å; 1 Ti at 1.91 Å |
| O5 | 1 | 2 Ti at 1.79 Å |
| O6 | 2 | 1 V at 1.69 Å; 1 Ti at 2.10 Å; 1 Ca at 2.37 Å |
| O7 | 2 | 1 V at 1.71 Å; 1 Ti at 1.99 Å; 1 Ca at 2.55 Å |
| O8 | 2 | 1 V at 1.73 Å; 1 Ti at 1.99 Å; 1 Ca at 2.44 Å |
| Ca1 | 1 | 8 O at 2.37–2.55 Å |
| Ti1 | 2 | 6 O at 1.79–2.10 Å |
| V1 | 2 | 4 O at 1.62–1.80 Å |
| V2 | 2 | 4 O at 1.69–1.76 Å |

The main mesh makes the crystal repeat after at least 25.9 Å, with 72 k-points. On it r²SCAN-L's least direct gap is 2.72 eV. VASP's susceptibility, in 10⁻⁶ cm³ per mole of cells, and its tensors, in ppm, are:

```
Approximate magnetic susceptibility, vGv (10^-6 cm^3/mole)
     1        -55.053544         -0.000000         -3.607917
     2         -0.000000        -53.276445         -0.000000
     3         -3.509829         -0.000000        -54.980539

CSA tensor (J. Mason, Solid State Nucl. Magn. Reson. 2, 285 (1993))
  for chemical shielding  (including the isotropic core contribution)
  BDIR labels direction of applied magnetic field (i.e. B0)
  For BDIR==1, B0 along x-axis, etc.
  Induced field listed along cartesian directions for each BDIR
 ------------------------------------------------------------------------------------------
                 EXCLUDING G=0 CONTRIBUTION              INCLUDING G=0 CONTRIBUTION
 ------------------------------------------------------------------------------------------
  ion  BDIR            X           Y           Z                X           Y           Z
          (   iso_shield        span        skew ) (   iso_shield        span        skew )
 ------------------------------------------------------------------------------------------
    1     1    -710.6114   -146.4459     93.6333        -707.7423   -146.4459     93.7474
          2    -169.3297   -305.8874   -322.7359        -169.3297   -303.1311   -322.7359
          3      92.4390   -334.7689   -370.0216          92.5580   -334.7689   -367.1256
          (    -462.1735    802.6405      0.7212 ) (    -459.3330    802.6206      0.7214 )
    2     1    -844.6341     33.9889   -206.2525        -841.7650     33.9889   -206.1385
          2      16.7118   -992.0439   -283.9342          16.7118   -989.2876   -283.9342
          3    -184.2805   -258.8491   -115.7846        -184.1615   -258.8491   -112.8886
          (    -650.8209   1079.7651      0.6503 ) (    -647.9804   1079.8198      0.6501 )
    3     1    -844.6341    -33.9889   -206.2525        -841.7650    -33.9889   -206.1385
          2     -16.7118   -992.0439    283.9342         -16.7118   -989.2876    283.9342
          3    -184.2805    258.8491   -115.7846        -184.1615    258.8491   -112.8886
          (    -650.8209   1079.7651      0.6503 ) (    -647.9804   1079.8198      0.6501 )
    4     1    -171.8401    -38.2113   -190.7898        -168.9710    -38.2113   -190.6758
          2     -41.8374   -455.3411     49.2268         -41.8374   -452.5848     49.2268
          3    -199.6440     41.9892   -378.4806        -199.5250     41.9892   -375.5846
          (    -335.2206    458.1173      0.7866 ) (    -332.3801    457.9415      0.7871 )
    5     1    -710.6114    146.4459     93.6333        -707.7423    146.4459     93.7474
          2     169.3297   -305.8874    322.7359         169.3297   -303.1311    322.7359
          3      92.4390    334.7689   -370.0216          92.5580    334.7689   -367.1256
          (    -462.1735    802.6405      0.7212 ) (    -459.3330    802.6206      0.7214 )
    6     1    -727.7208   -101.2664     18.0142        -724.8516   -101.2664     18.1282
          2    -128.2245   -190.5850   -276.9994        -128.2245   -187.8286   -276.9994
          3      34.6344   -254.1982   -541.4655          34.7534   -254.1982   -538.5694
          (    -486.5904    729.6562      0.7609 ) (    -483.7499    729.5453      0.7612 )
    7     1     -16.9577     -0.0000   -382.0959         -14.0886     -0.0000   -381.9819
          2      -0.0000   -807.2192     -0.0000          -0.0000   -804.4629     -0.0000
          3    -391.4097     -0.0000   -628.4671        -391.2907     -0.0000   -625.5710
          (    -484.2146    986.0298      0.9827 ) (    -481.3742    985.8303      0.9832 )
    8     1    -171.8401     38.2113   -190.7898        -168.9710     38.2113   -190.6758
          2      41.8374   -455.3411    -49.2268          41.8374   -452.5848    -49.2268
          3    -199.6440    -41.9892   -378.4806        -199.5250    -41.9892   -375.5846
          (    -335.2206    458.1173      0.7866 ) (    -332.3801    457.9415      0.7871 )
    9     1     -84.5107     57.5517    164.8844         -81.6416     57.5517    164.9985
          2      42.8825   -614.4436     21.9451          42.8825   -611.6873     21.9451
          3     168.4989     22.8527   -573.2534         168.6179     22.8527   -570.3574
          (    -424.0693    601.1759      0.9530 ) (    -421.2288    601.2971      0.9532 )
   10     1     -84.5107    -57.5517    164.8844         -81.6416    -57.5517    164.9985
          2     -42.8825   -614.4436    -21.9451         -42.8825   -611.6873    -21.9451
          3     168.4989    -22.8527   -573.2534         168.6179    -22.8527   -570.3574
          (    -424.0693    601.1759      0.9530 ) (    -421.2288    601.2971      0.9532 )
   11     1    -395.5885     98.2825    179.6088        -392.7194     98.2825    179.7229
          2      72.9323   -237.3011    329.8547          72.9323   -234.5447    329.8547
          3     166.3463    280.1186   -506.4833         166.4652    280.1186   -503.5872
          (    -379.7909    765.8032      0.2000 ) (    -376.9504    765.8606      0.1999 )
   12     1    -329.4343     92.3899    127.3063        -326.5652     92.3899    127.4203
          2      80.0870   -140.4400    137.6919          80.0870   -137.6837    137.6919
          3     105.5372    122.8884   -593.5193         105.6562    122.8884   -590.6233
          (    -354.4646    599.1745     -0.0118 ) (    -351.6241    599.1626     -0.0120 )
   13     1    -727.7208    101.2664     18.0142        -724.8516    101.2664     18.1282
          2     128.2245   -190.5850    276.9994         128.2245   -187.8286    276.9994
          3      34.6344    254.1982   -541.4655          34.7534    254.1982   -538.5694
          (    -486.5904    729.6562      0.7609 ) (    -483.7499    729.5453      0.7612 )
   14     1    -395.5885    -98.2825    179.6088        -392.7194    -98.2825    179.7229
          2     -72.9323   -237.3011   -329.8547         -72.9323   -234.5447   -329.8547
          3     166.3463   -280.1186   -506.4833         166.4652   -280.1186   -503.5872
          (    -379.7909    765.8032      0.2000 ) (    -376.9504    765.8606      0.1999 )
   15     1    -329.4343    -92.3899    127.3063        -326.5652    -92.3899    127.4203
          2     -80.0870   -140.4400   -137.6919         -80.0870   -137.6837   -137.6919
          3     105.5372   -122.8884   -593.5193         105.6562   -122.8884   -590.6233
          (    -354.4646    599.1745     -0.0118 ) (    -351.6241    599.1626     -0.0120 )
   16     1    1206.3209      0.0000      7.7022        1209.1900      0.0000      7.8163
          2       0.0000   1198.4563     -0.0000           0.0000   1201.2126     -0.0000
          3       5.0700     -0.0000   1170.1264           5.1889     -0.0000   1173.0225
          (    1191.6345     38.3818     -0.5332 ) (    1194.4750     38.4347     -0.5259 )
   17     1      77.8078    -17.4662    -55.2862          80.6769    -17.4662    -55.1721
          2     -12.8211    -14.2495    -68.2298         -12.8211    -11.4932    -68.2298
          3     -46.0787     11.3457     17.4697         -45.9597     11.3457     20.3657
          (      27.0093    151.6697      0.1497 ) (      29.8498    151.5779      0.1490 )
   18     1      77.8078     17.4662    -55.2862          80.6769     17.4662    -55.1721
          2      12.8211    -14.2495     68.2298          12.8211    -11.4932     68.2298
          3     -46.0787    -11.3457     17.4697         -45.9597    -11.3457     20.3657
          (      27.0093    151.6697      0.1497 ) (      29.8498    151.5779      0.1490 )
   19     1   -1282.3249     20.7148    -42.0159       -1279.4558     20.7148    -41.9019
          2      -1.5824  -1255.5748     71.3739          -1.5824  -1252.8185     71.3739
          3     -64.6755    113.0165  -1155.7940         -64.5565    113.0165  -1152.8980
          (   -1231.2313    245.2344      0.4116 ) (   -1228.3908    245.1559      0.4123 )
   20     1   -1070.7595     15.1837     24.7146       -1067.8904     15.1837     24.8286
          2     -11.5733  -1230.5001    -49.4698         -11.5733  -1227.7437    -49.4698
          3      13.6690     33.9592  -1231.3314          13.7880     33.9592  -1228.4354
          (   -1177.5304    171.6189      0.8121 ) (   -1174.6899    171.6931      0.8124 )
   21     1   -1282.3249    -20.7148    -42.0159       -1279.4558    -20.7148    -41.9019
          2       1.5824  -1255.5748    -71.3739           1.5824  -1252.8185    -71.3739
          3     -64.6755   -113.0165  -1155.7940         -64.5565   -113.0165  -1152.8980
          (   -1231.2313    245.2344      0.4116 ) (   -1228.3908    245.1559      0.4123 )
   22     1   -1070.7595    -15.1837     24.7146       -1067.8904    -15.1837     24.8286
          2      11.5733  -1230.5001     49.4698          11.5733  -1227.7437     49.4698
          3      13.6690    -33.9592  -1231.3314          13.7880    -33.9592  -1228.4354
          (   -1177.5304    171.6189      0.8121 ) (   -1174.6899    171.6931      0.8124 )
```

The susceptibility's mean is -54.4. For a cell of 312.1 Å³ that is -0.290×10⁻⁶ by volume, so the sample's own field adds −(8π/3) × (-0.290) = 2.43 ppm. Atom 1's tensor without that term has the diagonal -710.61, -305.89, -370.02, whose mean is -462.17. With the term, and averaged over like atoms, O1 has -459.75 ppm. Like atoms differ by at most 0.00 ppm before they are averaged.

| Site | σ₁₁ | σ₂₂ | σ₃₃ | Isotropic |
| --- | --- | --- | --- | --- |
| O1 | -764.5 | -652.8 | 38.1 | -459.7 |
| O2 | -1071.3 | -882.4 | 8.5 | -648.4 |
| O3 | -501.7 | -452.9 | -43.8 | -332.8 |
| O4 | -756.4 | -669.3 | -26.8 | -484.2 |
| O5 | -813.2 | -804.8 | 172.6 | -481.8 |
| O6 | -626.8 | -612.7 | -25.4 | -421.6 |
| O7 | -734.8 | -428.4 | 31.1 | -377.4 |
| O8 | -652.9 | -349.6 | -53.6 | -352.0 |
| Ca1 | 1171.4 | 1200.8 | 1209.9 | 1194.1 |
| Ti1 | -42.6 | 21.9 | 108.9 | 29.4 |
| V1 | -1334.5 | -1262.5 | -1089.4 | -1228.8 |
| V2 | -1237.7 | -1221.6 | -1066.0 | -1175.1 |

The coarser mesh makes the crystal repeat after at least 21.4 Å, with 48 k-points. On it r²SCAN-L's least direct gap is 2.75 eV. VASP's susceptibility, in 10⁻⁶ cm³ per mole of cells, and its tensors, in ppm, are:

```
Approximate magnetic susceptibility, vGv (10^-6 cm^3/mole)
     1        -54.143247         -0.000000         -4.102837
     2         -0.000000        -52.813500         -0.000000
     3         -4.080184         -0.000000        -54.152933

CSA tensor (J. Mason, Solid State Nucl. Magn. Reson. 2, 285 (1993))
  for chemical shielding  (including the isotropic core contribution)
  BDIR labels direction of applied magnetic field (i.e. B0)
  For BDIR==1, B0 along x-axis, etc.
  Induced field listed along cartesian directions for each BDIR
 ------------------------------------------------------------------------------------------
                 EXCLUDING G=0 CONTRIBUTION              INCLUDING G=0 CONTRIBUTION
 ------------------------------------------------------------------------------------------
  ion  BDIR            X           Y           Z                X           Y           Z
          (   iso_shield        span        skew ) (   iso_shield        span        skew )
 ------------------------------------------------------------------------------------------
    1     1    -710.7751   -146.6382     93.7353        -707.9172   -146.6382     93.8598
          2    -169.3398   -305.9785   -322.7212        -169.3398   -303.2296   -322.7212
          3      92.5967   -334.8464   -370.0150          92.7338   -334.8464   -367.1351
          (    -462.2562    802.8888      0.7210 ) (    -459.4273    802.8700      0.7213 )
    2     1    -844.6702     34.1501   -206.7315        -841.8124     34.1501   -206.6070
          2      16.7148   -991.9753   -283.8730          16.7148   -989.2265   -283.8730
          3    -184.2297   -258.8155   -115.6134        -184.0926   -258.8155   -112.7335
          (    -650.7530   1079.8891      0.6507 ) (    -647.9241   1079.9296      0.6505 )
    3     1    -844.6702    -34.1501   -206.7315        -841.8124    -34.1501   -206.6070
          2     -16.7148   -991.9753    283.8730         -16.7148   -989.2265    283.8730
          3    -184.2297    258.8155   -115.6134        -184.0926    258.8155   -112.7335
          (    -650.7530   1079.8891      0.6507 ) (    -647.9241   1079.9296      0.6505 )
    4     1    -171.8737    -38.1807   -190.7754        -169.0158    -38.1807   -190.6510
          2     -41.8143   -455.2559     49.1618         -41.8143   -452.5071     49.1618
          3    -199.6669     41.9969   -378.4791        -199.5297     41.9969   -375.5993
          (    -335.2029    458.0731      0.7863 ) (    -332.3741    457.8763      0.7869 )
    5     1    -710.7751    146.6382     93.7353        -707.9172    146.6382     93.8598
          2     169.3398   -305.9785    322.7212         169.3398   -303.2296    322.7212
          3      92.5967    334.8464   -370.0150          92.7338    334.8464   -367.1351
          (    -462.2562    802.8888      0.7210 ) (    -459.4273    802.8700      0.7213 )
    6     1    -727.4422   -101.7674     18.3025        -724.5843   -101.7674     18.4270
          2    -128.2319   -190.5429   -277.0292        -128.2319   -187.7941   -277.0292
          3      34.5121   -253.7957   -541.6686          34.6492   -253.7957   -538.7888
          (    -486.5512    729.4369      0.7612 ) (    -483.7224    729.3229      0.7615 )
    7     1     -16.9964     -0.0000   -382.0471         -14.1385     -0.0000   -381.9226
          2      -0.0000   -807.2235     -0.0000          -0.0000   -804.4747     -0.0000
          3    -391.4287     -0.0000   -628.3707        -391.2915     -0.0000   -625.4908
          (    -484.1969    985.9225      0.9829 ) (    -481.3680    985.7037      0.9834 )
    8     1    -171.8737     38.1807   -190.7754        -169.0158     38.1807   -190.6510
          2      41.8143   -455.2559    -49.1618          41.8143   -452.5071    -49.1618
          3    -199.6669    -41.9969   -378.4791        -199.5297    -41.9969   -375.5993
          (    -335.2029    458.0731      0.7863 ) (    -332.3741    457.8763      0.7869 )
    9     1     -84.1966     57.5957    165.4016         -81.3387     57.5957    165.5261
          2      42.9094   -614.5020     21.9601          42.9094   -611.7531     21.9601
          3     168.2864     22.8632   -573.6450         168.4235     22.8632   -570.7652
          (    -424.1145    601.8313      0.9526 ) (    -421.2857    601.9661      0.9527 )
   10     1     -84.1966    -57.5957    165.4016         -81.3387    -57.5957    165.5261
          2     -42.9094   -614.5020    -21.9601         -42.9094   -611.7531    -21.9601
          3     168.2864    -22.8632   -573.6450         168.4235    -22.8632   -570.7652
          (    -424.1145    601.8313      0.9526 ) (    -421.2857    601.9661      0.9527 )
   11     1    -395.5796     97.9011    179.4643        -392.7217     97.9011    179.5887
          2      72.8575   -237.2889    329.7903          72.8575   -234.5401    329.7903
          3     166.3999    280.2320   -506.4483         166.5370    280.2320   -503.5685
          (    -379.7723    765.7272      0.1993 ) (    -376.9434    765.8011      0.1992 )
   12     1    -329.3268     91.8127    127.0878        -326.4690     91.8127    127.2122
          2      80.0657   -140.4651    137.7514          80.0657   -137.7162    137.7514
          3     105.4759    123.0224   -593.4431         105.6130    123.0224   -590.5632
          (    -354.4117    598.9056     -0.0129 ) (    -351.5828    598.9112     -0.0131 )
   13     1    -727.4422    101.7674     18.3025        -724.5843    101.7674     18.4270
          2     128.2319   -190.5429    277.0292         128.2319   -187.7941    277.0292
          3      34.5121    253.7957   -541.6686          34.6492    253.7957   -538.7888
          (    -486.5512    729.4369      0.7612 ) (    -483.7224    729.3229      0.7615 )
   14     1    -395.5796    -97.9011    179.4643        -392.7217    -97.9011    179.5887
          2     -72.8575   -237.2889   -329.7903         -72.8575   -234.5401   -329.7903
          3     166.3999   -280.2320   -506.4483         166.5370   -280.2320   -503.5685
          (    -379.7723    765.7272      0.1993 ) (    -376.9434    765.8011      0.1992 )
   15     1    -329.3268    -91.8127    127.0878        -326.4690    -91.8127    127.2122
          2     -80.0657   -140.4651   -137.7514         -80.0657   -137.7162   -137.7514
          3     105.4759   -123.0224   -593.4431         105.6130   -123.0224   -590.5632
          (    -354.4117    598.9056     -0.0129 ) (    -351.5828    598.9112     -0.0131 )
   16     1    1206.2911      0.0000      7.7316        1209.1490      0.0000      7.8560
          2       0.0000   1198.4466     -0.0000           0.0000   1201.1954     -0.0000
          3       5.0926     -0.0000   1170.1468           5.2297     -0.0000   1173.0266
          (    1191.6281     38.3519     -0.5334 ) (    1194.4570     38.4195     -0.5262 )
   17     1      77.7894    -17.4475    -55.2527          80.6473    -17.4475    -55.1283
          2     -12.8540    -14.1507    -68.2617         -12.8540    -11.4018    -68.2617
          3     -46.1122     11.2149     17.4725         -45.9751     11.2149     20.3523
          (      27.0371    151.6810      0.1479 ) (      29.8659    151.5696      0.1471 )
   18     1      77.7894     17.4475    -55.2527          80.6473     17.4475    -55.1283
          2      12.8540    -14.1507     68.2617          12.8540    -11.4018     68.2617
          3     -46.1122    -11.2149     17.4725         -45.9751    -11.2149     20.3523
          (      27.0371    151.6810      0.1479 ) (      29.8659    151.5696      0.1471 )
   19     1   -1282.4218     20.6352    -42.0465       -1279.5639     20.6352    -41.9220
          2      -1.7221  -1255.5971     71.4217          -1.7221  -1252.8483     71.4217
          3     -64.5984    113.0826  -1155.8121         -64.4613    113.0826  -1152.9323
          (   -1231.2770    245.2583      0.4133 ) (   -1228.4482    245.1630      0.4140 )
   20     1   -1070.6808     15.2011     24.7416       -1067.8229     15.2011     24.8660
          2     -11.5444  -1230.5998    -49.5556         -11.5444  -1227.8510    -49.5556
          3      13.6498     33.8302  -1231.4413          13.7869     33.8302  -1228.5614
          (   -1177.5740    171.9081      0.8099 ) (   -1174.7451    171.9891      0.8102 )
   21     1   -1282.4218    -20.6352    -42.0465       -1279.5639    -20.6352    -41.9220
          2       1.7221  -1255.5971    -71.4217           1.7221  -1252.8483    -71.4217
          3     -64.5984   -113.0826  -1155.8121         -64.4613   -113.0826  -1152.9323
          (   -1231.2770    245.2583      0.4133 ) (   -1228.4482    245.1630      0.4140 )
   22     1   -1070.6808    -15.2011     24.7416       -1067.8229    -15.2011     24.8660
          2      11.5444  -1230.5998     49.5556          11.5444  -1227.8510     49.5556
          3      13.6498    -33.8302  -1231.4413          13.7869    -33.8302  -1228.5614
          (   -1177.5740    171.9081      0.8099 ) (   -1174.7451    171.9891      0.8102 )
```

The susceptibility's mean is -53.7. For a cell of 312.1 Å³ that is -0.286×10⁻⁶ by volume, so the sample's own field adds −(8π/3) × (-0.286) = 2.39 ppm. Atom 1's tensor without that term has the diagonal -710.78, -305.98, -370.01, whose mean is -462.26. With the term, and averaged over like atoms, O1 has -459.86 ppm. Like atoms differ by at most 0.00 ppm before they are averaged.

| Site | σ₁₁ | σ₂₂ | σ₃₃ | Isotropic |
| --- | --- | --- | --- | --- |
| O1 | -764.8 | -652.9 | 38.1 | -459.9 |
| O2 | -1071.2 | -882.5 | 8.6 | -648.4 |
| O3 | -501.7 | -452.9 | -43.9 | -332.8 |
| O4 | -756.2 | -669.3 | -26.9 | -484.2 |
| O5 | -813.1 | -804.9 | 172.5 | -481.8 |
| O6 | -627.1 | -612.9 | -25.1 | -421.7 |
| O7 | -734.9 | -428.2 | 31.0 | -377.4 |
| O8 | -652.8 | -349.4 | -53.8 | -352.0 |
| Ca1 | 1171.4 | 1200.8 | 1209.9 | 1194.0 |
| Ti1 | -42.6 | 22.0 | 108.9 | 29.4 |
| V1 | -1334.5 | -1262.7 | -1089.4 | -1228.9 |
| V2 | -1238.0 | -1221.6 | -1066.0 | -1175.2 |

| Site | Atoms | Isotropic shielding (ppm) | Span (ppm) | Skew |
| --- | --- | --- | --- | --- |
| O1 | 2 | -459.7 ± 0.1 | 802.6 ± 0.3 | +0.72 |
| O2 | 2 | -648.4 ± <0.1 | 1079.7 ± 0.1 | +0.65 |
| O3 | 2 | -332.8 ± <0.1 | 457.9 ± 0.1 | +0.79 |
| O4 | 2 | -484.2 ± <0.1 | 729.5 ± 0.2 | +0.76 |
| O5 | 1 | -481.8 ± <0.1 | 985.8 ± 0.1 | +0.98 |
| O6 | 2 | -421.6 ± 0.1 | 601.3 ± 0.7 | +0.95 |
| O7 | 2 | -377.4 ± <0.1 | 765.9 ± <0.1 | +0.20 |
| O8 | 2 | -352.0 ± <0.1 | 599.2 ± 0.2 | -0.01 |
| Ca1 | 1 | 1194.1 ± <0.1 | 38.5 ± <0.1 | -0.53 |
| Ti1 | 2 | 29.4 ± <0.1 | 151.5 ± <0.1 | +0.15 |
| V1 | 2 | -1228.8 ± 0.1 | 245.1 ± <0.1 | +0.41 |
| V2 | 2 | -1175.1 ± 0.1 | 171.7 ± 0.3 | +0.81 |

### CaV2O6, a competing phase

Within 0.02 Å its space group is C2/m, and its cell of 9 atoms has these vectors in Å, which fix x, y and z: a₁ = (0.0000, -3.6299, 0.0000); a₂ = (-4.8897, 1.8149, 0.0000); a₃ = (1.8247, 0.0000, -6.8473). Each atom's number in VASP's tables for this cell (a supercell has its own), its site and its fractional coordinates are:

```
  1 O1    0.25564 0.51129 0.89954
  2 O1    0.74436 0.48871 0.10046
  3 O2    0.64839 0.29679 0.61976
  4 O3    0.92687 0.85374 0.78503
  5 O2    0.35161 0.70321 0.38024
  6 O3    0.07313 0.14626 0.21497
  7 Ca1   0.00000 0.00000 0.50000
  8 V1    0.77299 0.54598 0.83241
  9 V1    0.22701 0.45402 0.16759
```

| Site | Atoms in the cell | Neighbours (within 1.2 times either atom's nearest, as they are or scaled by covalent radii, with no atom but hydrogen between; a cation among anions lists only those) |
| --- | --- | --- |
| O1 | 2 | 3 V at 1.89–1.99 Å |
| O2 | 2 | 1 V at 1.68 Å; 2 Ca at 2.34 Å |
| O3 | 2 | 1 V at 1.62 Å; 1 Ca at 2.31 Å |
| Ca1 | 1 | 6 O at 2.31–2.34 Å |
| V1 | 2 | 5 O at 1.62–1.99 Å |

The main mesh makes the crystal repeat after at least 35.4 Å, with 400 k-points. On it r²SCAN-L's least direct gap is 2.95 eV. VASP's susceptibility, in 10⁻⁶ cm³ per mole of cells, and its tensors, in ppm, are:

```
Approximate magnetic susceptibility, vGv (10^-6 cm^3/mole)
     1        -26.465676          0.000000         -2.530166
     2          0.000000        -27.182490          0.000000
     3         -2.651061          0.000000        -19.664084

CSA tensor (J. Mason, Solid State Nucl. Magn. Reson. 2, 285 (1993))
  for chemical shielding  (including the isotropic core contribution)
  BDIR labels direction of applied magnetic field (i.e. B0)
  For BDIR==1, B0 along x-axis, etc.
  Induced field listed along cartesian directions for each BDIR
 ------------------------------------------------------------------------------------------
                 EXCLUDING G=0 CONTRIBUTION              INCLUDING G=0 CONTRIBUTION
 ------------------------------------------------------------------------------------------
  ion  BDIR            X           Y           Z                X           Y           Z
          (   iso_shield        span        skew ) (   iso_shield        span        skew )
 ------------------------------------------------------------------------------------------
    1     1    -173.6853      0.0000     68.0802        -170.4332      0.0000     68.3868
          2       0.0000   -134.3172      0.0000           0.0000   -130.8023      0.0000
          3      49.4239      0.0000   -176.0537          49.7670      0.0000   -173.5146
          (    -161.3521    117.5280     -0.6901 ) (    -158.2500    118.1940     -0.6967 )
    2     1    -173.6853      0.0000     68.0802        -170.4332      0.0000     68.3868
          2       0.0000   -134.3172      0.0000           0.0000   -130.8023      0.0000
          3      49.4239      0.0000   -176.0537          49.7670      0.0000   -173.5146
          (    -161.3521    117.5280     -0.6901 ) (    -158.2500    118.1940     -0.6967 )
    3     1    -682.1355      0.0000    486.1732        -678.8833      0.0000    486.4798
          2       0.0000   -421.2280     -0.0000           0.0000   -417.7131     -0.0000
          3     395.4889      0.0000   -242.4411         395.8320      0.0000   -239.9020
          (    -448.6015    985.2205     -0.0834 ) (    -445.4995    985.4840     -0.0846 )
    4     1      21.0528      0.0000   -289.7349          24.3050      0.0000   -289.4283
          2      -0.0000   -650.1354      0.0000          -0.0000   -646.6205      0.0000
          3    -143.3727     -0.0000  -1163.2997        -143.0296     -0.0000  -1160.7606
          (    -597.4607   1261.0603      0.1253 ) (    -594.3587   1261.5072      0.1243 )
    5     1    -682.1355      0.0000    486.1732        -678.8833      0.0000    486.4798
          2       0.0000   -421.2280     -0.0000           0.0000   -417.7131     -0.0000
          3     395.4889      0.0000   -242.4411         395.8320      0.0000   -239.9020
          (    -448.6015    985.2205     -0.0834 ) (    -445.4995    985.4840     -0.0846 )
    6     1      21.0528      0.0000   -289.7349          24.3050      0.0000   -289.4283
          2      -0.0000   -650.1354      0.0000          -0.0000   -646.6205      0.0000
          3    -143.3727     -0.0000  -1163.2997        -143.0296     -0.0000  -1160.7606
          (    -597.4607   1261.0603      0.1253 ) (    -594.3587   1261.5072      0.1243 )
    7     1    1151.4628      0.0000    -21.1844        1154.7150      0.0000    -20.8778
          2       0.0000   1183.0784      0.0000           0.0000   1186.5932      0.0000
          3      -3.0884      0.0000   1143.6948          -2.7453      0.0000   1146.2338
          (    1159.4120     48.2424     -0.0566 ) (    1162.5140     48.6686     -0.0314 )
    8     1    -997.5807      0.0000    163.8030        -994.3285      0.0000    164.1096
          2       0.0000  -1616.4606      0.0000           0.0000  -1612.9458      0.0000
          3      94.1021     -0.0000  -1446.5902          94.4452     -0.0000  -1444.0511
          (   -1353.5438    653.2789      0.5853 ) (   -1350.4418    653.1307      0.5885 )
    9     1    -997.5807      0.0000    163.8030        -994.3285      0.0000    164.1096
          2       0.0000  -1616.4606      0.0000           0.0000  -1612.9458      0.0000
          3      94.1021     -0.0000  -1446.5902          94.4452     -0.0000  -1444.0511
          (   -1353.5438    653.2789      0.5853 ) (   -1350.4418    653.1307      0.5885 )
```

The susceptibility's mean is -24.4. For a cell of 121.5 Å³ that is -0.334×10⁻⁶ by volume, so the sample's own field adds −(8π/3) × (-0.334) = 2.80 ppm. Atom 1's tensor without that term has the diagonal -173.69, -134.32, -176.05, whose mean is -161.35. With the term, and averaged over like atoms, O1 has -158.55 ppm. Like atoms differ by at most 0.00 ppm before they are averaged.

| Site | σ₁₁ | σ₂₂ | σ₃₃ | Isotropic |
| --- | --- | --- | --- | --- |
| O1 | -231.3 | -131.2 | -113.2 | -158.6 |
| O2 | -952.4 | -418.1 | 33.1 | -445.8 |
| O3 | -1199.3 | -647.0 | 62.3 | -594.7 |
| Ca1 | 1137.6 | 1162.8 | 1186.2 | 1162.2 |
| V1 | -1613.3 | -1478.8 | -960.1 | -1350.7 |

The coarser mesh makes the crystal repeat after at least 25.4 Å, with 168 k-points. On it r²SCAN-L's least direct gap is 2.99 eV. VASP's susceptibility, in 10⁻⁶ cm³ per mole of cells, and its tensors, in ppm, are:

```
Approximate magnetic susceptibility, vGv (10^-6 cm^3/mole)
     1        -26.374636         -0.000000         -2.587920
     2         -0.000000        -27.187579          0.000000
     3         -2.806935          0.000000        -19.346978

CSA tensor (J. Mason, Solid State Nucl. Magn. Reson. 2, 285 (1993))
  for chemical shielding  (including the isotropic core contribution)
  BDIR labels direction of applied magnetic field (i.e. B0)
  For BDIR==1, B0 along x-axis, etc.
  Induced field listed along cartesian directions for each BDIR
 ------------------------------------------------------------------------------------------
                 EXCLUDING G=0 CONTRIBUTION              INCLUDING G=0 CONTRIBUTION
 ------------------------------------------------------------------------------------------
  ion  BDIR            X           Y           Z                X           Y           Z
          (   iso_shield        span        skew ) (   iso_shield        span        skew )
 ------------------------------------------------------------------------------------------
    1     1    -174.2963      0.0000     67.8551        -171.0586      0.0000     68.1605
          2       0.0000   -134.2365      0.0000           0.0000   -130.7434      0.0000
          3      49.2188      0.0000   -176.3266          49.5675      0.0000   -173.8311
          (    -161.6198    117.0916     -0.7016 ) (    -158.5443    117.7606     -0.7082 )
    2     1    -174.2963      0.0000     67.8551        -171.0586      0.0000     68.1605
          2       0.0000   -134.2365      0.0000           0.0000   -130.7434      0.0000
          3      49.2188      0.0000   -176.3266          49.5675      0.0000   -173.8311
          (    -161.6198    117.0916     -0.7016 ) (    -158.5443    117.7606     -0.7082 )
    3     1    -682.4517     -0.0000    486.4720        -679.2140     -0.0000    486.7774
          2      -0.0000   -421.7092      0.0000          -0.0000   -418.2160      0.0000
          3     395.6098      0.0000   -242.6188         395.9584      0.0000   -240.1233
          (    -448.9266    985.6578     -0.0828 ) (    -445.8511    985.9124     -0.0841 )
    4     1      21.0837      0.0000   -289.8136          24.3214      0.0000   -289.5082
          2       0.0000   -650.6801      0.0000           0.0000   -647.1869      0.0000
          3    -143.2736      0.0000  -1163.7272        -142.9250      0.0000  -1161.2316
          (    -597.7745   1261.4838      0.1258 ) (    -594.6991   1261.9566      0.1248 )
    5     1    -682.4517     -0.0000    486.4720        -679.2140     -0.0000    486.7774
          2      -0.0000   -421.7092      0.0000          -0.0000   -418.2160      0.0000
          3     395.6098      0.0000   -242.6188         395.9584      0.0000   -240.1233
          (    -448.9266    985.6578     -0.0828 ) (    -445.8511    985.9124     -0.0841 )
    6     1      21.0837      0.0000   -289.8136          24.3214      0.0000   -289.5082
          2       0.0000   -650.6801      0.0000           0.0000   -647.1869      0.0000
          3    -143.2736      0.0000  -1163.7272        -142.9250      0.0000  -1161.2316
          (    -597.7745   1261.4838      0.1258 ) (    -594.6991   1261.9566      0.1248 )
    7     1    1151.6482      0.0000    -21.3449        1154.8859      0.0000    -21.0395
          2       0.0000   1183.2113      0.0000           0.0000   1186.7045      0.0000
          3      -3.2089     -0.0000   1143.9097          -2.8603     -0.0000   1146.4053
          (    1159.5897     48.3045     -0.0659 ) (    1162.6652     48.7388     -0.0406 )
    8     1    -998.7060     -0.0000    163.7849        -995.4683     -0.0000    164.0903
          2      -0.0000  -1617.0790      0.0000          -0.0000  -1613.5858      0.0000
          3      94.1581      0.0000  -1447.3652          94.5067      0.0000  -1444.8696
          (   -1354.3834    652.8047      0.5855 ) (   -1351.3079    652.6629      0.5889 )
    9     1    -998.7060     -0.0000    163.7849        -995.4683     -0.0000    164.0903
          2      -0.0000  -1617.0790      0.0000          -0.0000  -1613.5858      0.0000
          3      94.1581      0.0000  -1447.3652          94.5067      0.0000  -1444.8696
          (   -1354.3834    652.8047      0.5855 ) (   -1351.3079    652.6629      0.5889 )
```

The susceptibility's mean is -24.3. For a cell of 121.5 Å³ that is -0.332×10⁻⁶ by volume, so the sample's own field adds −(8π/3) × (-0.332) = 2.78 ppm. Atom 1's tensor without that term has the diagonal -174.30, -134.24, -176.33, whose mean is -161.62. With the term, and averaged over like atoms, O1 has -158.84 ppm. Like atoms differ by at most 0.00 ppm before they are averaged.

| Site | σ₁₁ | σ₂₂ | σ₃₃ | Isotropic |
| --- | --- | --- | --- | --- |
| O1 | -231.6 | -131.1 | -113.8 | -158.8 |
| O2 | -952.8 | -418.6 | 33.0 | -446.1 |
| O3 | -1199.7 | -647.6 | 62.3 | -595.0 |
| Ca1 | 1137.7 | 1163.1 | 1186.3 | 1162.4 |
| V1 | -1614.0 | -1479.7 | -961.2 | -1351.6 |

| Site | Atoms | Isotropic shielding (ppm) | Span (ppm) | Skew |
| --- | --- | --- | --- | --- |
| O1 | 2 | -158.6 ± 0.3 | 118.1 ± 0.4 | -0.69 |
| O2 | 2 | -445.8 ± 0.3 | 985.4 ± 0.4 | -0.08 |
| O3 | 2 | -594.7 ± 0.3 | 1261.6 ± 0.4 | +0.12 |
| Ca1 | 1 | 1162.2 ± 0.2 | 48.6 ± 0.1 | -0.04 |
| V1 | 2 | -1350.7 ± 0.9 | 653.3 ± 0.5 | +0.59 |

### V2O5, a competing phase

Within 0.02 Å its space group is Pmmn, and its cell of 14 atoms has these vectors in Å, which fix x, y and z: a₁ = (-3.5365, 0.0000, 0.0000); a₂ = (0.0000, 0.0000, -4.2264); a₃ = (0.0000, -11.5605, 0.0000). Each atom's number in VASP's tables for this cell (a supercell has its own), its site and its fractional coordinates are:

```
  1 O1    0.50000 0.98455 0.14651
  2 O1    0.00000 0.01545 0.35349
  3 O1    0.50000 0.98455 0.85349
  4 O1    0.00000 0.01545 0.64651
  5 O2    0.50000 0.49651 0.31866
  6 O2    0.00000 0.50349 0.18134
  7 O2    0.50000 0.49651 0.68134
  8 O2    0.00000 0.50349 0.81866
  9 O3    0.50000 0.50533 0.00000
 10 O3    0.00000 0.49467 0.50000
 11 V1    0.50000 0.61126 0.14812
 12 V1    0.00000 0.38874 0.35188
 13 V1    0.50000 0.61126 0.85188
 14 V1    0.00000 0.38874 0.64812
```

| Site | Atoms in the cell | Neighbours (within 1.2 times either atom's nearest, as they are or scaled by covalent radii, with no atom but hydrogen between; a cation among anions lists only those) |
| --- | --- | --- |
| O1 | 4 | 1 V at 1.58 Å |
| O2 | 4 | 3 V at 1.87–2.03 Å |
| O3 | 2 | 2 V at 1.77 Å |
| V1 | 4 | 5 O at 1.58–2.03 Å |

The main mesh makes the crystal repeat after at least 38.9 Å, with 440 k-points. On it r²SCAN-L's least direct gap is 2.16 eV. VASP's susceptibility, in 10⁻⁶ cm³ per mole of cells, and its tensors, in ppm, are:

```
Approximate magnetic susceptibility, vGv (10^-6 cm^3/mole)
     1        -12.314324          0.000000          0.000000
     2          0.000000        -11.978715          0.000000
     3          0.000000          0.000000        -25.725942

CSA tensor (J. Mason, Solid State Nucl. Magn. Reson. 2, 285 (1993))
  for chemical shielding  (including the isotropic core contribution)
  BDIR labels direction of applied magnetic field (i.e. B0)
  For BDIR==1, B0 along x-axis, etc.
  Induced field listed along cartesian directions for each BDIR
 ------------------------------------------------------------------------------------------
                 EXCLUDING G=0 CONTRIBUTION              INCLUDING G=0 CONTRIBUTION
 ------------------------------------------------------------------------------------------
  ion  BDIR            X           Y           Z                X           Y           Z
          (   iso_shield        span        skew ) (   iso_shield        span        skew )
 ------------------------------------------------------------------------------------------
    1     1   -1214.3898      0.0000     -0.0000       -1213.3029      0.0000     -0.0000
          2       0.0000  -1245.6176     -1.4229           0.0000  -1244.5361     -1.4229
          3      -0.0000    -19.1016    157.2873          -0.0000    -19.1016    159.4379
          (    -767.5734   1403.0551      0.9554 ) (    -766.1337   1404.1240      0.9554 )
    2     1   -1214.3898      0.0000     -0.0000       -1213.3029      0.0000     -0.0000
          2       0.0000  -1245.6176     -1.4229           0.0000  -1244.5361     -1.4229
          3      -0.0000    -19.1016    157.2873          -0.0000    -19.1016    159.4379
          (    -767.5734   1403.0551      0.9554 ) (    -766.1337   1404.1240      0.9554 )
    3     1   -1214.3898     -0.0000     -0.0000       -1213.3029     -0.0000     -0.0000
          2      -0.0000  -1245.6176      1.4229          -0.0000  -1244.5361      1.4229
          3      -0.0000     19.1016    157.2873          -0.0000     19.1016    159.4379
          (    -767.5734   1403.0551      0.9554 ) (    -766.1337   1404.1240      0.9554 )
    4     1   -1214.3898     -0.0000     -0.0000       -1213.3029     -0.0000     -0.0000
          2      -0.0000  -1245.6176      1.4229          -0.0000  -1244.5361      1.4229
          3      -0.0000     19.1016    157.2873          -0.0000     19.1016    159.4379
          (    -767.5734   1403.0551      0.9554 ) (    -766.1337   1404.1240      0.9554 )
    5     1    -193.6616      0.0000      0.0000        -192.5746      0.0000      0.0000
          2       0.0000   -263.9487     99.3532           0.0000   -262.8672     99.3532
          3       0.0000     79.5822   -301.8036           0.0000     79.5822   -299.6530
          (    -253.1379    182.8958     -0.9756 ) (    -251.6983    182.6776     -0.9710 )
    6     1    -193.6616      0.0000      0.0000        -192.5746      0.0000      0.0000
          2      -0.0000   -263.9487     99.3532          -0.0000   -262.8672     99.3532
          3       0.0000     79.5822   -301.8036           0.0000     79.5822   -299.6530
          (    -253.1379    182.8958     -0.9756 ) (    -251.6983    182.6776     -0.9710 )
    7     1    -193.6616     -0.0000      0.0000        -192.5746     -0.0000      0.0000
          2      -0.0000   -263.9487    -99.3532          -0.0000   -262.8672    -99.3532
          3       0.0000    -79.5822   -301.8036           0.0000    -79.5822   -299.6530
          (    -253.1379    182.8958     -0.9756 ) (    -251.6983    182.6776     -0.9710 )
    8     1    -193.6616     -0.0000      0.0000        -192.5746     -0.0000      0.0000
          2       0.0000   -263.9487    -99.3532           0.0000   -262.8672    -99.3532
          3       0.0000    -79.5822   -301.8036           0.0000    -79.5822   -299.6530
          (    -253.1379    182.8958     -0.9756 ) (    -251.6983    182.6776     -0.9710 )
    9     1    -368.5116      0.0000      0.0000        -367.4247      0.0000      0.0000
          2       0.0000   -193.5774      0.0000           0.0000   -192.4959      0.0000
          3       0.0000      0.0000  -1000.7323           0.0000      0.0000   -998.5817
          (    -520.9405    807.1549     -0.5665 ) (    -519.5008    806.0858     -0.5660 )
   10     1    -368.5116      0.0000      0.0000        -367.4247      0.0000      0.0000
          2       0.0000   -193.5774      0.0000           0.0000   -192.4959      0.0000
          3       0.0000      0.0000  -1000.7323           0.0000      0.0000   -998.5817
          (    -520.9405    807.1549     -0.5665 ) (    -519.5008    806.0858     -0.5660 )
   11     1   -1515.2163      0.0000      0.0000       -1514.1293      0.0000      0.0000
          2       0.0000  -1484.1442    127.4169           0.0000  -1483.0627    127.4169
          3       0.0000     34.5801   -855.1666           0.0000     34.5801   -853.0160
          (   -1284.8424    670.3130      0.9379 ) (   -1283.4027    671.3598      0.9380 )
   12     1   -1515.2163      0.0000     -0.0000       -1514.1293      0.0000     -0.0000
          2       0.0000  -1484.1442    127.4169           0.0000  -1483.0627    127.4169
          3       0.0000     34.5801   -855.1666           0.0000     34.5801   -853.0160
          (   -1284.8424    670.3130      0.9379 ) (   -1283.4027    671.3598      0.9380 )
   13     1   -1515.2163      0.0000      0.0000       -1514.1293      0.0000      0.0000
          2       0.0000  -1484.1442   -127.4169           0.0000  -1483.0627   -127.4169
          3       0.0000    -34.5801   -855.1666           0.0000    -34.5801   -853.0160
          (   -1284.8424    670.3130      0.9379 ) (   -1283.4027    671.3598      0.9380 )
   14     1   -1515.2163      0.0000     -0.0000       -1514.1293      0.0000     -0.0000
          2       0.0000  -1484.1442   -127.4169           0.0000  -1483.0627   -127.4169
          3       0.0000    -34.5801   -855.1666           0.0000    -34.5801   -853.0160
          (   -1284.8424    670.3130      0.9379 ) (   -1283.4027    671.3598      0.9380 )
```

The susceptibility's mean is -16.7. For a cell of 172.8 Å³ that is -0.160×10⁻⁶ by volume, so the sample's own field adds −(8π/3) × (-0.160) = 1.34 ppm. Atom 1's tensor without that term has the diagonal -1214.39, -1245.62, 157.29, whose mean is -767.57. With the term, and averaged over like atoms, O1 has -766.23 ppm. Like atoms differ by at most 0.00 ppm before they are averaged.

| Site | σ₁₁ | σ₂₂ | σ₃₃ | Isotropic |
| --- | --- | --- | --- | --- |
| O1 | -1244.7 | -1213.4 | 159.4 | -766.2 |
| O2 | -372.7 | -192.7 | -190.0 | -251.8 |
| O3 | -998.7 | -367.5 | -192.6 | -519.6 |
| V1 | -1514.2 | -1493.4 | -842.8 | -1283.5 |

The coarser mesh makes the crystal repeat after at least 28.3 Å, with 168 k-points. On it r²SCAN-L's least direct gap is 2.17 eV. VASP's susceptibility, in 10⁻⁶ cm³ per mole of cells, and its tensors, in ppm, are:

```
Approximate magnetic susceptibility, vGv (10^-6 cm^3/mole)
     1         29.377299          0.000000          0.000000
     2          0.000000         26.463533          0.000000
     3          0.000000          0.000000          5.262522

CSA tensor (J. Mason, Solid State Nucl. Magn. Reson. 2, 285 (1993))
  for chemical shielding  (including the isotropic core contribution)
  BDIR labels direction of applied magnetic field (i.e. B0)
  For BDIR==1, B0 along x-axis, etc.
  Induced field listed along cartesian directions for each BDIR
 ------------------------------------------------------------------------------------------
                 EXCLUDING G=0 CONTRIBUTION              INCLUDING G=0 CONTRIBUTION
 ------------------------------------------------------------------------------------------
  ion  BDIR            X           Y           Z                X           Y           Z
          (   iso_shield        span        skew ) (   iso_shield        span        skew )
 ------------------------------------------------------------------------------------------
    1     1   -1214.8639     -0.0000     -0.0000       -1215.0242     -0.0000     -0.0000
          2       0.0000  -1245.9453     -1.3123           0.0000  -1245.9352     -1.3123
          3       0.0000    -19.1115    157.3285           0.0000    -19.1115    158.6955
          (    -767.8269   1403.4225      0.9556 ) (    -767.4213   1404.7792      0.9559 )
    2     1   -1214.8639      0.0000     -0.0000       -1215.0242      0.0000     -0.0000
          2       0.0000  -1245.9453     -1.3123           0.0000  -1245.9352     -1.3123
          3      -0.0000    -19.1115    157.3285          -0.0000    -19.1115    158.6955
          (    -767.8269   1403.4225      0.9556 ) (    -767.4213   1404.7792      0.9559 )
    3     1   -1214.8639      0.0000      0.0000       -1215.0242      0.0000      0.0000
          2       0.0000  -1245.9453      1.3123           0.0000  -1245.9352      1.3123
          3       0.0000     19.1115    157.3285           0.0000     19.1115    158.6955
          (    -767.8269   1403.4225      0.9556 ) (    -767.4213   1404.7792      0.9559 )
    4     1   -1214.8639      0.0000      0.0000       -1215.0242      0.0000      0.0000
          2       0.0000  -1245.9453      1.3123           0.0000  -1245.9352      1.3123
          3      -0.0000     19.1115    157.3285          -0.0000     19.1115    158.6955
          (    -767.8269   1403.4225      0.9556 ) (    -767.4213   1404.7792      0.9559 )
    5     1    -193.7856      0.0000     -0.0000        -193.9459      0.0000     -0.0000
          2       0.0000   -264.2125     99.5124           0.0000   -264.2024     99.5124
          3       0.0000     79.9067   -301.9233           0.0000     79.9067   -300.5564
          (    -253.3072    183.3393     -0.9740 ) (    -252.9016    183.0651     -0.9661 )
    6     1    -193.7856     -0.0000     -0.0000        -193.9459     -0.0000     -0.0000
          2       0.0000   -264.2125     99.5124           0.0000   -264.2024     99.5124
          3       0.0000     79.9067   -301.9233           0.0000     79.9067   -300.5564
          (    -253.3072    183.3393     -0.9740 ) (    -252.9016    183.0651     -0.9661 )
    7     1    -193.7856     -0.0000     -0.0000        -193.9459     -0.0000     -0.0000
          2       0.0000   -264.2125    -99.5124           0.0000   -264.2024    -99.5124
          3       0.0000    -79.9067   -301.9233           0.0000    -79.9067   -300.5564
          (    -253.3072    183.3393     -0.9740 ) (    -252.9016    183.0651     -0.9661 )
    8     1    -193.7856      0.0000     -0.0000        -193.9459      0.0000     -0.0000
          2       0.0000   -264.2125    -99.5124           0.0000   -264.2024    -99.5124
          3       0.0000    -79.9067   -301.9233           0.0000    -79.9067   -300.5564
          (    -253.3072    183.3393     -0.9740 ) (    -252.9016    183.0651     -0.9661 )
    9     1    -368.8894      0.0000      0.0000        -369.0497      0.0000      0.0000
          2       0.0000   -193.4896      0.0000           0.0000   -193.4795      0.0000
          3       0.0000      0.0000  -1000.8465           0.0000      0.0000   -999.4796
          (    -521.0752    807.3569     -0.5655 ) (    -520.6696    806.0000     -0.5643 )
   10     1    -368.8894      0.0000      0.0000        -369.0497      0.0000      0.0000
          2       0.0000   -193.4896      0.0000           0.0000   -193.4795      0.0000
          3       0.0000      0.0000  -1000.8465           0.0000      0.0000   -999.4796
          (    -521.0752    807.3569     -0.5655 ) (    -520.6696    806.0000     -0.5643 )
   11     1   -1516.2413      0.0000      0.0000       -1516.4016      0.0000      0.0000
          2       0.0000  -1485.2402    127.1422           0.0000  -1485.2301    127.1422
          3       0.0000     34.2533   -856.0507           0.0000     34.2533   -854.6838
          (   -1285.8441    670.3757      0.9379 ) (   -1285.4385    671.8817      0.9375 )
   12     1   -1516.2413      0.0000      0.0000       -1516.4016      0.0000      0.0000
          2       0.0000  -1485.2402    127.1422           0.0000  -1485.2301    127.1422
          3       0.0000     34.2533   -856.0507           0.0000     34.2533   -854.6838
          (   -1285.8441    670.3757      0.9379 ) (   -1285.4385    671.8817      0.9375 )
   13     1   -1516.2413     -0.0000      0.0000       -1516.4016     -0.0000      0.0000
          2       0.0000  -1485.2402   -127.1422           0.0000  -1485.2301   -127.1422
          3       0.0000    -34.2533   -856.0507           0.0000    -34.2533   -854.6838
          (   -1285.8441    670.3757      0.9379 ) (   -1285.4385    671.8817      0.9375 )
   14     1   -1516.2413     -0.0000      0.0000       -1516.4016     -0.0000      0.0000
          2       0.0000  -1485.2402   -127.1422           0.0000  -1485.2301   -127.1422
          3       0.0000    -34.2533   -856.0507           0.0000    -34.2533   -854.6838
          (   -1285.8441    670.3757      0.9379 ) (   -1285.4385    671.8817      0.9375 )
```

The susceptibility's mean is 20.4. For a cell of 172.8 Å³ that is 0.196×10⁻⁶ by volume, so the sample's own field adds −(8π/3) × (0.196) = -1.64 ppm. Atom 1's tensor without that term has the diagonal -1214.86, -1245.95, 157.33, whose mean is -767.83. With the term, and averaged over like atoms, O1 has -769.47 ppm. Like atoms differ by at most 0.00 ppm before they are averaged.

| Site | σ₁₁ | σ₂₂ | σ₃₃ | Isotropic |
| --- | --- | --- | --- | --- |
| O1 | -1248.2 | -1217.2 | 157.0 | -769.5 |
| O2 | -375.8 | -196.2 | -192.8 | -254.9 |
| O3 | -1001.3 | -371.3 | -195.6 | -522.7 |
| V1 | -1518.6 | -1497.5 | -846.3 | -1287.5 |

| Site | Atoms | Isotropic shielding (ppm) | Span (ppm) | Skew |
| --- | --- | --- | --- | --- |
| O1 | 4 | -766.2 ± 3.2 | 1404.2 ± 1.0 | +0.96 |
| O2 | 4 | -251.8 ± 3.2 | 182.7 ± 0.3 | -0.97 |
| O3 | 2 | -519.6 ± 3.1 | 806.0 ± 0.4 | -0.57 |
| V1 | 4 | -1283.5 ± 4.0 | 671.4 ± 0.9 | +0.94 |

### TiO2, a competing phase

Within 0.02 Å its space group is Pbcn, and its cell of 12 atoms has these vectors in Å, which fix x, y and z: a₁ = (-4.5346, 0.0000, 0.0000); a₂ = (0.0000, 0.0000, -4.8853); a₃ = (0.0000, -5.4972, 0.0000). Each atom's number in VASP's tables for this cell (a supercell has its own), its site and its fractional coordinates are:

```
  1 O1    0.27076 0.91924 0.88249
  2 O1    0.77076 0.08076 0.61752
  3 O1    0.22924 0.41924 0.61752
  4 O1    0.72924 0.58076 0.88249
  5 O1    0.27076 0.41924 0.11751
  6 O1    0.77076 0.58076 0.38249
  7 O1    0.22924 0.91924 0.38249
  8 O1    0.72924 0.08076 0.11751
  9 Ti1   0.50000 0.25000 0.82446
 10 Ti1   0.00000 0.75000 0.67554
 11 Ti1   0.50000 0.75000 0.17554
 12 Ti1   0.00000 0.25000 0.32446
```

| Site | Atoms in the cell | Neighbours (within 1.2 times either atom's nearest, as they are or scaled by covalent radii, with no atom but hydrogen between; a cation among anions lists only those) |
| --- | --- | --- |
| O1 | 8 | 3 Ti at 1.87–2.09 Å |
| Ti1 | 4 | 6 O at 1.87–2.09 Å |

The main mesh makes the crystal repeat after at least 34.2 Å, with 392 k-points. On it r²SCAN-L's least direct gap is 2.89 eV. VASP's susceptibility, in 10⁻⁶ cm³ per mole of cells, and its tensors, in ppm, are:

```
Approximate magnetic susceptibility, vGv (10^-6 cm^3/mole)
     1        -21.976032          0.000000          0.000000
     2          0.000000        -10.471838          0.000000
     3          0.000000          0.000000        -16.281702

CSA tensor (J. Mason, Solid State Nucl. Magn. Reson. 2, 285 (1993))
  for chemical shielding  (including the isotropic core contribution)
  BDIR labels direction of applied magnetic field (i.e. B0)
  For BDIR==1, B0 along x-axis, etc.
  Induced field listed along cartesian directions for each BDIR
 ------------------------------------------------------------------------------------------
                 EXCLUDING G=0 CONTRIBUTION              INCLUDING G=0 CONTRIBUTION
 ------------------------------------------------------------------------------------------
  ion  BDIR            X           Y           Z                X           Y           Z
          (   iso_shield        span        skew ) (   iso_shield        span        skew )
 ------------------------------------------------------------------------------------------
    1     1    -290.6023     72.0700    148.9300        -287.6051     72.0700    148.9300
          2     111.3349   -405.5763    149.4757         111.3349   -403.6386    149.4757
          3     145.5393     98.7752   -355.5073         145.5393     98.7752   -352.9722
          (    -350.5620    413.1106      0.6577 ) (    -348.0720    413.4479      0.6567 )
    2     1    -290.6023    -72.0700   -148.9300        -287.6051    -72.0700   -148.9300
          2    -111.3349   -405.5763    149.4757        -111.3349   -403.6386    149.4757
          3    -145.5393     98.7752   -355.5073        -145.5393     98.7752   -352.9722
          (    -350.5620    413.1106      0.6577 ) (    -348.0720    413.4479      0.6567 )
    3     1    -290.6023     72.0700   -148.9300        -287.6051     72.0700   -148.9300
          2     111.3349   -405.5763   -149.4757         111.3349   -403.6386   -149.4757
          3    -145.5393    -98.7752   -355.5073        -145.5393    -98.7752   -352.9722
          (    -350.5620    413.1106      0.6577 ) (    -348.0720    413.4479      0.6567 )
    4     1    -290.6023    -72.0700    148.9300        -287.6051    -72.0700    148.9300
          2    -111.3349   -405.5763   -149.4757        -111.3349   -403.6386   -149.4757
          3     145.5393    -98.7752   -355.5073         145.5393    -98.7752   -352.9722
          (    -350.5620    413.1106      0.6577 ) (    -348.0720    413.4479      0.6567 )
    5     1    -290.6023    -72.0700    148.9300        -287.6051    -72.0700    148.9300
          2    -111.3349   -405.5763   -149.4757        -111.3349   -403.6386   -149.4757
          3     145.5393    -98.7752   -355.5073         145.5393    -98.7752   -352.9722
          (    -350.5620    413.1106      0.6577 ) (    -348.0720    413.4479      0.6567 )
    6     1    -290.6023     72.0700   -148.9300        -287.6051     72.0700   -148.9300
          2     111.3349   -405.5763   -149.4757         111.3349   -403.6386   -149.4757
          3    -145.5393    -98.7752   -355.5073        -145.5393    -98.7752   -352.9722
          (    -350.5620    413.1106      0.6577 ) (    -348.0720    413.4479      0.6567 )
    7     1    -290.6023    -72.0700   -148.9300        -287.6051    -72.0700   -148.9300
          2    -111.3349   -405.5763    149.4757        -111.3349   -403.6386    149.4757
          3    -145.5393     98.7752   -355.5073        -145.5393     98.7752   -352.9722
          (    -350.5620    413.1106      0.6577 ) (    -348.0720    413.4479      0.6567 )
    8     1    -290.6023     72.0700    148.9300        -287.6051     72.0700    148.9300
          2     111.3349   -405.5763    149.4757         111.3349   -403.6386    149.4757
          3     145.5393     98.7752   -355.5073         145.5393     98.7752   -352.9722
          (    -350.5620    413.1106      0.6577 ) (    -348.0720    413.4479      0.6567 )
    9     1     -58.1013      0.0000    -48.1662         -55.1041      0.0000    -48.1662
          2       0.0000   -221.3377     -0.0000           0.0000   -219.4000     -0.0000
          3     -91.8023      0.0000   -153.9272         -91.8023      0.0000   -151.3922
          (    -144.4554    200.1377      0.6951 ) (    -141.9654    201.0968      0.6896 )
   10     1     -58.1013      0.0000     48.1662         -55.1041      0.0000     48.1662
          2       0.0000   -221.3377      0.0000           0.0000   -219.4000      0.0000
          3      91.8023     -0.0000   -153.9272          91.8023     -0.0000   -151.3922
          (    -144.4554    200.1377      0.6951 ) (    -141.9654    201.0968      0.6896 )
   11     1     -58.1013      0.0000    -48.1662         -55.1041      0.0000    -48.1662
          2       0.0000   -221.3377     -0.0000           0.0000   -219.4000     -0.0000
          3     -91.8023      0.0000   -153.9272         -91.8023      0.0000   -151.3922
          (    -144.4554    200.1377      0.6951 ) (    -141.9654    201.0968      0.6896 )
   12     1     -58.1013      0.0000     48.1662         -55.1041      0.0000     48.1662
          2       0.0000   -221.3377      0.0000           0.0000   -219.4000      0.0000
          3      91.8023     -0.0000   -153.9272          91.8023     -0.0000   -151.3922
          (    -144.4554    200.1377      0.6951 ) (    -141.9654    201.0968      0.6896 )
```

The susceptibility's mean is -16.2. For a cell of 121.8 Å³ that is -0.221×10⁻⁶ by volume, so the sample's own field adds −(8π/3) × (-0.221) = 1.86 ppm. Atom 1's tensor without that term has the diagonal -290.60, -405.58, -355.51, whose mean is -350.56. With the term, and averaged over like atoms, O1 has -348.71 ppm. Like atoms differ by at most 0.00 ppm before they are averaged.

| Site | σ₁₁ | σ₂₂ | σ₃₃ | Isotropic |
| --- | --- | --- | --- | --- |
| O1 | -510.2 | -439.2 | -96.7 | -348.7 |
| Ti1 | -220.1 | -188.8 | -18.8 | -142.6 |

The coarser mesh makes the crystal repeat after at least 24.4 Å, with 150 k-points. On it r²SCAN-L's least direct gap is 2.92 eV. VASP's susceptibility, in 10⁻⁶ cm³ per mole of cells, and its tensors, in ppm, are:

```
Approximate magnetic susceptibility, vGv (10^-6 cm^3/mole)
     1        -48.807280          0.000000          0.000000
     2          0.000000        -39.049245          0.000000
     3         -0.000000          0.000000        -44.187362

CSA tensor (J. Mason, Solid State Nucl. Magn. Reson. 2, 285 (1993))
  for chemical shielding  (including the isotropic core contribution)
  BDIR labels direction of applied magnetic field (i.e. B0)
  For BDIR==1, B0 along x-axis, etc.
  Induced field listed along cartesian directions for each BDIR
 ------------------------------------------------------------------------------------------
                 EXCLUDING G=0 CONTRIBUTION              INCLUDING G=0 CONTRIBUTION
 ------------------------------------------------------------------------------------------
  ion  BDIR            X           Y           Z                X           Y           Z
          (   iso_shield        span        skew ) (   iso_shield        span        skew )
 ------------------------------------------------------------------------------------------
    1     1    -290.6441     72.0605    148.9562        -286.1290     72.0605    148.9562
          2     111.3113   -405.5517    149.4613         111.3113   -401.9739    149.4613
          3     145.5229     98.7829   -355.5927         145.5229     98.7829   -351.4764
          (    -350.5962    413.0964      0.6576 ) (    -346.5264    413.3926      0.6567 )
    2     1    -290.6441    -72.0605   -148.9562        -286.1290    -72.0605   -148.9562
          2    -111.3113   -405.5517    149.4613        -111.3113   -401.9739    149.4613
          3    -145.5229     98.7829   -355.5927        -145.5229     98.7829   -351.4764
          (    -350.5962    413.0964      0.6576 ) (    -346.5264    413.3926      0.6567 )
    3     1    -290.6441     72.0605   -148.9562        -286.1290     72.0605   -148.9562
          2     111.3113   -405.5517   -149.4613         111.3113   -401.9739   -149.4613
          3    -145.5229    -98.7829   -355.5927        -145.5229    -98.7829   -351.4764
          (    -350.5962    413.0964      0.6576 ) (    -346.5264    413.3926      0.6567 )
    4     1    -290.6441    -72.0605    148.9562        -286.1290    -72.0605    148.9562
          2    -111.3113   -405.5517   -149.4613        -111.3113   -401.9739   -149.4613
          3     145.5229    -98.7829   -355.5927         145.5229    -98.7829   -351.4764
          (    -350.5962    413.0964      0.6576 ) (    -346.5264    413.3926      0.6567 )
    5     1    -290.6441    -72.0605    148.9562        -286.1290    -72.0605    148.9562
          2    -111.3113   -405.5517   -149.4613        -111.3113   -401.9739   -149.4613
          3     145.5229    -98.7829   -355.5927         145.5229    -98.7829   -351.4764
          (    -350.5962    413.0964      0.6576 ) (    -346.5264    413.3926      0.6567 )
    6     1    -290.6441     72.0605   -148.9562        -286.1290     72.0605   -148.9562
          2     111.3113   -405.5517   -149.4613         111.3113   -401.9739   -149.4613
          3    -145.5229    -98.7829   -355.5927        -145.5229    -98.7829   -351.4764
          (    -350.5962    413.0964      0.6576 ) (    -346.5264    413.3926      0.6567 )
    7     1    -290.6441    -72.0605   -148.9562        -286.1290    -72.0605   -148.9562
          2    -111.3113   -405.5517    149.4613        -111.3113   -401.9739    149.4613
          3    -145.5229     98.7829   -355.5927        -145.5229     98.7829   -351.4764
          (    -350.5962    413.0964      0.6576 ) (    -346.5264    413.3926      0.6567 )
    8     1    -290.6441     72.0605    148.9562        -286.1290     72.0605    148.9562
          2     111.3113   -405.5517    149.4613         111.3113   -401.9739    149.4613
          3     145.5229     98.7829   -355.5927         145.5229     98.7829   -351.4764
          (    -350.5962    413.0964      0.6576 ) (    -346.5264    413.3926      0.6567 )
    9     1     -58.1942      0.0000    -48.1345         -53.6791      0.0000    -48.1345
          2      -0.0000   -221.4734     -0.0000          -0.0000   -217.8956     -0.0000
          3     -91.7752      0.0000   -154.0945         -91.7752      0.0000   -149.9782
          (    -144.5874    200.1399      0.6950 ) (    -140.5177    200.9907      0.6901 )
   10     1     -58.1942      0.0000     48.1345         -53.6791      0.0000     48.1345
          2       0.0000   -221.4734      0.0000           0.0000   -217.8956      0.0000
          3      91.7752     -0.0000   -154.0945          91.7752     -0.0000   -149.9782
          (    -144.5874    200.1399      0.6950 ) (    -140.5177    200.9907      0.6901 )
   11     1     -58.1942      0.0000    -48.1345         -53.6791      0.0000    -48.1345
          2      -0.0000   -221.4734     -0.0000          -0.0000   -217.8956     -0.0000
          3     -91.7752      0.0000   -154.0945         -91.7752      0.0000   -149.9782
          (    -144.5874    200.1399      0.6950 ) (    -140.5177    200.9907      0.6901 )
   12     1     -58.1942      0.0000     48.1345         -53.6791      0.0000     48.1345
          2       0.0000   -221.4734      0.0000           0.0000   -217.8956      0.0000
          3      91.7752     -0.0000   -154.0945          91.7752     -0.0000   -149.9782
          (    -144.5874    200.1399      0.6950 ) (    -140.5177    200.9907      0.6901 )
```

The susceptibility's mean is -44.0. For a cell of 121.8 Å³ that is -0.600×10⁻⁶ by volume, so the sample's own field adds −(8π/3) × (-0.600) = 5.03 ppm. Atom 1's tensor without that term has the diagonal -290.64, -405.55, -355.59, whose mean is -350.60. With the term, and averaged over like atoms, O1 has -345.57 ppm. Like atoms differ by at most 0.00 ppm before they are averaged.

| Site | σ₁₁ | σ₂₂ | σ₃₃ | Isotropic |
| --- | --- | --- | --- | --- |
| O1 | -507.1 | -436.0 | -93.6 | -345.6 |
| Ti1 | -217.0 | -185.8 | -15.9 | -139.6 |

| Site | Atoms | Isotropic shielding (ppm) | Span (ppm) | Skew |
| --- | --- | --- | --- | --- |
| O1 | 8 | -348.7 ± 3.1 | 413.5 ± 0.1 | +0.66 |
| Ti1 | 4 | -142.6 ± 3.0 | 201.3 ± 0.2 | +0.69 |

### Shifts

O's mean shielding in CaV2O6 is -399.7 ppm, so O1 has a shift of -399.7 − (-459.7) = +60.1 ppm. The others follow in the same way.

| Element | Reference | Its mean shielding (ppm) |
| --- | --- | --- |
| O | CaV2O6 | -399.7 |
| Ca | CaV2O6 | 1162.2 |
| Ti | TiO2 | -142.6 |
| V | CaV2O6 | -1350.7 |

| Phase | Site | Reference | Shift (ppm) |
| --- | --- | --- | --- |
| S12 | O1 | CaV2O6 | +60.1 ± 0.2 |
| S12 | O2 | CaV2O6 | +248.7 ± 0.4 |
| S12 | O3 | CaV2O6 | -66.9 ± 0.3 |
| S12 | O4 | CaV2O6 | +84.5 ± 0.3 |
| S12 | O5 | CaV2O6 | +82.1 ± 0.3 |
| S12 | O6 | CaV2O6 | +22.0 ± 0.2 |
| S12 | O7 | CaV2O6 | -22.3 ± 0.3 |
| S12 | O8 | CaV2O6 | -47.6 ± 0.3 |
| CaV2O6 | O1 | CaV2O6 | -241.1 ± <0.1 |
| CaV2O6 | O2 | CaV2O6 | +46.1 ± <0.1 |
| CaV2O6 | O3 | CaV2O6 | +195.0 ± <0.1 |
| V2O5 | O1 | CaV2O6 | +366.6 ± 2.9 |
| V2O5 | O2 | CaV2O6 | -147.9 ± 2.8 |
| V2O5 | O3 | CaV2O6 | +119.9 ± 2.8 |
| TiO2 | O1 | CaV2O6 | -51.0 ± 3.5 |
| S12 | Ca1 | CaV2O6 | -31.9 ± 0.2 |
| S12 | Ti1 | TiO2 | -172.0 ± 3.0 |
| S12 | V1 | CaV2O6 | -121.9 ± 0.8 |
| S12 | V2 | CaV2O6 | -175.6 ± 0.8 |
| V2O5 | V1 | CaV2O6 | -67.2 ± 3.1 |

### Pictures

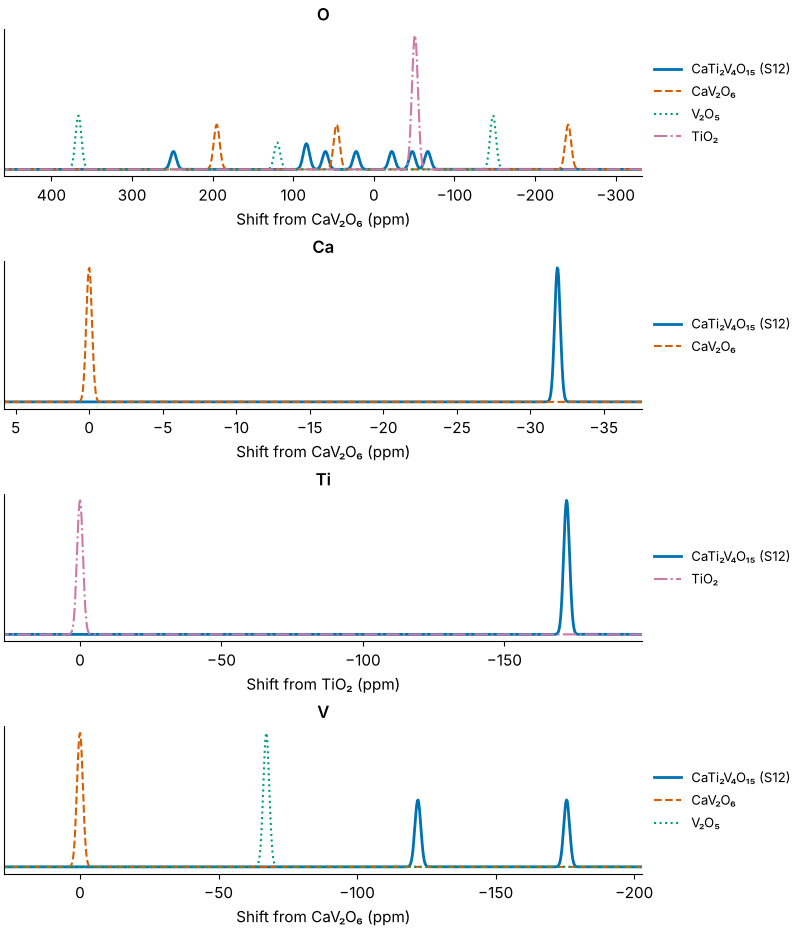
The isotropic NMR lines of CaTi2V4O15 (S12) and of its competing phases, as fast spinning would leave them, in r²SCAN-L. Areas follow the numbers of atoms. The widths are only for drawing, and quadrupolar shifts and broadening are left out.

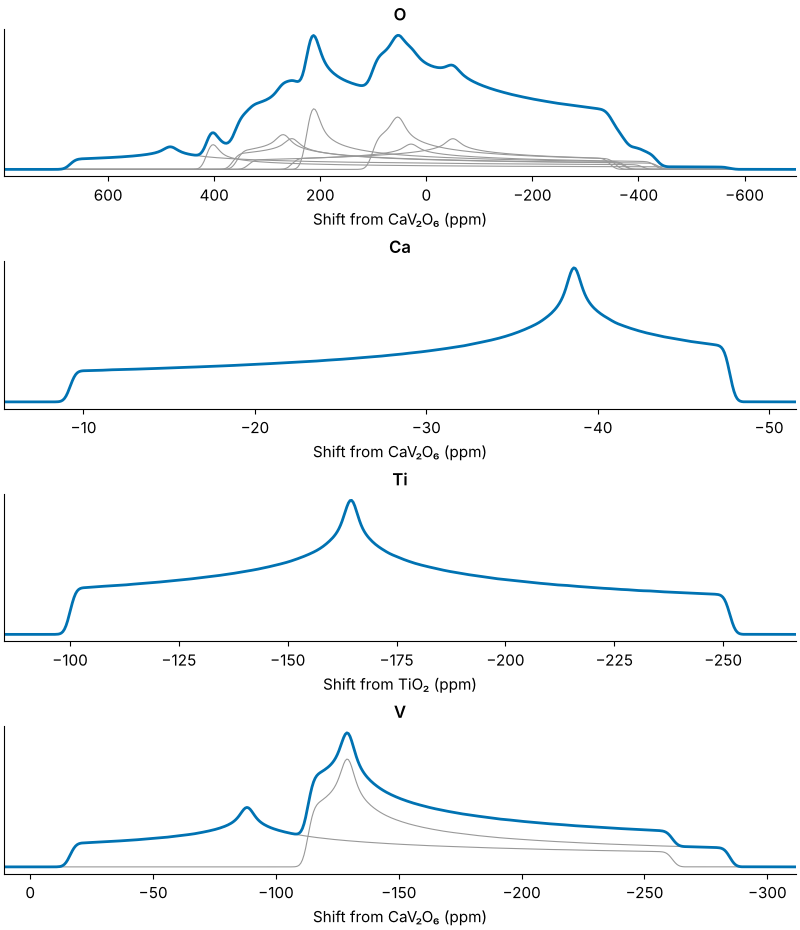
The lines of a powder of CaTi2V4O15 (S12) at rest, from the shieldings' anisotropy alone. Thick lines are the sums, and thin ones single sites. Quadrupolar and dipolar broadening are left out.

Each is the whole time from the start to the converged result. Like runs can differ several times over from one machine to another.

```
```

## Core-level photoemission of CaTi2V4O15, polymorph S12

A core electron's binding energy is the cost of taking it out, and has two parts. The first is the depth of its level in the ground state, which follows the electrostatic potential at the atom. The second is the energy that the other electrons gain as they screen the hole. The second's change between crystals can outweigh the first's, so both are calculated. What the hole adds to the depth is E(hole) − E(ground) + the level in that supercell + the images' correction, or in a metal less the Fermi level in place of that correction. Softer PAW files move the zero of all levels, so a supercell's level differs from that in the crystal's own cell.

The depths come from the crystal's own cell, in r²SCAN at a cutoff of 500 eV, on the structure that r²SCAN+rVV10 relaxed. They are repeated in LAK, a meta-GGA of another design, for an error bar. A level includes exchange and correlation, and feels the potential over its own shell, so its shifts differ from shell to shell, and from those of the electrostatic potential at the core. The holes are made one at a time in supercells, in the same functional at 450 eV with the atoms held, and with softer PAW files for the atoms that only screen. They are made on sites that are picked to differ in depth and in neighbours, and each other site takes the screening of the one that is most like it in both.

Every energy with a hole holds a constant of that atom's PAW file, so the sums below aren't binding energies, and only their differences between crystals or sites have meaning. Each crystal's energies are counted from its own valence top, or from its Fermi level if it has no gap. A spectrometer counts from the Fermi level, whose place in a gap depends on the sample, so a measurement would shift all of one insulator's lines together, and their spacings are the safer test. Spin–orbit partners, multiplets and satellites aren't calculated.

Polymorph S12 has the space group C2 and 22 atoms in its cell.

For reference, CaV2O6, V2O5 and TiO2 are relaxed in the same way and put through the same calculation. They made up the lowest mixture of competing phases at 0 K in the learned potential of the structure search. DFT may favour another mixture, so a sample that split could hold other phases, with other spectra.

### CaTi2V4O15, polymorph S12

Within 0.02 Å its space group is C2, and its cell of 22 atoms has these vectors in Å, which fix x, y and z: a₁ = (0.0000, -5.3401, 0.0000); a₂ = (-7.5638, 2.6700, 0.0062); a₃ = (-2.8384, 2.6700, -7.7255). Each atom's number in VASP's tables for this cell (a supercell has its own), its site and its fractional coordinates are:

```
  1 O1    0.34197 0.79610 0.50381
  2 O2    0.07095 0.18630 0.05714
  3 O2    0.82751 0.81370 0.94286
  4 O3    0.21495 0.55726 0.82942
  5 O1    0.04206 0.20390 0.49619
  6 O4    0.51422 0.21394 0.42483
  7 O5    0.46690 0.50000 0.50000
  8 O3    0.82827 0.44274 0.17058
  9 O6    0.35858 0.95783 0.73549
 10 O6    0.66526 0.04217 0.26451
 11 O7    0.79616 0.25534 0.73871
 12 O8    0.29142 0.76463 0.17919
 13 O4    0.87544 0.78606 0.57517
 14 O7    0.80212 0.74466 0.26129
 15 O8    0.34760 0.23537 0.82081
 16 Ca1   0.61123 0.00000 0.00000
 17 Ti1   0.41838 0.24958 0.60236
 18 Ti1   0.56645 0.75042 0.39764
 19 V1    0.94068 0.69003 0.13975
 20 V2    0.20147 0.77563 0.66263
 21 V1    0.11090 0.30997 0.86025
 22 V2    0.76321 0.22437 0.33737
```

(This table is printed above, under “NMR shieldings of CaTi2V4O15, polymorph S12”.)

The ground state in r²SCAN, on a 5×3×3 mesh, where the highest filled level is at 0.9680 and the lowest empty one at 3.8504 eV. Its core levels, by atom, are:

```
       N       E                     dE             d eps       ncg     rms          rms(c)
DAV:  10    -0.259786191893E+03   -0.17031E-05   -0.26663E-05  5424   0.535E-02
   1 F= -.25978619E+03 E0= -.25978619E+03  d E =-.803292E-20

the core state eigenenergies are
   1-  1s   -516.1045
   2-  1s   -515.9936
   3-  1s   -515.9936
   4-  1s   -516.3350
   5-  1s   -516.1046
   6-  1s   -516.0838
   7-  1s   -515.8157
   8-  1s   -516.3350
   9-  1s   -515.9180
  10-  1s   -515.9180
  11-  1s   -516.0451
  12-  1s   -515.8878
  13-  1s   -516.0838
  14-  1s   -516.0451
  15-  1s   -515.8878
  16-  1s  -3979.4311  2s   -416.1575  2p   -336.9020
  17-  1s  -4906.7603  2s   -544.5748  2p   -452.4278
  18-  1s  -4906.7603  2s   -544.5748  2p   -452.4278
  19-  1s  -5404.5593  2s   -610.7982  2p   -511.9524
  20-  1s  -5404.7686  2s   -611.0561  2p   -512.2066
  21-  1s  -5404.5593  2s   -610.7983  2p   -511.9525
  22-  1s  -5404.7686  2s   -611.0561  2p   -512.2066
```

The ground state in LAK, on a 5×3×3 mesh, where the highest filled level is at 1.0628 and the lowest empty one at 4.0728 eV. Its core levels, by atom, are:

```
       N       E                     dE             d eps       ncg     rms          rms(c)
DAV:  11    -0.157064806370E+03   -0.12921E-06   -0.15113E-05  4760   0.413E-02
   1 F= -.15706481E+03 E0= -.15706481E+03  d E =-.426273E-17

the core state eigenenergies are
   1-  1s   -516.6899
   2-  1s   -516.6226
   3-  1s   -516.6111
   4-  1s   -516.9546
   5-  1s   -516.6927
   6-  1s   -516.6719
   7-  1s   -516.3866
   8-  1s   -516.9514
   9-  1s   -516.5009
  10-  1s   -516.5064
  11-  1s   -516.6223
  12-  1s   -516.4799
  13-  1s   -516.6721
  14-  1s   -516.6254
  15-  1s   -516.4774
  16-  1s  -3986.2030  2s   -419.3879  2p   -340.2815
  17-  1s  -4915.0065  2s   -548.4485  2p   -456.6474
  18-  1s  -4915.0060  2s   -548.4480  2p   -456.6469
  19-  1s  -5413.3430  2s   -614.8726  2p   -516.4609
  20-  1s  -5413.5502  2s   -615.1293  2p   -516.7146
  21-  1s  -5413.3426  2s   -614.8722  2p   -516.4606
  22-  1s  -5413.5499  2s   -615.1290  2p   -516.7142
```

A level's depth is the highest filled level less its own energy:

| Site | Shell | Depth in r²SCAN (eV) | Depth in LAK (eV) |
| --- | --- | --- | --- |
| O1 | 1s | 517.073 | 517.754 |
| O2 | 1s | 516.962 | 517.680 |
| O3 | 1s | 517.303 | 518.016 |
| O4 | 1s | 517.052 | 517.735 |
| O5 | 1s | 516.784 | 517.449 |
| O6 | 1s | 516.886 | 517.566 |
| O7 | 1s | 517.013 | 517.687 |
| O8 | 1s | 516.856 | 517.541 |
| Ca1 | 2p | 337.870 | 341.344 |
| Ti1 | 2p | 453.396 | 457.710 |
| V1 | 2p | 512.920 | 517.524 |
| V2 | 2p | 513.175 | 517.777 |

Its holes are made in a supercell of 66 atoms, in which a hole's images lie at least 9.1 Å away. The electron leaves the cell, whose charge a uniform background cancels.

The charge's images are screened by the electrons' permittivity, which r²SCAN gives, for independent particles and at zero frequency, as:

```
  frequency dependent      REAL DIELECTRIC FUNCTION (independent particle, no local field effects) density-density
     E(ev)        X           Y           Z
  ------------------------------------------------
    0.000000    5.033160    5.175033    4.916157
```

Only the diagonal is shown and used.

With it, Ewald's sum for a point charge in this supercell gives 0.416 eV, which the images have taken off the hole's energy and is added back.

A hole in O2's 1s shell, on a 2×2×2 mesh. The settings with the hole are below, and then the last cycles without it and with it.

```
ENCUT = 450
LREAL = Auto
NBANDS = 253
ISMEAR = 0
SIGMA = 0.03
METAGGA = R2SCAN
ICORELEVEL = 2
CLNT = 1
CLN = 1
CLL = 0
CLZ = 1
NELECT = 486.0

       N       E                     dE             d eps       ncg     rms          rms(c)
DAV:   9    -0.721989728897E+03    0.43236E-04   -0.20758E-03  5850   0.127E-01    0.887E-02
DAV:  10    -0.721989713049E+03    0.15848E-04   -0.57865E-04  4860   0.635E-02
   1 F= -.72198971E+03 E0= -.72198971E+03  d E =-.318187E-30
the core state eigenenergies are
   1-  1s   -517.7910

       N       E                     dE             d eps       ncg     rms          rms(c)
DAV:  15    -0.850141117476E+03   -0.35594E-03   -0.24482E-03  5550   0.128E-01    0.160E-01
DAV:  16    -0.850141168858E+03   -0.51383E-04   -0.44026E-04  4380   0.795E-02
   1 F= -.85014117E+03 E0= -.85014117E+03  d E =-.199646E-28
```

VASP's list of core levels for the supercell without the hole has it at -517.7910 eV. So the hole adds (-850.141) − (-721.990) + (-517.791) + 0.416 = -645.527 eV to the level's depth.

A hole in O3's 1s shell, on a 2×2×2 mesh. The settings with the hole are below, and then the last cycles without it and with it.

```
ENCUT = 450
LREAL = Auto
NBANDS = 253
ISMEAR = 0
SIGMA = 0.03
METAGGA = R2SCAN
ICORELEVEL = 2
CLNT = 1
CLN = 1
CLL = 0
CLZ = 1
NELECT = 486.0

       N       E                     dE             d eps       ncg     rms          rms(c)
DAV:  10    -0.721967506148E+03    0.13596E-05   -0.80080E-04  5145   0.752E-02    0.684E-02
DAV:  11    -0.721967464627E+03    0.41521E-04   -0.37107E-04  4215   0.568E-02
   1 F= -.72196746E+03 E0= -.72196746E+03  d E =-.257990E-11
the core state eigenenergies are
   1-  1s   -518.1304

       N       E                     dE             d eps       ncg     rms          rms(c)
DAV:  16    -0.849721623783E+03   -0.29701E-03   -0.13759E-03  5415   0.119E-01    0.914E-02
DAV:  17    -0.849721610976E+03    0.12807E-04   -0.45931E-04  4395   0.725E-02
   1 F= -.84972161E+03 E0= -.84972161E+03  d E =-.731846E-12
```

VASP's list of core levels for the supercell without the hole has it at -518.1304 eV. So the hole adds (-849.722) − (-721.967) + (-518.130) + 0.416 = -645.469 eV to the level's depth.

A hole in O4's 1s shell, on a 2×2×2 mesh. The settings with the hole are below, and then the last cycles without it and with it.

```
ENCUT = 450
LREAL = Auto
NBANDS = 253
ISMEAR = 0
SIGMA = 0.03
METAGGA = R2SCAN
ICORELEVEL = 2
CLNT = 1
CLN = 1
CLL = 0
CLZ = 1
NELECT = 486.0

       N       E                     dE             d eps       ncg     rms          rms(c)
DAV:  10    -0.721968564448E+03    0.25176E-05   -0.71922E-04  4980   0.717E-02    0.706E-02
DAV:  11    -0.721968516780E+03    0.47668E-04   -0.35734E-04  3990   0.539E-02
   1 F= -.72196852E+03 E0= -.72196852E+03  d E =-.215969E-26
the core state eigenenergies are
   1-  1s   -517.8858

       N       E                     dE             d eps       ncg     rms          rms(c)
DAV:  16    -0.850088247329E+03    0.89439E-06   -0.10825E-03  5940   0.965E-02    0.849E-02
DAV:  17    -0.850088258614E+03   -0.11286E-04   -0.31122E-04  3495   0.635E-02
   1 F= -.85008826E+03 E0= -.85008826E+03  d E =-.108462E-13
```

VASP's list of core levels for the supercell without the hole has it at -517.8858 eV. So the hole adds (-850.088) − (-721.969) + (-517.886) + 0.416 = -645.590 eV to the level's depth.

A hole in O5's 1s shell, on a 2×2×2 mesh. The settings with the hole are below, and then the last cycles without it and with it.

```
ENCUT = 450
LREAL = Auto
NBANDS = 253
ISMEAR = 0
SIGMA = 0.03
METAGGA = R2SCAN
ICORELEVEL = 2
CLNT = 1
CLN = 1
CLL = 0
CLZ = 1
NELECT = 486.0

       N       E                     dE             d eps       ncg     rms          rms(c)
DAV:   9    -0.721963626468E+03    0.70839E-04   -0.20910E-03  4410   0.129E-01    0.919E-02
DAV:  10    -0.721963597036E+03    0.29432E-04   -0.61595E-04  3690   0.667E-02
   1 F= -.72196360E+03 E0= -.72196360E+03  d E =-.235494E-26
the core state eigenenergies are
   1-  1s   -517.6310

       N       E                     dE             d eps       ncg     rms          rms(c)
DAV:  16    -0.850374219831E+03   -0.43510E-04   -0.68604E-04  3960   0.709E-02    0.748E-02
DAV:  17    -0.850374251171E+03   -0.31341E-04   -0.25740E-04  2640   0.478E-02
   1 F= -.85037425E+03 E0= -.85037425E+03  d E =-.652807E-29
```

VASP's list of core levels for the supercell without the hole has it at -517.6310 eV. So the hole adds (-850.374) − (-721.964) + (-517.631) + 0.416 = -645.626 eV to the level's depth.

A hole in O8's 1s shell, on a 2×2×2 mesh. The settings with the hole are below, and then the last cycles without it and with it.

```
ENCUT = 450
LREAL = Auto
NBANDS = 253
ISMEAR = 0
SIGMA = 0.03
METAGGA = R2SCAN
ICORELEVEL = 2
CLNT = 1
CLN = 1
CLL = 0
CLZ = 1
NELECT = 486.0

       N       E                     dE             d eps       ncg     rms          rms(c)
DAV:   9    -0.721966899417E+03    0.22845E-04   -0.20788E-03  5805   0.129E-01    0.911E-02
DAV:  10    -0.721966872324E+03    0.27093E-04   -0.58599E-04  4755   0.643E-02
   1 F= -.72196687E+03 E0= -.72196687E+03  d E =-.327110E-29
the core state eigenenergies are
   1-  1s   -517.6756

       N       E                     dE             d eps       ncg     rms          rms(c)
DAV:  17    -0.850131701334E+03   -0.10238E-03   -0.33024E-04  3900   0.518E-02    0.465E-02
DAV:  18    -0.850131733345E+03   -0.32011E-04   -0.50189E-05  2520   0.284E-02
   1 F= -.85013173E+03 E0= -.85013173E+03  d E =-.351317E-14
```

VASP's list of core levels for the supercell without the hole has it at -517.6756 eV. So the hole adds (-850.132) − (-721.967) + (-517.676) + 0.416 = -645.425 eV to the level's depth.

A hole in Ca1's 2p shell, on a 2×2×2 mesh. The settings with the hole are below, and then the last cycles without it and with it.

```
ENCUT = 450
LREAL = Auto
NBANDS = 254
ISMEAR = 0
SIGMA = 0.03
NELECT = 488.0
METAGGA = R2SCAN
ICORELEVEL = 2
CLNT = 2
CLN = 2
CLL = 1
CLZ = 1

       N       E                     dE             d eps       ncg     rms          rms(c)
DAV:   9    -0.726943225505E+03    0.51812E-04   -0.99161E-04  3880   0.112E-01    0.772E-02
DAV:  10    -0.726943201984E+03    0.23521E-04   -0.25556E-04  2496   0.560E-02
   1 F= -.72694320E+03 E0= -.72694320E+03  d E =-.958270E-12
the core state eigenenergies are
  46-  1s  -3980.9980  2s   -417.7427  2p   -338.4854

       N       E                     dE             d eps       ncg     rms          rms(c)
DAV:  15    -0.895031177530E+03    0.94700E-04   -0.16974E-03  4632   0.121E-01    0.149E-01
DAV:  16    -0.895031180637E+03   -0.31075E-05   -0.27496E-04  2560   0.547E-02
   1 F= -.89503118E+03 E0= -.89503118E+03  d E =-.175665E-31
```

VASP's list of core levels for the supercell without the hole has it at -338.4854 eV. So the hole adds (-895.031) − (-726.943) + (-338.485) + 0.416 = -506.158 eV to the level's depth.

A hole in Ti1's 2p shell, on a 2×2×2 mesh. The settings with the hole are below, and then the last cycles without it and with it.

```
ENCUT = 450
LREAL = Auto
NBANDS = 254
ISMEAR = 0
SIGMA = 0.03
NELECT = 488.0
METAGGA = R2SCAN
ICORELEVEL = 2
CLNT = 3
CLN = 2
CLL = 1
CLZ = 1

       N       E                     dE             d eps       ncg     rms          rms(c)
DAV:  10    -0.724378433919E+03    0.37491E-04   -0.10530E-03  4328   0.835E-02    0.376E-02
DAV:  11    -0.724378452815E+03   -0.18897E-04   -0.14277E-04  2588   0.598E-02
   1 F= -.72437845E+03 E0= -.72437845E+03  d E =-.250796E-34
the core state eigenenergies are
  49-  1s  -4908.3187  2s   -546.1580  2p   -454.0080

       N       E                     dE             d eps       ncg     rms          rms(c)
DAV:  16    -0.966412002142E+03   -0.83407E-04   -0.45672E-04  4026   0.822E-02    0.696E-02
DAV:  17    -0.966412032391E+03   -0.30248E-04   -0.49541E-04  4554   0.664E-02
   1 F= -.96641203E+03 E0= -.96641203E+03  d E =-.151182E-11
```

VASP's list of core levels for the supercell without the hole has it at -454.0080 eV. So the hole adds (-966.412) − (-724.378) + (-454.008) + 0.416 = -695.626 eV to the level's depth.

A hole in V1's 2p shell, on a 2×2×2 mesh. The settings with the hole are below, and then the last cycles without it and with it.

```
ENCUT = 450
LREAL = Auto
NBANDS = 254
ISMEAR = 0
SIGMA = 0.03
NELECT = 488.0
METAGGA = R2SCAN
ICORELEVEL = 2
CLNT = 4
CLN = 2
CLL = 1
CLZ = 1

       N       E                     dE             d eps       ncg     rms          rms(c)
DAV:   9    -0.724250754883E+03    0.36038E-04   -0.11560E-03  5532   0.122E-01    0.748E-02
DAV:  10    -0.724250733164E+03    0.21718E-04   -0.92305E-05  2386   0.647E-02
   1 F= -.72425073E+03 E0= -.72425073E+03  d E =-.437768E-15
the core state eigenenergies are
  55-  1s  -5406.1091  2s   -612.3707  2p   -513.5217

       N       E                     dE             d eps       ncg     rms          rms(c)
DAV:  16    -0.101063420247E+04   -0.76984E-04   -0.46163E-04  4490   0.105E-01    0.706E-02
DAV:  17    -0.101063425267E+04   -0.50201E-04   -0.87528E-05  2488   0.546E-02
   1 F= -.10106343E+04 E0= -.10106343E+04  d E =-.136111E-23
```

VASP's list of core levels for the supercell without the hole has it at -513.5217 eV. So the hole adds (-1010.634) − (-724.251) + (-513.522) + 0.416 = -799.489 eV to the level's depth.

A hole in V2's 2p shell, on a 2×2×2 mesh. The settings with the hole are below, and then the last cycles without it and with it.

```
ENCUT = 450
LREAL = Auto
NBANDS = 254
ISMEAR = 0
SIGMA = 0.03
NELECT = 488.0
METAGGA = R2SCAN
ICORELEVEL = 2
CLNT = 4
CLN = 2
CLL = 1
CLZ = 1

       N       E                     dE             d eps       ncg     rms          rms(c)
DAV:   9    -0.724249194135E+03    0.45460E-04   -0.18308E-03  6012   0.145E-01    0.787E-02
DAV:  10    -0.724249160921E+03    0.33214E-04   -0.11986E-04  2556   0.746E-02
   1 F= -.72424916E+03 E0= -.72424916E+03  d E =-.436835E-13
the core state eigenenergies are
  55-  1s  -5406.3160  2s   -612.6255  2p   -513.7729

       N       E                     dE             d eps       ncg     rms          rms(c)
DAV:  17    -0.101054455500E+04    0.23213E-03   -0.11122E-03  5530   0.186E-01    0.797E-02
DAV:  18    -0.101054452998E+04    0.25015E-04   -0.19141E-04  2848   0.726E-02
   1 F= -.10105445E+04 E0= -.10105445E+04  d E =-.257371E-26
```

VASP's list of core levels for the supercell without the hole has it at -513.7729 eV. So the hole adds (-1010.545) − (-724.249) + (-513.773) + 0.416 = -799.653 eV to the level's depth.

| Site | Depth (eV) | Hole taken from | What it adds (eV) | Sum (eV) |
| --- | --- | --- | --- | --- |
| O1 | 517.073 | O4 | -645.590 | -128.517 |
| O2 | 516.962 | O2 | -645.527 | -128.565 |
| O3 | 517.303 | O3 | -645.469 | -128.166 |
| O4 | 517.052 | O4 | -645.590 | -128.538 |
| O5 | 516.784 | O5 | -645.626 | -128.842 |
| O6 | 516.886 | O8 | -645.425 | -128.539 |
| O7 | 517.013 | O8 | -645.425 | -128.412 |
| O8 | 516.856 | O8 | -645.425 | -128.569 |
| Ca1 | 337.870 | Ca1 | -506.158 | -168.288 |
| Ti1 | 453.396 | Ti1 | -695.626 | -242.230 |
| V1 | 512.920 | V1 | -799.489 | -286.569 |
| V2 | 513.175 | V2 | -799.653 | -286.478 |

### CaV2O6, a competing phase

Within 0.02 Å its space group is C2/m, and its cell of 9 atoms has these vectors in Å, which fix x, y and z: a₁ = (0.0000, -3.6299, 0.0000); a₂ = (-4.8897, 1.8149, 0.0306); a₃ = (1.7818, 0.0000, -6.8586). Each atom's number in VASP's tables for this cell (a supercell has its own), its site and its fractional coordinates are:

```
  1 O1    0.25564 0.51128 0.89954
  2 O1    0.74436 0.48871 0.10046
  3 O2    0.64839 0.29679 0.61976
  4 O3    0.92687 0.85374 0.78503
  5 O2    0.35161 0.70321 0.38024
  6 O3    0.07313 0.14626 0.21497
  7 Ca1   0.00000 0.00000 0.50000
  8 V1    0.77299 0.54598 0.83241
  9 V1    0.22701 0.45402 0.16759
```

(This table is printed above, under “NMR shieldings of CaTi2V4O15, polymorph S12”.)

The ground state in r²SCAN, on a 7×5×4 mesh, where the highest filled level is at 1.6480 and the lowest empty one at 4.8243 eV. Its core levels, by atom, are:

```
       N       E                     dE             d eps       ncg     rms          rms(c)
DAV:  10    -0.105678227110E+03   -0.12215E-05   -0.16118E-06  5964   0.327E-02
   1 F= -.10567823E+03 E0= -.10567823E+03  d E =-.755992E-62

the core state eigenenergies are
   1-  1s   -515.2959
   2-  1s   -515.2959
   3-  1s   -515.1132
   4-  1s   -515.2328
   5-  1s   -515.1132
   6-  1s   -515.2328
   7-  1s  -3978.3566  2s   -415.1136  2p   -335.8551
   8-  1s  -5404.1102  2s   -610.3669  2p   -511.5204
   9-  1s  -5404.1102  2s   -610.3669  2p   -511.5204
```

The ground state in LAK, on a 7×5×4 mesh, where the highest filled level is at 1.7373 and the lowest empty one at 5.0318 eV. Its core levels, by atom, are:

```
       N       E                     dE             d eps       ncg     rms          rms(c)
DAV:  14    -0.631723210926E+02    0.16589E-06   -0.68836E-07  5900   0.211E-02
   1 F= -.63172321E+02 E0= -.63172321E+02  d E =-.275744E-51

the core state eigenenergies are
   1-  1s   -515.8404
   2-  1s   -515.8404
   3-  1s   -515.7074
   4-  1s   -515.8517
   5-  1s   -515.7074
   6-  1s   -515.8517
   7-  1s  -3985.0922  2s   -418.3073  2p   -339.1981
   8-  1s  -5412.9102  2s   -614.4484  2p   -516.0374
   9-  1s  -5412.9102  2s   -614.4484  2p   -516.0374
```

A level's depth is the highest filled level less its own energy:

| Site | Shell | Depth in r²SCAN (eV) | Depth in LAK (eV) |
| --- | --- | --- | --- |
| O1 | 1s | 516.944 | 517.578 |
| O2 | 1s | 516.761 | 517.445 |
| O3 | 1s | 516.881 | 517.589 |
| Ca1 | 2p | 337.503 | 340.935 |
| V1 | 2p | 513.168 | 517.775 |

Its holes are made in a supercell of 54 atoms, in which a hole's images lie at least 9.3 Å away. The electron leaves the cell, whose charge a uniform background cancels.

The charge's images are screened by the electrons' permittivity, which r²SCAN gives, for independent particles and at zero frequency, as:

```
  frequency dependent      REAL DIELECTRIC FUNCTION (independent particle, no local field effects) density-density
     E(ev)        X           Y           Z          XY          YZ          ZX
  --------------------------------------------------------------------------------------------------------------
    0.000000    5.083658    4.544794    4.579027   -0.000000   -0.000000    0.084981
```

With it, Ewald's sum for a point charge in this supercell gives 0.485 eV, which the images have taken off the hole's energy and is added back.

A hole in O1's 1s shell, on a 2×2×2 mesh. The settings with the hole are below, and then the last cycles without it and with it.

```
ENCUT = 450
LREAL = Auto
NBANDS = 207
ISMEAR = 0
SIGMA = 0.03
METAGGA = R2SCAN
ICORELEVEL = 2
CLNT = 1
CLN = 1
CLL = 0
CLZ = 1
NELECT = 396.0

       N       E                     dE             d eps       ncg     rms          rms(c)
DAV:   9    -0.576358088086E+03   -0.15534E-04   -0.13038E-03  4056   0.107E-01    0.406E-02
DAV:  10    -0.576358140686E+03   -0.52600E-04   -0.18984E-04  2576   0.551E-02
   1 F= -.57635814E+03 E0= -.57635814E+03  d E =-.444332E-22
the core state eigenenergies are
   1-  1s   -517.2853

       N       E                     dE             d eps       ncg     rms          rms(c)
DAV:  17    -0.704975280374E+03   -0.62183E-04   -0.58553E-04  4040   0.843E-02    0.701E-02
DAV:  18    -0.704975275581E+03    0.47930E-05   -0.59339E-05  1952   0.397E-02
   1 F= -.70497528E+03 E0= -.70497528E+03  d E =-.586000E-28
```

VASP's list of core levels for the supercell without the hole has it at -517.2853 eV. So the hole adds (-704.975) − (-576.358) + (-517.285) + 0.485 = -645.417 eV to the level's depth.

A hole in O2's 1s shell, on a 2×2×2 mesh. The settings with the hole are below, and then the last cycles without it and with it.

```
ENCUT = 450
LREAL = Auto
NBANDS = 207
ISMEAR = 0
SIGMA = 0.03
METAGGA = R2SCAN
ICORELEVEL = 2
CLNT = 1
CLN = 1
CLL = 0
CLZ = 1
NELECT = 396.0

       N       E                     dE             d eps       ncg     rms          rms(c)
DAV:   9    -0.576370254529E+03    0.94943E-04   -0.87140E-04  4456   0.125E-01    0.723E-02
DAV:  10    -0.576370239888E+03    0.14641E-04   -0.18828E-04  2776   0.529E-02
   1 F= -.57637024E+03 E0= -.57637024E+03  d E =-.423139E-21
the core state eigenenergies are
   1-  1s   -517.1089

       N       E                     dE             d eps       ncg     rms          rms(c)
DAV:  15    -0.705147798684E+03   -0.89427E-04   -0.74985E-04  4152   0.919E-02    0.152E-01
DAV:  16    -0.705147808545E+03   -0.98604E-05   -0.24419E-04  2816   0.678E-02
   1 F= -.70514781E+03 E0= -.70514781E+03  d E =-.173901E-29
```

VASP's list of core levels for the supercell without the hole has it at -517.1089 eV. So the hole adds (-705.148) − (-576.370) + (-517.109) + 0.485 = -645.401 eV to the level's depth.

A hole in O3's 1s shell, on a 2×2×2 mesh. The settings with the hole are below, and then the last cycles without it and with it.

```
ENCUT = 450
LREAL = Auto
NBANDS = 207
ISMEAR = 0
SIGMA = 0.03
METAGGA = R2SCAN
ICORELEVEL = 2
CLNT = 1
CLN = 1
CLL = 0
CLZ = 1
NELECT = 396.0

       N       E                     dE             d eps       ncg     rms          rms(c)
DAV:   8    -0.576383621664E+03    0.50592E-04   -0.43179E-03  4944   0.224E-01    0.876E-02
DAV:   9    -0.576383603901E+03    0.17763E-04   -0.29951E-04  3016   0.873E-02
   1 F= -.57638360E+03 E0= -.57638360E+03  d E =-.328402E-22
the core state eigenenergies are
   1-  1s   -517.2295

       N       E                     dE             d eps       ncg     rms          rms(c)
DAV:  17    -0.705142842715E+03   -0.10107E-03   -0.87362E-05  2208   0.428E-02    0.621E-02
DAV:  18    -0.705142836943E+03    0.57720E-05   -0.19966E-04  2648   0.592E-02
   1 F= -.70514284E+03 E0= -.70514284E+03  d E =-.118006E-30
```

VASP's list of core levels for the supercell without the hole has it at -517.2295 eV. So the hole adds (-705.143) − (-576.384) + (-517.230) + 0.485 = -645.503 eV to the level's depth.

A hole in Ca1's 2p shell, on a 2×2×2 mesh. The settings with the hole are below, and then the last cycles without it and with it.

```
ENCUT = 450
LREAL = Auto
NBANDS = 208
ISMEAR = 0
SIGMA = 0.03
NELECT = 398.0
METAGGA = R2SCAN
ICORELEVEL = 2
CLNT = 2
CLN = 2
CLL = 1
CLZ = 1

       N       E                     dE             d eps       ncg     rms          rms(c)
DAV:  10    -0.581344208329E+03    0.47869E-04   -0.55688E-04  3680   0.736E-02    0.493E-02
DAV:  11    -0.581344224729E+03   -0.16400E-04   -0.18326E-04  2544   0.535E-02
   1 F= -.58134422E+03 E0= -.58134422E+03  d E =-.663151E-22
the core state eigenenergies are
  37-  1s  -3980.1071  2s   -416.8837  2p   -337.6232

       N       E                     dE             d eps       ncg     rms          rms(c)
DAV:  17    -0.750216343747E+03    0.13318E-04   -0.54191E-04  4536   0.855E-02    0.869E-02
DAV:  18    -0.750216318620E+03    0.25126E-04   -0.22843E-04  3280   0.630E-02
   1 F= -.75021632E+03 E0= -.75021632E+03  d E =-.904412E-33
```

VASP's list of core levels for the supercell without the hole has it at -337.6232 eV. So the hole adds (-750.216) − (-581.344) + (-337.623) + 0.485 = -506.010 eV to the level's depth.

A hole in V1's 2p shell, on a 2×2×2 mesh. The settings with the hole are below, and then the last cycles without it and with it.

```
ENCUT = 450
LREAL = Auto
NBANDS = 208
ISMEAR = 0
SIGMA = 0.03
NELECT = 398.0
METAGGA = R2SCAN
ICORELEVEL = 2
CLNT = 3
CLN = 2
CLL = 1
CLZ = 1

       N       E                     dE             d eps       ncg     rms          rms(c)
DAV:  10    -0.578635565363E+03    0.88890E-04   -0.46437E-04  4096   0.102E-01    0.801E-02
DAV:  11    -0.578635530679E+03    0.34684E-04   -0.53732E-05  2032   0.536E-02
   1 F= -.57863553E+03 E0= -.57863553E+03  d E =-.198065E-17
the core state eigenenergies are
  43-  1s  -5405.8432  2s   -612.1244  2p   -513.2745

       N       E                     dE             d eps       ncg     rms          rms(c)
DAV:  32    -0.865374319651E+03    0.54937E-04   -0.10002E-04  1968   0.607E-02    0.218E-01
DAV:  33    -0.865374316363E+03    0.32876E-05   -0.36867E-05  1856   0.513E-02
   1 F= -.86537432E+03 E0= -.86537432E+03  d E =-.817634E-36
```

VASP's list of core levels for the supercell without the hole has it at -513.2745 eV. So the hole adds (-865.374) − (-578.636) + (-513.274) + 0.485 = -799.528 eV to the level's depth.

| Site | Depth (eV) | Hole taken from | What it adds (eV) | Sum (eV) |
| --- | --- | --- | --- | --- |
| O1 | 516.944 | O1 | -645.417 | -128.473 |
| O2 | 516.761 | O2 | -645.401 | -128.640 |
| O3 | 516.881 | O3 | -645.503 | -128.623 |
| Ca1 | 337.503 | Ca1 | -506.010 | -168.507 |
| V1 | 513.168 | V1 | -799.528 | -286.359 |

### V2O5, a competing phase

Within 0.02 Å its space group is Pmmn, and its cell of 14 atoms has these vectors in Å, which fix x, y and z: a₁ = (-3.5365, 0.0000, 0.0000); a₂ = (0.0000, 0.0000, -4.2264); a₃ = (0.0000, -11.5605, 0.0000). Each atom's number in VASP's tables for this cell (a supercell has its own), its site and its fractional coordinates are:

(This output is printed above, under “NMR shieldings of CaTi2V4O15, polymorph S12”.)

(This table is printed above, under “NMR shieldings of CaTi2V4O15, polymorph S12”.)

The ground state in r²SCAN, on a 7×6×2 mesh, where the highest filled level is at 1.5404 and the lowest empty one at 3.5925 eV. Its core levels, by atom, are:

```
       N       E                     dE             d eps       ncg     rms          rms(c)
DAV:  10    -0.159169078992E+03   -0.10221E-05   -0.17288E-06  3464   0.320E-02
   1 F= -.15916908E+03 E0= -.15916908E+03  d E =-.391097E-11

the core state eigenenergies are
   1-  1s   -515.9379
   2-  1s   -515.9379
   3-  1s   -515.9379
   4-  1s   -515.9379
   5-  1s   -515.5953
   6-  1s   -515.5953
   7-  1s   -515.5953
   8-  1s   -515.5953
   9-  1s   -515.6507
  10-  1s   -515.6507
  11-  1s  -5404.5628  2s   -610.8003  2p   -511.9556
  12-  1s  -5404.5628  2s   -610.8003  2p   -511.9556
  13-  1s  -5404.5628  2s   -610.8003  2p   -511.9556
  14-  1s  -5404.5628  2s   -610.8003  2p   -511.9556
```

The ground state in LAK, on a 7×6×2 mesh, where the highest filled level is at 1.6504 and the lowest empty one at 3.8311 eV. Its core levels, by atom, are:

```
       N       E                     dE             d eps       ncg     rms          rms(c)
DAV:  14    -0.948566376996E+02    0.21772E-05   -0.10951E-06  3456   0.248E-02
   1 F= -.94856638E+02 E0= -.94856638E+02  d E =-.568411E-33

the core state eigenenergies are
   1-  1s   -516.5353
   2-  1s   -516.5353
   3-  1s   -516.5353
   4-  1s   -516.5353
   5-  1s   -516.1208
   6-  1s   -516.1208
   7-  1s   -516.1208
   8-  1s   -516.1208
   9-  1s   -516.2076
  10-  1s   -516.2076
  11-  1s  -5413.3549  2s   -614.8731  2p   -516.4640
  12-  1s  -5413.3549  2s   -614.8731  2p   -516.4640
  13-  1s  -5413.3549  2s   -614.8731  2p   -516.4640
  14-  1s  -5413.3549  2s   -614.8731  2p   -516.4640
```

A level's depth is the highest filled level less its own energy:

| Site | Shell | Depth in r²SCAN (eV) | Depth in LAK (eV) |
| --- | --- | --- | --- |
| O1 | 1s | 517.478 | 518.186 |
| O2 | 1s | 517.136 | 517.771 |
| O3 | 1s | 517.191 | 517.858 |
| V1 | 2p | 513.496 | 518.114 |

Its holes are made in a supercell of 84 atoms, in which a hole's images lie at least 9.2 Å away. The electron leaves the cell, whose charge a uniform background cancels.

The charge's images are screened by the electrons' permittivity, which r²SCAN gives, for independent particles and at zero frequency, as:

```
  frequency dependent      REAL DIELECTRIC FUNCTION (independent particle, no local field effects) density-density
     E(ev)        X           Y           Z          XY          YZ          ZX
  --------------------------------------------------------------------------------------------------------------
    0.000000    5.836970    6.383520    6.139632    0.000000    0.000000    0.000000
```

With it, Ewald's sum for a point charge in this supercell gives 0.328 eV, which the images have taken off the hole's energy and is added back.

A hole in O1's 1s shell, on a 2×2×2 mesh. The settings with the hole are below, and then the last cycles without it and with it.

```
ENCUT = 450
LREAL = Auto
NBANDS = 325
ISMEAR = 0
SIGMA = 0.03
METAGGA = R2SCAN
ICORELEVEL = 2
CLNT = 1
CLN = 1
CLL = 0
CLZ = 1
NELECT = 624.0

       N       E                     dE             d eps       ncg     rms          rms(c)
DAV:  11    -0.899003568374E+03    0.77079E-04   -0.12038E-03  5688   0.783E-02    0.616E-02
DAV:  12    -0.899003525972E+03    0.42403E-04   -0.71184E-05  2744   0.331E-02
   1 F= -.89900353E+03 E0= -.89900353E+03  d E =-.212330E-34
the core state eigenenergies are
   1-  1s   -517.9549

       N       E                     dE             d eps       ncg     rms          rms(c)
DAV:  18    -0.102718117645E+04   -0.33634E-03   -0.53172E-03  6872   0.215E-01    0.213E-01
DAV:  19    -0.102718120647E+04   -0.30014E-04   -0.36857E-04  4560   0.582E-02
   1 F= -.10271812E+04 E0= -.10271812E+04  d E =-.148407E-13
```

VASP's list of core levels for the supercell without the hole has it at -517.9549 eV. So the hole adds (-1027.181) − (-899.004) + (-517.955) + 0.328 = -645.805 eV to the level's depth.

A hole in O2's 1s shell, on a 2×2×2 mesh. The settings with the hole are below, and then the last cycles without it and with it.

```
ENCUT = 450
LREAL = Auto
NBANDS = 325
ISMEAR = 0
SIGMA = 0.03
METAGGA = R2SCAN
ICORELEVEL = 2
CLNT = 1
CLN = 1
CLL = 0
CLZ = 1
NELECT = 624.0

       N       E                     dE             d eps       ncg     rms          rms(c)
DAV:  10    -0.898974012241E+03    0.10549E-03   -0.13807E-03  6328   0.115E-01    0.681E-02
DAV:  11    -0.898973949960E+03    0.62281E-04   -0.14241E-04  2896   0.437E-02
   1 F= -.89897395E+03 E0= -.89897395E+03  d E =-.373152E-33
the core state eigenenergies are
   1-  1s   -517.6041

       N       E                     dE             d eps       ncg     rms          rms(c)
DAV:  17    -0.102737777527E+04    0.31258E-04   -0.11606E-03  6336   0.689E-02    0.547E-02
DAV:  18    -0.102737776474E+04    0.10525E-04   -0.14937E-04  3160   0.395E-02
   1 F= -.10273778E+04 E0= -.10273778E+04  d E =-.210279E-19
```

VASP's list of core levels for the supercell without the hole has it at -517.6041 eV. So the hole adds (-1027.378) − (-898.974) + (-517.604) + 0.328 = -645.680 eV to the level's depth.

A hole in O3's 1s shell, on a 2×2×2 mesh. The settings with the hole are below, and then the last cycles without it and with it.

```
ENCUT = 450
LREAL = Auto
NBANDS = 325
ISMEAR = 0
SIGMA = 0.03
METAGGA = R2SCAN
ICORELEVEL = 2
CLNT = 1
CLN = 1
CLL = 0
CLZ = 1
NELECT = 624.0

       N       E                     dE             d eps       ncg     rms          rms(c)
DAV:  10    -0.898979058625E+03    0.95483E-04   -0.12700E-03  6336   0.113E-01    0.824E-02
DAV:  11    -0.898979013929E+03    0.44696E-04   -0.13556E-04  2792   0.419E-02
   1 F= -.89897901E+03 E0= -.89897901E+03  d E =-.103950E-31
the core state eigenenergies are
   1-  1s   -517.6682

       N       E                     dE             d eps       ncg     rms          rms(c)
DAV:  16    -0.102741914953E+04   -0.95392E-04   -0.24101E-03  6392   0.111E-01    0.107E-01
DAV:  17    -0.102741914077E+04    0.87620E-05   -0.41278E-04  4424   0.616E-02
   1 F= -.10274191E+04 E0= -.10274191E+04  d E =-.338081E-26
```

VASP's list of core levels for the supercell without the hole has it at -517.6682 eV. So the hole adds (-1027.419) − (-898.979) + (-517.668) + 0.328 = -645.780 eV to the level's depth.

A hole in V1's 2p shell, on a 2×2×2 mesh. The settings with the hole are below, and then the last cycles without it and with it.

```
ENCUT = 450
LREAL = Auto
NBANDS = 326
ISMEAR = 0
SIGMA = 0.03
NELECT = 626.0
METAGGA = R2SCAN
ICORELEVEL = 2
CLNT = 2
CLN = 2
CLL = 1
CLZ = 1

       N       E                     dE             d eps       ncg     rms          rms(c)
DAV:  10    -0.901263906643E+03    0.13980E-03   -0.11612E-03  7808   0.121E-01    0.866E-02
DAV:  11    -0.901263886285E+03    0.20358E-04   -0.37903E-04  4684   0.669E-02
   1 F= -.90126389E+03 E0= -.90126389E+03  d E =-.301485E-18
the core state eigenenergies are
  61-  1s  -5406.3190  2s   -612.5807  2p   -513.7327

       N       E                     dE             d eps       ncg     rms          rms(c)
DAV:  13    -0.118767659303E+04   -0.49065E-04   -0.17406E-03  8016   0.236E-01    0.157E-01
DAV:  14    -0.118767661426E+04   -0.21231E-04   -0.81007E-04  5934   0.138E-01
   1 F= -.11876766E+04 E0= -.11876766E+04  d E =-.288054E-22
```

VASP's list of core levels for the supercell without the hole has it at -513.7327 eV. So the hole adds (-1187.677) − (-901.264) + (-513.733) + 0.328 = -799.818 eV to the level's depth.

| Site | Depth (eV) | Hole taken from | What it adds (eV) | Sum (eV) |
| --- | --- | --- | --- | --- |
| O1 | 517.478 | O1 | -645.805 | -128.326 |
| O2 | 517.136 | O2 | -645.680 | -128.544 |
| O3 | 517.191 | O3 | -645.780 | -128.589 |
| V1 | 513.496 | V1 | -799.818 | -286.322 |

### TiO2, a competing phase

Within 0.02 Å its space group is Pbcn, and its cell of 12 atoms has these vectors in Å, which fix x, y and z: a₁ = (-4.5346, 0.0000, 0.0000); a₂ = (0.0000, 0.0000, -4.8853); a₃ = (0.0000, -5.4972, 0.0000). Each atom's number in VASP's tables for this cell (a supercell has its own), its site and its fractional coordinates are:

(This output is printed above, under “NMR shieldings of CaTi2V4O15, polymorph S12”.)

| Site | Atoms in the cell | Neighbours (within 1.2 times either atom's nearest, as they are or scaled by covalent radii, with no atom but hydrogen between; a cation among anions lists only those) |
| --- | --- | --- |
| O1 | 8 | 3 Ti at 1.87–2.09 Å |
| Ti1 | 4 | 6 O at 1.87–2.09 Å |

The ground state in r²SCAN, on a 5×5×4 mesh, where the highest filled level is at 5.1359 and the lowest empty one at 8.2227 eV. Its core levels, by atom, are:

```
       N       E                     dE             d eps       ncg     rms          rms(c)
DAV:   8    -0.148838465626E+03   -0.42768E-06   -0.82547E-06  3128   0.400E-02
   1 F= -.14883847E+03 E0= -.14883847E+03  d E =-.738460E-14

the core state eigenenergies are
   1-  1s   -511.7529
   2-  1s   -511.7529
   3-  1s   -511.7529
   4-  1s   -511.7529
   5-  1s   -511.7529
   6-  1s   -511.7529
   7-  1s   -511.7529
   8-  1s   -511.7529
   9-  1s  -4902.7022  2s   -540.4892  2p   -448.3443
  10-  1s  -4902.7022  2s   -540.4892  2p   -448.3443
  11-  1s  -4902.7022  2s   -540.4892  2p   -448.3443
  12-  1s  -4902.7022  2s   -540.4892  2p   -448.3443
```

The ground state in LAK, on a 5×5×4 mesh, where the highest filled level is at 5.3356 and the lowest empty one at 8.5530 eV. Its core levels, by atom, are:

```
       N       E                     dE             d eps       ncg     rms          rms(c)
DAV:   9    -0.925575517663E+02    0.19013E-05   -0.23746E-06  2720   0.388E-02
   1 F= -.92557552E+02 E0= -.92557552E+02  d E =-.101756E-55

the core state eigenenergies are
   1-  1s   -512.1719
   2-  1s   -512.1719
   3-  1s   -512.1719
   4-  1s   -512.1719
   5-  1s   -512.1719
   6-  1s   -512.1719
   7-  1s   -512.1719
   8-  1s   -512.1719
   9-  1s  -4910.8136  2s   -544.2310  2p   -452.4312
  10-  1s  -4910.8136  2s   -544.2310  2p   -452.4312
  11-  1s  -4910.8136  2s   -544.2310  2p   -452.4312
  12-  1s  -4910.8136  2s   -544.2310  2p   -452.4312
```

A level's depth is the highest filled level less its own energy:

| Site | Shell | Depth in r²SCAN (eV) | Depth in LAK (eV) |
| --- | --- | --- | --- |
| O1 | 1s | 516.889 | 517.508 |
| Ti1 | 2p | 453.480 | 457.767 |

Its holes are made in a supercell of 48 atoms, in which a hole's images lie at least 8.6 Å away. The electron leaves the cell, whose charge a uniform background cancels.

The charge's images are screened by the electrons' permittivity, which r²SCAN gives, for independent particles and at zero frequency, as:

```
  frequency dependent      REAL DIELECTRIC FUNCTION (independent particle, no local field effects) density-density
     E(ev)        X           Y           Z          XY          YZ          ZX
  --------------------------------------------------------------------------------------------------------------
    0.000000    7.266334    6.185552    6.934309    0.000000    0.000000    0.000000
```

With it, Ewald's sum for a point charge in this supercell gives 0.390 eV, which the images have taken off the hole's energy and is added back.

A hole in O1's 1s shell, on a 3×3×3 mesh. The settings with the hole are below, and then the last cycles without it and with it.

```
ENCUT = 450
LREAL = Auto
NBANDS = 184
ISMEAR = 0
SIGMA = 0.03
METAGGA = R2SCAN
ICORELEVEL = 2
CLNT = 1
CLN = 1
CLL = 0
CLZ = 1
NELECT = 352.0

       N       E                     dE             d eps       ncg     rms          rms(c)
DAV:   7    -0.556827746999E+03    0.17861E-03   -0.12023E-03  6616   0.136E-01    0.506E-02
DAV:   8    -0.556827722538E+03    0.24461E-04   -0.33247E-04  4776   0.678E-02
   1 F= -.55682772E+03 E0= -.55682772E+03  d E =-.225056E-25
the core state eigenenergies are
   1-  1s   -514.0029

       N       E                     dE             d eps       ncg     rms          rms(c)
DAV:  14    -0.688797750785E+03   -0.74308E-04   -0.13225E-03  5984   0.967E-02    0.533E-02
DAV:  15    -0.688797714697E+03    0.36088E-04   -0.16246E-04  3784   0.524E-02
   1 F= -.68879771E+03 E0= -.68879771E+03  d E =-.156365E-21
```

VASP's list of core levels for the supercell without the hole has it at -514.0029 eV. So the hole adds (-688.798) − (-556.828) + (-514.003) + 0.390 = -645.583 eV to the level's depth.

A hole in Ti1's 2p shell, on a 3×3×3 mesh. The settings with the hole are below, and then the last cycles without it and with it.

```
ENCUT = 450
LREAL = Auto
NBANDS = 185
ISMEAR = 0
SIGMA = 0.03
NELECT = 354.0
METAGGA = R2SCAN
ICORELEVEL = 2
CLNT = 2
CLN = 2
CLL = 1
CLZ = 1

       N       E                     dE             d eps       ncg     rms          rms(c)
DAV:   9    -0.559233096454E+03    0.81668E-04   -0.26211E-04  3440   0.804E-02    0.444E-02
DAV:  10    -0.559233070461E+03    0.25993E-04   -0.18308E-04  2760   0.721E-02
   1 F= -.55923307E+03 E0= -.55923307E+03  d E =-.683956E-41
the core state eigenenergies are
  33-  1s  -4904.6852  2s   -542.4964  2p   -450.3486

       N       E                     dE             d eps       ncg     rms          rms(c)
DAV:  14    -0.805055415696E+03   -0.69087E-04   -0.14709E-03  4640   0.116E-01    0.421E-02
DAV:  15    -0.805055413804E+03    0.18921E-05   -0.17827E-04  2936   0.697E-02
   1 F= -.80505541E+03 E0= -.80505541E+03  d E =-.197899E-15
```

VASP's list of core levels for the supercell without the hole has it at -450.3486 eV. So the hole adds (-805.055) − (-559.233) + (-450.349) + 0.390 = -695.781 eV to the level's depth.

| Site | Depth (eV) | Hole taken from | What it adds (eV) | Sum (eV) |
| --- | --- | --- | --- | --- |
| O1 | 516.889 | O1 | -645.583 | -128.695 |
| Ti1 | 453.480 | Ti1 | -695.781 | -242.301 |

### Shifts

The mean of O's sums in CaV2O6, weighted by atoms, is -128.579 eV. So O1's line lies at -128.517 − (-128.579) = +0.06 eV from it. The column without the hole is the same difference of the depths alone, and the error bar is how much that changes in LAK.

| Element | Reference | Mean of its sums (eV) |
| --- | --- | --- |
| O | CaV2O6 | -128.579 |
| Ca | CaV2O6 | -168.507 |
| Ti | TiO2 | -242.301 |
| V | CaV2O6 | -286.359 |

| Line | Phase | Site | Atoms | Reference | Shift (eV) | That shell's level, without the hole (eV) | Own hole |
| --- | --- | --- | --- | --- | --- | --- | --- |
| O 1s | S12 | O1 | 2 | CaV2O6 | +0.06 ± 0.01 | +0.21 | no |
| O 1s | S12 | O2 | 2 | CaV2O6 | +0.01 ± 0.04 | +0.10 | yes |
| O 1s | S12 | O3 | 2 | CaV2O6 | +0.41 ± 0.04 | +0.44 | yes |
| O 1s | S12 | O4 | 2 | CaV2O6 | +0.04 ± 0.01 | +0.19 | yes |
| O 1s | S12 | O5 | 1 | CaV2O6 | -0.26 ± 0.01 | -0.08 | yes |
| O 1s | S12 | O6 | 2 | CaV2O6 | +0.04 ± 0.01 | +0.02 | no |
| O 1s | S12 | O7 | 2 | CaV2O6 | +0.17 ± <0.01 | +0.15 | no |
| O 1s | S12 | O8 | 2 | CaV2O6 | +0.01 ± 0.01 | -0.01 | yes |
| O 1s | CaV2O6 | O1 | 2 | CaV2O6 | +0.11 ± 0.04 | +0.08 | yes |
| O 1s | CaV2O6 | O2 | 2 | CaV2O6 | -0.06 ± 0.01 | -0.10 | yes |
| O 1s | CaV2O6 | O3 | 2 | CaV2O6 | -0.04 ± 0.03 | +0.02 | yes |
| O 1s | V2O5 | O1 | 4 | CaV2O6 | +0.25 ± 0.03 | +0.62 | yes |
| O 1s | V2O5 | O2 | 4 | CaV2O6 | +0.03 ± 0.04 | +0.27 | yes |
| O 1s | V2O5 | O3 | 2 | CaV2O6 | -0.01 ± 0.01 | +0.33 | yes |
| O 1s | TiO2 | O1 | 8 | CaV2O6 | -0.12 ± 0.06 | +0.03 | yes |
| Ca 2p | S12 | Ca1 | 1 | CaV2O6 | +0.22 ± 0.04 | +0.37 | yes |
| Ti 2p | S12 | Ti1 | 2 | TiO2 | +0.07 ± 0.03 | -0.08 | yes |
| V 2p | S12 | V1 | 2 | CaV2O6 | -0.21 ± <0.01 | -0.25 | yes |
| V 2p | S12 | V2 | 2 | CaV2O6 | -0.12 ± <0.01 | +0.01 | yes |
| V 2p | V2O5 | V1 | 4 | CaV2O6 | +0.04 ± 0.01 | +0.33 | yes |

The spacing of two elements' lines needs no valence top, and no correction for images while both holes stay compact, so its change from a competing phase is the surer mark. Its error bar is how much the same change, taken from the depths alone, differs in LAK.

| Lines | Phase | Competing phase | Difference of the mean sums (eV) | The same in the competing phase (eV) | Change (eV) |
| --- | --- | --- | --- | --- | --- |
| Ca 2p − O 1s | S12 | CaV2O6 | -39.791 | -39.928 | +0.14 ± 0.03 |
| Ti 2p − O 1s | S12 | TiO2 | -113.733 | -113.607 | -0.13 ± 0.04 |
| V 2p − O 1s | S12 | CaV2O6 | -158.027 | -157.781 | -0.25 ± 0.02 |
| V 2p − O 1s | S12 | V2O5 | -158.027 | -157.855 | -0.17 ± 0.03 |
| V 2p − Ca 2p | S12 | CaV2O6 | -118.236 | -117.853 | -0.38 ± 0.05 |

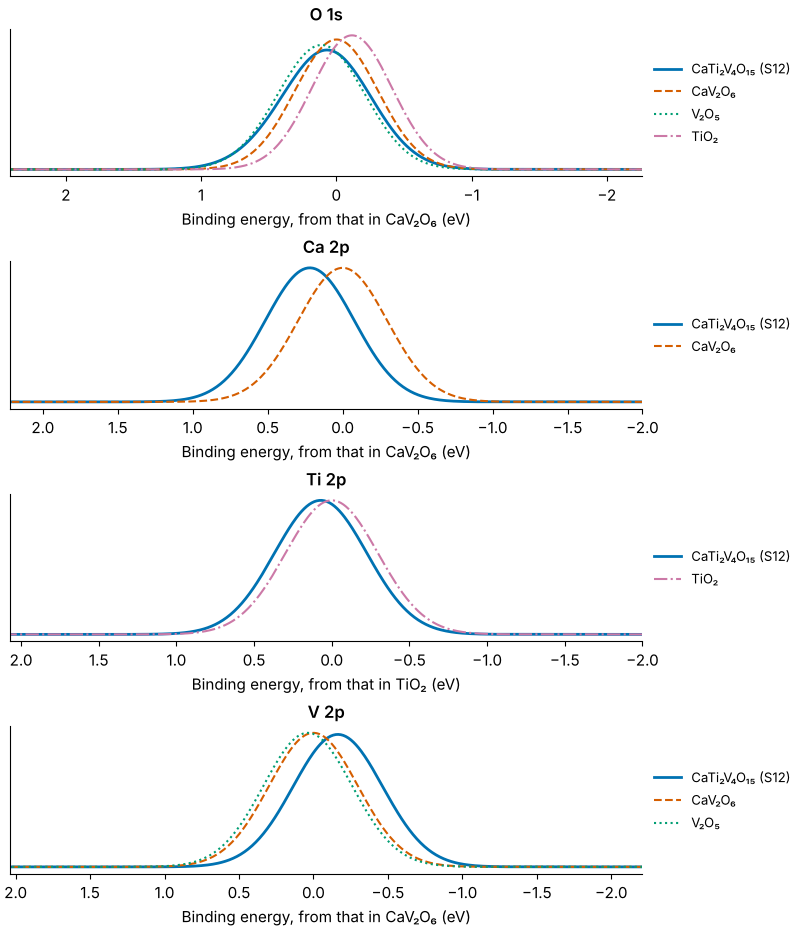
The core-level photoemission lines of CaTi2V4O15 (S12) and of its competing phases, with a core hole, in r²SCAN. Each crystal's energies are counted from its own valence top, or Fermi level if it has no gap, so unless both are metals, an offset between two crystals' lines includes the difference between those zeros. Each panel's zero is the mean line of the phase that its axis names. Lines are drawn 0.7 eV wide, without spin–orbit partners or satellites.

Each is the whole time from the start to the converged result. Like runs can differ several times over from one machine to another.

```
```

## Valence photoemission of CaTi2V4O15, polymorph S12

An X-ray ejects a valence electron from close to a nucleus, where its orbital is much as in the free atom. So the spectrum is the density of filled states, with each element's s, p, d and f parts weighted by that atomic shell's cross-section: I(E) = Σ (σ/s) × D(E), with s the share that is explained below. The weights fall at different rates as the photons harden, so two photon energies tell the orbitals apart.

The states are from r²SCAN, at a cutoff of 500 eV, on the structure that r²SCAN+rVV10 relaxed, and are repeated in LAK, a meta-GGA of another design, for an error bar. Their energies are Kohn–Sham levels, which put localised bands at too small a binding energy. Spin–orbit splitting, satellites, lifetimes and the angle of emission are left out. Spectra are broadened to 0.6 eV at half height.

A cross-section is for a whole electron, while D(E) counts only the part of each state that lies inside the atoms' spheres. So each cross-section is divided by the share of the free atom's orbital that lies inside the same sphere. That is rough where the share is small, as for a cation's empty outer shells.

Nothing bound by more than 34 eV is shown. That limit cuts through these bands, whose peaks may be missing or too low: Ti p in TiO2.

Polymorph S12 has the space group C2 and 22 atoms in its cell.

For reference, CaV2O6, V2O5 and TiO2 are relaxed in the same way and put through the same calculation. They made up the lowest mixture of competing phases at 0 K in the learned potential of the structure search. DFT may favour another mixture, so a sample that split could hold other phases, with other spectra.

The cross-sections are calculated for free atoms in their ground configurations, in the Hartree–Fock–Slater model, without relativity. For each electron of a shell l they are σ = (4π²αω/3)[l R(l − 1)² + (l + 1) R(l + 1)²]/(2l + 1), with R the radial dipole integral to the continuum. Each orbital is given the cross-section of the element's outermost shell of that kind. Where the filled s or p shell beneath is in the valence too, states within 6 eV of that deep band's peak are given the deep shell's cross-section instead. A d or f part with no such shell in the valence is mostly the neighbours' tails, and gets no weight.

| Shell | Level in the free atom (eV) | Barns per electron at 1.5 keV | Barns per electron at 6 keV | Radius set for the sphere (Å) | Share inside it |
| --- | --- | --- | --- | --- | --- |
| O 2s | -29.2 | 934 | 18.3 | 0.85 | 0.85 |
| O 2p | -14.2 | 63.5 | 0.31 | 0.85 | 0.778 |
| Ca 4p | -3.1 | 40.2 | 0.508 | 1.45 | 0.0626 |
| Ca 3p | -33.8 | 1120 | 13.9 | 1.45 | 0.99 |
| Ca 3d | -5.7 | 32.7 | 0.0921 | 1.45 | 0.853 |
| Ti 4s | -6.2 | 237 | 10.4 | 1.45 | 0.315 |
| Ti 4p | -3.4 | 58.3 | 0.831 | 1.45 | 0.104 |
| Ti 3p | -44.6 | 1800 | 25.2 | 1.45 | 0.997 |
| Ti 3d | -8.6 | 90.9 | 0.285 | 1.45 | 0.938 |
| V 4s | -6.6 | 262 | 11.9 | 1.45 | 0.361 |
| V 4p | -3.5 | 66.4 | 1 | 1.45 | 0.122 |
| V 3d | -9.8 | 137 | 0.454 | 1.45 | 0.957 |
| Ca 4s | -5.4 | 179 | 7.33 | 1.45 | 0.208 |

### CaTi2V4O15, polymorph S12

In r²SCAN, on a 6×4×4 mesh, the highest filled level is at 0.9854 eV. The settings and the last cycles are below, and then, as a sample of VASP's projections, those of the highest filled band at the first k-point. The atoms are 15 O, 1 Ca, 2 Ti, 4 V, in that order.

```
ENCUT = 500
ISMEAR = 0
SIGMA = 0.03
METAGGA = R2SCAN
LORBIT = 1
RWIGS = 0.85 1.45 1.45 1.45

       N       E                     dE             d eps       ncg     rms          rms(c)
DAV:   8    -0.259785167438E+03    0.13627E-05   -0.44563E-04 15488   0.232E-01    0.233E-02
DAV:   9    -0.259785168088E+03   -0.65041E-06   -0.93755E-05 11136   0.124E-01
   1 F= -.25978517E+03 E0= -.25978517E+03  d E =-.691925E-33

band    88 # energy    0.84814491 # occ.  2.00000000
ion      s     py     pz     px    dxy    dyz    dz2    dxz  x2-y2  fy3x2   fxyz   fyz2    fz3   fxz2   fzx2    fx3    tot
    1  0.000  0.030  0.009  0.006  0.000  0.000  0.000  0.000  0.000  0.000  0.000  0.000  0.000  0.000  0.000  0.000  0.045
    2  0.000  0.012  0.000  0.006  0.000  0.000  0.000  0.000  0.000  0.000  0.000  0.000  0.000  0.000  0.000  0.000  0.019
    3  0.000  0.012  0.000  0.006  0.000  0.000  0.000  0.000  0.000  0.000  0.000  0.000  0.000  0.000  0.000  0.000  0.019
    4  0.000  0.015  0.002  0.000  0.000  0.000  0.000  0.000  0.000  0.000  0.000  0.000  0.000  0.000  0.000  0.000  0.018
    5  0.000  0.030  0.009  0.006  0.000  0.000  0.000  0.000  0.000  0.000  0.000  0.000  0.000  0.000  0.000  0.000  0.045
    6  0.000  0.026  0.015  0.029  0.000  0.000  0.000  0.000  0.000  0.000  0.000  0.000  0.000  0.000  0.000  0.000  0.070
    7  0.000  0.000  0.016  0.000  0.000  0.000  0.000  0.000  0.000  0.000  0.000  0.000  0.000  0.000  0.000  0.000  0.017
    8  0.000  0.015  0.002  0.000  0.000  0.000  0.000  0.000  0.000  0.000  0.000  0.000  0.000  0.000  0.000  0.000  0.018
    9  0.000  0.097  0.000  0.002  0.000  0.000  0.000  0.000  0.000  0.000  0.000  0.000  0.000  0.000  0.000  0.000  0.100
   10  0.000  0.097  0.000  0.002  0.000  0.000  0.000  0.000  0.000  0.000  0.000  0.000  0.000  0.000  0.000  0.000  0.100
   11  0.000  0.002  0.004  0.023  0.000  0.000  0.000  0.000  0.000  0.000  0.000  0.000  0.000  0.000  0.000  0.000  0.029
   12  0.000  0.006  0.000  0.064  0.000  0.000  0.000  0.000  0.000  0.000  0.000  0.000  0.000  0.000  0.000  0.000  0.070
   13  0.000  0.026  0.015  0.029  0.000  0.000  0.000  0.000  0.000  0.000  0.000  0.000  0.000  0.000  0.000  0.000  0.070
   14  0.000  0.002  0.004  0.023  0.000  0.000  0.000  0.000  0.000  0.000  0.000  0.000  0.000  0.000  0.000  0.000  0.029
   15  0.000  0.006  0.000  0.064  0.000  0.000  0.000  0.000  0.000  0.000  0.000  0.000  0.000  0.000  0.000  0.000  0.070
   16  0.000  0.000  0.000  0.000  0.000  0.000  0.000  0.000  0.000  0.000  0.000  0.000  0.000  0.000  0.000  0.000  0.001
   17  0.001  0.000  0.000  0.000  0.000  0.001  0.000  0.000  0.000  0.000  0.000  0.000  0.001  0.000  0.000  0.001  0.006
   18  0.001  0.000  0.000  0.000  0.000  0.001  0.000  0.000  0.000  0.000  0.000  0.000  0.001  0.000  0.000  0.001  0.006
   19  0.000  0.003  0.000  0.000  0.000  0.000  0.001  0.002  0.000  0.005  0.000  0.000  0.000  0.001  0.000  0.000  0.014
   20  0.000  0.003  0.000  0.000  0.000  0.000  0.000  0.000  0.001  0.006  0.002  0.002  0.001  0.000  0.001  0.001  0.019
   21  0.000  0.003  0.000  0.000  0.000  0.000  0.001  0.002  0.000  0.005  0.000  0.000  0.000  0.001  0.000  0.000  0.014
   22  0.000  0.003  0.000  0.000  0.000  0.000  0.000  0.000  0.001  0.006  0.002  0.002  0.001  0.000  0.001  0.001  0.019
tot    0.004  0.390  0.079  0.262  0.002  0.002  0.004  0.004  0.003  0.022  0.005  0.004  0.004  0.003  0.003  0.005  0.796
```

In LAK, on a 6×4×4 mesh, the highest filled level is at 1.0800 eV. The settings and the last cycles are below, and then, as a sample of VASP's projections, those of the highest filled band at the first k-point. The atoms are 15 O, 1 Ca, 2 Ti, 4 V, in that order.

```
ENCUT = 500
ISMEAR = 0
SIGMA = 0.03
METAGGA = LAK
LORBIT = 1
RWIGS = 0.85 1.45 1.45 1.45

       N       E                     dE             d eps       ncg     rms          rms(c)
DAV:   9    -0.157063829605E+03   -0.88627E-04   -0.18078E-04 13848   0.135E-01    0.145E-02
DAV:  10    -0.157063827042E+03    0.25634E-05   -0.37055E-05  9016   0.872E-02
   1 F= -.15706383E+03 E0= -.15706383E+03  d E =-.323466E-32

band    88 # energy    0.94181998 # occ.  2.00000000
ion      s     py     pz     px    dxy    dyz    dz2    dxz  x2-y2  fy3x2   fxyz   fyz2    fz3   fxz2   fzx2    fx3    tot
    1  0.000  0.030  0.009  0.006  0.000  0.000  0.000  0.000  0.000  0.000  0.000  0.000  0.000  0.000  0.000  0.000  0.045
    2  0.000  0.013  0.000  0.006  0.000  0.000  0.000  0.000  0.000  0.000  0.000  0.000  0.000  0.000  0.000  0.000  0.019
    3  0.000  0.013  0.000  0.006  0.000  0.000  0.000  0.000  0.000  0.000  0.000  0.000  0.000  0.000  0.000  0.000  0.019
    4  0.000  0.015  0.002  0.000  0.000  0.000  0.000  0.000  0.000  0.000  0.000  0.000  0.000  0.000  0.000  0.000  0.017
    5  0.000  0.029  0.009  0.006  0.000  0.000  0.000  0.000  0.000  0.000  0.000  0.000  0.000  0.000  0.000  0.000  0.044
    6  0.000  0.025  0.014  0.029  0.000  0.000  0.000  0.000  0.000  0.000  0.000  0.000  0.000  0.000  0.000  0.000  0.069
    7  0.000  0.000  0.017  0.000  0.000  0.000  0.000  0.000  0.000  0.000  0.000  0.000  0.000  0.000  0.000  0.000  0.017
    8  0.000  0.015  0.002  0.000  0.000  0.000  0.000  0.000  0.000  0.000  0.000  0.000  0.000  0.000  0.000  0.000  0.017
    9  0.000  0.098  0.000  0.002  0.000  0.000  0.000  0.000  0.000  0.000  0.000  0.000  0.000  0.000  0.000  0.000  0.101
   10  0.000  0.098  0.000  0.002  0.000  0.000  0.000  0.000  0.000  0.000  0.000  0.000  0.000  0.000  0.000  0.000  0.100
   11  0.000  0.002  0.004  0.023  0.000  0.000  0.000  0.000  0.000  0.000  0.000  0.000  0.000  0.000  0.000  0.000  0.029
   12  0.000  0.006  0.000  0.064  0.000  0.000  0.000  0.000  0.000  0.000  0.000  0.000  0.000  0.000  0.000  0.000  0.070
   13  0.000  0.025  0.014  0.029  0.000  0.000  0.000  0.000  0.000  0.000  0.000  0.000  0.000  0.000  0.000  0.000  0.069
   14  0.000  0.002  0.004  0.023  0.000  0.000  0.000  0.000  0.000  0.000  0.000  0.000  0.000  0.000  0.000  0.000  0.029
   15  0.000  0.006  0.000  0.064  0.000  0.000  0.000  0.000  0.000  0.000  0.000  0.000  0.000  0.000  0.000  0.000  0.071
   16  0.000  0.000  0.000  0.000  0.000  0.000  0.000  0.000  0.000  0.000  0.000  0.000  0.000  0.000  0.000  0.000  0.001
   17  0.001  0.000  0.000  0.000  0.000  0.001  0.000  0.000  0.000  0.000  0.000  0.000  0.001  0.000  0.000  0.001  0.006
   18  0.001  0.000  0.000  0.000  0.000  0.001  0.000  0.000  0.000  0.000  0.000  0.000  0.001  0.000  0.000  0.001  0.006
   19  0.000  0.003  0.000  0.000  0.000  0.000  0.001  0.002  0.000  0.005  0.000  0.000  0.000  0.001  0.000  0.000  0.014
   20  0.000  0.003  0.000  0.000  0.000  0.000  0.000  0.000  0.001  0.006  0.002  0.002  0.001  0.000  0.001  0.001  0.019
   21  0.000  0.003  0.000  0.000  0.000  0.000  0.001  0.002  0.000  0.005  0.000  0.000  0.000  0.001  0.000  0.000  0.014
   22  0.000  0.003  0.000  0.000  0.000  0.000  0.000  0.000  0.001  0.006  0.002  0.002  0.001  0.000  0.001  0.001  0.019
tot    0.004  0.390  0.077  0.262  0.002  0.002  0.004  0.004  0.003  0.022  0.005  0.004  0.004  0.003  0.003  0.005  0.795
```

The filled states of r²SCAN, per eV and atom, summed from VASP's projections with a Gaussian of standard deviation 0.15 eV, and the two spectra in barns per eV and atom, are below. Rows with next to no filled states are left out.

| Binding energy (eV) | O s | O p | Ca p | Ca d | Ti s | Ti p | Ti d | Ti f | V s | V p | V d | V f | At 1.5 keV | At 6 keV |
| --- | --- | --- | --- | --- | --- | --- | --- | --- | --- | --- | --- | --- | --- | --- |
| -0.2 | 0.000 | 0.015 | 0.000 | 0.000 | 0.000 | 0.000 | 0.000 | 0.000 | 0.000 | 0.000 | 0.000 | 0.001 | 6.52 | 0.0449 |
| 0.0 | 0.000 | 0.137 | 0.000 | 0.000 | 0.000 | 0.000 | 0.001 | 0.001 | 0.000 | 0.002 | 0.002 | 0.007 | 19.5 | 0.14 |
| 0.2 | 0.001 | 0.405 | 0.000 | 0.001 | 0.000 | 0.001 | 0.004 | 0.005 | 0.001 | 0.005 | 0.009 | 0.022 | 39.9 | 0.3 |
| 0.4 | 0.002 | 0.616 | 0.001 | 0.003 | 0.001 | 0.003 | 0.007 | 0.009 | 0.002 | 0.010 | 0.018 | 0.034 | 60.3 | 0.477 |
| 0.6 | 0.002 | 0.694 | 0.001 | 0.005 | 0.001 | 0.004 | 0.010 | 0.011 | 0.003 | 0.017 | 0.025 | 0.038 | 73.3 | 0.613 |
| 0.8 | 0.003 | 0.638 | 0.001 | 0.004 | 0.001 | 0.004 | 0.013 | 0.010 | 0.003 | 0.024 | 0.027 | 0.032 | 77.7 | 0.694 |
| 1.0 | 0.003 | 0.540 | 0.001 | 0.003 | 0.001 | 0.004 | 0.017 | 0.009 | 0.003 | 0.031 | 0.031 | 0.021 | 78.3 | 0.751 |
| 1.2 | 0.003 | 0.499 | 0.001 | 0.003 | 0.001 | 0.004 | 0.022 | 0.008 | 0.004 | 0.036 | 0.039 | 0.016 | 80.4 | 0.83 |
| 1.4 | 0.003 | 0.486 | 0.001 | 0.002 | 0.001 | 0.005 | 0.024 | 0.007 | 0.006 | 0.041 | 0.049 | 0.012 | 86 | 0.956 |
| 1.6 | 0.004 | 0.513 | 0.001 | 0.002 | 0.001 | 0.007 | 0.024 | 0.008 | 0.009 | 0.046 | 0.063 | 0.011 | 93.5 | 1.12 |
| 1.8 | 0.004 | 0.518 | 0.001 | 0.003 | 0.002 | 0.010 | 0.026 | 0.008 | 0.014 | 0.043 | 0.080 | 0.011 | 99.1 | 1.27 |
| 2.0 | 0.005 | 0.483 | 0.001 | 0.003 | 0.002 | 0.011 | 0.027 | 0.007 | 0.020 | 0.034 | 0.095 | 0.011 | 102 | 1.4 |
| 2.2 | 0.004 | 0.459 | 0.001 | 0.003 | 0.001 | 0.011 | 0.027 | 0.006 | 0.023 | 0.029 | 0.110 | 0.011 | 104 | 1.48 |
| 2.4 | 0.004 | 0.471 | 0.002 | 0.003 | 0.002 | 0.014 | 0.027 | 0.007 | 0.023 | 0.027 | 0.135 | 0.011 | 110 | 1.55 |
| 2.6 | 0.004 | 0.516 | 0.002 | 0.004 | 0.003 | 0.020 | 0.031 | 0.008 | 0.023 | 0.027 | 0.172 | 0.011 | 117 | 1.6 |
| 2.8 | 0.004 | 0.517 | 0.002 | 0.004 | 0.004 | 0.021 | 0.029 | 0.008 | 0.021 | 0.026 | 0.194 | 0.011 | 118 | 1.59 |
| 3.0 | 0.003 | 0.481 | 0.003 | 0.004 | 0.005 | 0.018 | 0.025 | 0.006 | 0.020 | 0.020 | 0.201 | 0.010 | 112 | 1.49 |
| 3.2 | 0.002 | 0.389 | 0.002 | 0.003 | 0.005 | 0.016 | 0.025 | 0.004 | 0.015 | 0.014 | 0.168 | 0.008 | 105 | 1.38 |
| 3.4 | 0.002 | 0.427 | 0.002 | 0.002 | 0.004 | 0.021 | 0.038 | 0.003 | 0.017 | 0.013 | 0.182 | 0.009 | 108 | 1.42 |
| 3.6 | 0.001 | 0.509 | 0.003 | 0.002 | 0.005 | 0.024 | 0.058 | 0.003 | 0.023 | 0.015 | 0.217 | 0.012 | 118 | 1.6 |
| 3.8 | 0.001 | 0.451 | 0.002 | 0.002 | 0.007 | 0.015 | 0.074 | 0.002 | 0.024 | 0.016 | 0.195 | 0.013 | 133 | 1.9 |
| 4.0 | 0.001 | 0.584 | 0.001 | 0.001 | 0.013 | 0.011 | 0.127 | 0.002 | 0.034 | 0.033 | 0.292 | 0.021 | 153 | 2.27 |
| 4.2 | 0.001 | 0.659 | 0.001 | 0.001 | 0.025 | 0.008 | 0.138 | 0.002 | 0.033 | 0.041 | 0.365 | 0.025 | 151 | 2.34 |
| 4.4 | 0.000 | 0.377 | 0.001 | 0.001 | 0.030 | 0.003 | 0.064 | 0.001 | 0.016 | 0.023 | 0.210 | 0.014 | 108 | 1.76 |
| 4.6 | 0.000 | 0.075 | 0.000 | 0.000 | 0.008 | 0.001 | 0.010 | 0.000 | 0.003 | 0.005 | 0.042 | 0.003 | 50.3 | 0.868 |
| 4.8 | 0.000 | 0.003 | 0.000 | 0.000 | 0.000 | 0.000 | 0.000 | 0.000 | 0.000 | 0.000 | 0.002 | 0.000 | 14.4 | 0.26 |
| 16.2 | 0.012 | 0.000 | 0.001 | 0.000 | 0.000 | 0.000 | 0.000 | 0.000 | 0.000 | 0.001 | 0.002 | 0.000 | 93.2 | 1.78 |
| 16.4 | 0.160 | 0.001 | 0.009 | 0.000 | 0.000 | 0.001 | 0.000 | 0.000 | 0.004 | 0.017 | 0.022 | 0.006 | 274 | 5.24 |
| 16.6 | 0.457 | 0.003 | 0.024 | 0.001 | 0.001 | 0.009 | 0.003 | 0.003 | 0.011 | 0.045 | 0.057 | 0.014 | 538 | 10.3 |
| 16.8 | 0.630 | 0.002 | 0.027 | 0.001 | 0.002 | 0.024 | 0.011 | 0.009 | 0.008 | 0.049 | 0.061 | 0.014 | 815 | 15.6 |
| 17.0 | 0.977 | 0.002 | 0.028 | 0.001 | 0.003 | 0.030 | 0.026 | 0.011 | 0.014 | 0.073 | 0.088 | 0.021 | 1010 | 19.6 |
| 17.2 | 0.965 | 0.002 | 0.017 | 0.001 | 0.004 | 0.019 | 0.035 | 0.007 | 0.024 | 0.070 | 0.084 | 0.024 | 1010 | 19.7 |
| 17.4 | 0.615 | 0.001 | 0.013 | 0.000 | 0.009 | 0.007 | 0.018 | 0.003 | 0.025 | 0.042 | 0.049 | 0.019 | 829 | 16.5 |
| 17.6 | 0.507 | 0.001 | 0.013 | 0.000 | 0.012 | 0.003 | 0.006 | 0.001 | 0.037 | 0.028 | 0.033 | 0.022 | 630 | 12.9 |
| 17.8 | 0.390 | 0.001 | 0.008 | 0.000 | 0.009 | 0.002 | 0.003 | 0.001 | 0.043 | 0.014 | 0.017 | 0.021 | 439 | 9.17 |
| 18.0 | 0.148 | 0.000 | 0.003 | 0.000 | 0.005 | 0.001 | 0.001 | 0.000 | 0.018 | 0.003 | 0.004 | 0.009 | 239 | 5.08 |
| 18.2 | 0.025 | 0.000 | 0.000 | 0.000 | 0.001 | 0.000 | 0.000 | 0.000 | 0.003 | 0.000 | 0.000 | 0.001 | 89.7 | 1.93 |
| 18.4 | 0.001 | 0.000 | 0.000 | 0.000 | 0.000 | 0.000 | 0.000 | 0.000 | 0.000 | 0.000 | 0.000 | 0.000 | 22.1 | 0.479 |
| 19.0 | 0.001 | 0.000 | 0.020 | 0.000 | 0.000 | 0.000 | 0.000 | 0.000 | 0.000 | 0.000 | 0.000 | 0.000 | 124 | 1.61 |
| 19.2 | 0.017 | 0.000 | 0.243 | 0.000 | 0.000 | 0.000 | 0.000 | 0.000 | 0.001 | 0.001 | 0.001 | 0.000 | 310 | 4.04 |
| 19.4 | 0.045 | 0.001 | 0.567 | 0.000 | 0.001 | 0.001 | 0.000 | 0.000 | 0.003 | 0.003 | 0.002 | 0.001 | 433 | 5.66 |
| 19.6 | 0.028 | 0.001 | 0.293 | 0.000 | 0.001 | 0.000 | 0.000 | 0.000 | 0.001 | 0.001 | 0.001 | 0.001 | 338 | 4.43 |
| 19.8 | 0.004 | 0.000 | 0.035 | 0.000 | 0.000 | 0.000 | 0.000 | 0.000 | 0.000 | 0.000 | 0.000 | 0.000 | 148 | 1.95 |
| 20.0 | 0.000 | 0.000 | 0.001 | 0.000 | 0.000 | 0.000 | 0.000 | 0.000 | 0.000 | 0.000 | 0.000 | 0.000 | 36.6 | 0.483 |
| 33.2 | 0.000 | 0.000 | 0.000 | 0.000 | 0.000 | 0.005 | 0.000 | 0.000 | 0.000 | 0.000 | 0.000 | 0.000 | 205 | 2.87 |
| 33.4 | 0.001 | 0.001 | 0.000 | 0.000 | 0.000 | 0.177 | 0.000 | 0.000 | 0.000 | 0.000 | 0.000 | 0.000 | 709 | 9.95 |
| 33.6 | 0.007 | 0.004 | 0.000 | 0.000 | 0.000 | 1.051 | 0.000 | 0.000 | 0.000 | 0.000 | 0.000 | 0.000 | 1350 | 18.9 |
| 33.8 | 0.009 | 0.004 | 0.000 | 0.000 | 0.000 | 1.141 | 0.000 | 0.000 | 0.000 | 0.000 | 0.000 | 0.000 | 1470 | 20.6 |
| 34.0 | 0.002 | 0.001 | 0.000 | 0.000 | 0.000 | 0.239 | 0.000 | 0.000 | 0.000 | 0.000 | 0.000 | 0.000 | 1210 | 17 |

The peaks at 1.5 keV are below. A peak's place in LAK is the energy that has the same share of the electrons above it.

| Phase | Binding energy (eV) | In LAK (eV) | Height (b/eV per atom) | Made of |
| --- | --- | --- | --- | --- |
| S12 | 2.7 ± <0.1 | 2.7 | 118 | O p 35%, V d 21%, V s 13%, V p 12% |
| S12 | 4.1 ± <0.1 | 4.1 | 157 | O p 29%, V d 26%, V s 13%, V p 11% |
| S12 | 17.1 ± 0.6 | 17.7 | 1040 | O s 90% |
| S12 | 19.4 ± 0.3 | 19.7 | 433 | Ca p 92% |
| S12 | 33.7 | none | 1500 | Ti p 100% |

### CaV2O6, a competing phase

In r²SCAN, on a 8×6×4 mesh, the highest filled level is at 1.6635 eV. The settings and the last cycles are below, and then, as a sample of VASP's projections, those of the highest filled band at the first k-point. The atoms are 6 O, 1 Ca, 2 V, in that order.

```
ENCUT = 500
ISMEAR = 0
SIGMA = 0.03
METAGGA = R2SCAN
LORBIT = 1
RWIGS = 0.85 1.45 1.45

       N       E                     dE             d eps       ncg     rms          rms(c)
DAV:   9    -0.105677599070E+03    0.13076E-04   -0.15957E-05  7844   0.126E-01    0.448E-03
DAV:  10    -0.105677602168E+03   -0.30978E-05   -0.67234E-06  7812   0.584E-02
   1 F= -.10567760E+03 E0= -.10567760E+03  d E =-.286446E-24

band    36 # energy    1.33456879 # occ.  2.00000000
ion      s     py     pz     px    dxy    dyz    dz2    dxz  x2-y2  fy3x2   fxyz   fyz2    fz3   fxz2   fzx2    fx3    tot
    1  0.000  0.000  0.019  0.013  0.000  0.000  0.000  0.000  0.000  0.000  0.000  0.000  0.000  0.000  0.000  0.000  0.031
    2  0.000  0.000  0.019  0.013  0.000  0.000  0.000  0.000  0.000  0.000  0.000  0.000  0.000  0.000  0.000  0.000  0.031
    3  0.000  0.000  0.046  0.100  0.000  0.000  0.000  0.000  0.000  0.000  0.000  0.000  0.000  0.000  0.000  0.000  0.147
    4  0.001  0.000  0.155  0.010  0.000  0.000  0.000  0.000  0.000  0.000  0.000  0.000  0.000  0.000  0.000  0.000  0.166
    5  0.000  0.000  0.046  0.100  0.000  0.000  0.000  0.000  0.000  0.000  0.000  0.000  0.000  0.000  0.000  0.000  0.147
    6  0.001  0.000  0.155  0.010  0.000  0.000  0.000  0.000  0.000  0.000  0.000  0.000  0.000  0.000  0.000  0.000  0.166
    7  0.000  0.000  0.010  0.005  0.000  0.000  0.000  0.000  0.000  0.000  0.000  0.000  0.001  0.000  0.000  0.000  0.017
    8  0.000  0.000  0.002  0.001  0.000  0.000  0.000  0.002  0.001  0.000  0.000  0.000  0.007  0.002  0.014  0.003  0.032
    9  0.000  0.000  0.002  0.001  0.000  0.000  0.000  0.002  0.001  0.000  0.000  0.000  0.007  0.002  0.014  0.003  0.032
tot    0.003  0.000  0.454  0.251  0.000  0.000  0.001  0.004  0.002  0.000  0.000  0.000  0.015  0.005  0.028  0.007  0.769
```

In LAK, on a 8×6×4 mesh, the highest filled level is at 1.7532 eV. The settings and the last cycles are below, and then, as a sample of VASP's projections, those of the highest filled band at the first k-point. The atoms are 6 O, 1 Ca, 2 V, in that order.

```
ENCUT = 500
ISMEAR = 0
SIGMA = 0.03
METAGGA = LAK
LORBIT = 1
RWIGS = 0.85 1.45 1.45

       N       E                     dE             d eps       ncg     rms          rms(c)
DAV:  10    -0.631717132308E+02   -0.33581E-04   -0.96365E-06  7812   0.800E-02    0.468E-03
DAV:  11    -0.631717204185E+02   -0.71877E-05   -0.79983E-06  7812   0.530E-02
   1 F= -.63171720E+02 E0= -.63171720E+02  d E =-.568176E-21

band    36 # energy    1.41675754 # occ.  2.00000000
ion      s     py     pz     px    dxy    dyz    dz2    dxz  x2-y2  fy3x2   fxyz   fyz2    fz3   fxz2   fzx2    fx3    tot
    1  0.000  0.000  0.018  0.013  0.000  0.000  0.000  0.000  0.000  0.000  0.000  0.000  0.000  0.000  0.000  0.000  0.031
    2  0.000  0.000  0.018  0.013  0.000  0.000  0.000  0.000  0.000  0.000  0.000  0.000  0.000  0.000  0.000  0.000  0.031
    3  0.000  0.000  0.046  0.101  0.000  0.000  0.000  0.000  0.000  0.000  0.000  0.000  0.000  0.000  0.000  0.000  0.148
    4  0.001  0.000  0.153  0.009  0.000  0.000  0.000  0.000  0.000  0.000  0.000  0.000  0.000  0.000  0.000  0.000  0.164
    5  0.000  0.000  0.046  0.101  0.000  0.000  0.000  0.000  0.000  0.000  0.000  0.000  0.000  0.000  0.000  0.000  0.148
    6  0.001  0.000  0.153  0.009  0.000  0.000  0.000  0.000  0.000  0.000  0.000  0.000  0.000  0.000  0.000  0.000  0.164
    7  0.000  0.000  0.010  0.005  0.000  0.000  0.000  0.000  0.000  0.000  0.000  0.000  0.001  0.000  0.000  0.000  0.017
    8  0.000  0.000  0.002  0.001  0.000  0.000  0.000  0.002  0.001  0.000  0.000  0.000  0.007  0.002  0.014  0.003  0.032
    9  0.000  0.000  0.002  0.001  0.000  0.000  0.000  0.002  0.001  0.000  0.000  0.000  0.007  0.002  0.014  0.003  0.032
tot    0.002  0.000  0.450  0.253  0.000  0.000  0.001  0.003  0.002  0.000  0.000  0.000  0.015  0.005  0.028  0.007  0.767
```

The filled states of r²SCAN, per eV and atom, summed from VASP's projections with a Gaussian of standard deviation 0.15 eV, and the two spectra in barns per eV and atom, are below. Rows with next to no filled states are left out.

| Binding energy (eV) | O s | O p | Ca s | Ca p | Ca d | V s | V p | V d | V f | At 1.5 keV | At 6 keV |
| --- | --- | --- | --- | --- | --- | --- | --- | --- | --- | --- | --- |
| -0.4 | 0.000 | 0.001 | 0.000 | 0.000 | 0.000 | 0.000 | 0.000 | 0.000 | 0.000 | 2.5 | 0.018 |
| -0.2 | 0.000 | 0.026 | 0.000 | 0.000 | 0.000 | 0.000 | 0.000 | 0.000 | 0.002 | 11.5 | 0.0832 |
| 0.0 | 0.000 | 0.249 | 0.000 | 0.001 | 0.002 | 0.000 | 0.004 | 0.003 | 0.015 | 31.9 | 0.235 |
| 0.2 | 0.001 | 0.666 | 0.001 | 0.004 | 0.004 | 0.001 | 0.011 | 0.011 | 0.042 | 57.1 | 0.436 |
| 0.4 | 0.001 | 0.759 | 0.002 | 0.004 | 0.006 | 0.001 | 0.021 | 0.019 | 0.050 | 72.8 | 0.594 |
| 0.6 | 0.001 | 0.593 | 0.001 | 0.003 | 0.007 | 0.002 | 0.029 | 0.024 | 0.038 | 77.7 | 0.705 |
| 0.8 | 0.002 | 0.539 | 0.001 | 0.003 | 0.006 | 0.004 | 0.039 | 0.031 | 0.030 | 81.8 | 0.843 |
| 1.0 | 0.003 | 0.562 | 0.001 | 0.003 | 0.006 | 0.008 | 0.053 | 0.043 | 0.027 | 88 | 1.01 |
| 1.2 | 0.003 | 0.511 | 0.001 | 0.003 | 0.005 | 0.011 | 0.056 | 0.050 | 0.021 | 91.5 | 1.12 |
| 1.4 | 0.002 | 0.472 | 0.001 | 0.003 | 0.005 | 0.011 | 0.053 | 0.069 | 0.018 | 93.2 | 1.22 |
| 1.6 | 0.003 | 0.433 | 0.001 | 0.004 | 0.005 | 0.016 | 0.037 | 0.099 | 0.018 | 101 | 1.47 |
| 1.8 | 0.005 | 0.562 | 0.002 | 0.006 | 0.009 | 0.038 | 0.036 | 0.144 | 0.023 | 116 | 1.87 |
| 2.0 | 0.007 | 0.580 | 0.002 | 0.006 | 0.011 | 0.048 | 0.037 | 0.151 | 0.022 | 122 | 2.04 |
| 2.2 | 0.005 | 0.449 | 0.001 | 0.004 | 0.009 | 0.030 | 0.035 | 0.142 | 0.015 | 118 | 1.85 |
| 2.4 | 0.005 | 0.455 | 0.001 | 0.004 | 0.009 | 0.023 | 0.034 | 0.193 | 0.014 | 119 | 1.66 |
| 2.6 | 0.006 | 0.552 | 0.001 | 0.006 | 0.013 | 0.025 | 0.032 | 0.283 | 0.016 | 130 | 1.67 |
| 2.8 | 0.006 | 0.602 | 0.002 | 0.008 | 0.017 | 0.027 | 0.033 | 0.320 | 0.017 | 140 | 1.73 |
| 3.0 | 0.005 | 0.611 | 0.004 | 0.009 | 0.017 | 0.025 | 0.031 | 0.336 | 0.016 | 139 | 1.64 |
| 3.2 | 0.003 | 0.556 | 0.006 | 0.007 | 0.011 | 0.016 | 0.023 | 0.333 | 0.014 | 122 | 1.35 |
| 3.4 | 0.002 | 0.405 | 0.005 | 0.004 | 0.006 | 0.008 | 0.011 | 0.268 | 0.010 | 95.1 | 0.961 |
| 3.6 | 0.001 | 0.273 | 0.003 | 0.002 | 0.003 | 0.004 | 0.006 | 0.190 | 0.006 | 70.1 | 0.666 |
| 3.8 | 0.001 | 0.223 | 0.002 | 0.002 | 0.001 | 0.004 | 0.009 | 0.139 | 0.005 | 55.7 | 0.547 |
| 4.0 | 0.002 | 0.213 | 0.002 | 0.001 | 0.001 | 0.006 | 0.014 | 0.122 | 0.006 | 48.5 | 0.507 |
| 4.2 | 0.001 | 0.166 | 0.001 | 0.000 | 0.000 | 0.004 | 0.011 | 0.107 | 0.004 | 43.4 | 0.483 |
| 4.4 | 0.001 | 0.146 | 0.000 | 0.000 | 0.000 | 0.007 | 0.012 | 0.091 | 0.004 | 42.3 | 0.551 |
| 4.6 | 0.001 | 0.160 | 0.000 | 0.000 | 0.000 | 0.015 | 0.021 | 0.083 | 0.006 | 44.6 | 0.689 |
| 4.8 | 0.001 | 0.141 | 0.000 | 0.000 | 0.000 | 0.014 | 0.020 | 0.076 | 0.005 | 45.7 | 0.789 |
| 5.0 | 0.000 | 0.155 | 0.000 | 0.000 | 0.000 | 0.022 | 0.015 | 0.087 | 0.004 | 42.5 | 0.798 |
| 5.2 | 0.000 | 0.114 | 0.000 | 0.000 | 0.000 | 0.018 | 0.009 | 0.064 | 0.003 | 30.8 | 0.61 |
| 5.4 | 0.000 | 0.018 | 0.000 | 0.000 | 0.000 | 0.003 | 0.001 | 0.010 | 0.000 | 14.4 | 0.293 |
| 5.6 | 0.000 | 0.000 | 0.000 | 0.000 | 0.000 | 0.000 | 0.000 | 0.000 | 0.000 | 3.92 | 0.0806 |
| 15.8 | 0.001 | 0.000 | 0.000 | 0.000 | 0.000 | 0.000 | 0.000 | 0.000 | 0.000 | 43.3 | 0.792 |
| 16.0 | 0.034 | 0.000 | 0.000 | 0.007 | 0.000 | 0.000 | 0.004 | 0.005 | 0.001 | 188 | 3.44 |
| 16.2 | 0.308 | 0.002 | 0.000 | 0.059 | 0.000 | 0.006 | 0.034 | 0.044 | 0.010 | 483 | 8.93 |
| 16.4 | 0.705 | 0.005 | 0.000 | 0.125 | 0.001 | 0.019 | 0.073 | 0.093 | 0.024 | 792 | 14.8 |
| 16.6 | 0.760 | 0.005 | 0.001 | 0.091 | 0.003 | 0.029 | 0.073 | 0.090 | 0.028 | 918 | 17.4 |
| 16.8 | 0.730 | 0.004 | 0.002 | 0.042 | 0.005 | 0.035 | 0.064 | 0.076 | 0.029 | 842 | 16.3 |
| 17.0 | 0.488 | 0.002 | 0.002 | 0.016 | 0.003 | 0.022 | 0.036 | 0.048 | 0.020 | 674 | 13.2 |
| 17.2 | 0.450 | 0.001 | 0.001 | 0.004 | 0.000 | 0.010 | 0.025 | 0.046 | 0.017 | 520 | 10.2 |
| 17.4 | 0.351 | 0.001 | 0.000 | 0.002 | 0.000 | 0.008 | 0.022 | 0.032 | 0.013 | 381 | 7.48 |
| 17.6 | 0.151 | 0.001 | 0.000 | 0.002 | 0.000 | 0.006 | 0.013 | 0.009 | 0.005 | 250 | 4.93 |
| 17.8 | 0.122 | 0.001 | 0.000 | 0.003 | 0.000 | 0.008 | 0.011 | 0.004 | 0.004 | 174 | 3.49 |
| 18.0 | 0.108 | 0.001 | 0.000 | 0.004 | 0.000 | 0.010 | 0.008 | 0.004 | 0.003 | 159 | 3.25 |
| 18.2 | 0.141 | 0.001 | 0.000 | 0.007 | 0.000 | 0.016 | 0.009 | 0.005 | 0.004 | 175 | 3.58 |
| 18.4 | 0.160 | 0.001 | 0.000 | 0.012 | 0.000 | 0.021 | 0.007 | 0.007 | 0.004 | 201 | 3.86 |
| 18.6 | 0.088 | 0.000 | 0.000 | 0.050 | 0.000 | 0.012 | 0.004 | 0.004 | 0.002 | 280 | 4.48 |
| 18.8 | 0.022 | 0.001 | 0.000 | 0.301 | 0.000 | 0.002 | 0.001 | 0.001 | 0.001 | 513 | 7.01 |
| 19.0 | 0.058 | 0.002 | 0.000 | 0.819 | 0.000 | 0.003 | 0.004 | 0.004 | 0.002 | 827 | 10.9 |
| 19.2 | 0.103 | 0.002 | 0.000 | 1.001 | 0.000 | 0.006 | 0.006 | 0.006 | 0.003 | 914 | 12 |
| 19.4 | 0.067 | 0.001 | 0.000 | 0.499 | 0.000 | 0.004 | 0.003 | 0.004 | 0.002 | 655 | 8.7 |
| 19.6 | 0.021 | 0.000 | 0.000 | 0.128 | 0.000 | 0.001 | 0.001 | 0.001 | 0.001 | 304 | 4.07 |
| 19.8 | 0.002 | 0.000 | 0.000 | 0.012 | 0.000 | 0.000 | 0.000 | 0.000 | 0.000 | 91.9 | 1.24 |

The peaks at 1.5 keV are below. A peak's place in LAK is the energy that has the same share of the electrons above it.

| Phase | Binding energy (eV) | In LAK (eV) | Height (b/eV per atom) | Made of |
| --- | --- | --- | --- | --- |
| CaV2O6 | 2.9 ± <0.1 | 2.9 | 141 | O p 34%, V d 32%, V s 12%, V p 12% |
| CaV2O6 | 16.6 ± 0.5 | 17.1 | 918 | O s 83% |
| CaV2O6 | 19.1 ± 0.2 | 19.3 | 917 | Ca p 91% |

### V2O5, a competing phase

In r²SCAN, on a 8×7×3 mesh, the highest filled level is at 1.5018 eV. The settings and the last cycles are below, and then, as a sample of VASP's projections, those of the highest filled band at the first k-point. The atoms are 10 O, 4 V, in that order.

```
ENCUT = 500
ISMEAR = 0
SIGMA = 0.03
METAGGA = R2SCAN
LORBIT = 1
RWIGS = 0.85 1.45

       N       E                     dE             d eps       ncg     rms          rms(c)
DAV:   8    -0.159169756879E+03    0.14493E-04   -0.19606E-05  4920   0.743E-02    0.569E-03
DAV:   9    -0.159169743912E+03    0.12966E-04   -0.80052E-06  4320   0.568E-02
   1 F= -.15916974E+03 E0= -.15916974E+03  d E =-.179813E-58

band    56 # energy    0.80924485 # occ.  2.00000000
ion      s     py     pz     px    dxy    dyz    dz2    dxz  x2-y2  fy3x2   fxyz   fyz2    fz3   fxz2   fzx2    fx3    tot
    1  0.000  0.050  0.004  0.000  0.000  0.000  0.000  0.000  0.000  0.000  0.000  0.000  0.000  0.000  0.000  0.000  0.054
    2  0.000  0.050  0.004  0.000  0.000  0.000  0.000  0.000  0.000  0.000  0.000  0.000  0.000  0.000  0.000  0.000  0.054
    3  0.000  0.050  0.004  0.000  0.000  0.000  0.000  0.000  0.000  0.000  0.000  0.000  0.000  0.000  0.000  0.000  0.054
    4  0.000  0.050  0.004  0.000  0.000  0.000  0.000  0.000  0.000  0.000  0.000  0.000  0.000  0.000  0.000  0.000  0.054
    5  0.001  0.109  0.005  0.000  0.000  0.000  0.000  0.000  0.000  0.000  0.000  0.000  0.000  0.000  0.000  0.000  0.114
    6  0.001  0.109  0.005  0.000  0.000  0.000  0.000  0.000  0.000  0.000  0.000  0.000  0.000  0.000  0.000  0.000  0.114
    7  0.001  0.109  0.005  0.000  0.000  0.000  0.000  0.000  0.000  0.000  0.000  0.000  0.000  0.000  0.000  0.000  0.114
    8  0.001  0.109  0.005  0.000  0.000  0.000  0.000  0.000  0.000  0.000  0.000  0.000  0.000  0.000  0.000  0.000  0.114
    9  0.000  0.014  0.000  0.000  0.000  0.000  0.000  0.000  0.000  0.000  0.000  0.000  0.000  0.000  0.000  0.000  0.014
   10  0.000  0.014  0.000  0.000  0.000  0.000  0.000  0.000  0.000  0.000  0.000  0.000  0.000  0.000  0.000  0.000  0.014
   11  0.005  0.009  0.001  0.000  0.000  0.001  0.002  0.000  0.004  0.009  0.000  0.002  0.001  0.000  0.000  0.000  0.033
   12  0.005  0.009  0.001  0.000  0.000  0.001  0.002  0.000  0.004  0.009  0.000  0.002  0.001  0.000  0.000  0.000  0.033
   13  0.005  0.009  0.001  0.000  0.000  0.001  0.002  0.000  0.004  0.009  0.000  0.002  0.001  0.000  0.000  0.000  0.033
   14  0.005  0.009  0.001  0.000  0.000  0.001  0.002  0.000  0.004  0.009  0.000  0.002  0.001  0.000  0.000  0.000  0.033
tot    0.023  0.695  0.039  0.000  0.000  0.003  0.009  0.000  0.016  0.036  0.000  0.010  0.005  0.000  0.001  0.000  0.836
```

In LAK, on a 8×7×3 mesh, the highest filled level is at 1.6105 eV. The settings and the last cycles are below, and then, as a sample of VASP's projections, those of the highest filled band at the first k-point. The atoms are 10 O, 4 V, in that order.

```
ENCUT = 500
ISMEAR = 0
SIGMA = 0.03
METAGGA = LAK
LORBIT = 1
RWIGS = 0.85 1.45

       N       E                     dE             d eps       ncg     rms          rms(c)
DAV:  10    -0.948572234577E+02   -0.20821E-04   -0.88925E-06  4320   0.698E-02    0.230E-03
DAV:  11    -0.948572306451E+02   -0.71874E-05   -0.67341E-06  4320   0.567E-02
   1 F= -.94857231E+02 E0= -.94857231E+02  d E =-.144879E-11

band    56 # energy    0.90979378 # occ.  2.00000000
ion      s     py     pz     px    dxy    dyz    dz2    dxz  x2-y2  fy3x2   fxyz   fyz2    fz3   fxz2   fzx2    fx3    tot
    1  0.000  0.051  0.004  0.000  0.000  0.000  0.000  0.000  0.000  0.000  0.000  0.000  0.000  0.000  0.000  0.000  0.055
    2  0.000  0.051  0.004  0.000  0.000  0.000  0.000  0.000  0.000  0.000  0.000  0.000  0.000  0.000  0.000  0.000  0.055
    3  0.000  0.051  0.004  0.000  0.000  0.000  0.000  0.000  0.000  0.000  0.000  0.000  0.000  0.000  0.000  0.000  0.055
    4  0.000  0.051  0.004  0.000  0.000  0.000  0.000  0.000  0.000  0.000  0.000  0.000  0.000  0.000  0.000  0.000  0.055
    5  0.001  0.108  0.005  0.000  0.000  0.000  0.000  0.000  0.000  0.000  0.000  0.000  0.000  0.000  0.000  0.000  0.114
    6  0.001  0.108  0.005  0.000  0.000  0.000  0.000  0.000  0.000  0.000  0.000  0.000  0.000  0.000  0.000  0.000  0.114
    7  0.001  0.108  0.005  0.000  0.000  0.000  0.000  0.000  0.000  0.000  0.000  0.000  0.000  0.000  0.000  0.000  0.114
    8  0.001  0.108  0.005  0.000  0.000  0.000  0.000  0.000  0.000  0.000  0.000  0.000  0.000  0.000  0.000  0.000  0.114
    9  0.000  0.013  0.000  0.000  0.000  0.000  0.000  0.000  0.000  0.000  0.000  0.000  0.000  0.000  0.000  0.000  0.013
   10  0.000  0.013  0.000  0.000  0.000  0.000  0.000  0.000  0.000  0.000  0.000  0.000  0.000  0.000  0.000  0.000  0.013
   11  0.004  0.009  0.001  0.000  0.000  0.001  0.002  0.000  0.004  0.009  0.000  0.003  0.001  0.000  0.000  0.000  0.033
   12  0.004  0.009  0.001  0.000  0.000  0.001  0.002  0.000  0.004  0.009  0.000  0.003  0.001  0.000  0.000  0.000  0.033
   13  0.004  0.009  0.001  0.000  0.000  0.001  0.002  0.000  0.004  0.009  0.000  0.003  0.001  0.000  0.000  0.000  0.033
   14  0.004  0.009  0.001  0.000  0.000  0.001  0.002  0.000  0.004  0.009  0.000  0.003  0.001  0.000  0.000  0.000  0.033
tot    0.022  0.695  0.038  0.000  0.000  0.004  0.009  0.000  0.015  0.036  0.000  0.010  0.005  0.000  0.001  0.000  0.834
```

The filled states of r²SCAN, per eV and atom, summed from VASP's projections with a Gaussian of standard deviation 0.15 eV, and the two spectra in barns per eV and atom, are below. Rows with next to no filled states are left out.

| Binding energy (eV) | O s | O p | V s | V p | V d | V f | At 1.5 keV | At 6 keV |
| --- | --- | --- | --- | --- | --- | --- | --- | --- |
| -0.4 | 0.000 | 0.001 | 0.000 | 0.000 | 0.000 | 0.000 | 2.32 | 0.0194 |
| -0.2 | 0.000 | 0.032 | 0.000 | 0.000 | 0.001 | 0.002 | 9.53 | 0.0816 |
| 0.0 | 0.001 | 0.188 | 0.001 | 0.003 | 0.009 | 0.014 | 25.4 | 0.222 |
| 0.2 | 0.002 | 0.439 | 0.004 | 0.009 | 0.024 | 0.031 | 47.2 | 0.421 |
| 0.4 | 0.003 | 0.619 | 0.006 | 0.017 | 0.038 | 0.043 | 66.4 | 0.604 |
| 0.6 | 0.004 | 0.682 | 0.006 | 0.022 | 0.046 | 0.048 | 77.1 | 0.727 |
| 0.8 | 0.004 | 0.607 | 0.007 | 0.026 | 0.049 | 0.044 | 80.8 | 0.821 |
| 1.0 | 0.003 | 0.521 | 0.009 | 0.038 | 0.056 | 0.036 | 84 | 0.953 |
| 1.2 | 0.003 | 0.487 | 0.014 | 0.049 | 0.069 | 0.028 | 90.2 | 1.13 |
| 1.4 | 0.003 | 0.484 | 0.018 | 0.049 | 0.097 | 0.025 | 99.3 | 1.33 |
| 1.6 | 0.004 | 0.527 | 0.024 | 0.046 | 0.142 | 0.025 | 110 | 1.49 |
| 1.8 | 0.006 | 0.574 | 0.024 | 0.046 | 0.184 | 0.027 | 121 | 1.59 |
| 2.0 | 0.007 | 0.626 | 0.023 | 0.050 | 0.232 | 0.031 | 126 | 1.59 |
| 2.2 | 0.008 | 0.558 | 0.021 | 0.046 | 0.226 | 0.027 | 120 | 1.46 |
| 2.4 | 0.006 | 0.441 | 0.014 | 0.036 | 0.206 | 0.019 | 106 | 1.24 |
| 2.6 | 0.005 | 0.367 | 0.011 | 0.029 | 0.186 | 0.015 | 95.8 | 1.1 |
| 2.8 | 0.004 | 0.389 | 0.014 | 0.031 | 0.206 | 0.014 | 97.5 | 1.12 |
| 3.0 | 0.004 | 0.467 | 0.018 | 0.039 | 0.247 | 0.015 | 103 | 1.22 |
| 3.2 | 0.004 | 0.423 | 0.019 | 0.036 | 0.228 | 0.014 | 103 | 1.25 |
| 3.4 | 0.003 | 0.383 | 0.019 | 0.032 | 0.215 | 0.012 | 99.6 | 1.22 |
| 3.6 | 0.003 | 0.382 | 0.018 | 0.034 | 0.221 | 0.012 | 97.4 | 1.2 |
| 3.8 | 0.002 | 0.382 | 0.019 | 0.035 | 0.224 | 0.012 | 96.7 | 1.21 |
| 4.0 | 0.002 | 0.350 | 0.021 | 0.030 | 0.212 | 0.011 | 98.2 | 1.27 |
| 4.2 | 0.002 | 0.359 | 0.024 | 0.030 | 0.240 | 0.013 | 105 | 1.36 |
| 4.4 | 0.002 | 0.454 | 0.026 | 0.036 | 0.337 | 0.016 | 114 | 1.45 |
| 4.6 | 0.002 | 0.427 | 0.025 | 0.036 | 0.316 | 0.015 | 111 | 1.5 |
| 4.8 | 0.002 | 0.296 | 0.030 | 0.029 | 0.192 | 0.010 | 95.8 | 1.51 |
| 5.0 | 0.001 | 0.245 | 0.039 | 0.023 | 0.139 | 0.008 | 76.8 | 1.43 |
| 5.2 | 0.001 | 0.177 | 0.032 | 0.015 | 0.098 | 0.006 | 52.3 | 1.07 |
| 5.4 | 0.000 | 0.037 | 0.007 | 0.003 | 0.020 | 0.001 | 24.9 | 0.532 |
| 5.6 | 0.000 | 0.001 | 0.000 | 0.000 | 0.001 | 0.000 | 7.25 | 0.157 |
| 16.4 | 0.015 | 0.000 | 0.001 | 0.002 | 0.002 | 0.001 | 145 | 2.84 |
| 16.6 | 0.236 | 0.002 | 0.011 | 0.029 | 0.037 | 0.012 | 436 | 8.56 |
| 16.8 | 0.861 | 0.006 | 0.036 | 0.105 | 0.139 | 0.041 | 779 | 15.3 |
| 17.0 | 0.850 | 0.005 | 0.033 | 0.103 | 0.137 | 0.038 | 926 | 18.1 |
| 17.2 | 0.632 | 0.002 | 0.017 | 0.069 | 0.073 | 0.026 | 927 | 18.2 |
| 17.4 | 0.960 | 0.002 | 0.028 | 0.082 | 0.102 | 0.038 | 888 | 17.5 |
| 17.6 | 0.631 | 0.001 | 0.027 | 0.046 | 0.064 | 0.025 | 697 | 13.8 |
| 17.8 | 0.239 | 0.001 | 0.016 | 0.018 | 0.018 | 0.009 | 423 | 8.49 |
| 18.0 | 0.160 | 0.001 | 0.015 | 0.013 | 0.008 | 0.005 | 257 | 5.28 |
| 18.2 | 0.157 | 0.001 | 0.018 | 0.010 | 0.007 | 0.005 | 215 | 4.54 |
| 18.4 | 0.195 | 0.001 | 0.027 | 0.010 | 0.008 | 0.006 | 216 | 4.64 |
| 18.6 | 0.192 | 0.001 | 0.030 | 0.007 | 0.008 | 0.006 | 187 | 4.06 |
| 18.8 | 0.079 | 0.000 | 0.013 | 0.002 | 0.003 | 0.002 | 114 | 2.48 |
| 19.0 | 0.009 | 0.000 | 0.002 | 0.000 | 0.000 | 0.000 | 43.8 | 0.959 |

The peaks at 1.5 keV are below. A peak's place in LAK is the energy that has the same share of the electrons above it.

| Phase | Binding energy (eV) | In LAK (eV) | Height (b/eV per atom) | Made of |
| --- | --- | --- | --- | --- |
| V2O5 | 2.0 ± <0.1 | 2.0 | 126 | O p 37%, V d 24%, V p 20%, V s 13% |
| V2O5 | 3.1 ± <0.1 | 3.1 | 104 | O p 33%, V d 31%, V p 19%, V s 12% |
| V2O5 | 4.5 ± <0.1 | 4.5 | 114 | V d 36%, O p 29%, V s 17%, V p 16% |
| V2O5 | 17.1 ± 0.5 | 17.6 | 931 | O s 91% |

### TiO2, a competing phase

In r²SCAN, on a 6×6×5 mesh, the highest filled level is at 5.1374 eV. The settings and the last cycles are below, and then, as a sample of VASP's projections, those of the highest filled band at the first k-point. The atoms are 8 O, 4 Ti, in that order.

```
ENCUT = 500
ISMEAR = 0
SIGMA = 0.03
METAGGA = R2SCAN
LORBIT = 1
RWIGS = 0.85 1.45

       N       E                     dE             d eps       ncg     rms          rms(c)
DAV:   6    -0.148838118446E+03   -0.88351E-04   -0.90849E-04 10128   0.269E-01    0.218E-02
DAV:   7    -0.148838125006E+03   -0.65601E-05   -0.11354E-04  7488   0.136E-01
   1 F= -.14883813E+03 E0= -.14883813E+03  d E =-.232514E-12

band    48 # energy    5.13735853 # occ.  2.00000000
ion      s     py     pz     px    dxy    dyz    dz2    dxz  x2-y2  fy3x2   fxyz   fyz2    fz3   fxz2   fzx2    fx3    tot
    1  0.000  0.003  0.021  0.067  0.000  0.000  0.000  0.000  0.000  0.000  0.000  0.000  0.000  0.000  0.000  0.000  0.091
    2  0.000  0.003  0.021  0.067  0.000  0.000  0.000  0.000  0.000  0.000  0.000  0.000  0.000  0.000  0.000  0.000  0.091
    3  0.000  0.003  0.021  0.067  0.000  0.000  0.000  0.000  0.000  0.000  0.000  0.000  0.000  0.000  0.000  0.000  0.091
    4  0.000  0.003  0.021  0.067  0.000  0.000  0.000  0.000  0.000  0.000  0.000  0.000  0.000  0.000  0.000  0.000  0.091
    5  0.000  0.003  0.021  0.067  0.000  0.000  0.000  0.000  0.000  0.000  0.000  0.000  0.000  0.000  0.000  0.000  0.091
    6  0.000  0.003  0.021  0.067  0.000  0.000  0.000  0.000  0.000  0.000  0.000  0.000  0.000  0.000  0.000  0.000  0.091
    7  0.000  0.003  0.021  0.067  0.000  0.000  0.000  0.000  0.000  0.000  0.000  0.000  0.000  0.000  0.000  0.000  0.091
    8  0.000  0.003  0.021  0.067  0.000  0.000  0.000  0.000  0.000  0.000  0.000  0.000  0.000  0.000  0.000  0.000  0.091
    9  0.000  0.000  0.001  0.000  0.000  0.006  0.000  0.000  0.000  0.000  0.000  0.000  0.005  0.002  0.001  0.005  0.019
   10  0.000  0.000  0.001  0.000  0.000  0.006  0.000  0.000  0.000  0.000  0.000  0.000  0.005  0.002  0.001  0.005  0.019
   11  0.000  0.000  0.001  0.000  0.000  0.006  0.000  0.000  0.000  0.000  0.000  0.000  0.005  0.002  0.001  0.005  0.019
   12  0.000  0.000  0.001  0.000  0.000  0.006  0.000  0.000  0.000  0.000  0.000  0.000  0.005  0.002  0.001  0.005  0.019
tot    0.001  0.022  0.169  0.541  0.001  0.024  0.000  0.000  0.000  0.000  0.000  0.000  0.019  0.007  0.004  0.019  0.807
```

In LAK, on a 6×6×5 mesh, the highest filled level is at 5.3359 eV. The settings and the last cycles are below, and then, as a sample of VASP's projections, those of the highest filled band at the first k-point. The atoms are 8 O, 4 Ti, in that order.

```
ENCUT = 500
ISMEAR = 0
SIGMA = 0.03
METAGGA = LAK
LORBIT = 1
RWIGS = 0.85 1.45

       N       E                     dE             d eps       ncg     rms          rms(c)
DAV:   9    -0.925572270667E+02    0.47950E-04   -0.14552E-04  8016   0.148E-01    0.180E-02
DAV:  10    -0.925572258420E+02    0.12247E-05   -0.41501E-05  5112   0.905E-02
   1 F= -.92557226E+02 E0= -.92557226E+02  d E =-.149427E-33

band    48 # energy    5.33589577 # occ.  2.00000000
ion      s     py     pz     px    dxy    dyz    dz2    dxz  x2-y2  fy3x2   fxyz   fyz2    fz3   fxz2   fzx2    fx3    tot
    1  0.000  0.003  0.021  0.067  0.000  0.000  0.000  0.000  0.000  0.000  0.000  0.000  0.000  0.000  0.000  0.000  0.091
    2  0.000  0.003  0.021  0.067  0.000  0.000  0.000  0.000  0.000  0.000  0.000  0.000  0.000  0.000  0.000  0.000  0.091
    3  0.000  0.003  0.021  0.067  0.000  0.000  0.000  0.000  0.000  0.000  0.000  0.000  0.000  0.000  0.000  0.000  0.091
    4  0.000  0.003  0.021  0.067  0.000  0.000  0.000  0.000  0.000  0.000  0.000  0.000  0.000  0.000  0.000  0.000  0.091
    5  0.000  0.003  0.021  0.067  0.000  0.000  0.000  0.000  0.000  0.000  0.000  0.000  0.000  0.000  0.000  0.000  0.091
    6  0.000  0.003  0.021  0.067  0.000  0.000  0.000  0.000  0.000  0.000  0.000  0.000  0.000  0.000  0.000  0.000  0.091
    7  0.000  0.003  0.021  0.067  0.000  0.000  0.000  0.000  0.000  0.000  0.000  0.000  0.000  0.000  0.000  0.000  0.091
    8  0.000  0.003  0.021  0.067  0.000  0.000  0.000  0.000  0.000  0.000  0.000  0.000  0.000  0.000  0.000  0.000  0.091
    9  0.000  0.000  0.001  0.000  0.000  0.005  0.000  0.000  0.000  0.000  0.000  0.000  0.005  0.002  0.001  0.005  0.019
   10  0.000  0.000  0.001  0.000  0.000  0.005  0.000  0.000  0.000  0.000  0.000  0.000  0.005  0.002  0.001  0.005  0.019
   11  0.000  0.000  0.001  0.000  0.000  0.005  0.000  0.000  0.000  0.000  0.000  0.000  0.005  0.002  0.001  0.005  0.019
   12  0.000  0.000  0.001  0.000  0.000  0.005  0.000  0.000  0.000  0.000  0.000  0.000  0.005  0.002  0.001  0.005  0.019
tot    0.000  0.023  0.173  0.536  0.001  0.022  0.000  0.000  0.000  0.000  0.000  0.000  0.019  0.007  0.004  0.019  0.804
```

The filled states of r²SCAN, per eV and atom, summed from VASP's projections with a Gaussian of standard deviation 0.15 eV, and the two spectra in barns per eV and atom, are below. Rows with next to no filled states are left out.

| Binding energy (eV) | O s | O p | Ti s | Ti p | Ti d | Ti f | At 1.5 keV | At 6 keV |
| --- | --- | --- | --- | --- | --- | --- | --- | --- |
| -0.2 | 0.000 | 0.010 | 0.000 | 0.000 | 0.001 | 0.000 | 5.7 | 0.0392 |
| 0.0 | 0.000 | 0.102 | 0.000 | 0.002 | 0.007 | 0.004 | 18.5 | 0.13 |
| 0.2 | 0.001 | 0.392 | 0.002 | 0.008 | 0.034 | 0.015 | 38.5 | 0.277 |
| 0.4 | 0.001 | 0.595 | 0.003 | 0.013 | 0.061 | 0.025 | 55.2 | 0.407 |
| 0.6 | 0.002 | 0.534 | 0.002 | 0.016 | 0.063 | 0.027 | 62.6 | 0.482 |
| 0.8 | 0.002 | 0.522 | 0.003 | 0.022 | 0.064 | 0.031 | 66.4 | 0.544 |
| 1.0 | 0.002 | 0.520 | 0.003 | 0.029 | 0.068 | 0.032 | 71.9 | 0.637 |
| 1.2 | 0.002 | 0.534 | 0.004 | 0.039 | 0.074 | 0.032 | 79.9 | 0.768 |
| 1.4 | 0.003 | 0.580 | 0.007 | 0.051 | 0.082 | 0.035 | 88 | 0.918 |
| 1.6 | 0.003 | 0.556 | 0.009 | 0.054 | 0.081 | 0.033 | 92.5 | 1.05 |
| 1.8 | 0.004 | 0.506 | 0.013 | 0.052 | 0.084 | 0.030 | 94.4 | 1.15 |
| 2.0 | 0.004 | 0.514 | 0.016 | 0.055 | 0.101 | 0.030 | 95.6 | 1.23 |
| 2.2 | 0.004 | 0.485 | 0.017 | 0.051 | 0.111 | 0.027 | 94.9 | 1.26 |
| 2.4 | 0.004 | 0.454 | 0.018 | 0.045 | 0.116 | 0.024 | 91.9 | 1.27 |
| 2.6 | 0.005 | 0.443 | 0.021 | 0.040 | 0.125 | 0.022 | 86.6 | 1.25 |
| 2.8 | 0.004 | 0.350 | 0.020 | 0.029 | 0.108 | 0.016 | 80.1 | 1.2 |
| 3.0 | 0.003 | 0.345 | 0.020 | 0.027 | 0.120 | 0.014 | 77.5 | 1.16 |
| 3.2 | 0.004 | 0.396 | 0.021 | 0.032 | 0.150 | 0.015 | 77.2 | 1.12 |
| 3.4 | 0.003 | 0.331 | 0.016 | 0.026 | 0.142 | 0.010 | 75 | 1.03 |
| 3.6 | 0.002 | 0.337 | 0.014 | 0.024 | 0.170 | 0.008 | 77.2 | 1.01 |
| 3.8 | 0.002 | 0.405 | 0.017 | 0.031 | 0.210 | 0.008 | 89.5 | 1.17 |
| 4.0 | 0.002 | 0.494 | 0.024 | 0.045 | 0.240 | 0.009 | 108 | 1.5 |
| 4.2 | 0.003 | 0.565 | 0.033 | 0.058 | 0.267 | 0.009 | 124 | 1.87 |
| 4.4 | 0.003 | 0.560 | 0.045 | 0.054 | 0.264 | 0.008 | 126 | 2.13 |
| 4.6 | 0.002 | 0.450 | 0.054 | 0.034 | 0.208 | 0.006 | 110 | 2.09 |
| 4.8 | 0.002 | 0.300 | 0.048 | 0.016 | 0.134 | 0.005 | 77.6 | 1.63 |
| 5.0 | 0.001 | 0.098 | 0.019 | 0.004 | 0.041 | 0.002 | 40.4 | 0.916 |
| 5.2 | 0.000 | 0.014 | 0.003 | 0.000 | 0.005 | 0.000 | 14.3 | 0.343 |
| 5.4 | 0.000 | 0.001 | 0.000 | 0.000 | 0.000 | 0.000 | 3.29 | 0.0823 |
| 16.6 | 0.006 | 0.000 | 0.000 | 0.001 | 0.000 | 0.000 | 94.5 | 1.83 |
| 16.8 | 0.127 | 0.000 | 0.001 | 0.014 | 0.005 | 0.005 | 343 | 6.63 |
| 17.0 | 0.700 | 0.000 | 0.005 | 0.071 | 0.037 | 0.025 | 750 | 14.5 |
| 17.2 | 1.167 | 0.001 | 0.011 | 0.101 | 0.082 | 0.036 | 1050 | 20.3 |
| 17.4 | 0.943 | 0.001 | 0.014 | 0.061 | 0.091 | 0.023 | 1030 | 20.1 |
| 17.6 | 0.699 | 0.001 | 0.020 | 0.035 | 0.073 | 0.012 | 812 | 16 |
| 17.8 | 0.443 | 0.001 | 0.025 | 0.022 | 0.036 | 0.007 | 575 | 11.5 |
| 18.0 | 0.310 | 0.001 | 0.027 | 0.015 | 0.016 | 0.005 | 392 | 8.02 |
| 18.2 | 0.200 | 0.000 | 0.022 | 0.009 | 0.007 | 0.003 | 262 | 5.46 |
| 18.4 | 0.126 | 0.000 | 0.017 | 0.005 | 0.002 | 0.002 | 167 | 3.54 |
| 18.6 | 0.072 | 0.000 | 0.011 | 0.002 | 0.001 | 0.001 | 98.3 | 2.11 |
| 18.8 | 0.032 | 0.000 | 0.005 | 0.001 | 0.000 | 0.000 | 49.3 | 1.07 |
| 19.0 | 0.006 | 0.000 | 0.001 | 0.000 | 0.000 | 0.000 | 18.8 | 0.412 |
| 33.2 | 0.000 | 0.000 | 0.000 | 0.009 | 0.000 | 0.000 | 462 | 6.47 |
| 33.4 | 0.001 | 0.001 | 0.000 | 0.332 | 0.000 | 0.000 | 1810 | 25.4 |
| 33.6 | 0.009 | 0.011 | 0.000 | 2.508 | 0.000 | 0.000 | 4070 | 57 |
| 33.8 | 0.028 | 0.016 | 0.000 | 4.324 | 0.000 | 0.000 | 5540 | 77.8 |
| 34.0 | 0.022 | 0.006 | 0.000 | 2.135 | 0.000 | 0.000 | 5640 | 79.2 |

The peaks at 1.5 keV are below. A peak's place in LAK is the energy that has the same share of the electrons above it.

| Phase | Binding energy (eV) | In LAK (eV) | Height (b/eV per atom) | Made of |
| --- | --- | --- | --- | --- |
| TiO2 | 2.0 ± <0.1 | 2.0 | 95.6 | O p 43%, Ti p 31%, Ti s 12%, Ti d 10% |
| TiO2 | 4.3 ± <0.1 | 4.3 | 127 | O p 34%, Ti s 23%, Ti p 22%, Ti d 19% |
| TiO2 | 17.3 ± 0.6 | 17.9 | 1080 | O s 95% |
| TiO2 | 33.9 | none | 5680 | Ti p 100% |

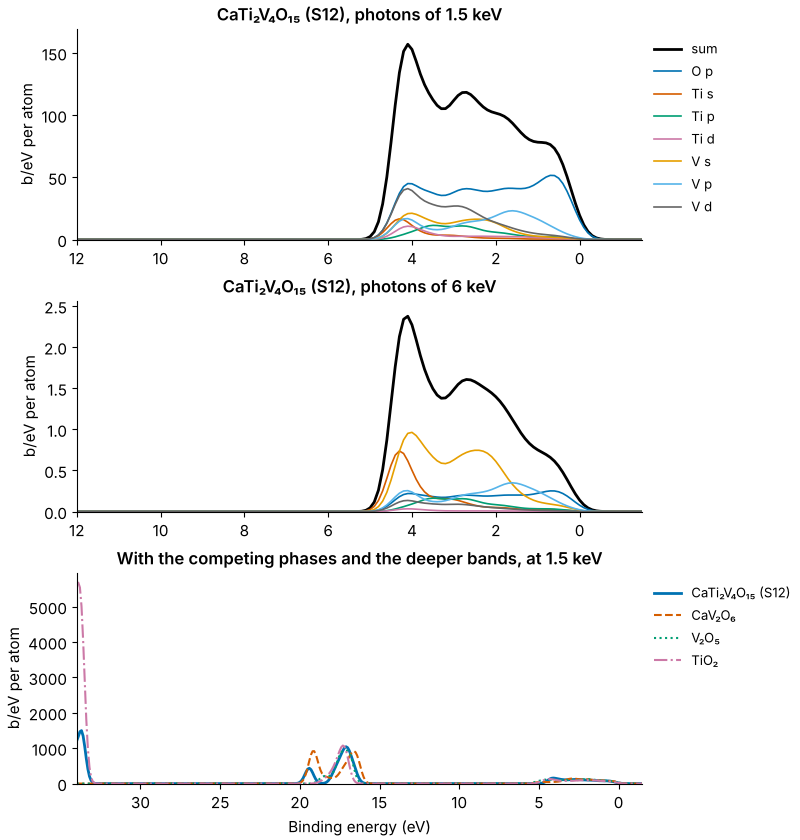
The valence photoemission of CaTi2V4O15 (S12) in r²SCAN without spin–orbit coupling, by orbital at two photon energies, and beside its competing phases. Each crystal's energies are counted from its own valence top, or Fermi level if it has no gap, and lines are drawn 0.6 eV wide. The first two panels are scaled to the upper band, so a deeper peak may run off them.

Each is the whole time from the start to the converged result. Like runs can differ several times over from one machine to another.

```
```

## X-ray absorption at the K edges of CaTi2V4O15, polymorph S12

At a K edge an X-ray lifts a 1s electron into the empty states that have p character at the same atom. The edge's place follows the atom's charge, and its shape the neighbours' arrangement, so it is a fingerprint of the site that needs no long-range order. An electron-loss spectrum at small angles has the same shape.

The hole pulls those states down, so it is put in. For each absorbing site a supercell is converged in r²SCAN at a cutoff of 450 eV, with the atoms held and one electron taken from that atom's 1s shell. With that density held, many more bands are found on a mesh at least as fine, and VASP sums the dipole transitions into the imaginary permittivity ε₂. It prints that multiplied by the factor CH_AMPLIFICATION, and the cross-section is σ = ωε₂V/c, with V the supercell's volume.

A transition's energy is the cost of making the hole, plus the empty level's own energy, which in a metal is counted from the Fermi level. That holds a constant of the absorber's PAW file, so only differences between crystals have meaning. The absorbing atom can have a fuller PAW file than the others, with its hole or without, so one supercell's energy and count of electrons can differ from one absorbing element to the next. The holes are made on sites that are picked to differ in the ground state's core levels and in neighbours, and each stands for the sites that are most like it in both. Quadrupole transitions, spin–orbit coupling, vibrations, multiplets and the hole's lifetime are left out.

Polymorph S12 has the space group C2 and 22 atoms in its cell.

For reference, CaV2O6, V2O5 and TiO2 are relaxed in the same way and put through the same calculation. They made up the lowest mixture of competing phases at 0 K in the learned potential of the structure search. DFT may favour another mixture, so a sample that split could hold other phases, with other spectra.

### CaTi2V4O15, polymorph S12

Within 0.02 Å its space group is C2, and its cell of 22 atoms has these vectors in Å, which fix x, y and z: a₁ = (0.0000, -5.3401, 0.0000); a₂ = (-7.5638, 2.6700, 0.0062); a₃ = (-2.8384, 2.6700, -7.7255). Each atom's number in VASP's tables for this cell (a supercell has its own), its site and its fractional coordinates are:

(This output is printed above, under “Core-level photoemission of CaTi2V4O15, polymorph S12”.)

(This table is printed above, under “NMR shieldings of CaTi2V4O15, polymorph S12”.)

Its holes are made in a supercell of 66 atoms, in which a hole's images lie at least 9.1 Å away. The electron leaves the cell, whose charge a uniform background cancels.

With this electronic permittivity, from r²SCAN for independent particles, the images' energy is 0.416 eV.

```
  frequency dependent      REAL DIELECTRIC FUNCTION (independent particle, no local field effects) density-density
     E(ev)        X           Y           Z
  ------------------------------------------------
    0.000000    5.033160    5.175033    4.916157
```

Only the diagonal is shown and used.

A hole in O2's 1s shell, on a 2×2×2 mesh. The settings with the hole are below, and then the last cycles without it and with it.

(This output is printed above, under “Core-level photoemission of CaTi2V4O15, polymorph S12”.)

The transitions use 780 bands on a 4×3×3 mesh, and are amplified 10000 times. These are VASP's rows round the strongest, with the energy in eV on its own scale and ε₂ along xx, yy and zz, cut of the off-diagonal columns, which aren't used:

```
    515.775645744514      0.014312935583      0.001534641582      0.001269351123
    515.799747616081      0.130193556158      0.014020069449      0.011562766655
    515.823849487648      0.745088422487      0.081618345841      0.066413070020
    515.847951359215      2.683695184042      0.311697004867      0.241865168826
    515.872053230782      6.090421292964      0.846229630688      0.568786608695
    515.896155102349      8.741134159467      1.893394029051      0.912392075502
    515.920256973916      8.033448202661      3.815397863127      1.131379962502
    515.944358845483      4.916935167498      6.259654752276      1.246371886262
    515.968460717050      2.218861672377      7.239603745564      1.186235327866
    515.992562588617      0.861802943715      5.478667900483      0.838132940599
    516.016664460184      0.299375346411      2.642245285746      0.396024198233
    516.040766331751      0.081103386755      0.805466784934      0.120089840298
    516.064868203318      0.015054181988      0.154817657869      0.023063320730
```

In the strongest row the mean of xx, yy and zz is 4.33, so before any further broadening σ = 515.9 eV × (4.33/10000) × 936 Å³/(ħc = 1973.3 eV Å) = 10.6 Mb, as 1 Å² is 100 Mb. The table's scale differs from the bands' by a constant, and on theirs that row is at 1.22 eV.

With the PAW file's arbitrary constant, the hole changes the energy by (-850.141) − (-721.990) = -128.151 eV, and the lowest empty level is at 1.196 eV. So on the scale with that constant, which isn't the photon's energy, the transitions begin at -126.956 eV. This site stands for O2.

A hole in O3's 1s shell, on a 2×2×2 mesh. The settings with the hole are below, and then the last cycles without it and with it.

(This output is printed above, under “Core-level photoemission of CaTi2V4O15, polymorph S12”.)

The transitions use 780 bands on a 4×3×3 mesh, and are amplified 10000 times. These are VASP's rows round the strongest, with the energy in eV on its own scale and ε₂ along xx, yy and zz, cut of the off-diagonal columns, which aren't used:

```
    516.795702215012      0.008081908311      0.194367496524      0.338108210433
    516.819603212998      0.004376407334      0.105065558560      0.153390228870
    516.843504210984      0.005237481913      0.141008640970      0.046170830224
    516.867405208970      0.017257447519      0.517663440382      0.015306254725
    516.891306206956      0.048148381475      1.569936075853      0.020445810420
    516.915207204942      0.094006953046      3.307448237100      0.037537631832
    516.939108202928      0.128067791908      4.756451293452      0.052232098017
    516.963009200914      0.128619753856      4.611801125673      0.064779286864
    516.986910198900      0.129947821146      3.001901894496      0.116584650736
    517.010811196886      0.207713172731      1.375565873551      0.273443561536
    517.034712194872      0.374589166346      0.602631698229      0.516444749147
    517.058613192858      0.519493289299      0.498619398480      0.681001671876
    517.082514190844      0.525230755747      0.726972980239      0.629759264968
```

In the strongest row the mean of xx, yy and zz is 1.65, so before any further broadening σ = 516.9 eV × (1.65/10000) × 936 Å³/(ħc = 1973.3 eV Å) = 4.04 Mb, as 1 Å² is 100 Mb. The table's scale differs from the bands' by a constant, and on theirs that row is at 2.24 eV.

With the PAW file's arbitrary constant, the hole changes the energy by (-849.722) − (-721.967) = -127.754 eV, and the lowest empty level is at 1.741 eV. So on the scale with that constant, which isn't the photon's energy, the transitions begin at -126.013 eV. This site stands for O3.

A hole in O4's 1s shell, on a 2×2×2 mesh. The settings with the hole are below, and then the last cycles without it and with it.

(This output is printed above, under “Core-level photoemission of CaTi2V4O15, polymorph S12”.)

The transitions use 780 bands on a 4×3×3 mesh, and are amplified 10000 times. These are VASP's rows round the strongest, with the energy in eV on its own scale and ε₂ along xx, yy and zz, cut of the off-diagonal columns, which aren't used:

```
    516.037048094302      0.000228249254      0.000417703091      0.001209267335
    516.061027877393      0.002670309838      0.004912037041      0.014226105353
    516.085007660484      0.019818529377      0.036644878183      0.106172049727
    516.108987443574      0.093321423213      0.173438328596      0.502707496257
    516.132967226665      0.278815059244      0.520788841547      1.510094739062
    516.156947009756      0.528545510831      0.992087107389      2.877806386059
    516.180926792847      0.635734274328      1.198888761420      3.479006574448
    516.204906575938      0.485417665015      0.918972335827      2.667719347845
    516.228886359028      0.239272273633      0.446754891767      1.297622880204
    516.252866142119      0.113002750491      0.137817354212      0.402865739013
    516.276845925210      0.256076077429      0.027515642405      0.094523163645
    516.300825708301      0.921211927861      0.005549972995      0.070203524707
    516.324805491391      2.238313321118      0.005483541645      0.144758423549
```

In the strongest row the mean of xx, yy and zz is 1.77, so before any further broadening σ = 516.2 eV × (1.77/10000) × 936 Å³/(ħc = 1973.3 eV Å) = 4.34 Mb, as 1 Å² is 100 Mb. The table's scale differs from the bands' by a constant, and on theirs that row is at 1.48 eV.

With the PAW file's arbitrary constant, the hole changes the energy by (-850.088) − (-721.969) = -128.120 eV, and the lowest empty level is at 1.469 eV. So on the scale with that constant, which isn't the photon's energy, the transitions begin at -126.651 eV. This site stands for O1, O4.

A hole in O5's 1s shell, on a 2×2×2 mesh. The settings with the hole are below, and then the last cycles without it and with it.

(This output is printed above, under “Core-level photoemission of CaTi2V4O15, polymorph S12”.)

The transitions use 780 bands on a 4×3×3 mesh, and are amplified 10000 times. These are VASP's rows round the strongest, with the energy in eV on its own scale and ε₂ along xx, yy and zz, cut of the off-diagonal columns, which aren't used:

```
    516.886276358033      0.010572522462      1.259044423256      0.042574719896
    516.909985023799      0.028454680212      2.571402786891      0.134032393416
    516.933693689566      0.083957519400      3.635364727138      0.441670454340
    516.957402355332      0.250102485042      3.895525518905      1.347605758861
    516.981111021099      0.597846256445      3.617437691519      3.184912528129
    517.004819686865      1.014974181688      3.104466302148      5.337913185613
    517.028528352632      1.179106419369      2.286289599075      6.147383068741
    517.052237018398      0.928719495179      1.323953215619      4.805393939602
    517.075945684165      0.502149374354      0.683327983180      2.543891544382
    517.099654349931      0.211813343026      0.574523349383      0.944780829444
    517.123363015698      0.127185535453      0.762855742287      0.326769893983
    517.147071681464      0.169986312627      0.857486877511      0.241873825833
    517.170780347231      0.283248329859      0.693776550713      0.358363428498
```

In the strongest row the mean of xx, yy and zz is 3.2, so before any further broadening σ = 517.0 eV × (3.2/10000) × 936 Å³/(ħc = 1973.3 eV Å) = 7.86 Mb, as 1 Å² is 100 Mb. The table's scale differs from the bands' by a constant, and on theirs that row is at 2.32 eV.

With the PAW file's arbitrary constant, the hole changes the energy by (-850.374) − (-721.964) = -128.411 eV, and the lowest empty level is at 1.836 eV. So on the scale with that constant, which isn't the photon's energy, the transitions begin at -126.574 eV. This site stands for O5.

A hole in O8's 1s shell, on a 2×2×2 mesh. The settings with the hole are below, and then the last cycles without it and with it.

(This output is printed above, under “Core-level photoemission of CaTi2V4O15, polymorph S12”.)

The transitions use 780 bands on a 4×3×3 mesh, and are amplified 10000 times. These are VASP's rows round the strongest, with the energy in eV on its own scale and ε₂ along xx, yy and zz, cut of the off-diagonal columns, which aren't used:

```
    516.241397478326      0.003493299130      0.001598776996      0.000007729746
    516.265339588421      0.033832363976      0.015455958552      0.000079211747
    516.289281698516      0.208719803557      0.095182431271      0.000515535240
    516.313223808610      0.820064989771      0.373332833798      0.002132106906
    516.337165918705      2.051542531225      0.932429085129      0.005649001089
    516.361108028800      3.266926418646      1.482566852651      0.010418131336
    516.385050138895      3.310874825999      1.500991763950      0.022421346631
    516.408992248990      2.137965977259      0.972829114769      0.096343542899
    516.432934359085      0.894045878034      0.428420119452      0.408014065676
    516.456876469179      0.283884215527      0.197924439085      1.160227794341
    516.480818579274      0.139505824392      0.189490318837      2.103107215231
    516.504760689369      0.121107172770      0.200090115456      2.417757660780
    516.528702799464      0.085713849212      0.144619632871      1.761913524824
```

In the strongest row the mean of xx, yy and zz is 1.61, so before any further broadening σ = 516.4 eV × (1.61/10000) × 936 Å³/(ħc = 1973.3 eV Å) = 3.95 Mb, as 1 Å² is 100 Mb. The table's scale differs from the bands' by a constant, and on theirs that row is at 1.68 eV.

With the PAW file's arbitrary constant, the hole changes the energy by (-850.132) − (-721.967) = -128.165 eV, and the lowest empty level is at 1.660 eV. So on the scale with that constant, which isn't the photon's energy, the transitions begin at -126.505 eV. This site stands for O6, O7, O8.

A hole in Ca1's 1s shell, on a 2×2×2 mesh. The settings with the hole are below, and then the last cycles without it and with it.

```
ENCUT = 450
LREAL = Auto
NBANDS = 254
ISMEAR = 0
SIGMA = 0.03
NELECT = 488.0
METAGGA = R2SCAN
ICORELEVEL = 2
CLNT = 2
CLN = 1
CLL = 0
CLZ = 1

       N       E                     dE             d eps       ncg     rms          rms(c)
DAV:  11    -0.726943205248E+03    0.55615E-04   -0.89158E-04  4035   0.770E-02    0.366E-02
DAV:  12    -0.726943198400E+03    0.68479E-05   -0.10497E-04  1800   0.377E-02
   1 F= -.72694320E+03 E0= -.72694320E+03  d E =-.864107E-13
the core state eigenenergies are
  46-  1s  -3980.9944  2s   -417.7397  2p   -338.4823

       N       E                     dE             d eps       ncg     rms          rms(c)
DAV:  14    -0.769754668545E+03    0.21144E-04   -0.34728E-03  4140   0.151E-01    0.158E-01
DAV:  15    -0.769754628500E+03    0.40045E-04   -0.42775E-04  3060   0.792E-02
   1 F= -.76975463E+03 E0= -.76975463E+03  d E =-.430542E-21
```

The transitions use 780 bands on a 4×3×3 mesh, and are amplified 600000 times. These are VASP's rows round the strongest, with the energy in eV on its own scale and ε₂ along xx, yy and zz, cut of the off-diagonal columns, which aren't used:

```
   3961.520459847186      0.606735306630      0.323368950135      0.888809088792
   3961.545615950105      0.520194221744      0.354627342596      0.867119492685
   3961.570772053024      0.429805415190      0.317530917543      0.852918098851
   3961.595928155943      0.376636050471      0.261924171464      0.886839617085
   3961.621084258862      0.368105974570      0.238134037893      0.961178874194
   3961.646240361781      0.410056105311      0.275221227542      1.091402365435
   3961.671396464700      0.468198691542      0.333815991213      1.219194270698
   3961.696552567619      0.453294097122      0.331210483588      1.188870996435
   3961.721708670538      0.347471916264      0.264330404132      0.980070238101
   3961.746864773457      0.244426406703      0.192636626504      0.731758761530
   3961.772020876376      0.207019082350      0.146014934488      0.530060871884
   3961.797176979295      0.221831167267      0.131480157813      0.421145193734
   3961.822333082214      0.240848017015      0.153824935409      0.433214450873
```

In the strongest row the mean of xx, yy and zz is 0.674, so before any further broadening σ = 3961.7 eV × (0.674/600000) × 936 Å³/(ħc = 1973.3 eV Å) = 0.211 Mb, as 1 Å² is 100 Mb. The table's scale differs from the bands' by a constant, and on theirs that row is at 14.52 eV.

With the PAW file's arbitrary constant, the hole changes the energy by (-769.755) − (-726.943) = -42.811 eV, and the lowest empty level is at 2.216 eV. So on the scale with that constant, which isn't the photon's energy, the transitions begin at -40.595 eV. This site stands for Ca1.

A hole in Ti1's 1s shell, on a 2×2×2 mesh. The settings with the hole are below, and then the last cycles without it and with it.

```
ENCUT = 450
LREAL = Auto
NBANDS = 254
ISMEAR = 0
SIGMA = 0.03
NELECT = 488.0
METAGGA = R2SCAN
ICORELEVEL = 2
CLNT = 3
CLN = 1
CLL = 0
CLZ = 1

       N       E                     dE             d eps       ncg     rms          rms(c)
DAV:  11    -0.724378420114E+03    0.55811E-04   -0.10076E-03  5160   0.770E-02    0.370E-02
DAV:  12    -0.724378430638E+03   -0.10524E-04   -0.12343E-04  2595   0.420E-02
   1 F= -.72437843E+03 E0= -.72437843E+03  d E =-.489030E-38
the core state eigenenergies are
  49-  1s  -4908.3177  2s   -546.1573  2p   -454.0073

       N       E                     dE             d eps       ncg     rms          rms(c)
DAV:  15    -0.831890635726E+03   -0.59582E-04   -0.10052E-03  5640   0.915E-02    0.141E-01
DAV:  16    -0.831890698924E+03   -0.63198E-04   -0.54731E-04  5280   0.126E-01
   1 F= -.83189070E+03 E0= -.83189070E+03  d E =-.473200E-28
```

The transitions use 780 bands on a 4×3×3 mesh, and are amplified 900000 times. These are VASP's rows round the strongest, with the energy in eV on its own scale and ε₂ along xx, yy and zz, cut of the off-diagonal columns, which aren't used:

```
   4882.930561721753      0.336807431235      0.425006149021      0.447681381664
   4882.956438791975      0.322226712569      0.409221291480      0.379195650847
   4882.982315862197      0.380196341661      0.425252602031      0.363982541505
   4883.008192932419      0.442732818055      0.498832215837      0.371940094032
   4883.034070002641      0.470110766693      0.577689519775      0.392346406128
   4883.059947072863      0.473865246785      0.621599834326      0.451499771509
   4883.085824143085      0.453360857432      0.646644513258      0.530098387173
   4883.111701213307      0.397592904035      0.645959433126      0.583961177937
   4883.137578283529      0.330479973907      0.607500301419      0.618198915070
   4883.163455353751      0.289433338421      0.548700442603      0.617064572513
   4883.189332423974      0.288402118647      0.498528739854      0.547831558882
   4883.215209494196      0.319236620833      0.492666843460      0.464095239304
   4883.241086564417      0.344722783930      0.528972010949      0.425248731768
```

In the strongest row the mean of xx, yy and zz is 0.543, so before any further broadening σ = 4883.1 eV × (0.543/900000) × 936 Å³/(ħc = 1973.3 eV Å) = 0.14 Mb, as 1 Å² is 100 Mb. The table's scale differs from the bands' by a constant, and on theirs that row is at 18.74 eV.

With the PAW file's arbitrary constant, the hole changes the energy by (-831.891) − (-724.378) = -107.512 eV, and the lowest empty level is at 0.580 eV. So on the scale with that constant, which isn't the photon's energy, the transitions begin at -106.932 eV. This site stands for Ti1.

A hole in V1's 1s shell, on a 2×2×2 mesh. The settings with the hole are below, and then the last cycles without it and with it.

```
ENCUT = 450
LREAL = Auto
NBANDS = 254
ISMEAR = 0
SIGMA = 0.03
NELECT = 488.0
METAGGA = R2SCAN
ICORELEVEL = 2
CLNT = 4
CLN = 1
CLL = 0
CLZ = 1

       N       E                     dE             d eps       ncg     rms          rms(c)
DAV:  10    -0.724250775391E+03    0.53752E-04   -0.74956E-04  5625   0.121E-01    0.778E-02
DAV:  11    -0.724250725778E+03    0.49612E-04   -0.60305E-04  4785   0.711E-02
   1 F= -.72425073E+03 E0= -.72425073E+03  d E =-.977143E-11
the core state eigenenergies are
  55-  1s  -5406.1128  2s   -612.3742  2p   -513.5252

       N       E                     dE             d eps       ncg     rms          rms(c)
DAV:  18    -0.870918367009E+03   -0.12134E-04   -0.10497E-03  5760   0.104E-01    0.574E-02
DAV:  19    -0.870918381765E+03   -0.14756E-04   -0.74986E-05  2400   0.506E-02
   1 F= -.87091838E+03 E0= -.87091838E+03  d E =-.240751E-23
```

The transitions use 780 bands on a 4×3×3 mesh, and are amplified 1e+06 times. These are VASP's rows round the strongest, with the energy in eV on its own scale and ε₂ along xx, yy and zz, cut of the off-diagonal columns, which aren't used:

```
   5361.353918058041      0.000000633075      0.000015947338      0.001073209640
   5361.380082414179      0.000010157564      0.000248541764      0.016706872492
   5361.406246770316      0.000096017089      0.002279293126      0.152900350828
   5361.432411126454      0.000534797580      0.012312383329      0.823496009711
   5361.458575482591      0.001754627528      0.039201306052      2.611782948857
   5361.484739838729      0.003390213869      0.073579679213      4.879084060295
   5361.510904194866      0.003876225558      0.081416825981      5.367630894810
   5361.537068551003      0.002809164051      0.053289026360      3.475561281340
   5361.563232907141      0.002339413957      0.021938222442      1.324045019554
   5361.589397263278      0.005588172242      0.011731155737      0.301266360868
   5361.615561619416      0.016615182678      0.024593477291      0.062323128232
   5361.641725975554      0.038229555032      0.057312211026      0.067779148652
   5361.667890331692      0.064469710939      0.094493570687      0.115740161313
```

In the strongest row the mean of xx, yy and zz is 1.82, so before any further broadening σ = 5361.5 eV × (1.82/1e+06) × 936 Å³/(ħc = 1973.3 eV Å) = 0.462 Mb, as 1 Å² is 100 Mb. The table's scale differs from the bands' by a constant, and on theirs that row is at 2.19 eV.

With the PAW file's arbitrary constant, the hole changes the energy by (-870.918) − (-724.251) = -146.668 eV, and the lowest empty level is at 0.391 eV. So on the scale with that constant, which isn't the photon's energy, the transitions begin at -146.276 eV. This site stands for V1, V2.

The K edge of V2 gave nothing, since it stopped with an error.

### CaV2O6, a competing phase

Within 0.02 Å its space group is C2/m, and its cell of 9 atoms has these vectors in Å, which fix x, y and z: a₁ = (0.0000, -3.6299, 0.0000); a₂ = (-4.8897, 1.8149, 0.0306); a₃ = (1.7818, 0.0000, -6.8586). Each atom's number in VASP's tables for this cell (a supercell has its own), its site and its fractional coordinates are:

(This output is printed above, under “Core-level photoemission of CaTi2V4O15, polymorph S12”.)

(This table is printed above, under “NMR shieldings of CaTi2V4O15, polymorph S12”.)

Its holes are made in a supercell of 54 atoms, in which a hole's images lie at least 9.3 Å away. The electron leaves the cell, whose charge a uniform background cancels.

With this electronic permittivity, from r²SCAN for independent particles, the images' energy is 0.485 eV.

(This output is printed above, under “Core-level photoemission of CaTi2V4O15, polymorph S12”.)

A hole in O1's 1s shell, on a 2×2×2 mesh. The settings with the hole are below, and then the last cycles without it and with it.

(This output is printed above, under “Core-level photoemission of CaTi2V4O15, polymorph S12”.)

The transitions use 624 bands on a 3×3×3 mesh, and are amplified 10000 times. These are VASP's rows round the strongest, with the energy in eV on its own scale and ε₂ along xx, yy and zz, cut of the off-diagonal columns, which aren't used:

```
    518.447331430178      0.286755295816      1.140047883088      0.421402300695
    518.471089504920      0.226386265194      0.933254816589      0.687106401709
    518.494847579663      0.251725231559      0.891508025425      1.213268529246
    518.518605654406      0.413773821005      1.047929229612      2.019062859527
    518.542363729148      0.662396464718      1.216498573685      2.902832701248
    518.566121803891      0.824967597947      1.322782454924      3.495243742215
    518.589879878633      0.775390659829      1.447920858190      3.521736532846
    518.613637953376      0.588495948376      1.555675429916      3.082324871863
    518.637396028119      0.412044355772      1.412730951572      2.432235816358
    518.661154102861      0.298155701601      0.964736997665      1.713747307162
    518.684912177604      0.224388673538      0.499781626564      1.081186415353
    518.708670252346      0.162808004442      0.256154230597      0.657937882838
    518.732428327089      0.110296403549      0.209297329344      0.423974165585
```

In the strongest row the mean of xx, yy and zz is 1.92, so before any further broadening σ = 518.6 eV × (1.92/10000) × 729 Å³/(ħc = 1973.3 eV Å) = 3.67 Mb, as 1 Å² is 100 Mb. The table's scale differs from the bands' by a constant, and on theirs that row is at 3.89 eV.

With the PAW file's arbitrary constant, the hole changes the energy by (-704.975) − (-576.358) = -128.617 eV, and the lowest empty level is at 2.287 eV. So on the scale with that constant, which isn't the photon's energy, the transitions begin at -126.330 eV. This site stands for O1.

A hole in O2's 1s shell, on a 2×2×2 mesh. The settings with the hole are below, and then the last cycles without it and with it.

(This output is printed above, under “Core-level photoemission of CaTi2V4O15, polymorph S12”.)

The transitions use 624 bands on a 3×3×3 mesh, and are amplified 10000 times. These are VASP's rows round the strongest, with the energy in eV on its own scale and ε₂ along xx, yy and zz, cut of the off-diagonal columns, which aren't used:

```
    516.081653094474      0.000000031275      0.001154172324      0.000000027826
    516.105598761609      0.000000475974      0.016785898365      0.000000412343
    516.129544428743      0.000004583931      0.154963109518      0.000003867691
    516.153490095878      0.000027934370      0.907989987548      0.000022961853
    516.177435763013      0.000107713011      3.376380148000      0.000086277366
    516.201381430147      0.000262790464      7.966700967151      0.000205161644
    516.225327097282      0.000405646483     11.925989141521      0.000308731870
    516.249272764416      0.000396157394     11.324655419483      0.000293989202
    516.273218431551      0.000244768595      6.820121431576      0.000177143997
    516.297164098686      0.000095674908      2.604444082612      0.000067538119
    516.321109765820      0.000023658213      0.630539104995      0.000016292320
    516.345055432955      0.000003700795      0.096761270815      0.000002486646
    516.369001100089      0.000000366206      0.009410300902      0.000000240120
```

In the strongest row the mean of xx, yy and zz is 3.98, so before any further broadening σ = 516.2 eV × (3.98/10000) × 729 Å³/(ħc = 1973.3 eV Å) = 7.58 Mb, as 1 Å² is 100 Mb. The table's scale differs from the bands' by a constant, and on theirs that row is at 1.52 eV.

With the PAW file's arbitrary constant, the hole changes the energy by (-705.148) − (-576.370) = -128.778 eV, and the lowest empty level is at 1.525 eV. So on the scale with that constant, which isn't the photon's energy, the transitions begin at -127.253 eV. This site stands for O2.

A hole in O3's 1s shell, on a 2×2×2 mesh. The settings with the hole are below, and then the last cycles without it and with it.

(This output is printed above, under “Core-level photoemission of CaTi2V4O15, polymorph S12”.)

The transitions use 624 bands on a 3×3×3 mesh, and are amplified 10000 times. These are VASP's rows round the strongest, with the energy in eV on its own scale and ε₂ along xx, yy and zz, cut of the off-diagonal columns, which aren't used:

```
    516.116214035986      0.000000024229      0.003014066543      0.000000057757
    516.140240682196      0.000000369263      0.037093038712      0.000000874835
    516.164267328405      0.000003654108      0.295348025769      0.000008616273
    516.188293974615      0.000023337640      1.531010877662      0.000054849907
    516.212320620825      0.000095652382      5.193839395043      0.000224365721
    516.236347267034      0.000250382325     11.564968352013      0.000586768333
    516.260373913244      0.000416994117     16.899723828693      0.000977138507
    516.284400559454      0.000440593827     16.154806445864      0.001033009593
    516.308427205664      0.000294737492     10.048103032463      0.000691755211
    516.332453851873      0.000124649380      4.041252983558      0.000292969340
    516.356480498083      0.000033293909      1.044667371020      0.000078386722
    516.380507144293      0.000005612533      0.172672228227      0.000013240075
    516.404533790502      0.000000596890      0.018174924595      0.000001411216
```

In the strongest row the mean of xx, yy and zz is 5.63, so before any further broadening σ = 516.3 eV × (5.63/10000) × 729 Å³/(ħc = 1973.3 eV Å) = 10.7 Mb, as 1 Å² is 100 Mb. The table's scale differs from the bands' by a constant, and on theirs that row is at 1.56 eV.

With the PAW file's arbitrary constant, the hole changes the energy by (-705.143) − (-576.384) = -128.759 eV, and the lowest empty level is at 1.550 eV. So on the scale with that constant, which isn't the photon's energy, the transitions begin at -127.209 eV. This site stands for O3.

A hole in Ca1's 1s shell, on a 2×2×2 mesh. The settings with the hole are below, and then the last cycles without it and with it.

```
ENCUT = 450
LREAL = Auto
NBANDS = 208
ISMEAR = 0
SIGMA = 0.03
NELECT = 398.0
METAGGA = R2SCAN
ICORELEVEL = 2
CLNT = 2
CLN = 1
CLL = 0
CLZ = 1

       N       E                     dE             d eps       ncg     rms          rms(c)
DAV:  10    -0.581344208329E+03    0.47869E-04   -0.55688E-04  3680   0.736E-02    0.493E-02
DAV:  11    -0.581344224729E+03   -0.16400E-04   -0.18326E-04  2544   0.535E-02
   1 F= -.58134422E+03 E0= -.58134422E+03  d E =-.663151E-22
the core state eigenenergies are
  37-  1s  -3980.1071  2s   -416.8837  2p   -337.6232

       N       E                     dE             d eps       ncg     rms          rms(c)
DAV:  17    -0.625002940032E+03    0.21795E-05   -0.99190E-04  4840   0.117E-01    0.911E-02
DAV:  18    -0.625002933842E+03    0.61896E-05   -0.79341E-05  2112   0.372E-02
   1 F= -.62500293E+03 E0= -.62500293E+03  d E =-.827326E-20
```

The transitions use 624 bands on a 3×3×3 mesh, and are amplified 600000 times. These are VASP's rows round the strongest, with the energy in eV on its own scale and ε₂ along xx, yy and zz, cut of the off-diagonal columns, which aren't used:

```
   3959.616562361981      0.334212338737      0.048753158479      0.640554406477
   3959.641673965323      0.300893617462      0.085006347829      0.505385200420
   3959.666785568665      0.326594723779      0.129833688877      0.393853236792
   3959.691897172006      0.447303353141      0.157458731194      0.404177111380
   3959.717008775348      0.686246608978      0.173403848526      0.614307709226
   3959.742120378689      0.973337666580      0.190561462848      0.845557040756
   3959.767231982031      1.132870055375      0.191578672560      0.829404287831
   3959.792343585373      1.118720143794      0.167381847685      0.583094492940
   3959.817455188714      1.058007426377      0.142751708166      0.370259513744
   3959.842566792056      0.983749635973      0.139160623850      0.348322646938
   3959.867678395397      0.850856323353      0.151154590238      0.441881188244
   3959.892789998739      0.716228475802      0.155520768138      0.493782879450
   3959.917901602080      0.650634988930      0.143423922277      0.462373126926
```

In the strongest row the mean of xx, yy and zz is 0.718, so before any further broadening σ = 3959.8 eV × (0.718/600000) × 729 Å³/(ħc = 1973.3 eV Å) = 0.175 Mb, as 1 Å² is 100 Mb. The table's scale differs from the bands' by a constant, and on theirs that row is at 12.62 eV.

With the PAW file's arbitrary constant, the hole changes the energy by (-625.003) − (-581.344) = -43.659 eV, and the lowest empty level is at 2.663 eV. So on the scale with that constant, which isn't the photon's energy, the transitions begin at -40.995 eV. This site stands for Ca1.

A hole in V1's 1s shell, on a 2×2×2 mesh. The settings with the hole are below, and then the last cycles without it and with it.

```
ENCUT = 450
LREAL = Auto
NBANDS = 208
ISMEAR = 0
SIGMA = 0.03
NELECT = 398.0
METAGGA = R2SCAN
ICORELEVEL = 2
CLNT = 3
CLN = 1
CLL = 0
CLZ = 1

       N       E                     dE             d eps       ncg     rms          rms(c)
DAV:  10    -0.578635565381E+03    0.88890E-04   -0.46437E-04  4096   0.102E-01    0.801E-02
DAV:  11    -0.578635530698E+03    0.34684E-04   -0.53732E-05  2032   0.536E-02
   1 F= -.57863553E+03 E0= -.57863553E+03  d E =-.198065E-17
the core state eigenenergies are
  43-  1s  -5405.8432  2s   -612.1244  2p   -513.2745

       N       E                     dE             d eps       ncg     rms          rms(c)
DAV:  18    -0.725670192652E+03    0.78575E-05   -0.54370E-04  4448   0.911E-02    0.496E-02
DAV:  19    -0.725670198722E+03   -0.60695E-05   -0.74847E-05  2016   0.484E-02
   1 F= -.72567020E+03 E0= -.72567020E+03  d E =-.826581E-21
```

The transitions use 624 bands on a 3×3×3 mesh, and are amplified 1e+06 times. These are VASP's rows round the strongest, with the energy in eV on its own scale and ε₂ along xx, yy and zz, cut of the off-diagonal columns, which aren't used:

```
   5362.033482447019      0.000284942546      0.000000128364      0.000013407250
   5362.059626449880      0.006084364277      0.000002729874      0.000288017355
   5362.085770452740      0.075542730552      0.000033746427      0.003599452106
   5362.111914455601      0.545503763937      0.000242955634      0.026184227266
   5362.138058458461      2.291859773153      0.001027573613      0.111041347053
   5362.164202461321      5.606363684335      0.002652479346      0.275802213516
   5362.190346464182      8.001414146668      0.004816715457      0.407635902516
   5362.216490467042      6.711111121783      0.008242327929      0.378493657069
   5362.242634469902      3.407712528263      0.014309786223      0.257718665231
   5362.268778472762      1.185656422207      0.020005797257      0.162762297527
   5362.294922475623      0.416598919925      0.022839153337      0.099599994290
   5362.321066478484      0.255928103074      0.031151370749      0.061056950175
   5362.347210481344      0.271518534663      0.049754009523      0.056930978326
```

In the strongest row the mean of xx, yy and zz is 2.8, so before any further broadening σ = 5362.2 eV × (2.8/1e+06) × 729 Å³/(ħc = 1973.3 eV Å) = 0.556 Mb, as 1 Å² is 100 Mb. The table's scale differs from the bands' by a constant, and on theirs that row is at 2.87 eV.

With the PAW file's arbitrary constant, the hole changes the energy by (-725.670) − (-578.636) = -147.035 eV, and the lowest empty level is at 0.713 eV. So on the scale with that constant, which isn't the photon's energy, the transitions begin at -146.321 eV. This site stands for V1.

### V2O5, a competing phase

Within 0.02 Å its space group is Pmmn, and its cell of 14 atoms has these vectors in Å, which fix x, y and z: a₁ = (-3.5365, 0.0000, 0.0000); a₂ = (0.0000, 0.0000, -4.2264); a₃ = (0.0000, -11.5605, 0.0000). Each atom's number in VASP's tables for this cell (a supercell has its own), its site and its fractional coordinates are:

(This output is printed above, under “NMR shieldings of CaTi2V4O15, polymorph S12”.)

(This table is printed above, under “NMR shieldings of CaTi2V4O15, polymorph S12”.)

Its holes are made in a supercell of 84 atoms, in which a hole's images lie at least 9.2 Å away. The electron leaves the cell, whose charge a uniform background cancels.

With this electronic permittivity, from r²SCAN for independent particles, the images' energy is 0.328 eV.

(This output is printed above, under “Core-level photoemission of CaTi2V4O15, polymorph S12”.)

A hole in O1's 1s shell, on a 2×2×2 mesh. The settings with the hole are below, and then the last cycles without it and with it.

(This output is printed above, under “Core-level photoemission of CaTi2V4O15, polymorph S12”.)

The transitions use 896 bands on a 3×3×2 mesh, and are amplified 10000 times. These are VASP's rows round the strongest, with the energy in eV on its own scale and ε₂ along xx, yy and zz, cut of the off-diagonal columns, which aren't used:

```
    516.005250989693      0.981231630496      0.001346813299      0.000049368887
    516.029358657697      2.528797331638      0.017898056743      0.000126511890
    516.053466325701      4.425614362172      0.162904086233      0.000219670806
    516.077573993706      6.097216859782      0.960411118842      0.000309102649
    516.101681661710      7.940647110000      3.630060404721      0.000460450560
    516.125789329714      9.388731525261      8.782844492946      0.000702655502
    516.149896997718      8.289349388498     13.601033568955      0.000857490766
    516.174004665723      4.861563296600     13.479432083841      0.000736229932
    516.198112333727      1.821173855270      8.545544444662      0.000427597960
    516.222220001731      0.431328083432      3.462681001347      0.000165250403
    516.246327669735      0.064486577706      0.895722259721      0.000041975879
    516.270435337740      0.006094977726      0.147704535842      0.000006934419
    516.294543005744      0.000365433564      0.015501854175      0.000000738588
```

In the strongest row the mean of xx, yy and zz is 7.3, so before any further broadening σ = 516.1 eV × (7.3/10000) × 1037 Å³/(ħc = 1973.3 eV Å) = 19.8 Mb, as 1 Å² is 100 Mb. The table's scale differs from the bands' by a constant, and on theirs that row is at 1.45 eV.

With the PAW file's arbitrary constant, the hole changes the energy by (-1027.181) − (-899.004) = -128.178 eV, and the lowest empty level is at 1.065 eV. So on the scale with that constant, which isn't the photon's energy, the transitions begin at -127.112 eV. This site stands for O1.

A hole in O2's 1s shell, on a 2×2×2 mesh. The settings with the hole are below, and then the last cycles without it and with it.

(This output is printed above, under “Core-level photoemission of CaTi2V4O15, polymorph S12”.)

The transitions use 896 bands on a 3×3×2 mesh, and are amplified 10000 times. These are VASP's rows round the strongest, with the energy in eV on its own scale and ε₂ along xx, yy and zz, cut of the off-diagonal columns, which aren't used:

```
    530.571896316333      0.917750209943      0.595121665700      0.151187819864
    530.595749780941      0.911225014816      0.667098677681      0.208960263003
    530.619603245549      0.923562978098      0.768461992660      0.286037540352
    530.643456710157      0.864969335598      0.840532967815      0.342114118491
    530.667310174765      0.850849841898      0.923058886118      0.367104254525
    530.691163639373      0.944637033796      1.040649871700      0.373520127576
    530.715017103980      0.995105124016      1.076786225202      0.370745722392
    530.738870568588      0.889371217998      0.936343852493      0.359051413667
    530.762724033196      0.712751603779      0.685075468542      0.329149257885
    530.786577497804      0.602382186553      0.469887518599      0.284534199183
    530.810430962412      0.602349592362      0.375320976651      0.252953462157
    530.834284427020      0.643096396816      0.365982538315      0.248326794382
    530.858137891628      0.620505791489      0.368026503288      0.250188436248
```

In the strongest row the mean of xx, yy and zz is 0.814, so before any further broadening σ = 530.7 eV × (0.814/10000) × 1037 Å³/(ħc = 1973.3 eV Å) = 2.27 Mb, as 1 Å² is 100 Mb. The table's scale differs from the bands' by a constant, and on theirs that row is at 16.01 eV.

With the PAW file's arbitrary constant, the hole changes the energy by (-1027.378) − (-898.974) = -128.404 eV, and the lowest empty level is at 1.457 eV. So on the scale with that constant, which isn't the photon's energy, the transitions begin at -126.947 eV. This site stands for O2.

A hole in O3's 1s shell, on a 2×2×2 mesh. The settings with the hole are below, and then the last cycles without it and with it.

(This output is printed above, under “Core-level photoemission of CaTi2V4O15, polymorph S12”.)

The transitions use 896 bands on a 3×3×2 mesh, and are amplified 10000 times. These are VASP's rows round the strongest, with the energy in eV on its own scale and ε₂ along xx, yy and zz, cut of the off-diagonal columns, which aren't used:

```
    516.356779687230      0.005725472680      0.000000005495      0.000000055322
    516.380666024442      0.058570225181      0.000000099730      0.000000653996
    516.404552361653      0.392619327940      0.000001494335      0.000004971156
    516.428438698865      1.725578780882      0.000018270984      0.000024241497
    516.452325036077      4.968036595596      0.000169079253      0.000075838109
    516.476211373288      9.351186601514      0.001114190336      0.000153206359
    516.500097710500     11.483247580990      0.005084002597      0.000205876260
    516.523984047712      9.203398876507      0.015879910453      0.000205881375
    516.547870384923      4.877066412835      0.033686674332      0.000215653047
    516.571756722135      1.835911963090      0.048261691866      0.000416197626
    516.595643059347      0.656470752769      0.047244176998      0.001387462742
    516.619529396559      0.365577125327      0.034453369253      0.004283022207
    516.643415733770      0.304698342170      0.024607742622      0.009262998072
```

In the strongest row the mean of xx, yy and zz is 3.83, so before any further broadening σ = 516.5 eV × (3.83/10000) × 1037 Å³/(ħc = 1973.3 eV Å) = 10.4 Mb, as 1 Å² is 100 Mb. The table's scale differs from the bands' by a constant, and on theirs that row is at 1.80 eV.

With the PAW file's arbitrary constant, the hole changes the energy by (-1027.419) − (-898.979) = -128.440 eV, and the lowest empty level is at 1.215 eV. So on the scale with that constant, which isn't the photon's energy, the transitions begin at -127.225 eV. This site stands for O3.

A hole in V1's 1s shell, on a 2×2×2 mesh. The settings with the hole are below, and then the last cycles without it and with it.

```
ENCUT = 450
LREAL = Auto
NBANDS = 326
ISMEAR = 0
SIGMA = 0.03
NELECT = 626.0
METAGGA = R2SCAN
ICORELEVEL = 2
CLNT = 2
CLN = 1
CLL = 0
CLZ = 1

       N       E                     dE             d eps       ncg     rms          rms(c)
DAV:  10    -0.901263906644E+03    0.13980E-03   -0.11612E-03  7808   0.121E-01    0.866E-02
DAV:  11    -0.901263886285E+03    0.20359E-04   -0.37903E-04  4684   0.669E-02
   1 F= -.90126389E+03 E0= -.90126389E+03  d E =-.301487E-18
the core state eigenenergies are
  61-  1s  -5406.3190  2s   -612.5807  2p   -513.7327

       N       E                     dE             d eps       ncg     rms          rms(c)
DAV:  15    -0.104795280340E+04    0.11882E-03   -0.16602E-03  7896   0.141E-01    0.117E-01
DAV:  16    -0.104795284046E+04   -0.37056E-04   -0.77747E-04  6380   0.994E-02
   1 F= -.10479528E+04 E0= -.10479528E+04  d E =-.194899E-23
```

The transitions use 896 bands on a 3×3×2 mesh, and are amplified 1e+06 times. These are VASP's rows round the strongest, with the energy in eV on its own scale and ε₂ along xx, yy and zz, cut of the off-diagonal columns, which aren't used:

```
   5361.894402436021      0.009684859426      0.000008018567      0.001194930067
   5361.920557461079      0.002239954437      0.000022478009      0.011009078923
   5361.946712486137      0.000305179015      0.000156345128      0.085702287164
   5361.972867511195      0.000056557054      0.000698428468      0.409683985295
   5361.999022536253      0.000132704430      0.001919920490      1.222082246790
   5362.025177561311      0.000333476262      0.003358415676      2.364706488264
   5362.051332586369      0.000560644958      0.003958018830      3.149493118286
   5362.077487611427      0.000655256262      0.003385182559      3.097826126109
   5362.103642636485      0.000557651063      0.002224584573      2.356528219506
   5362.129797661543      0.000349622034      0.001124659628      1.365196141100
   5362.155952686601      0.000154811248      0.000416261929      0.563041731918
   5362.182107711659      0.000056931199      0.000107775139      0.153437738759
   5362.208262736718      0.000147880777      0.000042464975      0.026864999513
```

In the strongest row the mean of xx, yy and zz is 1.05, so before any further broadening σ = 5362.1 eV × (1.05/1e+06) × 1037 Å³/(ħc = 1973.3 eV Å) = 0.296 Mb, as 1 Å² is 100 Mb. The table's scale differs from the bands' by a constant, and on theirs that row is at 2.73 eV.

With the PAW file's arbitrary constant, the hole changes the energy by (-1047.953) − (-901.264) = -146.689 eV, and the lowest empty level is at 0.275 eV. So on the scale with that constant, which isn't the photon's energy, the transitions begin at -146.414 eV. This site stands for V1.

### TiO2, a competing phase

Within 0.02 Å its space group is Pbcn, and its cell of 12 atoms has these vectors in Å, which fix x, y and z: a₁ = (-4.5346, 0.0000, 0.0000); a₂ = (0.0000, 0.0000, -4.8853); a₃ = (0.0000, -5.4972, 0.0000). Each atom's number in VASP's tables for this cell (a supercell has its own), its site and its fractional coordinates are:

(This output is printed above, under “NMR shieldings of CaTi2V4O15, polymorph S12”.)

| Site | Atoms in the cell | Neighbours (within 1.2 times either atom's nearest, as they are or scaled by covalent radii, with no atom but hydrogen between; a cation among anions lists only those) |
| --- | --- | --- |
| O1 | 8 | 3 Ti at 1.87–2.09 Å |
| Ti1 | 4 | 6 O at 1.87–2.09 Å |

Its holes are made in a supercell of 48 atoms, in which a hole's images lie at least 8.6 Å away. The electron leaves the cell, whose charge a uniform background cancels.

With this electronic permittivity, from r²SCAN for independent particles, the images' energy is 0.390 eV.

(This output is printed above, under “Core-level photoemission of CaTi2V4O15, polymorph S12”.)

A hole in O1's 1s shell, on a 3×3×3 mesh. The settings with the hole are below, and then the last cycles without it and with it.

(This output is printed above, under “Core-level photoemission of CaTi2V4O15, polymorph S12”.)

The transitions use 464 bands on a 4×4×4 mesh, and are amplified 10000 times. These are VASP's rows round the strongest, with the energy in eV on its own scale and ε₂ along xx, yy and zz, cut of the off-diagonal columns, which aren't used:

```
    523.249525841126      0.322007747178      0.565915013714      0.581578696827
    523.271894816196      0.643457134085      0.796009053534      1.067599478453
    523.294263791266      1.127193222832      1.007523085055      1.715794460612
    523.316632766336      1.700246853282      1.165579005447      2.319847674368
    523.339001741406      2.239481572426      1.272678910855      2.661113507932
    523.361370716476      2.620938391934      1.341061478078      2.719144082902
    523.383739691546      2.743617957408      1.380602506577      2.601581532923
    523.406108666616      2.585351526996      1.379707540633      2.357351242082
    523.428477641686      2.261362314874      1.300933546223      2.012737340781
    523.450846616756      1.956769766081      1.136769511826      1.671653805562
    523.473215591826      1.815547415961      0.954783827132      1.465206013398
    523.495584566896      1.888711347265      0.860742395608      1.454933042324
    523.517953541966      2.085418903981      0.922105090586      1.568816078462
```

In the strongest row the mean of xx, yy and zz is 2.24, so before any further broadening σ = 523.4 eV × (2.24/10000) × 487 Å³/(ħc = 1973.3 eV Å) = 2.9 Mb, as 1 Å² is 100 Mb. The table's scale differs from the bands' by a constant, and on theirs that row is at 8.68 eV.

With the PAW file's arbitrary constant, the hole changes the energy by (-688.798) − (-556.828) = -131.970 eV, and the lowest empty level is at 5.868 eV. So on the scale with that constant, which isn't the photon's energy, the transitions begin at -126.102 eV. This site stands for O1.

A hole in Ti1's 1s shell, on a 3×3×3 mesh. The settings with the hole are below, and then the last cycles without it and with it.

```
ENCUT = 450
LREAL = Auto
NBANDS = 185
ISMEAR = 0
SIGMA = 0.03
NELECT = 354.0
METAGGA = R2SCAN
ICORELEVEL = 2
CLNT = 2
CLN = 1
CLL = 0
CLZ = 1

       N       E                     dE             d eps       ncg     rms          rms(c)
DAV:   9    -0.559233096454E+03    0.81668E-04   -0.26211E-04  3440   0.804E-02    0.444E-02
DAV:  10    -0.559233070461E+03    0.25993E-04   -0.18308E-04  2760   0.721E-02
   1 F= -.55923307E+03 E0= -.55923307E+03  d E =-.683956E-41
the core state eigenenergies are
  33-  1s  -4904.6852  2s   -542.4964  2p   -450.3486

       N       E                     dE             d eps       ncg     rms          rms(c)
DAV:  14    -0.670493619462E+03    0.36800E-04   -0.67213E-04  4504   0.911E-02    0.278E-02
DAV:  15    -0.670493630566E+03   -0.11105E-04   -0.75322E-05  2200   0.510E-02
   1 F= -.67049363E+03 E0= -.67049363E+03  d E =-.217215E-45
```

The transitions use 464 bands on a 4×4×4 mesh, and are amplified 900000 times. These are VASP's rows round the strongest, with the energy in eV on its own scale and ε₂ along xx, yy and zz, cut of the off-diagonal columns, which aren't used:

```
   4887.765286097379      1.523967757292      0.527901850055      0.451543474247
   4887.791053097269      1.816419553385      0.509765231181      0.453448310521
   4887.816820097160      1.882721480696      0.523566187546      0.453555957971
   4887.842587097050      1.802430327415      0.525762938800      0.418853214051
   4887.868354096940      1.890050568378      0.520083237721      0.368297698332
   4887.894121096831      2.232512329084      0.537537455382      0.333016647857
   4887.919888096721      2.481134657993      0.586770380680      0.326906367991
   4887.945655096612      2.372679381317      0.661098956479      0.345094233219
   4887.971422096502      2.007263198421      0.734148138262      0.365588616547
   4887.997189096392      1.595413797853      0.772858742540      0.367939087261
   4888.022956096283      1.258499891152      0.754753042522      0.363184617056
   4888.048723096173      1.016525366742      0.685359642899      0.369680793400
   4888.074490096063      0.921810511221      0.622690104720      0.385518350618
```

In the strongest row the mean of xx, yy and zz is 1.13, so before any further broadening σ = 4887.9 eV × (1.13/900000) × 487 Å³/(ħc = 1973.3 eV Å) = 0.152 Mb, as 1 Å² is 100 Mb. The table's scale differs from the bands' by a constant, and on theirs that row is at 23.57 eV.

With the PAW file's arbitrary constant, the hole changes the energy by (-670.494) − (-559.233) = -111.261 eV, and the lowest empty level is at 4.403 eV. So on the scale with that constant, which isn't the photon's energy, the transitions begin at -106.857 eV. This site stands for Ti1.

### The spectra

Each is the mean over directions and sites, broadened by a Gaussian of 0.7 eV and a Lorentzian of 0.4 eV. Energies are counted from where the reference's curve first reaches half its greatest height. Two crystals' maxima need not be the same features. So the reference's whole curve is moved, in steps of 0.01 eV up to 4 either way, and scaled, until it fits the other best by least squares, leaving out the last 4 eV. The misfit is the root mean square of what is left, as a share of the curve's own, and the shift is given only where that is under 15%. Transitions are kept up to 20 eV above the lowest empty level, or until bands run out, so an edge with weak low states ends soon after its main peak. A charged cell's images would raise a tightly bound final state by their energy and lower a free one by as much, so they aren't corrected for. The error bar is the largest of the difference between two crystals' image energies, the fit's own uncertainty, taken as half the range of shifts whose misfit is within a tenth of the best, and the spectra's step of 0.05 eV. V's curve in S12 rests only on V1 (of 2 sites). No edge came from V2, which may differ. In S12 these sites' edges stand in for their element's other sites: O2, O3, O4, O5 and O8 (of 8 sites). Transitions were kept up to at most 20 eV above the lowest empty level, and these curves end within 1 eV of their highest point: Ti's in CaTi2V4O15 (S12) and TiO2; V's in CaV2O6. So their main peak may be missing from the maxima, and a zero that one of them sets is only at half the height that it had reached.

#### O

The curves' zero, the half height of CaV2O6's, lies at -127.35 eV on the scale with the file's constant. The cross-sections are in Mb per atom.

| Energy (eV) | CaTi2V4O15 (S12) | CaV2O6 | V2O5 | TiO2 |
| --- | --- | --- | --- | --- |
| -2.90 | 0.00803 | 0.0101 | 0.0108 | 0.00421 |
| -2.65 | 0.00944 | 0.0117 | 0.0129 | 0.00481 |
| -2.40 | 0.0112 | 0.0138 | 0.0153 | 0.00547 |
| -2.15 | 0.0131 | 0.0167 | 0.0182 | 0.00637 |
| -1.90 | 0.0155 | 0.0204 | 0.0218 | 0.0078 |
| -1.65 | 0.0185 | 0.0254 | 0.0265 | 0.00987 |
| -1.40 | 0.0225 | 0.0327 | 0.0328 | 0.012 |
| -1.15 | 0.0278 | 0.0446 | 0.042 | 0.0145 |
| -0.90 | 0.0358 | 0.0681 | 0.0564 | 0.0176 |
| -0.65 | 0.0493 | 0.122 | 0.0821 | 0.0215 |
| -0.40 | 0.0758 | 0.241 | 0.136 | 0.0269 |
| -0.15 | 0.132 | 0.425 | 0.263 | 0.0346 |
| +0.10 | 0.239 | 0.563 | 0.528 | 0.047 |
| +0.35 | 0.39 | 0.55 | 0.898 | 0.07 |
| +0.60 | 0.542 | 0.48 | 1.13 | 0.121 |
| +0.85 | 0.655 | 0.511 | 1.02 | 0.234 |
| +1.10 | 0.739 | 0.638 | 0.752 | 0.439 |
| +1.35 | 0.844 | 0.772 | 0.605 | 0.685 |
| +1.60 | 0.955 | 0.888 | 0.647 | 0.845 |
| +1.85 | 0.998 | 0.977 | 0.819 | 0.846 |
| +2.10 | 0.967 | 1 | 0.988 | 0.734 |
| +2.35 | 0.913 | 0.957 | 1.04 | 0.594 |
| +2.60 | 0.854 | 0.838 | 0.988 | 0.472 |
| +2.85 | 0.792 | 0.669 | 0.921 | 0.388 |
| +3.10 | 0.738 | 0.533 | 0.88 | 0.358 |
| +3.35 | 0.69 | 0.494 | 0.831 | 0.415 |
| +3.60 | 0.623 | 0.511 | 0.745 | 0.595 |
| +3.85 | 0.539 | 0.498 | 0.636 | 0.859 |
| +4.10 | 0.459 | 0.421 | 0.532 | 1.05 |
| +4.35 | 0.391 | 0.32 | 0.447 | 1.06 |
| +4.60 | 0.34 | 0.24 | 0.38 | 0.928 |
| +4.85 | 0.322 | 0.188 | 0.323 | 0.772 |
| +5.10 | 0.331 | 0.151 | 0.268 | 0.644 |
| +5.35 | 0.34 | 0.124 | 0.212 | 0.533 |
| +5.60 | 0.334 | 0.122 | 0.161 | 0.418 |
| +5.85 | 0.317 | 0.157 | 0.117 | 0.302 |
| +6.10 | 0.304 | 0.239 | 0.0834 | 0.199 |
| +6.35 | 0.302 | 0.358 | 0.0602 | 0.124 |
| +6.60 | 0.307 | 0.456 | 0.0472 | 0.0778 |
| +6.85 | 0.316 | 0.463 | 0.0452 | 0.0548 |
| +7.10 | 0.331 | 0.398 | 0.0526 | 0.0446 |
| +7.35 | 0.342 | 0.335 | 0.0673 | 0.0413 |
| +7.60 | 0.332 | 0.315 | 0.0894 | 0.0423 |
| +7.85 | 0.31 | 0.341 | 0.118 | 0.0475 |
| +8.10 | 0.298 | 0.41 | 0.148 | 0.0573 |
| +8.35 | 0.304 | 0.497 | 0.176 | 0.0723 |
| +8.60 | 0.319 | 0.552 | 0.199 | 0.0932 |
| +8.85 | 0.33 | 0.542 | 0.215 | 0.125 |
| +9.10 | 0.335 | 0.489 | 0.224 | 0.17 |
| +9.35 | 0.341 | 0.438 | 0.225 | 0.228 |
| +9.60 | 0.358 | 0.407 | 0.214 | 0.291 |
| +9.85 | 0.387 | 0.384 | 0.194 | 0.358 |
| +10.10 | 0.42 | 0.366 | 0.186 | 0.439 |
| +10.35 | 0.442 | 0.369 | 0.205 | 0.526 |
| +10.60 | 0.449 | 0.406 | 0.248 | 0.593 |
| +10.85 | 0.453 | 0.467 | 0.304 | 0.64 |
| +11.10 | 0.459 | 0.529 | 0.372 | 0.677 |
| +11.35 | 0.465 | 0.565 | 0.449 | 0.697 |
| +11.60 | 0.466 | 0.558 | 0.519 | 0.683 |
| +11.85 | 0.463 | 0.519 | 0.557 | 0.633 |
| +12.10 | 0.457 | 0.48 | 0.562 | 0.575 |
| +12.35 | 0.452 | 0.464 | 0.566 | 0.548 |
| +12.60 | 0.451 | 0.479 | 0.601 | 0.58 |
| +12.85 | 0.46 | 0.519 | 0.659 | 0.672 |
| +13.10 | 0.476 | 0.566 | 0.708 | 0.788 |
| +13.35 | 0.497 | 0.604 | 0.731 | 0.872 |
| +13.60 | 0.522 | 0.63 | 0.741 | 0.896 |
| +13.85 | 0.55 | 0.646 | 0.766 | 0.89 |
| +14.10 | 0.581 | 0.631 | 0.822 | 0.894 |
| +14.35 | 0.606 | 0.581 | 0.905 | 0.91 |
| +14.60 | 0.614 | 0.525 | 0.992 | 0.925 |
| +14.85 | 0.606 | 0.486 | 1.04 | 0.95 |
| +15.10 | 0.599 | 0.475 | 1.02 | 0.99 |
| +15.35 | 0.607 | 0.488 | 0.957 | 1.01 |
| +15.60 | 0.626 | 0.513 | 0.878 | 0.946 |
| +15.85 | 0.645 | 0.53 | 0.807 | 0.821 |
| +16.10 | 0.66 | 0.53 | 0.741 | 0.68 |
| +16.35 | 0.671 | 0.523 | 0.676 | 0.592 |
| +16.60 | 0.677 | 0.509 | 0.62 | 0.624 |
| +16.85 | 0.67 | 0.483 | 0.577 | 0.75 |
| +17.10 | 0.648 | 0.448 | 0.54 | 0.837 |
| +17.35 | 0.616 | 0.416 | 0.511 | 0.795 |
| +17.60 | 0.585 | 0.399 | 0.496 | 0.686 |
| +17.85 | 0.555 | 0.4 | 0.501 | 0.594 |
| +18.10 | 0.526 | 0.406 | 0.521 | 0.541 |
| +18.35 | 0.503 | 0.404 | 0.538 | 0.523 |
| +18.60 | 0.486 | 0.396 | 0.534 | 0.525 |
| +18.85 | 0.468 | 0.395 | 0.502 | 0.518 |
| +19.10 | 0.447 |  |  | 0.48 |
| +19.35 |  |  |  | 0.419 |
| +19.60 |  |  |  | 0.358 |
| +19.85 |  |  |  | 0.305 |
| +20.10 |  |  |  | 0.262 |

#### Ca

The curves' zero, the half height of CaV2O6's, lies at -32.83 eV on the scale with the file's constant. The cross-sections are in Mb per atom.

| Energy (eV) | CaTi2V4O15 (S12) | CaV2O6 |
| --- | --- | --- |
| -11.15 | 0 | 0.000111 |
| -10.90 | 0 | 0.000132 |
| -10.65 | 0 | 0.000157 |
| -10.40 | 0 | 0.000187 |
| -10.15 | 0 | 0.000224 |
| -9.90 | 0.00014 | 0.000273 |
| -9.65 | 0.000167 | 0.000342 |
| -9.40 | 0.000202 | 0.000445 |
| -9.15 | 0.000253 | 0.000618 |
| -8.90 | 0.000332 | 0.000957 |
| -8.65 | 0.000467 | 0.00174 |
| -8.40 | 0.000738 | 0.00349 |
| -8.15 | 0.0013 | 0.00644 |
| -7.90 | 0.00226 | 0.00921 |
| -7.65 | 0.00352 | 0.00971 |
| -7.40 | 0.0048 | 0.00833 |
| -7.15 | 0.00595 | 0.0072 |
| -6.90 | 0.00688 | 0.00715 |
| -6.65 | 0.00758 | 0.0078 |
| -6.40 | 0.00807 | 0.00846 |
| -6.15 | 0.00822 | 0.00863 |
| -5.90 | 0.00817 | 0.00871 |
| -5.65 | 0.00832 | 0.00928 |
| -5.40 | 0.00864 | 0.00977 |
| -5.15 | 0.00871 | 0.00941 |
| -4.90 | 0.00825 | 0.00835 |
| -4.65 | 0.00722 | 0.00692 |
| -4.40 | 0.0059 | 0.00532 |
| -4.15 | 0.00481 | 0.00397 |
| -3.90 | 0.00436 | 0.00321 |
| -3.65 | 0.00472 | 0.00314 |
| -3.40 | 0.00598 | 0.00373 |
| -3.15 | 0.00781 | 0.00498 |
| -2.90 | 0.0094 | 0.00698 |
| -2.65 | 0.0104 | 0.00981 |
| -2.40 | 0.0111 | 0.0135 |
| -2.15 | 0.0124 | 0.018 |
| -1.90 | 0.0144 | 0.0229 |
| -1.65 | 0.0169 | 0.0273 |
| -1.40 | 0.0203 | 0.0301 |
| -1.15 | 0.0255 | 0.0314 |
| -0.90 | 0.0332 | 0.033 |
| -0.65 | 0.0425 | 0.0365 |
| -0.40 | 0.0497 | 0.0414 |
| -0.15 | 0.0521 | 0.047 |
| +0.10 | 0.0507 | 0.0523 |
| +0.35 | 0.0502 | 0.0562 |
| +0.60 | 0.0533 | 0.0583 |
| +0.85 | 0.059 | 0.06 |
| +1.10 | 0.0653 | 0.0634 |
| +1.35 | 0.0715 | 0.0699 |
| +1.60 | 0.0761 | 0.0787 |
| +1.85 | 0.0773 | 0.0838 |
| +2.10 | 0.0748 | 0.0809 |
| +2.35 | 0.0717 | 0.073 |
| +2.60 | 0.0719 | 0.067 |
| +2.85 | 0.0768 | 0.0683 |
| +3.10 | 0.0856 | 0.0763 |
| +3.35 | 0.097 | 0.0856 |
| +3.60 | 0.108 | 0.091 |
| +3.85 | 0.116 | 0.0913 |
| +4.10 | 0.121 | 0.0897 |
| +4.35 | 0.123 | 0.0904 |
| +4.60 | 0.118 | 0.0931 |
| +4.85 | 0.109 | 0.0958 |
| +5.10 | 0.102 | 0.0978 |
| +5.35 | 0.102 | 0.0985 |
| +5.60 | 0.106 | 0.0967 |
| +5.85 | 0.114 | 0.0924 |
| +6.10 | 0.123 | 0.0867 |
| +6.35 | 0.126 | 0.0807 |
| +6.60 | 0.122 | 0.0766 |
| +6.85 | 0.117 | 0.0753 |
| +7.10 | 0.112 | 0.0745 |
| +7.35 | 0.105 | 0.0713 |
| +7.60 | 0.0978 | 0.0648 |
| +7.85 | 0.0909 | 0.0576 |
| +8.10 | 0.0849 | 0.0552 |
| +8.35 | 0.0799 | 0.0601 |
| +8.60 | 0.0757 | 0.0679 |
| +8.85 | 0.0715 | 0.0717 |
| +9.10 | 0.0676 | 0.0703 |
| +9.35 | 0.0653 | 0.0661 |
| +9.60 | 0.0649 | 0.0601 |
| +9.85 | 0.066 | 0.0541 |
| +10.10 | 0.0676 | 0.0499 |
| +10.35 | 0.0683 | 0.048 |
| +10.60 | 0.0668 | 0.0481 |
| +10.85 | 0.0631 |  |
| +11.10 | 0.0583 |  |

#### Ti

The curves' zero, the half height of TiO2's, lies at -91.44 eV on the scale with the file's constant. The cross-sections are in Mb per atom.

| Energy (eV) | CaTi2V4O15 (S12) | TiO2 |
| --- | --- | --- |
| -18.50 | 0 | 0 |
| -18.25 | 0 | 0 |
| -18.00 | 0 | 0 |
| -17.75 | 0 | 0 |
| -17.50 | 0 | 0.000118 |
| -17.25 | 0 | 0.00014 |
| -17.00 | 0.000131 | 0.000171 |
| -16.75 | 0.000165 | 0.000221 |
| -16.50 | 0.000206 | 0.000305 |
| -16.25 | 0.000266 | 0.000478 |
| -16.00 | 0.000372 | 0.000868 |
| -15.75 | 0.000538 | 0.00161 |
| -15.50 | 0.000716 | 0.00248 |
| -15.25 | 0.000836 | 0.00281 |
| -15.00 | 0.000929 | 0.00237 |
| -14.75 | 0.00122 | 0.00184 |
| -14.50 | 0.00205 | 0.00192 |
| -14.25 | 0.00386 | 0.00285 |
| -14.00 | 0.00658 | 0.00445 |
| -13.75 | 0.0091 | 0.00635 |
| -13.50 | 0.0102 | 0.00832 |
| -13.25 | 0.01 | 0.01 |
| -13.00 | 0.00906 | 0.0109 |
| -12.75 | 0.00773 | 0.0109 |
| -12.50 | 0.00652 | 0.0102 |
| -12.25 | 0.0061 | 0.00904 |
| -12.00 | 0.00698 | 0.00743 |
| -11.75 | 0.00942 | 0.00563 |
| -11.50 | 0.013 | 0.00436 |
| -11.25 | 0.0157 | 0.00434 |
| -11.00 | 0.0157 | 0.00544 |
| -10.75 | 0.0131 | 0.00678 |
| -10.50 | 0.0094 | 0.0076 |
| -10.25 | 0.00646 | 0.00776 |
| -10.00 | 0.00537 | 0.00747 |
| -9.75 | 0.00615 | 0.0068 |
| -9.50 | 0.00731 | 0.00564 |
| -9.25 | 0.00696 | 0.0041 |
| -9.00 | 0.00517 | 0.00262 |
| -8.75 | 0.00349 | 0.00157 |
| -8.50 | 0.00264 | 0.001 |
| -8.25 | 0.00231 | 0.000762 |
| -8.00 | 0.0022 | 0.000685 |
| -7.75 | 0.00218 | 0.000699 |
| -7.50 | 0.00221 | 0.000788 |
| -7.25 | 0.00227 | 0.000947 |
| -7.00 | 0.00233 | 0.0012 |
| -6.75 | 0.00243 | 0.00156 |
| -6.50 | 0.00256 | 0.00203 |
| -6.25 | 0.00272 | 0.00265 |
| -6.00 | 0.00287 | 0.00351 |
| -5.75 | 0.00311 | 0.00464 |
| -5.50 | 0.00359 | 0.00595 |
| -5.25 | 0.00429 | 0.00752 |
| -5.00 | 0.00511 | 0.00956 |
| -4.75 | 0.00596 | 0.012 |
| -4.50 | 0.00682 | 0.0148 |
| -4.25 | 0.00799 | 0.0176 |
| -4.00 | 0.0097 | 0.0207 |
| -3.75 | 0.0117 | 0.024 |
| -3.50 | 0.0136 | 0.0271 |
| -3.25 | 0.0152 | 0.0289 |
| -3.00 | 0.0165 | 0.0294 |
| -2.75 | 0.0174 | 0.0299 |
| -2.50 | 0.0184 | 0.0315 |
| -2.25 | 0.0196 | 0.0341 |
| -2.00 | 0.0211 | 0.0369 |
| -1.75 | 0.0231 | 0.0392 |
| -1.50 | 0.0256 | 0.0408 |
| -1.25 | 0.0289 | 0.0428 |
| -1.00 | 0.0332 | 0.0454 |
| -0.75 | 0.0381 | 0.0473 |
| -0.50 | 0.0426 | 0.0479 |
| -0.25 | 0.0461 | 0.0485 |
| +0.00 | 0.0492 | 0.0514 |
| +0.25 | 0.0526 | 0.0548 |
| +0.50 | 0.0562 | 0.0549 |
| +0.75 | 0.0607 | 0.0509 |
| +1.00 | 0.0678 | 0.0453 |
| +1.25 | 0.0771 | 0.0427 |
| +1.50 | 0.0867 | 0.0473 |
| +1.75 | 0.0946 | 0.0583 |
| +2.00 | 0.0993 | 0.0717 |
| +2.25 | 0.102 | 0.0848 |
| +2.50 | 0.104 | 0.0951 |
| +2.75 | 0.106 | 0.101 |
| +3.00 | 0.105 | 0.102 |
| +3.25 | 0.101 | 0.102 |
| +3.50 |  | 0.101 |

#### V

The curves' zero, the half height of CaV2O6's, lies at -144.66 eV on the scale with the file's constant. The cross-sections are in Mb per atom.

| Energy (eV) | CaTi2V4O15 (S12) | CaV2O6 | V2O5 |
| --- | --- | --- | --- |
| -4.75 | 0.000294 | 0.000185 | 0.00013 |
| -4.50 | 0.000338 | 0.000212 | 0.000155 |
| -4.25 | 0.000388 | 0.000241 | 0.000186 |
| -4.00 | 0.000446 | 0.000278 | 0.000225 |
| -3.75 | 0.000518 | 0.000317 | 0.00027 |
| -3.50 | 0.000613 | 0.000365 | 0.000317 |
| -3.25 | 0.000738 | 0.000424 | 0.000377 |
| -3.00 | 0.00091 | 0.000504 | 0.000464 |
| -2.75 | 0.00116 | 0.00062 | 0.00061 |
| -2.50 | 0.00156 | 0.000805 | 0.000895 |
| -2.25 | 0.00232 | 0.00113 | 0.00145 |
| -2.00 | 0.00372 | 0.00166 | 0.00221 |
| -1.75 | 0.00558 | 0.00225 | 0.00271 |
| -1.50 | 0.00735 | 0.00265 | 0.00263 |
| -1.25 | 0.00981 | 0.00297 | 0.00242 |
| -1.00 | 0.0157 | 0.00374 | 0.00265 |
| -0.75 | 0.026 | 0.0055 | 0.00355 |
| -0.50 | 0.0375 | 0.00921 | 0.0055 |
| -0.25 | 0.047 | 0.0171 | 0.00901 |
| +0.00 | 0.054 | 0.0312 | 0.0147 |
| +0.25 | 0.054 | 0.0481 | 0.0237 |
| +0.50 | 0.0438 | 0.0563 | 0.0349 |
| +0.75 | 0.0303 | 0.0483 | 0.0411 |
| +1.00 | 0.0209 | 0.0327 | 0.0375 |
| +1.25 | 0.016 | 0.0209 | 0.03 |
| +1.50 | 0.0133 | 0.015 | 0.0257 |
| +1.75 | 0.0116 | 0.0118 | 0.0243 |
| +2.00 | 0.0108 | 0.00908 | 0.0222 |
| +2.25 | 0.0112 | 0.00651 | 0.0178 |
| +2.50 | 0.0116 | 0.00478 | 0.0132 |
| +2.75 | 0.0108 | 0.00419 | 0.0104 |
| +3.00 | 0.00875 | 0.00439 | 0.00915 |
| +3.25 | 0.00628 | 0.00467 | 0.00845 |
| +3.50 | 0.00438 | 0.00445 | 0.00789 |
| +3.75 | 0.00353 | 0.00367 | 0.00737 |
| +4.00 | 0.00369 | 0.00268 | 0.00665 |
| +4.25 | 0.00454 | 0.00183 | 0.00553 |
| +4.50 | 0.00564 | 0.00132 | 0.00415 |
| +4.75 | 0.00613 | 0.00117 | 0.00285 |
| +5.00 | 0.00556 | 0.00128 | 0.00187 |
| +5.25 | 0.00465 | 0.00166 | 0.00124 |
| +5.50 | 0.00408 | 0.0024 | 0.000883 |
| +5.75 | 0.00382 | 0.00344 | 0.000709 |
| +6.00 | 0.00374 | 0.00433 | 0.000651 |
| +6.25 | 0.00384 | 0.00458 | 0.000673 |
| +6.50 | 0.00415 | 0.00432 | 0.000759 |
| +6.75 | 0.00444 | 0.0041 | 0.000878 |
| +7.00 | 0.00456 | 0.0043 | 0.00107 |
| +7.25 | 0.00459 | 0.00489 | 0.00125 |
| +7.50 | 0.00468 | 0.00569 | 0.00142 |
| +7.75 | 0.00486 | 0.00647 | 0.00158 |
| +8.00 | 0.00513 | 0.00694 | 0.00175 |
| +8.25 | 0.00558 | 0.00691 | 0.00194 |
| +8.50 | 0.00634 | 0.00651 | 0.0021 |
| +8.75 | 0.00744 | 0.00606 | 0.0022 |
| +9.00 | 0.00881 | 0.00582 | 0.00241 |
| +9.25 | 0.0103 | 0.00604 | 0.00298 |
| +9.50 | 0.012 | 0.00706 | 0.00399 |
| +9.75 | 0.014 | 0.00894 | 0.00535 |
| +10.00 | 0.0157 | 0.0113 | 0.00688 |
| +10.25 | 0.0164 | 0.0135 | 0.00851 |
| +10.50 | 0.0163 | 0.015 | 0.0102 |
| +10.75 | 0.016 | 0.0153 | 0.0119 |
| +11.00 | 0.0157 | 0.0148 | 0.0132 |
| +11.25 | 0.0155 | 0.0145 | 0.0145 |
| +11.50 | 0.0156 | 0.0152 | 0.0168 |
| +11.75 | 0.016 | 0.0171 | 0.0204 |
| +12.00 | 0.0171 | 0.0196 | 0.0245 |
| +12.25 | 0.0189 | 0.0222 | 0.0284 |
| +12.50 | 0.0213 | 0.0249 | 0.032 |
| +12.75 | 0.0241 | 0.0281 | 0.0356 |
| +13.00 | 0.0273 | 0.0307 | 0.0396 |
| +13.25 | 0.0301 | 0.0311 | 0.0442 |
| +13.50 | 0.0321 | 0.0295 | 0.0478 |
| +13.75 | 0.0335 | 0.0279 | 0.0488 |
| +14.00 | 0.0352 | 0.0278 | 0.0467 |
| +14.25 | 0.0372 | 0.0301 | 0.0433 |
| +14.50 | 0.0384 | 0.0344 | 0.0411 |
| +14.75 | 0.039 | 0.0392 | 0.0413 |
| +15.00 | 0.04 | 0.0435 | 0.0432 |
| +15.25 | 0.0419 | 0.0473 | 0.0462 |
| +15.50 | 0.0441 | 0.0506 | 0.0499 |
| +15.75 | 0.0462 | 0.0519 | 0.0538 |
| +16.00 | 0.0484 | 0.0503 | 0.0559 |
| +16.25 | 0.0509 | 0.048 | 0.0553 |
| +16.50 | 0.0527 | 0.0482 | 0.0538 |
| +16.75 | 0.0533 | 0.0518 | 0.0536 |
| +17.00 | 0.0527 | 0.057 | 0.0544 |
| +17.25 | 0.0516 | 0.0599 |  |

| Element | Phase | Fitted shift (eV) | The fit's uncertainty (eV) | Difference of image energies (eV) |
| --- | --- | --- | --- | --- |
| Ca | CaTi2V4O15 (S12) | +0.57 | 0.45 | 0.07 |

| Element | Phase | Reference | Up to five most prominent maxima, in eV (height in Mb) | Misfit to the reference (%) | Shift that aligns them (eV) |
| --- | --- | --- | --- | --- | --- |
| O | CaTi2V4O15 (S12) | CaV2O6 | +1.8 (0.998), +7.3 (0.342), +16.6 (0.677) | 21.3 | shapes differ |
| O | CaV2O6 | CaV2O6 | +2.0 (1), +6.7 (0.472), +8.7 (0.556), +11.4 (0.567), +13.9 (0.646) | the reference |  |
| O | V2O5 | CaV2O6 | +0.6 (1.13), +2.3 (1.04), +9.2 (0.226), +14.9 (1.04), +18.4 (0.54) | 36.9 | shapes differ |
| O | TiO2 | CaV2O6 | +1.7 (0.864), +4.2 (1.08), +11.4 (0.697), +15.3 (1.01), +17.1 (0.839) | 41.0 | shapes differ |
| Ca | CaTi2V4O15 (S12) | CaV2O6 | -5.2 (0.00874), +1.8 (0.0774), +4.3 (0.123), +6.3 (0.126) | 14.0 | +0.57 ± 0.45 |
| Ca | CaV2O6 | CaV2O6 | -7.7 (0.00983), +1.9 (0.0839), +5.3 (0.0986), +8.9 (0.0717) | the reference |  |
| Ti | CaTi2V4O15 (S12) | TiO2 | -13.4 (0.0103), -11.1 (0.0161), +2.8 (0.106) | none | a curve ends too soon |
| Ti | TiO2 | TiO2 | -12.9 (0.011), -10.3 (0.00777), +0.4 (0.0554) | the reference |  |
| V | CaTi2V4O15 (S12) | CaV2O6 | +0.2 (0.0552), +4.8 (0.00613) | 23.1 | shapes differ |
| V | CaV2O6 | CaV2O6 | +0.5 (0.0563), +13.1 (0.0312), +15.7 (0.0519) | the reference |  |
| V | V2O5 | CaV2O6 | +0.8 (0.0411), +13.7 (0.0488), +16.0 (0.056) | 33.0 | shapes differ |

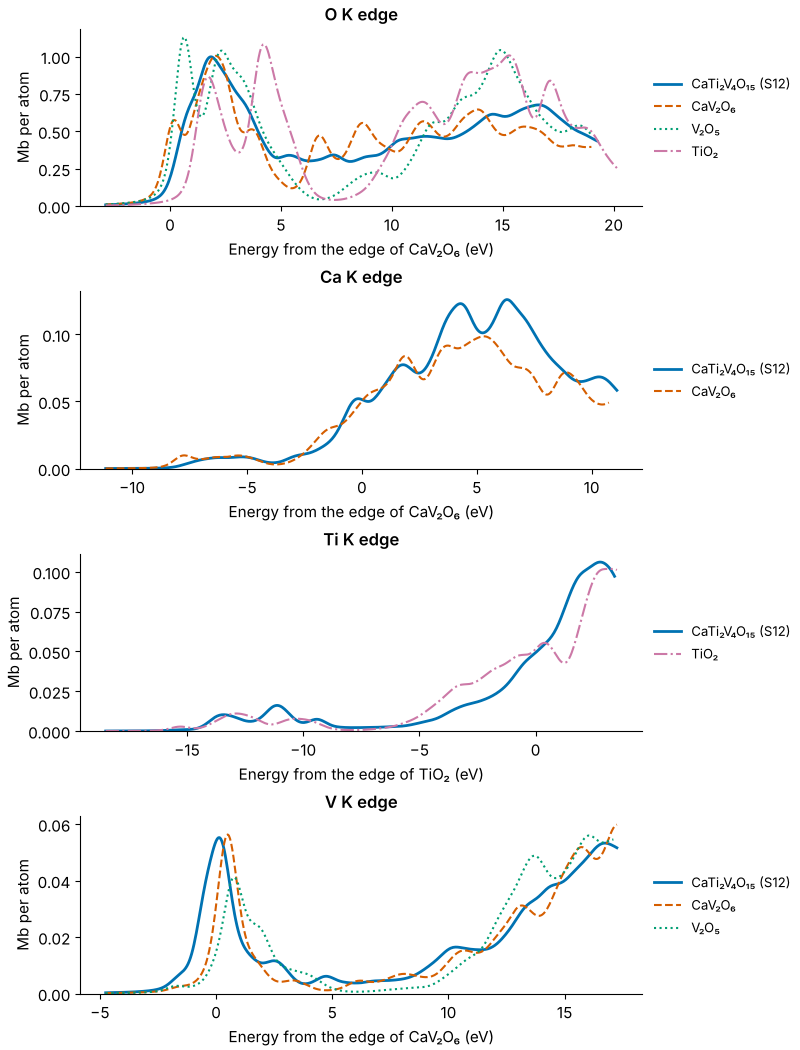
The K edges of a powder of CaTi2V4O15 (S12) and of its competing phases, with a whole core hole, in r²SCAN. Lines are broadened by a Gaussian of 0.7 eV and a Lorentzian of 0.4 eV. The hole's lifetime isn't included, and would blur a heavy element's edge much more.

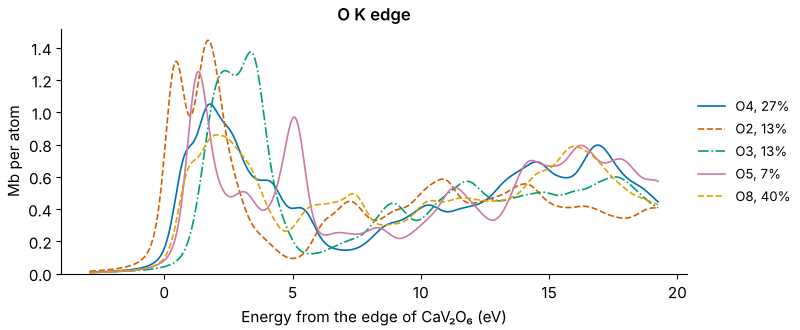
The K edges of single sites of CaTi2V4O15 (S12), each with the share of the element's atoms that it stands for.

Each is the whole time from the start to the converged result. Like runs can differ several times over from one machine to another.

```
```

Further known sources of error: the limited number of empty bands.

## Surface energies, cleavage and equilibrium shape of CaTi₂V₄O₁₅, polymorph S12

### Set-up

The slabs are cut from polymorph S12, as DFT relaxed it. Miller indices refer to the conventional C2 cell with a = 15.128, b = 5.340 and c = 9.061 Å, α = 90.0°, β = 121.5° and γ = 90.0°.

A face's energy γ is what it costs to make a unit of its area, found from a slab with two faces: γ = (E_slab − N e_crystal)/2A, where the slab has N atoms and A is the area of one side. It sets which faces a crystal shows, where it cleaves, and how much small particles or thin films pay for their surface.

The many faces and cuts are ranked first in PET-MAD, an open machine-learned potential trained on r²SCAN, with the D3 dispersion correction added. The faces tried are the lattice's densest planes and those whose planes of atoms lie furthest apart. Each is cut between every two planes of atoms, through a plane whose atoms can be shared between the two sides, and along the path that breaks the weakest bonds, which needn't be flat. Every slab has the crystal's own composition. The lowest cuts are relaxed with their middle held, first in their own symmetry and then after a random shake of 0.1 Å.

### The ranking in PET-MAD

| Face | Spacing of lattice planes (Å) | Widest empty space between planes of atoms (Å) | Faces of its kind, with their opposites |
| --- | --- | --- | --- |
| (001) | 7.73 | 0.64 | 2 |
| (2 0 −1) | 7.10 | 1.02 | 2 |
| (100) | 6.45 | 0.80 | 2 |
| (110) | 4.93 | 0.50 | 4 |
| (1 1 −1) | 4.60 | 0.66 | 4 |
| (1 0 −1) | 4.51 | 0.51 | 2 |
| (201) | 4.03 | 0.52 | 2 |
| (111) | 3.83 | 1.08 | 4 |
| (4 0 −1) | 3.75 | 0.30 | 2 |
| (3 1 −1) | 3.67 | 0.71 | 4 |
| (010) | 2.67 | 0.69 | 2 |

For the cuts that were relaxed the program returned the following, with energies in J/m². Each relaxation has at most 90 steps, and a shake is kept only if it gains over 0.02 J/m² and 4%. A result is rejected if an atom moves over 3 Å, atoms come too close, the slab swells by 2.4 Å or its surface energy falls below −0.03 J/m², which may also drop a real reconstruction. Broken bonds are counted for one surface cell, whose area is given. A bond's cutoff is put in the widest gap among that pair's distances in the crystal, between 1.15 and 1.4 times the shortest, which gives 3.02 Å for Ca–O, 2.31 Å for Ti–O and 2.07 Å for V–O.

| Face | Atoms | Area (Å²) | Like sides | Broken bonds | Largest move (Å) | As cut | Relaxed | Shaken |
| --- | --- | --- | --- | --- | --- | --- | --- | --- |
| (100) | 66 | 48.4 | yes | 2 Ti–O, 2 Ca–O | 0.34 | 0.896 | 0.541 | 0.541 |
| (1 0 −1) | 66 | 69.2 | yes | 6 Ca–O, 2 Ti–O | 0.39 | 0.862 | 0.644 | 0.644 |
| (2 0 −1) | 88 | 87.9 | no | 8 Ca–O, 4 Ti–O | 1.88 | 1.186 | 0.670 | 0.669 |
| (110) | 66 | 63.3 | no | 3 Ca–O, 4 Ti–O, 1 V–O | 2.43 | 2.082 | 0.735 | 0.678 |
| (2 0 −1) | 88 | 87.9 | yes | 8 Ca–O, 4 Ti–O | 1.82 | 1.375 | 0.720 | 0.720 |
| (111) | 66 | 81.6 | no | 4 Ti–O, 3 Ca–O | 1.12 | 1.250 | 0.765 | 0.765 |
| (2 0 −1) | 88 | 87.9 | no | 7 Ca–O, 1 V–O, 3 Ti–O | 2.62 | 1.507 | 0.770 | 0.770 |
| (201) | 66 | 77.6 | no | 2 Ti–O, 6 Ca–O | 0.48 | 1.169 | 0.825 | 0.825 |
| (2 0 −1) | 88 | 87.9 | yes | 2 Ti–O, 4 V–O | 2.98 | 2.355 | 0.833 | 0.833 |
| (201) | 132 | 155.1 | yes | 10 Ti–O, 4 Ca–O | 2.93 | 1.669 | 0.850 | rejected |
| (110) | 66 | 63.3 | no | 5 Ti–O, 3 Ca–O | 2.45 | 2.164 | 0.987 | 0.904 |
| (201) | 132 | 155.1 | no | 10 Ti–O, 4 Ca–O | 1.73 | 1.638 | 0.933 | 0.933 |
| (111) | 132 | 163.1 | no | 6 Ti–O, 2 V–O, 6 Ca–O | 1.77 | 1.670 | 0.941 | 0.941 |
| (111) | 66 | 81.6 | no | 3 Ti–O, 1 V–O, 3 Ca–O | 1.76 | 1.670 | 0.941 | 0.941 |
| (3 1 −1) | 132 | 170.3 | no | 9 Ti–O, 7 V–O, 5 Ca–O | 2.42 | 2.844 | 0.947 | 0.947 |
| (001) | 44 | 40.4 | no | 4 Ca–O | 0.32 | 1.275 | 0.962 | 0.962 |
| (201) | 132 | 155.1 | no | 10 Ti–O, 4 Ca–O | 1.73 | 1.642 | 0.968 | 0.968 |
| (4 0 −1) | 66 | 83.2 | no | 4 Ti–O, 6 Ca–O | 0.54 | 1.277 | 0.988 | 0.988 |
| (3 1 −1) | 66 | 85.2 | no | 5 Ti–O, 3 V–O, 2 Ca–O | 2.24 | 2.639 | 0.996 | 0.996 |
| (010) | 88 | 116.9 | no | 4 Ti–O, 4 V–O, 4 Ca–O | 1.66 | 2.310 | 1.013 | 1.013 |
| (111) | 132 | 163.1 | no | 4 Ti–O, 4 V–O, 5 Ca–O | 1.74 | 1.850 | 1.034 | 1.033 |
| (110) | 66 | 63.3 | no | 3 Ca–O, 4 Ti–O | 0.82 | 1.656 | 1.043 | 1.026 |
| (2 0 −1) | 44 | 44.0 | no | 4 Ca–O, 2 Ti–O | 0.84 | 1.537 | 1.055 | 1.055 |
| (201) | 66 | 77.6 | no | 5 Ti–O, 2 Ca–O | 1.58 | 1.669 | 1.074 | 1.074 |
| (1 1 −1) | 66 | 67.9 | no | 1 V–O, 2 Ca–O, 4 Ti–O | 2.28 | 2.119 | 1.104 | 1.085 |
| (4 0 −1) | 66 | 83.2 | no | 3 Ti–O, 2 Ca–O, 2 V–O | 2.12 | 1.937 | 1.112 | 1.112 |
| (3 1 −1) | 66 | 85.2 | no | 4 Ca–O, 1 V–O, 6 Ti–O | 2.01 | 2.052 | 1.206 | 1.206 |
| (1 1 −1) | 132 | 135.8 | no | 3 V–O, 3 Ca–O, 8 Ti–O | 1.84 | 2.324 | 1.219 (cut to 40 steps, as more were rejected) | rejected |
| (1 1 −1) | 132 | 135.8 | no | 8 Ti–O, 2 V–O, 4 Ca–O | 2.54 | 2.424 | 1.232 | 1.223 |
| (110) | 132 | 126.5 | no | 10 Ti–O, 6 Ca–O | 1.71 | 2.275 | 1.257 | 1.257 |
| (010) | 88 | 116.9 | no | 8 Ti–O, 6 Ca–O | 1.19 | 2.241 | 1.271 | 1.271 |
| (010) | 88 | 116.9 | no | 3 Ca–O, 5 V–O, 3 Ti–O | 2.27 | 2.506 | 1.299 (cut to 40 steps, as more were rejected) | rejected |
| (1 0 −1) | 66 | 69.2 | yes | 2 Ca–O, 4 V–O, 4 Ti–O | 1.62 | 3.202 | 1.375 | 1.375 |
| (3 1 −1) | 66 | 85.2 | no | 7 Ca–O, 6 Ti–O | 1.60 | 1.958 | 1.375 | 1.375 |
| (3 1 −1) | 66 | 85.2 | no | 7 Ti–O, 5 Ca–O | 1.75 | 2.263 | 1.439 | 1.439 |
| (001) | 88 | 80.8 | yes | 2 V–O, 8 Ti–O | 1.72 | 2.887 | 1.445 | 1.408 |
| (4 0 −1) | 66 | 83.2 | no | 3 Ti–O, 3 V–O, 3 Ca–O | 2.19 | 2.572 | 1.482 | 1.465 |
| (001) | 44 | 40.4 | no | 1 V–O, 3 Ca–O | 2.34 | 1.919 | 1.521 | 1.521 |
| (1 1 −1) | 66 | 67.9 | no | 3 Ca–O, 5 Ti–O | 1.53 | 2.459 | 1.552 | 1.552 |
| (100) | 66 | 48.4 | yes | 2 V–O | 0.33 | 2.239 | 1.583 | 1.583 |
| (4 0 −1) | 132 | 166.3 | no | 2 Ti–O, 8 V–O | 1.37 | 2.546 | 1.608 (cut to 40 steps, as more were rejected) | rejected |
| (001) | 44 | 40.4 | no | 1 Ti–O, 2 V–O, 2 Ca–O | 0.76 | 2.297 | 1.676 | 1.676 |
| (4 0 −1) | 132 | 166.3 | yes | 2 Ti–O, 8 V–O | 1.61 | 2.575 | 1.699 (cut to 40 steps, as more were rejected) | rejected |
| (1 1 −1) | 66 | 67.9 | no | 5 Ti–O, 3 Ca–O | 0.77 | 2.324 | 1.722 | 1.722 |
| (010) | 88 | 116.9 | no | 6 Ti–O, 2 V–O, 4 Ca–O | 0.82 | 2.385 | 1.772 | 1.772 |
| (110) | 66 | 63.3 | no | 5 Ti–O, 3 Ca–O | 2.38 | 3.074 | 2.069 | 1.926 |
| (001) | 88 | 80.8 | no | 4 Ti–O, 2 Ca–O, 2 V–O | 0.82 | 2.564 | 2.050 | 2.050 |

A face's best cut is its lowest, though a tie within 5% goes to one with like sides, and then to the one with fewest atoms.

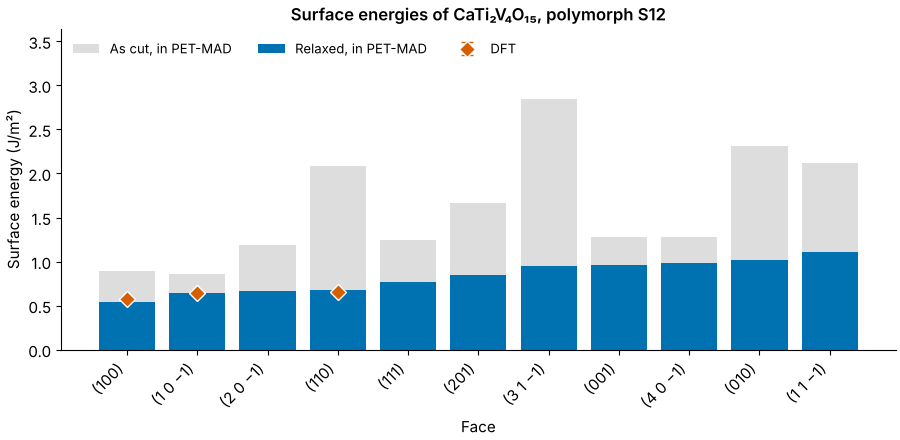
The energy of each face's best cut, before and after relaxing in PET-MAD, and in DFT for the faces that were run there, with their numerical errors where those are larger than the markers.

### The equilibrium shape

By Wulff's construction, the shape of least surface energy for its volume has each face at a distance from the centre in proportion to its γ. A face whose plane lies outside the others' doesn't appear. Where a slab's sides differ, both get their mean energy.

| Face | γ (J/m²) | Share of the area |
| --- | --- | --- |
| (100) | 0.541 | 27% |
| (1 0 −1) | 0.644 | 24% |
| (2 0 −1) | 0.670 | 9% |
| (110) | 0.678 | 30% |
| (111) | 0.765 | 11% |
| (201) | 0.850 | none |
| (3 1 −1) | 0.947 | none |
| (001) | 0.962 | none |
| (4 0 −1) | 0.988 | none |
| (010) | 1.013 | none |
| (1 1 −1) | 1.104 | none |

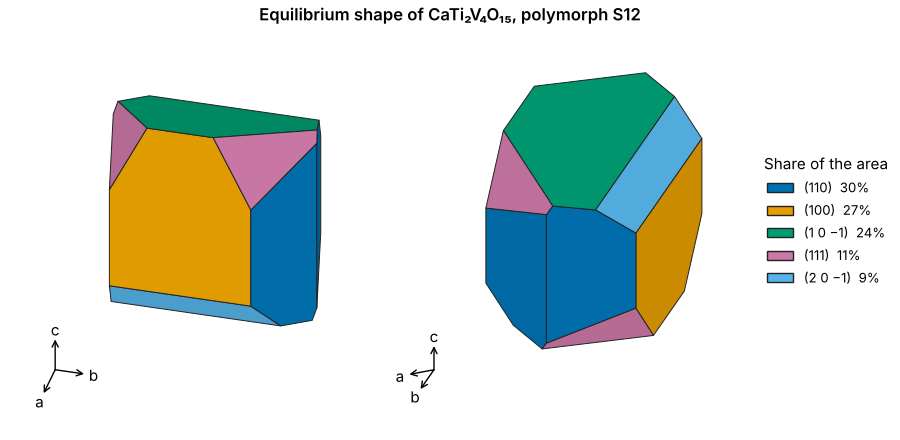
The equilibrium shape by Wulff's construction from PET-MAD's surface energies, seen from two directions. Faces that symmetry makes equal share a colour with their opposites, and the arrows are the cell's edges.

The mean over the area is Σ share × γ = 0.642 J/m², and the faces' spread about it is 11% of that. With the distances in units of γ, the shape has an area of 7.661 and a volume of 1.64, so its shape factor A/V^(2/3) is 5.51, against (36π)^(1/3) = 4.84 for a sphere. The crystal has 14.19 Å³ an atom, so a particle whose volume is that of a cube of side L has a surface energy per atom of 40.08 meV/Å² × 5.51 × 14.19 Å³/L, which is 63 meV for 5 nm, 16 meV for 20 nm and 3 meV for 100 nm.

### Slabs in DFT

The faces (100), (1 0 −1) and (110) are calculated in r²SCAN+rVV10, in VASP with a 600 eV cutoff. Each run starts from PET-MAD's slab. After each DFT point, the next geometry is the least of PET-MAD's energy with its slope corrected to DFT's forces, within 0.2 Å.

#### The (100) face

The slab has 66 atoms in 3 repeats of the crystal, and as cut is 21.8 Å thick between its outermost atoms, with 15.0 Å of vacuum. Its surface cell is 5.340 by 9.061 Å at 90.0°, with an area of 48.39 Å², and its k-mesh is 4×2×1. The cut breaks 2 Ti–O bonds and 2 Ca–O bonds in each surface cell. For speed the projectors are applied in real space, here and in the crystal's run. A symmetry turns one side into the other, so the slab has no dipole. The 34 atoms nearest the middle are held.

The crystal itself is calculated first, in a cell with the same surface vectors and a 4×2×3 mesh, so that errors of the mesh cancel. VASP printed:

```
  FREE ENERGIE OF THE ION-ELECTRON SYSTEM (eV)
  ---------------------------------------------------
  free  energy   TOTEN  =      -254.45618015 eV

  energy  without entropy=     -254.45618015  energy(sigma->0) =     -254.45618015

 POSITION                                       TOTAL-FORCE (eV/Angst)
 -----------------------------------------------------------------------------------
      3.69543      9.63045      5.15992         0.017560      0.027158     -0.004221
      2.39894      4.39348      4.79564        -0.007208     -0.023602      0.001469
      2.39894      3.50598      1.65500        -0.007208      0.023602     -0.001469
      2.78545      7.02271      5.71964         0.000439      0.003920      0.024006
      3.69542      7.33037      1.29072         0.017560     -0.027158      0.004221
      1.04041      7.73480      0.89520        -0.019803     -0.011715      0.025746
      5.16337      8.48041      3.22532         0.009425      0.000000     -0.000000
      2.78545      0.87675      0.73100         0.000439     -0.003920     -0.024006
      5.40374      5.13523      1.24706        -0.003344      0.015254      0.023256
      5.40374     11.82560      5.20358        -0.003344     -0.015254     -0.023256
      1.59745      6.29387      3.18690        -0.014351      0.015802     -0.024161
      4.37628      2.10414      2.86290         0.025892     -0.002182      0.018604
      6.38051      9.22602      5.55544        -0.019803      0.011715     -0.025746
      1.59745     10.66696      3.26374        -0.014351     -0.015802      0.024161
      4.37627      5.79532      3.58774         0.025892      0.002182     -0.018604
      5.93408      3.94973      3.22532        -0.019222      0.000000     -0.000000
      5.29959      6.96810      2.27018         0.000713     -0.022717      0.005265
      5.29959      9.99272      4.18046         0.000713      0.022717     -0.005265
      2.80775      2.01109      2.12728         0.000726     -0.005301     -0.008931
      2.57574      8.73777      6.05240         0.004274     -0.030281      0.005609
      2.80775      5.88837      4.32336         0.000726      0.005301      0.008931
      2.57575      8.22305      0.39824         0.004274      0.030281     -0.005609
 -----------------------------------------------------------------------------------
    total drift:                               -0.000455     -0.000352     -0.000775
```

Its 22 atoms have −254.4562 eV, or −11.56619 eV each, and its largest force is 0.035 eV/Å. Those leftover forces are taken off the slab's, and the work that they do is added back to its energy, so that only the face moves the atoms.

The slab's point 1:

```
       N       E                     dE             d eps       ncg     rms          rms(c)
DAV:   1    -0.785900712421E+03   -0.78590E+03   -0.82108E+01  7520   0.934E+01    0.319E+01
DAV:   2    -0.761789888703E+03    0.24111E+02   -0.31053E+01  6920   0.634E+01    0.116E+01
DAV:   3    -0.760511556653E+03    0.12783E+01   -0.21534E+01  7656   0.249E+01    0.651E+00
DAV:   4    -0.760350672287E+03    0.16088E+00   -0.38449E+00  7648   0.208E+01    0.288E+00
DAV:   5    -0.760134594772E+03    0.21608E+00   -0.59855E-01  7776   0.675E+00    0.209E+00
DAV:   6    -0.760017439800E+03    0.11715E+00   -0.30194E-01  7808   0.424E+00    0.106E+00
DAV:   7    -0.759926369538E+03    0.91070E-01   -0.15871E-01  7872   0.275E+00    0.589E-01
DAV:   8    -0.759888618714E+03    0.37751E-01   -0.11490E-01  7400   0.204E+00    0.390E-01
DAV:   9    -0.759872337732E+03    0.16281E-01   -0.47932E-02  7744   0.120E+00    0.270E-01
DAV:  10    -0.759860762689E+03    0.11575E-01   -0.19448E-02  7712   0.794E-01    0.220E-01
DAV:  11    -0.759859310479E+03    0.14522E-02   -0.17038E-02  7680   0.839E-01    0.208E-01
DAV:  12    -0.759857773891E+03    0.15366E-02   -0.80618E-03  7720   0.581E-01    0.987E-02
DAV:  13    -0.759857908532E+03   -0.13464E-03   -0.58852E-03  7440   0.328E-01    0.107E-01
DAV:  14    -0.759857723231E+03    0.18530E-03   -0.18016E-03  6592   0.239E-01    0.587E-02
DAV:  15    -0.759858024327E+03   -0.30110E-03   -0.13060E-03  6288   0.142E-01    0.528E-02
DAV:  16    -0.759858139185E+03   -0.11486E-03   -0.11081E-03  6536   0.158E-01    0.454E-02
DAV:  17    -0.759858269796E+03   -0.13061E-03   -0.35429E-04  5240   0.111E-01    0.279E-02
DAV:  18    -0.759858175147E+03    0.94650E-04   -0.23672E-04  5288   0.725E-02    0.319E-02
DAV:  19    -0.759858106164E+03    0.68983E-04   -0.12636E-04  4888   0.912E-02    0.152E-02
DAV:  20    -0.759857983300E+03    0.12286E-03   -0.14138E-04  4992   0.512E-02    0.198E-02
DAV:  21    -0.759858109741E+03   -0.12644E-03   -0.30818E-05  3568   0.467E-02    0.127E-02
DAV:  22    -0.759858278577E+03   -0.16884E-03   -0.95143E-05  4520   0.437E-02    0.118E-02
DAV:  23    -0.759858343057E+03   -0.64480E-04   -0.16928E-05  3296   0.446E-02    0.616E-03
DAV:  24    -0.759858561867E+03   -0.21881E-03   -0.41191E-05  3648   0.314E-02    0.511E-03
DAV:  25    -0.759858694011E+03   -0.13214E-03   -0.33529E-05  3472   0.377E-02    0.489E-03
DAV:  26    -0.759858782307E+03   -0.88296E-04   -0.13280E-05  3200   0.316E-02    0.584E-03
DAV:  27    -0.759858956431E+03   -0.17412E-03   -0.72324E-05  3784   0.388E-02    0.365E-03
DAV:  28    -0.759858996688E+03   -0.40257E-04   -0.12965E-05  3088   0.275E-02    0.439E-03
DAV:  29    -0.759859034066E+03   -0.37378E-04   -0.91342E-06  3024   0.291E-02    0.346E-03
DAV:  30    -0.759859046265E+03   -0.12198E-04   -0.80664E-06  3000   0.204E-02
   1 F= -.75985905E+03 E0= -.75985905E+03  d E =-.912466E-11

  FREE ENERGIE OF THE ION-ELECTRON SYSTEM (eV)
  ---------------------------------------------------
  free  energy   TOTEN  =      -759.85904626 eV

  energy  without entropy=     -759.85904626  energy(sigma->0) =     -759.85904626

 POSITION                                       TOTAL-FORCE (eV/Angst)
 -----------------------------------------------------------------------------------
      2.85981      8.02406      7.61297        -0.087612     -0.035436     -0.041529
      2.72943      0.75840      9.70242        -0.016785     -0.104546      0.015485
      1.02271      7.40564      9.55413         0.114998      0.118662     -0.044315
      3.75908      7.10568      9.99807        -0.131399      0.103352     -0.015434
      2.24317      3.45955     10.39044        -0.014371     -0.012873      0.041212
      4.35349      2.18468     11.64204         0.012983     -0.009685      0.043511
      1.55405      6.22530     11.93405         0.053149     -0.013939      0.055086
      5.16163      8.60448     11.87463         0.005592      0.124965      0.070951
      1.59353      1.65483     12.13144        -0.017438     -0.009665      0.041840
      4.35156      5.75035     12.22360        -0.000531     -0.017439      0.043123
      2.39894      4.39348     13.55270         0.201325      0.121459      0.006437
      3.69542      0.56909     13.91698         0.059691      0.002462     -0.019638
      0.06365      2.76423     13.96064        -0.071641      0.200227      0.188861
      1.04041      0.16466     14.31250        -0.138413     -0.043906     -0.110813
      2.78545      7.02271     14.47670         0.064034     -0.259368     -0.523600
      0.11540      4.82648     15.93870        -0.013451     -0.118317     -0.086335
      3.71046      2.62317     16.10290         0.076386      0.039524     -0.023196
      2.73370      0.02360     16.45477         0.009528      0.097461      0.185601
      1.02538      2.21874     16.49842        -0.057881      0.032737     -0.050370
      5.06899      7.45571     16.86271         0.009229     -0.020048      0.019603
      1.70622      6.05388     18.07061         0.012980     -0.023767      0.014847
      4.26750      1.18224     18.39460        -0.016136      0.035624     -0.024253
      2.49332      3.36878     18.43302         0.001948      0.000000     -0.000000
      4.26750      5.55532     18.47144        -0.016136     -0.035624      0.024253
      1.70622      0.68369     18.79544         0.012980      0.023767     -0.014847
      5.06899      8.34321     20.00334         0.009229      0.020048     -0.019603
      1.02538      4.51882     20.36762        -0.057881     -0.032737      0.050370
      2.73370      6.71396     20.41128         0.009528     -0.097461     -0.185601
      3.71046      4.11439     20.76314         0.076386     -0.039524      0.023196
      0.11540      1.91108     20.92734        -0.013451      0.118317      0.086335
      2.78545      8.77621     22.38934         0.064034      0.259368      0.523600
      1.04041      6.57290     22.55354        -0.138413      0.043906      0.110813
      0.06365      3.97333     22.90541        -0.071641     -0.200227     -0.188861
      3.69542      6.16847     22.94906         0.059691     -0.002462      0.019638
      2.39894      2.34408     23.31334         0.201325     -0.121459     -0.006437
      4.35156      0.98721     24.64245        -0.000531      0.017439     -0.043123
      1.59353      5.08273     24.73460        -0.017438      0.009665     -0.041840
      5.16163      7.19445     24.99142         0.005592     -0.124965     -0.070951
      1.55405      0.51226     24.93200         0.053149      0.013939     -0.055086
      4.35349      4.55288     25.22400         0.012983      0.009685     -0.043511
      2.24317      3.27801     26.47561        -0.014371      0.012873     -0.041212
      3.75908      8.69324     26.86798        -0.131399     -0.103352      0.015434
      1.02271      8.39328     27.31191         0.114998     -0.118662      0.044315
      2.72943      5.97916     27.16363        -0.016785      0.104546     -0.015485
      2.85981      7.77486     29.25308        -0.087612      0.035436      0.041529
      0.60036      3.95528     12.05425        -0.031273     -0.026140     -0.038227
      3.26403      7.89946     18.43302        -0.036617      0.000000     -0.000000
      0.60036      2.78228     24.81180        -0.031273      0.026140      0.038227
      5.27941      7.09609     10.99678        -0.032854     -0.166077     -0.106869
      5.29935      0.99540     12.94621        -0.033828     -0.036948     -0.048829
      2.62954      1.85647     17.47788         0.018243     -0.165786      0.026849
      2.62954      4.88109     19.38816         0.018243      0.165786     -0.026849
      5.29935      5.74217     23.91984        -0.033828      0.036948      0.048829
      5.27941      8.70283     25.86926        -0.032854      0.166077      0.106869
      2.58541      8.09914      9.15825         0.121349     -0.018336      0.107038
      2.76549      2.00827     10.92588         0.057893      0.051319      0.026084
      2.80694      5.88118     13.04554        -0.020442      0.033476      0.024313
      2.57575      8.73777     14.80946        -0.074987     -0.102253     -0.143457
      5.24580      3.11142     15.60595        -0.046613      0.087150      0.342801
      0.13770      5.96082     17.33498         0.005609      0.078573      0.019441
      0.13770      0.77674     19.53106         0.005609     -0.078573     -0.019441
      5.24580      3.62614     21.26010        -0.046613     -0.087150     -0.342801
      2.57575      7.06115     22.05659        -0.074987      0.102253      0.143457
      2.80694      0.85638     23.82050        -0.020442     -0.033476     -0.024313
      2.76549      4.72929     25.94016         0.057893     -0.051319     -0.026084
      2.58541      7.69979     27.70780         0.121349      0.018336     -0.107038
 -----------------------------------------------------------------------------------
    total drift:                                0.025680     -0.000073     -0.000053
```

The slab's point 2, which is its lowest:

```
       N       E                     dE             d eps       ncg     rms          rms(c)
DAV:   1    -0.758894670071E+03   -0.75889E+03   -0.87192E+01  5976   0.566E+01    0.188E+00
DAV:   2    -0.759803218940E+03   -0.90855E+00   -0.90011E+00  7080   0.159E+01    0.699E-01
DAV:   3    -0.759867288555E+03   -0.64070E-01   -0.62386E-01  8040   0.395E+00    0.674E-01
DAV:   4    -0.759871121287E+03   -0.38327E-02   -0.74748E-02  7872   0.136E+00    0.604E-01
DAV:   5    -0.759870477102E+03    0.64418E-03   -0.18747E-02  7752   0.646E-01    0.325E-01
DAV:   6    -0.759872227588E+03   -0.17505E-02   -0.11767E-02  7592   0.397E-01    0.146E-01
DAV:   7    -0.759872540959E+03   -0.31337E-03   -0.28621E-03  7576   0.262E-01    0.112E-01
DAV:   8    -0.759872647117E+03   -0.10616E-03   -0.71394E-04  7168   0.120E-01    0.850E-02
DAV:   9    -0.759872656982E+03   -0.98652E-05   -0.28642E-04  5688   0.902E-02    0.323E-02
DAV:  10    -0.759872701887E+03   -0.44906E-04   -0.14105E-04  5176   0.525E-02    0.159E-02
DAV:  11    -0.759872718717E+03   -0.16830E-04   -0.27733E-05  3552   0.414E-02
   1 F= -.75987272E+03 E0= -.75987272E+03  d E =-.183348E-14

  FREE ENERGIE OF THE ION-ELECTRON SYSTEM (eV)
  ---------------------------------------------------
  free  energy   TOTEN  =      -759.87271872 eV

  energy  without entropy=     -759.87271872  energy(sigma->0) =     -759.87271872

 POSITION                                       TOTAL-FORCE (eV/Angst)
 -----------------------------------------------------------------------------------
      2.82946      8.02803      7.61522        -0.001789     -0.005216     -0.020744
      2.74367      0.75407      9.72665         0.006904      0.002369     -0.025420
      1.02118      7.44243      9.56415        -0.026561     -0.005381      0.039896
      3.75114      7.10349     10.00474         0.019873     -0.021394      0.002411
      2.24508      3.45804     10.40604        -0.007047      0.026444      0.000047
      4.36083      2.18857     11.65278         0.025019      0.000538      0.019724
      1.55564      6.22467     11.93644        -0.018321      0.018563     -0.024688
      5.15224      8.60201     11.88065         0.006128      0.001796     -0.002345
      1.59902      1.65221     12.14438        -0.014478     -0.010453      0.027045
      4.35358      5.74843     12.23343         0.027859      0.005165     -0.022233
      2.39894      4.39348     13.55270         0.186112      0.084167      0.041193
      3.69542      0.56909     13.91698         0.032440      0.001302      0.010392
      0.06365      2.76423     13.96064        -0.074544      0.199584      0.250258
      1.04041      0.16466     14.31250        -0.121392     -0.069908     -0.072072
      2.78545      7.02271     14.47670         0.057849     -0.225745     -0.477746
      0.11540      4.82648     15.93870        -0.011990     -0.107872     -0.081046
      3.71046      2.62317     16.10290         0.066465      0.033402     -0.017736
      2.73370      0.02360     16.45477         0.009042      0.090176      0.169169
      1.02538      2.21874     16.49842        -0.048655      0.026121     -0.043346
      5.06899      7.45571     16.86271         0.008303     -0.016930      0.018247
      1.70622      6.05388     18.07061         0.013835     -0.021961      0.014610
      4.26750      1.18224     18.39460        -0.015347      0.033688     -0.023691
      2.49332      3.36878     18.43302         0.002931      0.000000      0.000000
      4.26750      5.55532     18.47144        -0.015347     -0.033688      0.023691
      1.70622      0.68369     18.79544         0.013835      0.021961     -0.014610
      5.06899      8.34321     20.00334         0.008303      0.016930     -0.018247
      1.02538      4.51882     20.36762        -0.048655     -0.026121      0.043346
      2.73370      6.71396     20.41128         0.009042     -0.090176     -0.169169
      3.71046      4.11439     20.76314         0.066465     -0.033402      0.017736
      0.11540      1.91108     20.92734        -0.011990      0.107872      0.081046
      2.78545      8.77621     22.38934         0.057849      0.225745      0.477746
      1.04041      6.57290     22.55354        -0.121392      0.069908      0.072072
      0.06365      3.97333     22.90541        -0.074544     -0.199584     -0.250258
      3.69542      6.16847     22.94906         0.032440     -0.001302     -0.010392
      2.39894      2.34408     23.31334         0.186112     -0.084167     -0.041193
      4.35358      0.98913     24.63262         0.027859     -0.005165      0.022233
      1.59902      5.08535     24.72167        -0.014478      0.010453     -0.027045
      5.15224      7.19691     24.98540         0.006128     -0.001796      0.002345
      1.55564      0.51290     24.92960        -0.018321     -0.018563      0.024688
      4.36083      4.54899     25.21326         0.025019     -0.000538     -0.019724
      2.24508      3.27952     26.46000        -0.007047     -0.026444     -0.000047
      3.75114      8.69543     26.86131         0.019873      0.021394     -0.002411
      1.02118      8.35650     27.30190        -0.026561      0.005381     -0.039896
      2.74367      5.98349     27.13939         0.006904     -0.002369      0.025420
      2.82946      7.77090     29.25083        -0.001789      0.005216      0.020744
      0.59971      3.95176     12.05572        -0.019275      0.005481     -0.002944
      3.26403      7.89946     18.43302        -0.034974      0.000000      0.000000
      0.59971      2.78580     24.81033        -0.019275     -0.005481      0.002944
      5.27500      7.09281     10.99672         0.021369     -0.029678      0.005825
      5.29839      0.98995     12.94863         0.009104      0.028146     -0.013365
      2.62954      1.85647     17.47788         0.016018     -0.150830      0.022783
      2.62954      4.88109     19.38816         0.016018      0.150830     -0.022783
      5.29839      5.74761     23.91741         0.009104     -0.028146      0.013365
      5.27500      8.70611     25.86932         0.021369      0.029678     -0.005825
      2.58967      8.10657      9.16678        -0.012450      0.013294     -0.019051
      2.77253      2.00997     10.94390        -0.009506     -0.004567     -0.024953
      2.80631      5.88136     13.04862         0.003155      0.008512      0.006136
      2.57575      8.73777     14.80946        -0.075701     -0.109173     -0.116543
      5.24580      3.11142     15.60595        -0.041964      0.085130      0.310223
      0.13770      5.96082     17.33498         0.005567      0.070676      0.016650
      0.13770      0.77674     19.53106         0.005567     -0.070676     -0.016650
      5.24580      3.62614     21.26010        -0.041964     -0.085130     -0.310223
      2.57575      7.06115     22.05659        -0.075701      0.109173      0.116543
      2.80631      0.85621     23.81742         0.003155     -0.008512     -0.006136
      2.77253      4.72759     25.92215        -0.009506      0.004567      0.024953
      2.58967      7.69235     27.69926        -0.012450     -0.013294      0.019051
 -----------------------------------------------------------------------------------
    total drift:                                0.008520      0.000971     -0.000077
```

For each point the relaxation's driver returned the following. Its force is the largest on a free atom, after the crystal's are taken off.

| Point | Energy (eV) | Work added back (eV) | Largest force (eV/Å) | Surface energy (J/m²) | Expected further fall (J/m²) | Electronic cycles |
| --- | --- | --- | --- | --- | --- | --- |
| 1 | −759.8590 | −0.0088 | 0.193 | 0.5796 | 0.0022 | 30 |
| 2 | −759.8727 | −0.0094 | 0.026 | 0.5772 | 0.0000 | 11 |

At the lowest point, γ = (E_slab + W − N e_crystal)/2A = (−759.8727 + (−0.0094) − 66 × (−11.56619))/(2 × 48.39) = 0.03603 eV/Å², or 0.577 J/m². PET-MAD gave 0.541. The largest force on a held atom is 0.53 eV/Å. The relaxation ends here, since the forces on free atoms are under 0.04 eV/Å.

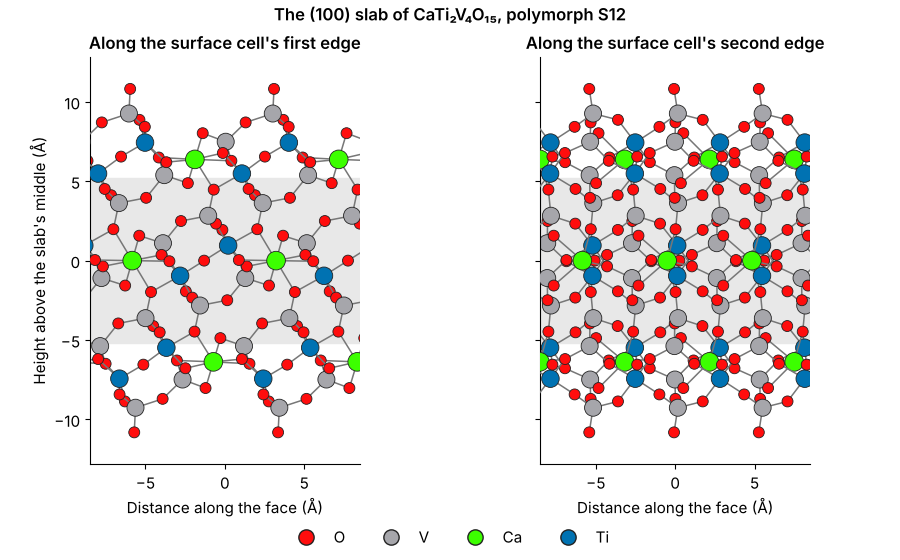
The (100) slab at its lowest point in DFT, seen edge on from two directions, with vacuum above and below. The grey band spans the atoms that were held where the crystal has them.

To test the thickness, the same cut is relaxed in PET-MAD with more repeats and a deeper skin of free atoms, in the cut's own symmetry. It returned:

| Atoms | Thickness (Å) | Energy (eV) | Crystal's energy per atom (eV) | γ (J/m²) |
| --- | --- | --- | --- | --- |
| 66 | 21.85 | −600.6308 | −9.149988 | 0.5411 |
| 88 | 28.30 | −802.0399 | −9.149988 | 0.5230 |

To test the mesh, the first point is run again on 5×3×1, with the crystal on 5×3×4. The crystal's energy and then the slab's:

```
  FREE ENERGIE OF THE ION-ELECTRON SYSTEM (eV)
  ---------------------------------------------------
  free  energy   TOTEN  =      -254.45632858 eV

  energy  without entropy=     -254.45632858  energy(sigma->0) =     -254.45632858

  FREE ENERGIE OF THE ION-ELECTRON SYSTEM (eV)
  ---------------------------------------------------
  free  energy   TOTEN  =      -759.85955381 eV

  energy  without entropy=     -759.85955381  energy(sigma->0) =     -759.85955381
```

With −0.0087 eV of work added back, they give 0.5796 J/m² against 0.5796, a change of 0.0000.

Once relaxed it has O outermost. The atom that moved most is O 43, by 0.31 Å. The atoms are numbered in the order of VASP's output. In the table x and y lie in the face and z is the height above the slab's middle, all in Å. The move is from the atom's place in the crystal, and a positive outward move is away from the middle. Neighbours are counted out to the bonds' cutoffs.

| Atom | x | y | z | Move | Outward | Neighbours in the crystal, as cut and relaxed |
| --- | --- | --- | --- | --- | --- | --- |
| O 1 | 2.829 | 8.028 | −10.818 | 0.208 | −0.105 | 3, 1, 1 |
| O 2 | 2.744 | 0.754 | −8.706 | 0.272 | −0.239 | 2, 2, 2 |
| O 3 | 1.021 | 7.442 | −8.869 | 0.306 | +0.088 | 2, 2, 2 |
| O 4 | 3.751 | 7.103 | −8.428 | 0.238 | +0.043 | 2, 2, 2 |
| O 5 | 2.245 | 3.458 | −8.027 | 0.161 | +0.006 | 2, 2, 2 |
| O 6 | 4.361 | 2.189 | −6.780 | 0.092 | −0.033 | 3, 3, 3 |
| O 7 | 1.556 | 6.225 | −6.497 | 0.081 | +0.008 | 3, 3, 3 |
| O 8 | 5.152 | 8.602 | −6.552 | 0.159 | +0.102 | 2, 2, 2 |
| O 9 | 1.599 | 1.652 | −6.289 | 0.132 | −0.124 | 3, 3, 3 |
| O 10 | 4.354 | 5.748 | −6.200 | 0.123 | +0.111 | 3, 3, 3 |
| O 11 | 2.399 | 4.393 | −4.880 | held |  | 2, 2, 2 |
| O 12 | 3.695 | 0.569 | −4.516 | held |  | 2, 2, 2 |
| O 13 | 0.064 | 2.764 | −4.472 | held |  | 3, 3, 3 |
| O 14 | 1.040 | 0.165 | −4.121 | held |  | 2, 2, 2 |
| O 15 | 2.785 | 7.023 | −3.956 | held |  | 2, 2, 2 |
| O 16 | 0.115 | 4.826 | −2.494 | held |  | 2, 2, 2 |
| O 17 | 3.710 | 2.623 | −2.330 | held |  | 2, 2, 2 |
| O 18 | 2.734 | 0.024 | −1.978 | held |  | 3, 3, 3 |
| O 19 | 1.025 | 2.219 | −1.935 | held |  | 2, 2, 2 |
| O 20 | 5.069 | 7.456 | −1.570 | held |  | 2, 2, 2 |
| O 21 | 1.706 | 6.054 | −0.362 | held |  | 3, 3, 3 |
| O 22 | 4.268 | 1.182 | −0.038 | held |  | 3, 3, 3 |
| O 23 | 2.493 | 3.369 | 0.000 | held |  | 2, 2, 2 |
| O 24 | 4.268 | 5.555 | 0.038 | held |  | 3, 3, 3 |
| O 25 | 1.706 | 0.684 | 0.362 | held |  | 3, 3, 3 |
| O 26 | 5.069 | 8.343 | 1.570 | held |  | 2, 2, 2 |
| O 27 | 1.025 | 4.519 | 1.935 | held |  | 2, 2, 2 |
| O 28 | 2.734 | 6.714 | 1.978 | held |  | 3, 3, 3 |
| O 29 | 3.710 | 4.114 | 2.330 | held |  | 2, 2, 2 |
| O 30 | 0.115 | 1.911 | 2.494 | held |  | 2, 2, 2 |
| O 31 | 2.785 | 8.776 | 3.956 | held |  | 2, 2, 2 |
| O 32 | 1.040 | 6.573 | 4.121 | held |  | 2, 2, 2 |
| O 33 | 0.064 | 3.973 | 4.472 | held |  | 3, 3, 3 |
| O 34 | 3.695 | 6.168 | 4.516 | held |  | 2, 2, 2 |
| O 35 | 2.399 | 2.344 | 4.880 | held |  | 2, 2, 2 |
| O 36 | 4.354 | 0.989 | 6.200 | 0.123 | +0.111 | 3, 3, 3 |
| O 37 | 1.599 | 5.085 | 6.289 | 0.132 | −0.124 | 3, 3, 3 |
| O 38 | 5.152 | 7.197 | 6.552 | 0.159 | +0.102 | 2, 2, 2 |
| O 39 | 1.556 | 0.513 | 6.497 | 0.081 | +0.008 | 3, 3, 3 |
| O 40 | 4.361 | 4.549 | 6.780 | 0.092 | −0.033 | 3, 3, 3 |
| O 41 | 2.245 | 3.280 | 8.027 | 0.161 | +0.006 | 2, 2, 2 |
| O 42 | 3.751 | 8.695 | 8.428 | 0.238 | +0.043 | 2, 2, 2 |
| O 43 | 1.021 | 8.357 | 8.869 | 0.306 | +0.088 | 2, 2, 2 |
| O 44 | 2.744 | 5.983 | 8.706 | 0.272 | −0.239 | 2, 2, 2 |
| O 45 | 2.829 | 7.771 | 10.818 | 0.208 | −0.105 | 3, 1, 1 |
| Ca 46 | 0.600 | 3.952 | −6.377 | 0.074 | −0.073 | 8, 7, 7 |
| Ca 47 | 3.264 | 7.899 | 0.000 | held |  | 8, 8, 8 |
| Ca 48 | 0.600 | 2.786 | 6.377 | 0.074 | −0.073 | 8, 7, 7 |
| Ti 49 | 5.275 | 7.093 | −7.436 | 0.131 | +0.031 | 6, 5, 5 |
| Ti 50 | 5.298 | 0.990 | −5.484 | 0.060 | −0.011 | 6, 6, 6 |
| Ti 51 | 2.630 | 1.856 | −0.955 | held |  | 6, 6, 6 |
| Ti 52 | 2.630 | 4.881 | 0.955 | held |  | 6, 6, 6 |
| Ti 53 | 5.298 | 5.748 | 5.484 | 0.060 | −0.011 | 6, 6, 6 |
| Ti 54 | 5.275 | 8.706 | 7.436 | 0.131 | +0.031 | 6, 5, 5 |
| V 55 | 2.590 | 8.107 | −9.266 | 0.118 | −0.011 | 4, 4, 4 |
| V 56 | 2.773 | 2.010 | −7.489 | 0.069 | −0.060 | 4, 4, 4 |
| V 57 | 2.806 | 5.881 | −5.384 | 0.033 | +0.032 | 4, 4, 4 |
| V 58 | 2.576 | 8.738 | −3.624 | held |  | 4, 4, 4 |
| V 59 | 5.246 | 3.111 | −2.827 | held |  | 4, 4, 4 |
| V 60 | 0.138 | 5.961 | −1.098 | held |  | 4, 4, 4 |
| V 61 | 0.138 | 0.777 | 1.098 | held |  | 4, 4, 4 |
| V 62 | 5.246 | 3.626 | 2.827 | held |  | 4, 4, 4 |
| V 63 | 2.576 | 7.061 | 3.624 | held |  | 4, 4, 4 |
| V 64 | 2.806 | 0.856 | 5.384 | 0.033 | +0.032 | 4, 4, 4 |
| V 65 | 2.773 | 4.728 | 7.489 | 0.069 | −0.060 | 4, 4, 4 |
| V 66 | 2.590 | 7.692 | 9.266 | 0.118 | −0.011 | 4, 4, 4 |

These are the cut slab's bonds that have an atom within 2 Å of the outermost ones, with the same pairs of atoms after relaxing.

| Bond | Count | Mean and range as cut (Å) | Relaxed (Å) |
| --- | --- | --- | --- |
| Ti–O | 2 | 1.910 (1.91) | 1.832 (1.83) |
| V–O | 8 | 1.705 (1.69 to 1.76) | 1.719 (1.57 to 1.80) |

No surface stress is taken from this slab, since a held atom is under more than 0.5 eV/Å or has lost a neighbour.

By Tersoff and Hamann's rule, an STM's current follows the density of the states between the Fermi level and the bias, at the tip. The tip is set to follow the density that those states have on average 2.5 Å above the outermost atom, or 8 times their largest near 5 Å if that is more. From VASP's partial densities the program returned:

| States | Window on the slab's zero (eV) | Levels in it | Density followed (e/Å³) | Lowest and highest tip (Å) | Corrugation (Å) |
| --- | --- | --- | --- | --- | --- |
| filled | −3.91 to −3.40 | 28 | 8.92e−05 | −1.85 and 2.09 | at least 3.94 |

The tip is kept between −2.0 and 5 Å. An image that rests on few levels depends on the k-mesh. Narrow numerical spikes, at 2 grid points, were replaced by the median around them. A crystal with a gap would have to be doped, or be a thin film on a conductor, to be imaged.

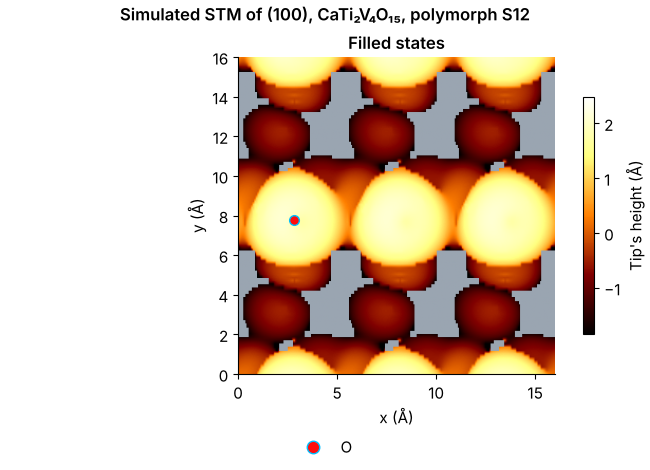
The (100) slab's upper side in a simulated constant-current STM, from its filled states within 0.5 eV of the gap. Heights are from the outermost atom, and the atoms within 1.2 Å of that are marked in the left half. In the grey areas the tip came within 1.5 Å of an atom, or within 0.15 Å of its lowest allowed height, before it reached that current, and gaps of under about 1 Å between such areas are grey too.

#### The (1 0 −1) face

The slab has 66 atoms in 3 repeats of the crystal, and as cut is 16.9 Å thick between its outermost atoms, with 15.0 Å of vacuum. Its surface cell is 5.340 by 12.953 Å at 90.0°, with an area of 69.17 Å², and its k-mesh is 4×2×1. The cut breaks 6 Ca–O bonds and 2 Ti–O bonds in each surface cell. For speed the projectors are applied in real space, here and in the crystal's run. A symmetry turns one side into the other, so the slab has no dipole. The 38 atoms nearest the middle are held.

The crystal itself is calculated first, in a cell with the same surface vectors and a 4×2×4 mesh, so that errors of the mesh cancel. VASP printed:

```
  FREE ENERGIE OF THE ION-ELECTRON SYSTEM (eV)
  ---------------------------------------------------
  free  energy   TOTEN  =      -254.45641810 eV

  energy  without entropy=     -254.45641810  energy(sigma->0) =     -254.45641810

 POSITION                                       TOTAL-FORCE (eV/Angst)
 -----------------------------------------------------------------------------------
      3.69543      4.65310      1.06398         0.017508      0.005177      0.026654
      5.06899     11.42931      0.32786        -0.006275     -0.003097     -0.024577
      2.39894     -4.54617      3.67465        -0.006275      0.003097      0.024577
      5.45550     -2.20863      3.02937         0.000607     -0.024238      0.006215
      6.36547      2.23004      2.93853         0.017508     -0.005177     -0.026654
      3.71046      2.66024      3.30585        -0.019477     -0.025961     -0.008733
      7.83341      0.40639      4.25746         0.009873     -0.000000      0.000000
      2.78545      9.09177      0.97314         0.000607      0.024238     -0.006215
      2.73370      2.07662      0.74832        -0.002966     -0.021883      0.016897
      5.40374      4.80652      3.25419        -0.002966      0.021883     -0.016897
      4.26750      0.24853      2.07629        -0.014985      0.026174      0.013527
      4.37628      7.07855      2.38681         0.026610     -0.019071      0.001116
      1.04041      4.22290      0.69666        -0.019477      0.025961      0.008733
      1.59745      6.63461      1.92622        -0.014985     -0.026174     -0.013527
      1.70622     -0.19541      1.61570         0.026610      0.019071     -0.001116
      5.93408      6.88314      4.25746        -0.019989     -0.000000      0.000000
      2.62954      1.22203      2.66558         0.001288     -0.007919     -0.022455
      5.29959      5.66111      1.33693         0.001288      0.007919      0.022455
      2.80775      7.80286      2.22815         0.000238      0.008223     -0.009677
      2.57574      3.68415      0.25495         0.002511     -0.006421     -0.030467
      5.47780     -0.91972      1.77436         0.000238     -0.008223      0.009677
      5.24580      3.19899      3.74756         0.002511      0.006421      0.030467
 -----------------------------------------------------------------------------------
    total drift:                               -0.005033      0.000220      0.000151
```

Its 22 atoms have −254.4564 eV, or −11.56620 eV each, and its largest force is 0.034 eV/Å. Those leftover forces are taken off the slab's, and the work that they do is added back to its energy, so that only the face moves the atoms.

The slab's point 1:

```
       N       E                     dE             d eps       ncg     rms          rms(c)
DAV:   1    -0.762478681212E+03   -0.76248E+03   -0.17965E+01  7496   0.474E+01    0.128E+01
DAV:   2    -0.759306843268E+03    0.31718E+01   -0.95245E+00  7512   0.262E+01    0.491E+00
DAV:   3    -0.758713433768E+03    0.59341E+00   -0.19261E+00  7856   0.922E+00    0.303E+00
DAV:   4    -0.758424548012E+03    0.28889E+00   -0.50538E-01  7888   0.500E+00    0.200E+00
DAV:   5    -0.758089913518E+03    0.33463E+00   -0.21324E-01  7928   0.516E+00    0.112E+00
DAV:   6    -0.757939551570E+03    0.15036E+00   -0.36414E-01  7768   0.398E+00    0.762E-01
DAV:   7    -0.757917442634E+03    0.22109E-01   -0.16623E-01  7128   0.261E+00    0.585E-01
DAV:   8    -0.757857185682E+03    0.60257E-01   -0.40940E-02  7496   0.161E+00    0.346E-01
DAV:   9    -0.757810463793E+03    0.46722E-01   -0.46605E-02  7488   0.175E+00    0.316E-01
DAV:  10    -0.757810169729E+03    0.29406E-03   -0.68885E-02  7672   0.114E+00    0.313E-01
DAV:  11    -0.757808263040E+03    0.19067E-02   -0.13561E-02  7672   0.693E-01    0.151E-01
DAV:  12    -0.757809603713E+03   -0.13407E-02   -0.94476E-03  7664   0.554E-01    0.135E-01
DAV:  13    -0.757812549876E+03   -0.29462E-02   -0.99219E-03  7168   0.388E-01    0.843E-02
DAV:  14    -0.757814991268E+03   -0.24414E-02   -0.18066E-03  6848   0.210E-01    0.669E-02
DAV:  15    -0.757818258399E+03   -0.32671E-02   -0.20670E-03  6744   0.163E-01    0.408E-02
DAV:  16    -0.757819466132E+03   -0.12077E-02   -0.59322E-04  6096   0.112E-01    0.337E-02
DAV:  17    -0.757821474542E+03   -0.20084E-02   -0.52507E-04  5904   0.102E-01    0.228E-02
DAV:  18    -0.757822666687E+03   -0.11921E-02   -0.26098E-04  5408   0.640E-02    0.206E-02
DAV:  19    -0.757823862621E+03   -0.11959E-02   -0.19826E-04  5152   0.544E-02    0.161E-02
DAV:  20    -0.757824414690E+03   -0.55207E-03   -0.65256E-05  4056   0.479E-02    0.111E-02
DAV:  21    -0.757824848758E+03   -0.43407E-03   -0.60463E-05  3960   0.468E-02    0.750E-03
DAV:  22    -0.757825021533E+03   -0.17277E-03   -0.17756E-05  3328   0.438E-02    0.531E-03
DAV:  23    -0.757825119695E+03   -0.98162E-04   -0.13749E-05  3312   0.345E-02    0.397E-03
DAV:  24    -0.757825246411E+03   -0.12672E-03   -0.12369E-05  3304   0.358E-02    0.279E-03
DAV:  25    -0.757825314234E+03   -0.67823E-04   -0.11844E-05  3224   0.318E-02    0.219E-03
DAV:  26    -0.757825344243E+03   -0.30009E-04   -0.11932E-05  3192   0.310E-02    0.155E-03
DAV:  27    -0.757825359913E+03   -0.15670E-04   -0.10667E-05  3168   0.276E-02
   1 F= -.75782536E+03 E0= -.75782536E+03  d E =-.181637E-13

  FREE ENERGIE OF THE ION-ELECTRON SYSTEM (eV)
  ---------------------------------------------------
  free  energy   TOTEN  =      -757.82535991 eV

  energy  without entropy=     -757.82535991  energy(sigma->0) =     -757.82535991

 POSITION                                       TOTAL-FORCE (eV/Angst)
 -----------------------------------------------------------------------------------
      2.42369      4.59234      7.54808         0.066190     -0.089108     -0.112460
      4.19948      6.22222      8.81011        -0.039746     -0.184018     -0.011128
      1.47014      6.36226      9.32715         0.025149     -0.151758      0.099006
      3.83324      8.60394     10.03548        -0.029315      0.008887      0.105399
      2.84197      3.92045     10.23911        -0.047945      0.143160     -0.119763
      2.60918     11.01270     10.54469        -0.044029     -0.104498      0.172378
      1.10762      8.78169     10.30341         0.018739      0.028683      0.154347
      5.07297      6.53370     11.49569         0.017098     -0.049352      0.141262
      5.07540     11.49821     11.99347        -0.000918     -0.063227      0.002524
      1.04041      4.22290     12.39121        -0.209633      0.090491     -0.156304
      2.73370      2.07662     12.44288         0.299941     -0.512765     -0.335623
      2.78545      9.09177     12.66769        -0.137739     -0.288917     -0.165740
      3.69542      4.65310     12.75854         0.108583      0.000390      0.262775
      1.70622     12.75808     13.31026        -0.136555     -0.035675      0.176706
      1.59745      6.63461     13.62078        -0.225717     -0.266537     -0.051587
      4.26750      0.24853     13.77084         0.094359     -0.086168     -0.072320
      4.37627      7.07855     14.08137         0.172270     -0.183193      0.162597
      1.02538      2.23004     14.63309         0.151385     -0.213641     -0.096194
      0.11540     10.74487     14.72393        -0.011234      0.233806     -0.460266
      0.06365      4.80652     14.94875        -0.065481     -0.472261      0.184063
      3.71046      2.66024     15.00041        -0.111977     -0.218397     -0.050462
      2.39894      8.40732     15.36921        -0.098203      0.114907      0.251436
      2.49332      0.40639     15.95202         0.016591      0.000000      0.000000
      2.39894      5.35895     16.53484        -0.098203     -0.114907     -0.251436
      3.71046     11.10604     16.90363        -0.111977      0.218397      0.050462
      0.06365      8.95976     16.95529        -0.065481      0.472261     -0.184063
      0.11540      3.02141     17.18011        -0.011234     -0.233806      0.460266
      1.02538     11.53624     17.27095         0.151385      0.213641      0.096194
      4.37627      6.68773     17.82267         0.172270      0.183193     -0.162597
      4.26750      0.56426     18.13320         0.094359      0.086168      0.072320
      1.59745      7.13167     18.28326        -0.225717      0.266537      0.051587
      1.70622      1.00819     18.59378        -0.136555      0.035675     -0.176706
      3.69542      9.11318     19.14550         0.108583     -0.000390     -0.262775
      2.78545      4.67451     19.23635        -0.137739      0.288917      0.165740
      2.73370     11.68966     19.46117         0.299941      0.512765      0.335623
      1.04041      9.54338     19.51283        -0.209633     -0.090491      0.156304
      5.07540      2.26807     19.91057        -0.000918      0.063227     -0.002524
      5.07297      7.23257     20.40835         0.017098      0.049352     -0.141262
      1.10762      4.98459     21.60063         0.018739     -0.028683     -0.154347
      2.60918      2.75358     21.35935        -0.044029      0.104498     -0.172378
      2.84197      9.84583     21.66493        -0.047945     -0.143160      0.119763
      3.83324      5.16234     21.86856        -0.029315     -0.008887     -0.105399
      1.47014      7.40402     22.57689         0.025149      0.151758     -0.099006
      4.19948      7.54406     23.09393        -0.039746      0.184018      0.011128
      2.42369      9.17394     24.35596         0.066190      0.089108      0.112460
      3.19492     12.80678     11.59562         0.011358      0.001987     -0.263830
      0.59398      6.88314     15.95202         0.044690      0.000000      0.000000
      3.19492      0.95950     20.30842         0.011358     -0.001987      0.263830
      5.27524      7.28731      9.90806         0.013512      0.160193     -0.249679
      5.29959      5.66111     13.03149         0.048045      0.499243      0.196369
      2.62954      1.22203     14.36013        -0.098420      0.893048      0.119013
      2.62954     12.54425     17.54391        -0.098420     -0.893048     -0.119013
      5.29959      8.10517     18.87255         0.048045     -0.499243     -0.196369
      5.27524      6.47897     21.99598         0.013512     -0.160193      0.249679
      2.74342      5.27533      8.93192        -0.035502      0.131159      0.173609
      2.58603      9.37740     10.87981         0.052562      0.056730     -0.084639
      2.58208      3.71406     11.92828         0.030681     -0.060207      0.008850
      0.13770     12.03377     13.46892         0.105828     -0.350476      0.422181
      2.80775      7.80286     13.92270         0.052310      0.514760     -0.726272
      5.24580      3.19899     15.44211        -0.006235      0.594769     -0.162990
      5.24580     10.56729     16.46193        -0.006235     -0.594769      0.162990
      2.80775      5.96342     17.98134         0.052310     -0.514760      0.726272
      0.13770      1.73251     18.43512         0.105828      0.350476     -0.422181
      2.58208     10.05222     19.97576         0.030681      0.060207     -0.008850
      2.58603      4.38888     21.02423         0.052562     -0.056730      0.084639
      2.74342      8.49095     22.97212        -0.035502     -0.131159     -0.173609
 -----------------------------------------------------------------------------------
    total drift:                                0.000101      0.000122     -0.000089
```

The slab's point 2, which is its lowest:

```
       N       E                     dE             d eps       ncg     rms          rms(c)
DAV:   1    -0.754995793551E+03   -0.75500E+03   -0.21044E+02  5360   0.723E+01    0.297E+00
DAV:   2    -0.757717324425E+03   -0.27215E+01   -0.27538E+01  7440   0.251E+01    0.109E+00
DAV:   3    -0.757867073849E+03   -0.14975E+00   -0.14997E+00  7952   0.645E+00    0.109E+00
DAV:   4    -0.757879913381E+03   -0.12840E-01   -0.22740E-01  7880   0.223E+00    0.105E+00
DAV:   5    -0.757870872851E+03    0.90405E-02   -0.41593E-02  7616   0.963E-01    0.788E-01
DAV:   6    -0.757858821115E+03    0.12052E-01   -0.67056E-02  7256   0.106E+00    0.230E-01
DAV:   7    -0.757860320742E+03   -0.14996E-02   -0.19404E-02  7792   0.626E-01    0.223E-01
DAV:   8    -0.757860370017E+03   -0.49275E-04   -0.31903E-03  7568   0.277E-01    0.164E-01
DAV:   9    -0.757860479815E+03   -0.10980E-03   -0.68112E-04  6872   0.145E-01    0.127E-01
DAV:  10    -0.757860921123E+03   -0.44131E-03   -0.74438E-04  6832   0.134E-01    0.567E-02
DAV:  11    -0.757860960626E+03   -0.39503E-04   -0.22183E-04  5928   0.793E-02    0.447E-02
DAV:  12    -0.757861126594E+03   -0.16597E-03   -0.29139E-05  3528   0.432E-02    0.343E-02
DAV:  13    -0.757861422290E+03   -0.29570E-03   -0.13245E-04  5024   0.463E-02    0.142E-02
DAV:  14    -0.757861595854E+03   -0.17356E-03   -0.23389E-05  3344   0.418E-02    0.106E-02
DAV:  15    -0.757862124811E+03   -0.52896E-03   -0.17665E-04  4944   0.513E-02    0.135E-02
DAV:  16    -0.757862336163E+03   -0.21135E-03   -0.55055E-05  3888   0.398E-02    0.141E-02
DAV:  17    -0.757862510698E+03   -0.17454E-03   -0.17460E-05  3304   0.380E-02    0.107E-02
DAV:  18    -0.757862795326E+03   -0.28463E-03   -0.98802E-05  4216   0.346E-02    0.833E-03
DAV:  19    -0.757862809835E+03   -0.14509E-04   -0.11285E-05  3176   0.330E-02
   1 F= -.75786281E+03 E0= -.75786281E+03  d E =-.936219E-11

  FREE ENERGIE OF THE ION-ELECTRON SYSTEM (eV)
  ---------------------------------------------------
  free  energy   TOTEN  =      -757.86280983 eV

  energy  without entropy=     -757.86280983  energy(sigma->0) =     -757.86280983

 POSITION                                       TOTAL-FORCE (eV/Angst)
 -----------------------------------------------------------------------------------
      2.44213      4.56564      7.55159        -0.014272     -0.000909     -0.021579
      4.19520      6.19191      8.82630         0.012584      0.013902     -0.003846
      1.45158      6.33358      9.35080        -0.011474      0.022177     -0.005133
      3.82748      8.60379     10.04154         0.017840     -0.009692     -0.029455
      2.82908      3.92591     10.23981         0.002492     -0.043714      0.006866
      2.57445     11.01079     10.59515         0.013131      0.041173     -0.024784
      1.09705      8.76963     10.34847        -0.026191     -0.042380     -0.013907
      5.06354      6.53912     11.50427         0.011159      0.002695     -0.004429
      5.06976     11.48861     11.99785        -0.009495      0.000255     -0.028227
      1.04041      4.22290     12.39121        -0.216372      0.077706     -0.139246
      2.73370      2.07662     12.44288         0.307785     -0.524470     -0.366124
      2.78545      9.09177     12.66769        -0.089308     -0.340732     -0.002087
      3.69542      4.65310     12.75854         0.096072     -0.022167      0.267279
      1.70622     12.75808     13.31026        -0.090187     -0.018667      0.079168
      1.59745      6.63461     13.62078        -0.209073     -0.256567     -0.048553
      4.26750      0.24853     13.77084         0.093997     -0.059241     -0.096525
      4.37627      7.07855     14.08137         0.144963     -0.166878      0.188726
      1.02538      2.23004     14.63309         0.147824     -0.201348     -0.100043
      0.11540     10.74487     14.72393        -0.008556      0.225093     -0.421644
      0.06365      4.80652     14.94875        -0.064900     -0.452570      0.178807
      3.71046      2.66024     15.00041        -0.109338     -0.205521     -0.053238
      2.39894      8.40732     15.36921        -0.094003      0.109494      0.238555
      2.49332      0.40639     15.95202         0.018553     -0.000000     -0.000000
      2.39894      5.35895     16.53484        -0.094003     -0.109494     -0.238555
      3.71046     11.10604     16.90363        -0.109338      0.205521      0.053238
      0.06365      8.95976     16.95529        -0.064900      0.452570     -0.178807
      0.11540      3.02141     17.18011        -0.008556     -0.225093      0.421644
      1.02538     11.53624     17.27095         0.147824      0.201348      0.100043
      4.37627      6.68773     17.82267         0.144963      0.166878     -0.188726
      4.26750      0.56426     18.13320         0.093997      0.059241      0.096525
      1.59745      7.13167     18.28326        -0.209073      0.256567      0.048553
      1.70622      1.00819     18.59378        -0.090187      0.018667     -0.079168
      3.69542      9.11318     19.14550         0.096072      0.022167     -0.267279
      2.78545      4.67451     19.23635        -0.089308      0.340732      0.002087
      2.73370     11.68966     19.46117         0.307785      0.524470      0.366124
      1.04041      9.54338     19.51283        -0.216372     -0.077706      0.139246
      5.06976      2.27767     19.90619        -0.009495     -0.000255      0.028227
      5.06354      7.22716     20.39977         0.011159     -0.002695      0.004429
      1.09705      4.99665     21.55557        -0.026191      0.042380      0.013907
      2.57445      2.75549     21.30889         0.013131     -0.041173      0.024784
      2.82908      9.84037     21.66423         0.002492      0.043714     -0.006866
      3.82748      5.16249     21.86250         0.017840      0.009692      0.029455
      1.45158      7.43270     22.55324        -0.011474     -0.022177      0.005133
      4.19520      7.57437     23.07774         0.012584     -0.013902      0.003846
      2.44213      9.20064     24.35245        -0.014272      0.000909      0.021579
      3.20766     12.82185     11.56552        -0.022640     -0.002489      0.022831
      0.59398      6.88314     15.95202         0.038406     -0.000000     -0.000000
      3.20766      0.94443     20.33852        -0.022640      0.002489     -0.022831
      5.26564      7.28567      9.90836        -0.004050      0.007395      0.010954
      5.29959      5.66111     13.03149         0.047820      0.516411      0.232553
      2.62954      1.22203     14.36013        -0.092988      0.795340      0.103393
      2.62954     12.54425     17.54391        -0.092988     -0.795340     -0.103393
      5.29959      8.10517     18.87255         0.047820     -0.516411     -0.232553
      5.26564      6.48061     21.99568        -0.004050     -0.007395     -0.010954
      2.73332      5.26374      8.93794         0.006754     -0.022954      0.021599
      2.58086      9.37213     10.89326        -0.016258     -0.000015      0.072234
      2.58156      3.71329     11.93179         0.000739      0.010994     -0.022351
      0.13770     12.03377     13.46892         0.088345     -0.367433      0.398888
      2.80775      7.80286     13.92270         0.064974      0.458778     -0.674452
      5.24580      3.19899     15.44211        -0.005852      0.569891     -0.136503
      5.24580     10.56729     16.46193        -0.005852     -0.569891      0.136503
      2.80775      5.96342     17.98134         0.064974     -0.458778      0.674452
      0.13770      1.73251     18.43512         0.088345      0.367433     -0.398888
      2.58156     10.05299     19.97225         0.000739     -0.010994      0.022351
      2.58086      4.39414     21.01078        -0.016258      0.000015     -0.072234
      2.73332      8.50254     22.96610         0.006754      0.022954     -0.021599
 -----------------------------------------------------------------------------------
    total drift:                               -0.001608     -0.000155     -0.000262
```

For each point the relaxation's driver returned the following. Its force is the largest on a free atom, after the crystal's are taken off.

| Point | Energy (eV) | Work added back (eV) | Largest force (eV/Å) | Surface energy (J/m²) | Expected further fall (J/m²) | Electronic cycles |
| --- | --- | --- | --- | --- | --- | --- |
| 1 | −757.8254 | 0.0073 | 0.283 | 0.6429 | 0.0049 | 27 |
| 2 | −757.8628 | 0.0038 | 0.047 | 0.6381 | 0.0001 | 19 |

At the lowest point, γ = (E_slab + W − N e_crystal)/2A = (−757.8628 + (0.0038) − 66 × (−11.56620))/(2 × 69.17) = 0.03983 eV/Å², or 0.638 J/m². PET-MAD gave 0.644. The largest force on a held atom is 0.82 eV/Å. The relaxation ends here, since a further step is expected to gain under 0.004 J/m².

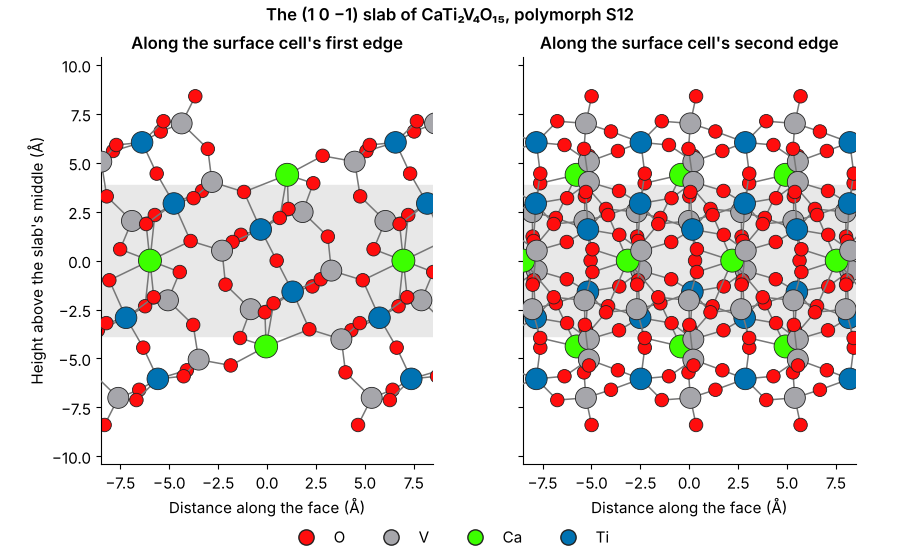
The (1 0 −1) slab at its lowest point in DFT, seen edge on from two directions, with vacuum above and below. The grey band spans the atoms that were held where the crystal has them.

To test the thickness, the same cut is relaxed in PET-MAD with more repeats and a deeper skin of free atoms, in the cut's own symmetry. It returned:

| Atoms | Thickness (Å) | Energy (eV) | Crystal's energy per atom (eV) | γ (J/m²) |
| --- | --- | --- | --- | --- |
| 66 | 16.88 | −598.3129 | −9.149564 | 0.6437 |
| 88 | 21.40 | −799.8231 | −9.149564 | 0.6183 |

Once relaxed it has O outermost. The atom that moved most is O 44, by 0.37 Å. The atoms are numbered in the order of VASP's output. In the table x and y lie in the face and z is the height above the slab's middle, all in Å. The move is from the atom's place in the crystal, and a positive outward move is away from the middle. Neighbours are counted out to the bonds' cutoffs.

| Atom | x | y | z | Move | Outward | Neighbours in the crystal, as cut and relaxed |
| --- | --- | --- | --- | --- | --- | --- |
| O 1 | 2.442 | 4.566 | −8.400 | 0.063 | −0.042 | 2, 1, 1 |
| O 2 | 4.195 | 6.192 | −7.126 | 0.366 | −0.028 | 3, 2, 2 |
| O 3 | 1.452 | 6.334 | −6.601 | 0.173 | −0.092 | 3, 2, 2 |
| O 4 | 3.827 | 8.604 | −5.910 | 0.340 | +0.079 | 2, 2, 2 |
| O 5 | 2.829 | 3.926 | −5.712 | 0.083 | −0.028 | 2, 2, 2 |
| O 6 | 2.574 | 11.011 | −5.357 | 0.262 | −0.159 | 3, 2, 2 |
| O 7 | 1.097 | 8.770 | −5.604 | 0.156 | +0.140 | 2, 2, 2 |
| O 8 | 5.064 | 6.539 | −4.448 | 0.134 | −0.065 | 2, 2, 2 |
| O 9 | 5.070 | 11.489 | −3.954 | 0.064 | +0.025 | 2, 2, 2 |
| O 10 | 1.040 | 4.223 | −3.561 | held |  | 2, 2, 2 |
| O 11 | 2.734 | 2.077 | −3.509 | held |  | 3, 3, 3 |
| O 12 | 2.785 | 9.092 | −3.284 | held |  | 2, 2, 2 |
| O 13 | 3.695 | 4.653 | −3.193 | held |  | 2, 2, 2 |
| O 14 | 1.706 | 12.758 | −2.642 | held |  | 3, 3, 3 |
| O 15 | 1.597 | 6.635 | −2.331 | held |  | 3, 3, 3 |
| O 16 | 4.268 | 0.249 | −2.181 | held |  | 3, 3, 3 |
| O 17 | 4.376 | 7.079 | −1.871 | held |  | 3, 3, 3 |
| O 18 | 1.025 | 2.230 | −1.319 | held |  | 2, 2, 2 |
| O 19 | 0.115 | 10.745 | −1.228 | held |  | 2, 2, 2 |
| O 20 | 0.064 | 4.807 | −1.003 | held |  | 3, 3, 3 |
| O 21 | 3.710 | 2.660 | −0.952 | held |  | 2, 2, 2 |
| O 22 | 2.399 | 8.407 | −0.583 | held |  | 2, 2, 2 |
| O 23 | 2.493 | 0.406 | 0.000 | held |  | 2, 2, 2 |
| O 24 | 2.399 | 5.359 | 0.583 | held |  | 2, 2, 2 |
| O 25 | 3.710 | 11.106 | 0.952 | held |  | 2, 2, 2 |
| O 26 | 0.064 | 8.960 | 1.003 | held |  | 3, 3, 3 |
| O 27 | 0.115 | 3.021 | 1.228 | held |  | 2, 2, 2 |
| O 28 | 1.025 | 11.536 | 1.319 | held |  | 2, 2, 2 |
| O 29 | 4.376 | 6.688 | 1.871 | held |  | 3, 3, 3 |
| O 30 | 4.268 | 0.564 | 2.181 | held |  | 3, 3, 3 |
| O 31 | 1.597 | 7.132 | 2.331 | held |  | 3, 3, 3 |
| O 32 | 1.706 | 1.008 | 2.642 | held |  | 3, 3, 3 |
| O 33 | 3.695 | 9.113 | 3.193 | held |  | 2, 2, 2 |
| O 34 | 2.785 | 4.675 | 3.284 | held |  | 2, 2, 2 |
| O 35 | 2.734 | 11.690 | 3.509 | held |  | 3, 3, 3 |
| O 36 | 1.040 | 9.543 | 3.561 | held |  | 2, 2, 2 |
| O 37 | 5.070 | 2.278 | 3.954 | 0.064 | +0.025 | 2, 2, 2 |
| O 38 | 5.064 | 7.227 | 4.448 | 0.134 | −0.065 | 2, 2, 2 |
| O 39 | 1.097 | 4.997 | 5.604 | 0.156 | +0.140 | 2, 2, 2 |
| O 40 | 2.574 | 2.755 | 5.357 | 0.262 | −0.159 | 3, 2, 2 |
| O 41 | 2.829 | 9.840 | 5.712 | 0.083 | −0.028 | 2, 2, 2 |
| O 42 | 3.827 | 5.162 | 5.910 | 0.340 | +0.079 | 2, 2, 2 |
| O 43 | 1.452 | 7.433 | 6.601 | 0.173 | −0.092 | 3, 2, 2 |
| O 44 | 4.195 | 7.574 | 7.126 | 0.366 | −0.028 | 3, 2, 2 |
| O 45 | 2.442 | 9.201 | 8.400 | 0.063 | −0.042 | 2, 1, 1 |
| Ca 46 | 3.208 | −0.132 | −4.387 | 0.191 | −0.126 | 8, 5, 5 |
| Ca 47 | 0.594 | 6.883 | 0.000 | held |  | 8, 8, 8 |
| Ca 48 | 3.208 | 0.944 | 4.386 | 0.191 | −0.126 | 8, 5, 5 |
| Ti 49 | 5.266 | 7.286 | −6.044 | 0.070 | −0.061 | 6, 5, 5 |
| Ti 50 | 5.300 | 5.661 | −2.921 | held |  | 6, 6, 6 |
| Ti 51 | 2.630 | 1.222 | −1.592 | held |  | 6, 6, 6 |
| Ti 52 | 2.630 | 12.544 | 1.592 | held |  | 6, 6, 6 |
| Ti 53 | 5.300 | 8.105 | 2.921 | held |  | 6, 6, 6 |
| Ti 54 | 5.266 | 6.481 | 6.044 | 0.070 | −0.061 | 6, 5, 5 |
| V 55 | 2.733 | 5.264 | −7.014 | 0.137 | +0.019 | 4, 4, 4 |
| V 56 | 2.581 | 9.372 | −5.059 | 0.109 | +0.036 | 4, 4, 4 |
| V 57 | 2.582 | 3.713 | −4.020 | 0.035 | +0.018 | 4, 4, 4 |
| V 58 | 0.138 | 12.034 | −2.483 | held |  | 4, 4, 4 |
| V 59 | 2.808 | 7.803 | −2.029 | held |  | 4, 4, 4 |
| V 60 | 5.246 | 3.199 | −0.510 | held |  | 4, 4, 4 |
| V 61 | 5.246 | 10.567 | 0.510 | held |  | 4, 4, 4 |
| V 62 | 2.808 | 5.963 | 2.029 | held |  | 4, 4, 4 |
| V 63 | 0.138 | 1.733 | 2.483 | held |  | 4, 4, 4 |
| V 64 | 2.582 | 10.053 | 4.020 | 0.035 | +0.018 | 4, 4, 4 |
| V 65 | 2.581 | 4.394 | 5.059 | 0.109 | +0.036 | 4, 4, 4 |
| V 66 | 2.733 | 8.503 | 7.014 | 0.137 | +0.019 | 4, 4, 4 |

These are the cut slab's bonds that have an atom within 2 Å of the outermost ones, with the same pairs of atoms after relaxing.

| Bond | Count | Mean and range as cut (Å) | Relaxed (Å) |
| --- | --- | --- | --- |
| Ti–O | 4 | 1.993 (1.99) | 1.879 (1.87 to 1.88) |
| V–O | 8 | 1.716 (1.62 to 1.80) | 1.726 (1.58 to 1.87) |

No surface stress is taken from this slab, since a held atom is under more than 0.5 eV/Å or has lost a neighbour.

By Tersoff and Hamann's rule, an STM's current follows the density of the states between the Fermi level and the bias, at the tip. The tip is set to follow the density that those states have on average 2.5 Å above the outermost atom, or 8 times their largest near 5 Å if that is more. From VASP's partial densities the program returned:

| States | Window on the slab's zero (eV) | Levels in it | Density followed (e/Å³) | Lowest and highest tip (Å) | Corrugation (Å) |
| --- | --- | --- | --- | --- | --- |
| filled | −4.09 to −3.58 | 18 | 6.65e−05 | −1.84 and 2.16 | at least 4.00 |

The tip is kept between −2.0 and 5 Å. An image that rests on few levels depends on the k-mesh. A crystal with a gap would have to be doped, or be a thin film on a conductor, to be imaged.

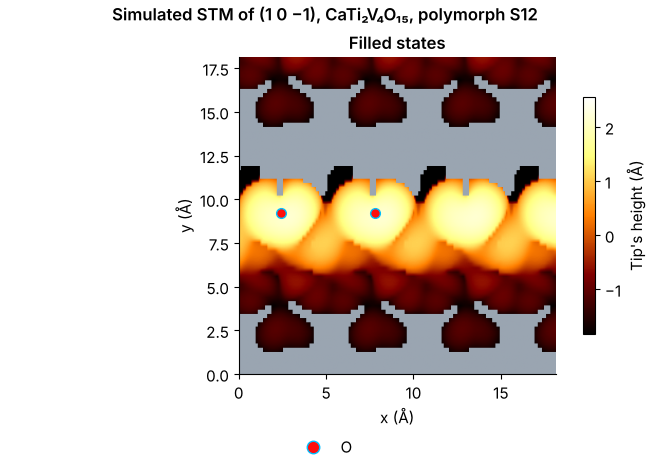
The (1 0 −1) slab's upper side in a simulated constant-current STM, from its filled states within 0.5 eV of the gap. Heights are from the outermost atom, and the atoms within 1.2 Å of that are marked in the left half. In the grey areas the tip came within 1.5 Å of an atom, or within 0.15 Å of its lowest allowed height, before it reached that current, and gaps of under about 1 Å between such areas are grey too.

#### The (110) face

The slab has 66 atoms in 3 repeats of the crystal, and as cut is 14.6 Å thick between its outermost atoms, with 15.0 Å of vacuum. Its surface cell is 8.021 by 8.653 Å at 65.7°, with an area of 63.26 Å², and its k-mesh is 3×3×1. The cut breaks 3 Ca–O bonds, 4 Ti–O bonds and 1 V–O bond in each surface cell. For speed the projectors are applied in real space, here and in the crystal's run. In PET-MAD the shake rearranged it, from 0.735 to 0.678 J/m², and DFT starts from that. Its two sides differ, so a dipole correction is applied, and the energy is the mean of the two. The 24 atoms nearest the middle are held.

The crystal itself is calculated first, in a cell with the same surface vectors and a 3×3×4 mesh, so that errors of the mesh cancel. VASP printed:

```
  FREE ENERGIE OF THE ION-ELECTRON SYSTEM (eV)
  ---------------------------------------------------
  free  energy   TOTEN  =      -254.45552938 eV

  energy  without entropy=     -254.45552938  energy(sigma->0) =     -254.45552938

 POSITION                                       TOTAL-FORCE (eV/Angst)
 -----------------------------------------------------------------------------------
      5.79349      2.62381      1.72991         0.006350     -0.028040      0.013903
      3.35336      7.26031      0.39267        -0.007746      0.022465     -0.006744
      6.63434      5.59818      4.12565         0.012994     -0.019496     -0.007825
      5.26244      5.31953      1.10318         0.022981      0.007041      0.008412
      1.54932      2.86534      0.25012        -0.017010      0.022009      0.015688
      0.53660      1.82772      2.57981         0.021554      0.025355     -0.009011
      3.18277      2.46813      2.34636        -0.003381     -0.001913      0.009385
      0.90860     -0.49330      4.12938        -0.022180     -0.006588     -0.010635
      7.88589      4.43433      1.81187         0.027492     -0.003325      0.005879
      6.34085      0.41139      3.32505        -0.025433      0.004490     -0.011595
      1.48462      4.01962      3.97097        -0.006592     -0.022383     -0.023430
      4.47548      0.11446      1.48050         0.004371      0.004821      0.033748
      5.01863      2.65011      4.36213        -0.008056     -0.017718     -0.028457
      3.69976      0.24840      4.00035         0.016737      0.028122     -0.004731
      2.41406      5.11826      1.75771        -0.023557     -0.015676      0.019509
      8.71651      6.26633      3.05848         0.007147      0.004043     -0.019838
      1.62463      3.32417      2.10693        -0.007187      0.021853      0.002277
      4.65021      1.56078      2.83752         0.006933     -0.021996     -0.001574
      2.58262     -0.84951      4.68399        -0.011514      0.003186     -0.000253
      6.44436      4.01769      1.03668        -0.011927      0.026321      0.006630
      3.57358      5.66735      0.58977         0.009517     -0.004316      0.005795
     -0.13371      0.88753      3.80836         0.008506     -0.028257      0.002867
 -----------------------------------------------------------------------------------
    total drift:                               -0.003322     -0.005481      0.014963
```

Its 22 atoms have −254.4555 eV, or −11.56616 eV each, and its largest force is 0.034 eV/Å. Those leftover forces are taken off the slab's, and the work that they do is added back to its energy, so that only the face moves the atoms.

The slab's point 1:

```
       N       E                     dE             d eps       ncg     rms          rms(c)
DAV:   1    -0.762488806795E+03   -0.76249E+03   -0.19705E+01  6216   0.424E+01    0.144E+01
DAV:   2    -0.758196380924E+03    0.42924E+01   -0.52603E+00  6216   0.300E+01    0.347E+00
DAV:   3    -0.758198551684E+03   -0.21708E-02   -0.19625E+00  6584   0.839E+00    0.249E+00
DAV:   4    -0.758187167893E+03    0.11384E-01   -0.22002E-01  6488   0.415E+00    0.175E+00
DAV:   5    -0.758165439133E+03    0.21729E-01   -0.84931E-02  6528   0.162E+00    0.100E+00
DAV:   6    -0.758160987059E+03    0.44521E-02   -0.37705E-02  6544   0.112E+00    0.388E-01
DAV:   7    -0.758160054317E+03    0.93274E-03   -0.86405E-03  6656   0.607E-01    0.227E-01
DAV:   8    -0.758159846090E+03    0.20823E-03   -0.37444E-03  6144   0.560E-01    0.102E-01
DAV:   9    -0.758160089512E+03   -0.24342E-03   -0.19441E-03  6192   0.224E-01    0.708E-02
DAV:  10    -0.758160482055E+03   -0.39254E-03   -0.51549E-04  5088   0.137E-01    0.494E-02
DAV:  11    -0.758161147269E+03   -0.66521E-03   -0.34073E-04  4832   0.940E-02    0.333E-02
DAV:  12    -0.758161876104E+03   -0.72884E-03   -0.40794E-04  5200   0.892E-02    0.256E-02
DAV:  13    -0.758162546928E+03   -0.67082E-03   -0.33966E-04  5072   0.927E-02    0.173E-02
DAV:  14    -0.758162933325E+03   -0.38640E-03   -0.18225E-04  4440   0.662E-02    0.140E-02
DAV:  15    -0.758163230518E+03   -0.29719E-03   -0.10639E-04  3784   0.550E-02    0.101E-02
DAV:  16    -0.758163461517E+03   -0.23100E-03   -0.14631E-04  4008   0.503E-02    0.696E-03
DAV:  17    -0.758163566924E+03   -0.10541E-03   -0.27444E-05  2888   0.399E-02    0.473E-03
DAV:  18    -0.758163618739E+03   -0.51815E-04   -0.24679E-05  2840   0.382E-02    0.377E-03
DAV:  19    -0.758163635724E+03   -0.16986E-04   -0.27003E-05  2784   0.383E-02
   1 F= -.75816364E+03 E0= -.75816364E+03  d E =-.265967E-33

  FREE ENERGIE OF THE ION-ELECTRON SYSTEM (eV)
  ---------------------------------------------------
  free  energy   TOTEN  =      -758.16363572 eV

  energy  without entropy=     -758.16363572  energy(sigma->0) =     -758.16363572

 dipolmoment           0.000000      0.000000     -0.485380 electrons x Angstroem

 POSITION                                       TOTAL-FORCE (eV/Angst)
 -----------------------------------------------------------------------------------
      7.75085      1.52614      7.15542         0.109309      0.016545      0.027778
      9.27230      3.77475      8.41632         0.119263      0.193736      0.115550
      7.68602      7.13984      8.39127        -0.000353      0.089728      0.033341
      5.22833      6.09162      8.53680        -0.040247     -0.020605     -0.014864
      2.02773      1.00976      8.57018        -0.001460      0.058876      0.094672
      5.06956      2.42426      8.85384        -0.065999      0.015505      0.050854
      7.70178      1.78931      9.70101        -0.144271     -0.127029      0.170483
      9.87726      6.24613      9.68037         0.071036      0.025716      0.084929
      3.37676      4.12487     10.36628         0.028296      0.010388     -0.022512
      6.27040      7.05325     10.89819         0.010544      0.119851      0.218978
      4.08937      1.53574     11.14555        -0.036717     -0.081349      0.121215
      8.65938      4.20328     11.10098        -0.083215     -0.043440      0.125491
      6.12793      3.42814     11.16604         0.076076     -0.031507      0.077962
      1.42869      1.56325     11.75039         0.043685     -0.040409      0.054355
      6.80223      0.80602     11.96237        -0.090152     -0.111881      0.130255
      8.12263      7.29241     12.71069         0.543904     -0.026962      0.385127
      7.72829      3.01396     13.35660        -0.055596      0.219980      0.485057
      5.48153      7.12942     13.38599        -0.328061     -0.225383      0.495898
      4.85677      4.59252     13.51128        -0.024285      0.024523      0.118553
     10.71162      6.38772     13.51502        -0.052328      0.002016      0.073597
      3.24106      1.64445     13.74777         0.022763      0.419985      1.226098
      6.01542      0.85402     14.56988         0.002474      0.291191      0.615825
      7.81946      5.24898     14.71243         0.044581     -0.076065      0.095767
      1.70730      3.30821     15.42293         0.040877     -0.000508      0.107078
      4.47968      5.98982     15.80025        -0.157971      0.254327      0.552924
      2.23835      0.61249     16.04966        -0.407086     -0.414343      0.691135
      6.88016      3.10694     16.07746         0.017164     -0.053950     -0.094400
      4.33075      2.42301     16.13163         0.168234      0.039899      0.269387
      7.64887      0.45681     16.66611         0.523194     -0.200665      0.399244
      8.56204      7.70308     16.89957        -0.085944      0.099211      0.360490
      6.36511      6.23460     17.46169        -0.005000     -0.028841      0.009778
      6.00394      2.10443     18.24722        -0.027329     -0.021948      0.176877
      3.72891      6.03881     18.27762        -0.026627     -0.003357      0.048682
      3.13589      3.53079     18.62792         0.012586     -0.075859      0.013316
      8.98088      5.26159     18.20002         0.008458     -0.071763      0.028699
      1.47873      0.40801     18.85929         0.001787     -0.055399      0.006401
      7.60742      7.41950     19.50204         0.044160      0.012901     -0.003465
      6.46527      4.30802     19.49272         0.002922      0.128030     -0.000015
      8.31841      2.40337     20.29599         0.002732      0.018284      0.032143
      2.48034      5.30807     20.69070        -0.010293      0.049668     -0.123573
      4.21965      7.74365     21.53007         0.030513      0.145810     -0.120227
      5.42680      2.36714     20.97574         0.030698     -0.099131     -0.063387
      2.88173      1.33527     21.07527        -0.152098      0.022017     -0.086763
      6.45120      0.16972     19.99674         0.042692     -0.112689     -0.074016
      8.96876      7.55518     22.19660         0.112205      0.081615     -0.260600
      6.04926      0.38452      8.55578        -0.033824     -0.034875     -0.091931
      6.93894      5.26067     12.44412        -0.233340      0.204952     -0.486248
      5.16137      4.25501     17.37824         0.027482     -0.235902     -0.203753
      7.85971      2.33701     11.54085         0.000937      0.168410     -0.422626
      2.87264      0.55512     12.22316        -0.043636     -0.461021     -1.635233
      6.09073      1.31285     16.42669        -0.113067      0.419010     -0.723795
      4.65442      7.43614     17.15728         0.014599     -0.236540     -0.909591
      4.69425      0.66841     20.87079         0.167122     -0.037054      0.166066
     10.52612      7.04194     21.29707        -0.194852     -0.047875      0.273622
      8.71990      2.06073      8.34808        -0.017141     -0.174056     -0.285328
      6.18772      7.23685      9.10329         0.114642     -0.068605     -0.170053
      9.79862      4.63771      9.88377        -0.106882     -0.034472     -0.245990
      4.68926      2.92789     10.35769         0.055584      0.017724     -0.021854
      9.66931      7.76855     13.19400        -0.182056     -0.363058     -0.403761
      4.36440      6.03151     14.06963         0.155785      0.136663     -0.621462
      8.03968      3.65602     14.90953         0.005956      0.133401     -0.081985
      2.88922      2.00636     15.35644         0.149398      0.178849     -1.017947
      7.88774      6.64290     18.01712        -0.056144     -0.041633     -0.030601
      2.55709      5.00491     18.95294        -0.032461      0.067583      0.020759
      6.60189      2.72158     19.73456        -0.000474      0.023629     -0.031073
      1.34893      1.01297     20.41863         0.007253     -0.031851      0.288670
 -----------------------------------------------------------------------------------
    total drift:                               -0.004423     -0.004397     -0.014096
```

The slab's point 2:

```
       N       E                     dE             d eps       ncg     rms          rms(c)
DAV:   1    -0.748844327837E+03   -0.74884E+03   -0.72913E+02  5216   0.182E+02    0.614E+00
DAV:   2    -0.757498020329E+03   -0.86537E+01   -0.86974E+01  5912   0.541E+01    0.208E+00
DAV:   3    -0.758168359714E+03   -0.67034E+00   -0.68551E+00  6632   0.143E+01    0.201E+00
DAV:   4    -0.758218585656E+03   -0.50226E-01   -0.80188E-01  6672   0.510E+00    0.185E+00
DAV:   5    -0.758202311057E+03    0.16275E-01   -0.16982E-01  6632   0.227E+00    0.115E+00
DAV:   6    -0.758203482977E+03   -0.11719E-02   -0.10724E-01  6624   0.146E+00    0.609E-01
DAV:   7    -0.758207659953E+03   -0.41770E-02   -0.38004E-02  6632   0.105E+00    0.340E-01
DAV:   8    -0.758209282126E+03   -0.16222E-02   -0.15757E-02  6640   0.562E-01    0.309E-01
DAV:   9    -0.758209182688E+03    0.99438E-04   -0.35441E-03  6232   0.348E-01    0.204E-01
DAV:  10    -0.758209272753E+03   -0.90065E-04   -0.28960E-03  6376   0.243E-01    0.990E-02
DAV:  11    -0.758209347437E+03   -0.74684E-04   -0.90168E-04  6128   0.165E-01    0.699E-02
DAV:  12    -0.758209501771E+03   -0.15433E-03   -0.51009E-04  4648   0.851E-02    0.621E-02
DAV:  13    -0.758209600670E+03   -0.98899E-04   -0.11345E-04  3664   0.665E-02    0.344E-02
DAV:  14    -0.758209762840E+03   -0.16217E-03   -0.16133E-04  4640   0.500E-02    0.185E-02
DAV:  15    -0.758209847850E+03   -0.85010E-04   -0.24927E-05  2984   0.401E-02    0.125E-02
DAV:  16    -0.758210028212E+03   -0.18036E-03   -0.23372E-05  2944   0.383E-02    0.487E-03
DAV:  17    -0.758210101496E+03   -0.73284E-04   -0.18111E-05  2760   0.372E-02    0.391E-03
DAV:  18    -0.758210150276E+03   -0.48780E-04   -0.14509E-05  2720   0.341E-02    0.368E-03
DAV:  19    -0.758210219896E+03   -0.69620E-04   -0.40712E-05  2920   0.336E-02    0.347E-03
DAV:  20    -0.758210221580E+03   -0.16846E-05   -0.14721E-05  2640   0.366E-02
   1 F= -.75821022E+03 E0= -.75821022E+03  d E =-.112617E-11

  FREE ENERGIE OF THE ION-ELECTRON SYSTEM (eV)
  ---------------------------------------------------
  free  energy   TOTEN  =      -758.21022158 eV

  energy  without entropy=     -758.21022158  energy(sigma->0) =     -758.21022158

 dipolmoment           0.000000      0.000000     -0.388723 electrons x Angstroem
```

The slab's point 3, which is its lowest:

```
       N       E                     dE             d eps       ncg     rms          rms(c)
DAV:   1    -0.756044291561E+03   -0.75604E+03   -0.13904E+02  5408   0.875E+01    0.333E+00
DAV:   2    -0.758043613005E+03   -0.19993E+01   -0.20264E+01  5856   0.239E+01    0.830E-01
DAV:   3    -0.758201114598E+03   -0.15750E+00   -0.14511E+00  6720   0.580E+00    0.924E-01
DAV:   4    -0.758211627540E+03   -0.10513E-01   -0.14597E-01  6696   0.209E+00    0.879E-01
DAV:   5    -0.758210940279E+03    0.68726E-03   -0.26847E-02  6680   0.914E-01    0.604E-01
DAV:   6    -0.758212960192E+03   -0.20199E-02   -0.21728E-02  6504   0.742E-01    0.269E-01
DAV:   7    -0.758213949967E+03   -0.98978E-03   -0.86214E-03  6544   0.492E-01    0.155E-01
DAV:   8    -0.758214153624E+03   -0.20366E-03   -0.41231E-03  6600   0.271E-01    0.124E-01
DAV:   9    -0.758214122588E+03    0.31036E-04   -0.65146E-04  5072   0.162E-01    0.988E-02
DAV:  10    -0.758214081589E+03    0.40999E-04   -0.73807E-04  5640   0.124E-01    0.484E-02
DAV:  11    -0.758214074141E+03    0.74478E-05   -0.16781E-04  4856   0.792E-02
   1 F= -.75821407E+03 E0= -.75821407E+03  d E =-.467416E-37

  FREE ENERGIE OF THE ION-ELECTRON SYSTEM (eV)
  ---------------------------------------------------
  free  energy   TOTEN  =      -758.21407414 eV

  energy  without entropy=     -758.21407414  energy(sigma->0) =     -758.21407414

 dipolmoment           0.000000      0.000000     -0.423661 electrons x Angstroem

 POSITION                                       TOTAL-FORCE (eV/Angst)
 -----------------------------------------------------------------------------------
      7.86836      1.48456      7.13180         0.008627      0.002113     -0.003303
      9.26956      3.80274      8.41252        -0.006222     -0.003554     -0.018535
      7.72897      7.16636      8.37706         0.007702      0.002519      0.005383
      5.23640      6.18077      8.48812        -0.006304      0.023236     -0.016935
      2.11555      1.08376      8.64020         0.003717      0.015172      0.002261
      5.08564      2.36882      8.86552        -0.004662     -0.009572     -0.019418
      7.71702      1.75110      9.68200        -0.019281      0.023292      0.034606
      9.90636      6.25619      9.71194         0.005107      0.021944      0.002223
      3.39269      4.11060     10.31315         0.019562      0.005184      0.005225
      6.29246      7.06438     10.88870         0.007514      0.012851      0.051084
      4.09857      1.55365     11.18534        -0.000095     -0.034899      0.026981
      8.67534      4.19563     11.10505        -0.028605     -0.018315      0.031288
      6.14816      3.42852     11.15002         0.033091     -0.000437      0.013707
      1.42806      1.55777     11.74619        -0.002817     -0.001199      0.014184
      6.80018      0.81151     11.97016         0.013789      0.016148      0.004862
      8.12263      7.29241     12.71069         0.514946     -0.054896      0.379419
      7.72829      3.01396     13.35660        -0.023134      0.188717      0.335683
      5.48153      7.12942     13.38599        -0.290217     -0.208952      0.420020
      4.85677      4.59252     13.51128        -0.007571     -0.002068      0.073463
     10.71162      6.38772     13.51502        -0.018276     -0.019677      0.070333
      3.24106      1.64445     13.74777        -0.000053      0.403413      1.228605
      6.01542      0.85402     14.56988         0.002134      0.299593      0.677064
      7.81946      5.24898     14.71243         0.036865     -0.037095      0.082706
      1.70730      3.30821     15.42293         0.069725     -0.014415      0.108569
      4.47968      5.98982     15.80025        -0.176292      0.250954      0.443161
      2.23835      0.61249     16.04966        -0.409600     -0.405051      0.698827
      6.88016      3.10694     16.07746        -0.022027     -0.092669     -0.043746
      4.33075      2.42301     16.13163         0.204728      0.030385      0.292817
      7.64887      0.45681     16.66611         0.505935     -0.176841      0.394792
      8.56204      7.70308     16.89957        -0.037736      0.102826      0.332311
      6.36457      6.22634     17.44812        -0.019746      0.004800     -0.008148
      6.01761      2.11015     18.26591        -0.006153     -0.015540      0.006445
      3.72241      6.02506     18.26565         0.012614      0.026042      0.000973
      3.13807      3.51673     18.62829         0.010864     -0.017690     -0.005492
      8.97634      5.23513     18.19116        -0.017295     -0.007707     -0.006005
      1.47234      0.37640     18.87335        -0.000786     -0.007962     -0.010777
      7.61988      7.40175     19.48550        -0.008553      0.011891      0.014163
      6.45762      4.34641     19.49425         0.001839      0.026501      0.000712
      8.34630      2.43086     20.26830         0.006544      0.002406      0.002046
      2.49244      5.29450     20.68199         0.006471      0.006904      0.032509
      4.21228      7.78737     21.54274         0.011336     -0.005356      0.012309
      5.48576      2.34339     20.97266         0.004324     -0.000551      0.008884
      2.90563      1.33637     21.03392         0.014358      0.003832      0.008194
      6.47042      0.10517     19.96875        -0.005356     -0.009940      0.002208
      8.98572      7.56007     22.17093         0.004674     -0.000245      0.001704
      6.11021      0.35674      8.50876         0.005967     -0.006448     -0.019388
      6.93894      5.26067     12.44412        -0.191924      0.193929     -0.408504
      5.16137      4.25501     17.37824        -0.012821     -0.239697     -0.199811
      7.86394      2.34181     11.51486         0.000752      0.027998     -0.044181
      2.87264      0.55512     12.22316        -0.073873     -0.449728     -1.386687
      6.09073      1.31285     16.42669        -0.115356      0.391420     -0.712251
      4.65442      7.43614     17.15728         0.015230     -0.288219     -0.814162
      4.73408      0.66071     20.83590        -0.014272     -0.002643      0.020680
     10.53818      7.02244     21.30320        -0.004406     -0.007016      0.014807
      8.76832      2.06329      8.35242        -0.018029     -0.019616     -0.023281
      6.23466      7.27271      9.09498        -0.036740     -0.051868     -0.037089
      9.80712      4.64397      9.87995         0.015204     -0.004758     -0.023245
      4.70470      2.91064     10.35498        -0.016648      0.043118     -0.014341
      9.66931      7.76855     13.19400        -0.183840     -0.340701     -0.350094
      4.36440      6.03151     14.06963         0.118803      0.145100     -0.534834
      8.03968      3.65602     14.90953        -0.001144      0.076792     -0.192667
      2.88922      2.00636     15.35644         0.125682      0.187297     -0.998466
      7.88925      6.62459     18.00307         0.010214     -0.020360      0.005178
      2.55457      4.99226     18.94562        -0.003516      0.003609      0.006240
      6.63128      2.75981     19.72753         0.000038      0.006712      0.000779
      1.35974      1.02216     20.42039        -0.015003      0.018986      0.023956
 -----------------------------------------------------------------------------------
    total drift:                               -0.067250     -0.048605     -0.058868
```

For each point the relaxation's driver returned the following. Its force is the largest on a free atom, after the crystal's are taken off.

| Point | Energy (eV) | Work added back (eV) | Largest force (eV/Å) | Surface energy (J/m²) | Expected further fall (J/m²) | Electronic cycles |
| --- | --- | --- | --- | --- | --- | --- |
| 1 | −758.1636 | 0.0052 | 0.449 | 0.6595 | 0.0071 | 19 |
| 2 | −758.2102 | 0.0024 | 0.114 | 0.6533 | 0.0006 | 20 |
| 3 | −758.2141 | 0.0022 | 0.071 | 0.6528 | 0.0002 | 11 |

At the lowest point, γ = (E_slab + W − N e_crystal)/2A = (−758.2141 + (0.0022) − 66 × (−11.56616))/(2 × 63.26) = 0.04074 eV/Å², or 0.653 J/m². PET-MAD gave 0.678. The largest force on a held atom is 1.46 eV/Å. The relaxation ends here, since a further step is expected to gain under 0.004 J/m².

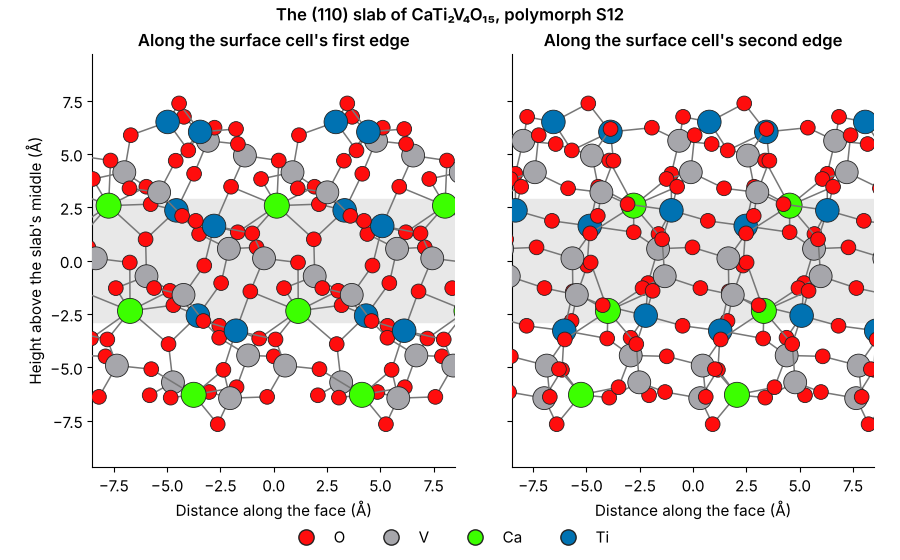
The (110) slab at its lowest point in DFT, seen edge on from two directions, with vacuum above and below. The grey band spans the atoms that were held where the crystal has them.

To test the thickness, the same cut is relaxed in PET-MAD with more repeats and a deeper skin of free atoms, in the cut's own symmetry. That is not the rearranged structure, so this test isn't counted in the error bar. It returned:

| Atoms | Thickness (Å) | Energy (eV) | Crystal's energy per atom (eV) | γ (J/m²) |
| --- | --- | --- | --- | --- |
| 66 | 14.58 | −598.5139 | −9.149637 | 0.6790 |
| 88 | 19.52 | −797.6634 | −9.149637 | 0.9503 |

Once relaxed it has O outermost. The atom that moved most is Ca 46, by 2.41 Å. The atoms are numbered in the order of VASP's output. In the table x and y lie in the face and z is the height above the slab's middle, all in Å. The move is from the atom's place in the crystal, and a positive outward move is away from the middle. Neighbours are counted out to the bonds' cutoffs.

| Atom | x | y | z | Move | Outward | Neighbours in the crystal, as cut and relaxed |
| --- | --- | --- | --- | --- | --- | --- |
| O 1 | 7.868 | 1.485 | −7.669 | 1.975 | +0.645 | 3, 2, 2 |
| O 2 | 9.270 | 3.803 | −6.388 | 0.321 | +0.010 | 3, 2, 2 |
| O 3 | 4.170 | −0.720 | −6.424 | 1.079 | +0.075 | 3, 2, 2 |
| O 4 | 5.236 | 6.181 | −6.313 | 1.517 | +0.089 | 2, 2, 1 |
| O 5 | 5.675 | 8.970 | −6.160 | 1.987 | −0.059 | 2, 2, 2 |
| O 6 | 5.086 | 2.369 | −5.935 | 0.294 | −0.052 | 2, 1, 2 |
| O 7 | 7.717 | 1.751 | −5.119 | 0.140 | −0.046 | 2, 2, 3 |
| O 8 | 9.906 | 6.256 | −5.089 | 0.316 | +0.066 | 2, 2, 2 |
| O 9 | 3.393 | 4.111 | −4.488 | 0.284 | +0.176 | 2, 2, 2 |
| O 10 | 6.292 | 7.064 | −3.912 | 0.081 | −0.023 | 3, 3, 3 |
| O 11 | 4.099 | 1.554 | −3.615 | 0.126 | −0.070 | 2, 2, 2 |
| O 12 | 8.675 | 4.196 | −3.696 | 0.093 | +0.038 | 3, 3, 3 |
| O 13 | 6.148 | 3.429 | −3.651 | 0.062 | +0.047 | 3, 3, 3 |
| O 14 | 1.428 | 1.558 | −3.055 | 0.099 | −0.014 | 2, 2, 2 |
| O 15 | 6.800 | 0.812 | −2.831 | 0.023 | −0.005 | 2, 2, 2 |
| O 16 | 8.123 | 7.292 | −2.090 | held |  | 3, 3, 3 |
| O 17 | 7.728 | 3.014 | −1.444 | held |  | 3, 3, 3 |
| O 18 | 5.482 | 7.129 | −1.415 | held |  | 3, 3, 3 |
| O 19 | 4.857 | 4.593 | −1.289 | held |  | 2, 2, 2 |
| O 20 | 10.712 | 6.388 | −1.286 | held |  | 2, 2, 2 |
| O 21 | 3.241 | 1.644 | −1.053 | held |  | 2, 2, 2 |
| O 22 | 6.015 | 0.854 | −0.231 | held |  | 2, 2, 2 |
| O 23 | 7.819 | 5.249 | −0.088 | held |  | 2, 2, 2 |
| O 24 | 1.707 | 3.308 | 0.622 | held |  | 2, 2, 2 |
| O 25 | 4.480 | 5.990 | 1.000 | held |  | 3, 3, 3 |
| O 26 | 2.238 | 0.612 | 1.249 | held |  | 2, 2, 2 |
| O 27 | 6.880 | 3.107 | 1.277 | held |  | 3, 3, 3 |
| O 28 | 4.331 | 2.423 | 1.331 | held |  | 3, 3, 3 |
| O 29 | 7.649 | 0.457 | 1.865 | held |  | 2, 2, 2 |
| O 30 | 8.562 | 7.703 | 2.099 | held |  | 2, 2, 2 |
| O 31 | 6.365 | 6.226 | 2.647 | 0.207 | −0.197 | 3, 3, 3 |
| O 32 | 6.018 | 2.110 | 3.465 | 0.124 | −0.025 | 3, 3, 3 |
| O 33 | 3.722 | 6.025 | 3.465 | 0.114 | −0.054 | 3, 3, 3 |
| O 34 | 3.138 | 3.517 | 3.828 | 0.205 | +0.183 | 2, 2, 2 |
| O 35 | 8.976 | 5.235 | 3.390 | 0.300 | −0.258 | 2, 2, 2 |
| O 36 | 1.472 | 0.376 | 4.073 | 0.325 | +0.191 | 2, 2, 2 |
| O 37 | 7.620 | 7.402 | 4.685 | 0.378 | −0.018 | 2, 2, 2 |
| O 38 | 6.458 | 4.346 | 4.694 | 0.455 | −0.152 | 2, 2, 2 |
| O 39 | 8.346 | 2.431 | 5.468 | 0.425 | −0.089 | 2, 2, 2 |
| O 40 | 2.492 | 5.295 | 5.881 | 0.378 | −0.052 | 3, 2, 2 |
| O 41 | 4.212 | 7.787 | 6.742 | 0.660 | +0.559 | 2, 2, 2 |
| O 42 | 5.486 | 2.343 | 6.172 | 0.455 | −0.039 | 3, 2, 2 |
| O 43 | 2.906 | 1.336 | 6.233 | 0.363 | −0.032 | 3, 2, 2 |
| O 44 | 10.030 | 7.992 | 5.168 | 1.857 | −1.631 | 2, 2, 2 |
| O 45 | 8.986 | 7.560 | 7.370 | 2.388 | +0.337 | 2, 1, 2 |
| Ca 46 | 9.670 | 8.243 | −6.292 | 2.411 | −0.999 | 8, 5, 5 |
| Ca 47 | 6.939 | 5.261 | −2.357 | held |  | 8, 8, 8 |
| Ca 48 | 5.161 | 4.255 | 2.578 | held |  | 8, 8, 8 |
| Ti 49 | 7.864 | 2.342 | −3.286 | 0.033 | −0.022 | 6, 6, 6 |
| Ti 50 | 2.873 | 0.555 | −2.578 | held |  | 6, 6, 6 |
| Ti 51 | 6.091 | 1.313 | 1.626 | held |  | 6, 6, 6 |
| Ti 52 | 4.654 | 7.436 | 2.357 | held |  | 6, 6, 6 |
| Ti 53 | 4.734 | 0.661 | 6.035 | 0.760 | −0.525 | 6, 5, 5 |
| Ti 54 | 10.538 | 7.022 | 6.503 | 1.049 | −0.788 | 6, 3, 4 |
| V 55 | 8.768 | 2.063 | −6.448 | 1.472 | −0.093 | 4, 3, 4 |
| V 56 | 6.235 | 7.273 | −5.706 | 0.256 | +0.041 | 4, 4, 4 |
| V 57 | 9.807 | 4.644 | −4.921 | 0.098 | +0.095 | 4, 4, 4 |
| V 58 | 4.705 | 2.911 | −4.446 | 0.127 | +0.067 | 4, 4, 4 |
| V 59 | 9.669 | 7.769 | −1.607 | held |  | 4, 4, 4 |
| V 60 | 4.364 | 6.032 | −0.731 | held |  | 4, 4, 4 |
| V 61 | 8.040 | 3.656 | 0.109 | held |  | 4, 4, 4 |
| V 62 | 2.889 | 2.006 | 0.556 | held |  | 4, 4, 4 |
| V 63 | 7.889 | 6.625 | 3.202 | 0.186 | −0.125 | 4, 4, 4 |
| V 64 | 2.555 | 4.992 | 4.145 | 0.074 | −0.058 | 4, 4, 4 |
| V 65 | 6.631 | 2.760 | 4.927 | 0.402 | −0.116 | 4, 4, 4 |
| V 66 | 1.360 | 1.022 | 5.620 | 0.281 | +0.130 | 4, 4, 4 |

These are the cut slab's bonds that have an atom within 2 Å of the outermost ones, with the same pairs of atoms after relaxing.

| Bond | Count | Mean and range as cut (Å) | Relaxed (Å) |
| --- | --- | --- | --- |
| Ca–O | 5 | 2.467 (2.37 to 2.55) | 3.282 (2.22 to 4.89) |
| Ti–O | 8 | 1.926 (1.79 to 2.10) | 1.870 (1.73 to 2.02) |
| V–O | 16 | 1.718 (1.62 to 1.80) | 1.723 (1.60 to 1.84) |

No surface stress is taken from this slab, since a held atom is under more than 0.5 eV/Å or has lost a neighbour.

By Tersoff and Hamann's rule, an STM's current follows the density of the states between the Fermi level and the bias, at the tip. The tip is set to follow the density that those states have on average 2.5 Å above the outermost atom, or 8 times their largest near 5 Å if that is more. From VASP's partial densities the program returned:

| States | Window on the slab's zero (eV) | Levels in it | Density followed (e/Å³) | Lowest and highest tip (Å) | Corrugation (Å) |
| --- | --- | --- | --- | --- | --- |
| empty | −0.82 to −0.31 | 25 | 2.80e−05 | −0.22 and 2.40 | 2.62 |

The tip is kept between −2.0 and 5 Å. An image that rests on few levels depends on the k-mesh. A crystal with a gap would have to be doped, or be a thin film on a conductor, to be imaged.

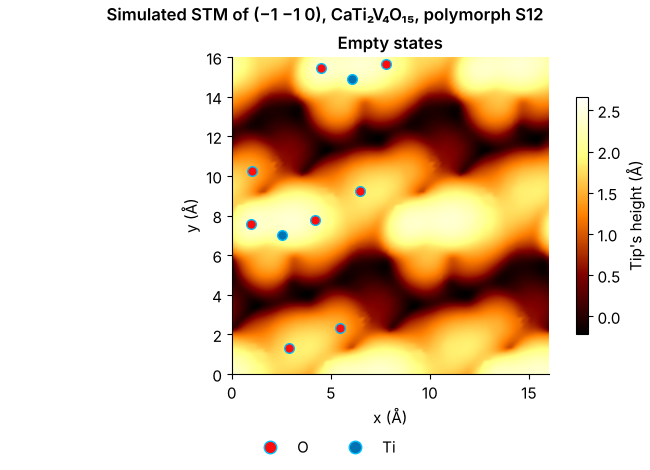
The (110) slab's upper side, which is (−1 −1 0), in a simulated constant-current STM, from its empty states within 0.5 eV of the gap. Heights are from the outermost atom, and the atoms within 1.2 Å of that are marked in the left half.

### What the slabs give

| Face | DFT (J/m²) | PET-MAD (J/m²) | Ratio | 2γ in DFT (meV/Å²) |
| --- | --- | --- | --- | --- |
| (100) | 0.577 | 0.541 | 1.07 | 72.1 |
| (1 0 −1) | 0.638 | 0.644 | 0.99 | 79.7 |
| (110) | 0.653 | 0.678 | 0.96 | 81.5 |

The errors of (100) in J/m² are 0.000 for further relaxation, 0.018 for the thickness and 0.000 for the mesh, which combine as √(0.000² + 0.018² + 0.000²) = 0.018. The errors of (1 0 −1) in J/m² are 0.000 for further relaxation, 0.025 for the thickness and 0.000 for the mesh, which combine as √(0.000² + 0.025² + 0.000²) = 0.025. The errors of (110) in J/m² are 0.000 for further relaxation and 0.000 for the mesh, which combine as √(0.000² + 0.000²) = 0.000 (rounded up to 0.01). The mesh's was found on (100), and is taken for every face. The error bars cover further relaxation and the mesh, and on (100) and (1 0 −1) alone the thickness. They don't cover the functional's own error.

The least work that parts the crystal along (100) is that of making two faces, 2γ = 1.154 J/m². A real crack takes more.

### Result

Of the 3 faces calculated in r²SCAN+rVV10, the lowest is (100) at 0.58 ± 0.02 J/m², with O outermost. Its cut breaks 2 Ti–O bonds and 2 Ca–O bonds in each surface cell. Making two such faces takes 2γ = 1.15 J/m², or 72 meV/Å². Next come (1 0 −1) at 0.64 ± 0.03 and (110) at 0.65 ± 0.01 J/m². PET-MAD gives 0.54, 0.64 and 0.68 for these. The error bars cover further relaxation and the mesh, and on (100) and (1 0 −1) alone the thickness. They don't cover the functional's own error. In PET-MAD the 11 faces run from 0.54 to 1.10 J/m².

By PET-MAD's energies the equilibrium crystal has the most area on (110) (30% of its area), (100) (27%) and (1 0 −1) (24%), with a mean of 0.64 J/m².

### Limits

The faces are clean, in vacuum and at 0 K, and have the crystal's own composition. A rearrangement that one shake missed, a reconstruction in a larger cell, another termination or adsorbed molecules could lower them. The two sides of (110) differ, so its energy is their mean. In PET-MAD an atom moves over 2 Å on (201), (3 1 −1) and (1 1 −1), which may be a reaction. DFT didn't check that, and the ranking depends on it.

Further known sources of error: the slab's atoms that were held still.

## Band edges against the vacuum of CaTi₂V₄O₁₅, polymorph S12

### Set-up

The slabs are cut from polymorph S12, as DFT relaxed it. The slabs are those of the surface energies, with the same indices.

A crystal's levels have no zero of their own, so a slab ties them to the vacuum. A thin slab's own levels are moved by its faces and by confinement, so the crystal's edges are carried into it instead, by the potential at the cores of the atoms in its middle. The ionisation energy runs from the valence top to the vacuum, and the electron affinity from the conduction bottom. Both depend on the face, through its dipole.

### The crystal

In r²SCAN+rVV10 on a 5×3×3 mesh, VASP printed the potential at each atom's core, and the levels at the k-points of the two edges:

```
 average (electrostatic) potential at core
       1-121.5585       2-121.3233       3-121.3233       4-121.7364       5-121.5587
       6-121.5390       7-121.3135       8-121.7365       9-121.3480      10-121.3481
      11-121.4514      12-121.2900      13-121.5392      14-121.4514      15-121.2900
      16 -99.6911      17-107.8058      18-107.8059      19-105.1322      20-105.3622
      21-105.1322      22-105.3623

 k-point     4 :       0.0000    0.3333    0.0000
  band No.  band energies     occupation 
     86       0.6026      2.00000
     87       0.6658      2.00000
     88       0.9567      2.00000
     89       3.9032      0.00000
     90       3.9503      0.00000
     91       4.1593      0.00000

 k-point     9 :       0.0000    0.0000    0.3333
  band No.  band energies     occupation 
     86       0.6692      2.00000
     87       0.7397      2.00000
     88       0.8338      2.00000
     89       3.8357      0.00000
     90       3.9186      0.00000
     91       3.9739      0.00000
```

The highest filled level is 0.957 eV and the lowest empty one 3.836, on the crystal's own zero. The band structure of this state, which has more k-points and is given with its DFT results, found its top 0.017 eV above the mesh's, so at 0.974 eV, and a gap of 2.857.

### The (100) face

The slab has 66 atoms in 3 repeats of the crystal, and as cut is 21.8 Å thick. No thicker one was run in DFT.

This is VASP's electrostatic energy of an electron, averaged over planes, on the slab's own zero. Each pair is a height above the slab's middle in Å and the energy in eV.

```
−17.93 5.371; −17.43 5.371; −16.93 5.371; −16.43 5.372; −15.93 5.372; −15.43 5.372; −14.93 5.373; −14.43 5.373; −13.93 5.374; −13.43 5.374; −12.93 5.374; −12.43 5.368; −11.93 5.322; −11.43 5.001; −10.93 3.222; −10.43 3.691; −9.93 3.082; −9.43 0.566; −8.93 −2.628; −8.43 −2.927; −7.93 −3.722; −7.43 −4.873; −6.93 −6.211; −6.43 −10.486; −5.93 −6.383; −5.43 −5.099; −4.93 −4.382; −4.43 −4.474; −3.93 −3.782; −3.43 −1.797; −2.93 −1.975; −2.43 −4.081; −1.93 −4.496; −1.43 −4.486; −0.93 −5.049; −0.43 −6.882; 0.07 −10.235; 0.57 −5.806; 1.07 −4.989; 1.57 −4.432; 2.07 −4.529; 2.57 −3.625; 3.07 −1.744; 3.57 −2.142; 4.07 −4.208; 4.57 −4.447; 5.07 −4.542; 5.57 −5.148; 6.07 −7.708; 6.57 −9.965; 7.07 −5.346; 7.57 −4.758; 8.07 −3.244; 8.57 −3.172; 9.07 −1.811; 9.57 1.249; 10.07 3.542; 10.57 3.333; 11.07 3.706; 11.57 5.146; 12.07 5.344; 12.57 5.371; 13.07 5.374; 13.57 5.374; 14.07 5.374; 14.57 5.373; 15.07 5.373; 15.57 5.372; 16.07 5.372; 16.57 5.371; 17.07 5.371; 17.57 5.371; 18.07 5.371
```

The vacuum level, read 1.5 Å from the cell's edge, is 5.371 eV. It changes by 0.001 eV over the next 0.7 Å inward.

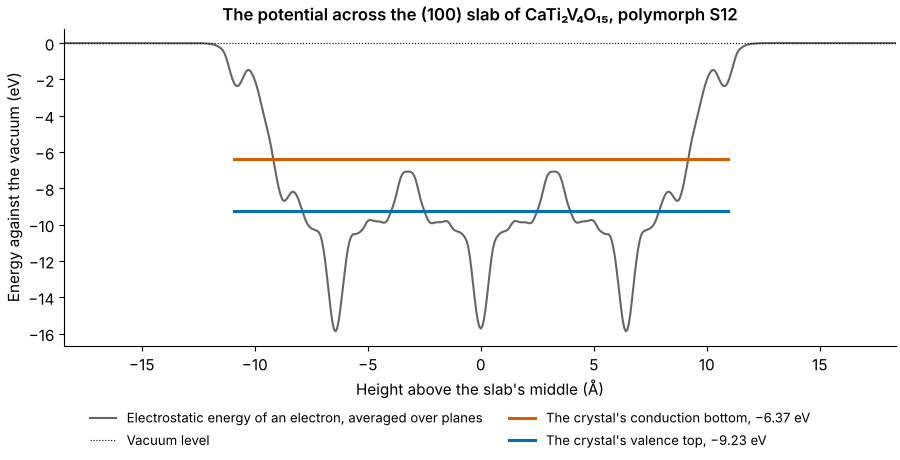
The potential across the (100) slab in r²SCAN+rVV10, with the crystal's band edges placed on it.

VASP printed the potential at each atom's core, and the levels at the k-points of the slab's highest filled one and its lowest empty one:

```
 average (electrostatic) potential at core
       1-125.4439       2-126.0314       3-125.6793       4-125.7399       5-125.7870
       6-125.8810       7-126.2006       8-126.1984       9-126.1054      10-125.9814
      11-126.1811      12-126.2924      13-126.3178      14-126.2469      15-126.4544
      16-126.6216      17-126.4314      18-126.1194      19-126.4482      20-126.1718
      21-126.1404      22-126.3048      23-126.1729      24-126.3048      25-126.1404
      26-126.1718      27-126.4482      28-126.1194      29-126.4314      30-126.6216
      31-126.4543      32-126.2469      33-126.3178      34-126.2924      35-126.1811
      36-125.9814      37-126.1054      38-126.1984      39-126.2005      40-125.8810
      41-125.7870      42-125.7399      43-125.6792      44-126.0314      45-125.4439
      46-104.5561      47-104.5174      48-104.5561      49-111.9046      50-112.5767
      51-112.6693      52-112.6693      53-112.5767      54-111.9045      55-109.2289
      56-109.7177      57-109.9968      58-110.0923      59-110.2740      60-109.9853
      61-109.9853      62-110.2741      63-110.0922      64-109.9967      65-109.7177
      66-109.2289

 k-point     4 :       0.0000    0.5000    0.0000
  band No.  band energies     occupation 
    262      -3.7982      2.00000
    263      -3.4084      2.00000
    264      -3.4083      2.00000
    265      -0.9698      0.00000
    266      -0.9438      0.00000
    267      -0.8960      0.00000

 k-point     1 :       0.0000    0.0000    0.0000
  band No.  band energies     occupation 
    262      -3.8027      2.00000
    263      -3.4094      2.00000
    264      -3.4092      2.00000
    265      -0.9790      0.00000
    266      -0.9170      0.00000
    267      -0.9108      0.00000
```

The potential at each atom's core, in eV, is compared with that at the same site of the crystal. The atoms marked as inner give the shift between the two zeros, and the others show how far the face's influence reaches.

| Atom | Height (Å) | In the slab | In the crystal | Shift | Inner |
| --- | --- | --- | --- | --- | --- |
| O 1 | −10.82 | −125.444 | −121.348 | −4.096 |  |
| V 55 | −9.27 | −109.229 | −105.362 | −3.867 |  |
| O 3 | −8.87 | −125.679 | −121.539 | −4.140 |  |
| O 2 | −8.71 | −126.031 | −121.737 | −4.295 |  |
| O 4 | −8.43 | −125.740 | −121.559 | −4.181 |  |
| O 5 | −8.03 | −125.787 | −121.323 | −4.464 |  |
| V 56 | −7.49 | −109.718 | −105.132 | −4.585 |  |
| Ti 49 | −7.44 | −111.905 | −107.806 | −4.099 |  |
| O 6 | −6.78 | −125.881 | −121.290 | −4.591 |  |
| O 8 | −6.55 | −126.198 | −121.314 | −4.885 |  |
| O 7 | −6.50 | −126.201 | −121.451 | −4.749 |  |
| Ca 46 | −6.38 | −104.556 | −99.691 | −4.865 |  |
| O 9 | −6.29 | −126.105 | −121.451 | −4.654 |  |
| O 10 | −6.20 | −125.981 | −121.290 | −4.691 |  |
| Ti 50 | −5.48 | −112.577 | −107.806 | −4.771 |  |
| V 57 | −5.38 | −109.997 | −105.132 | −4.865 |  |
| O 11 | −4.88 | −126.181 | −121.323 | −4.858 | yes |
| O 12 | −4.52 | −126.292 | −121.558 | −4.734 | yes |
| O 13 | −4.47 | −126.318 | −121.348 | −4.970 | yes |
| O 14 | −4.12 | −126.247 | −121.539 | −4.708 | yes |
| O 15 | −3.96 | −126.454 | −121.736 | −4.718 | yes |
| V 58 | −3.62 | −110.092 | −105.362 | −4.730 | yes |
| V 59 | −2.83 | −110.274 | −105.362 | −4.912 | yes |
| O 16 | −2.49 | −126.622 | −121.737 | −4.885 | yes |
| O 17 | −2.33 | −126.431 | −121.539 | −4.892 | yes |
| O 18 | −1.98 | −126.119 | −121.348 | −4.771 | yes |
| O 19 | −1.93 | −126.448 | −121.559 | −4.889 | yes |
| O 20 | −1.57 | −126.172 | −121.323 | −4.849 | yes |
| V 60 | −1.10 | −109.985 | −105.132 | −4.853 | yes |
| Ti 51 | −0.96 | −112.669 | −107.806 | −4.864 | yes |
| O 21 | −0.36 | −126.140 | −121.290 | −4.850 | yes |
| O 22 | −0.04 | −126.305 | −121.451 | −4.853 | yes |
| O 23 | 0.00 | −126.173 | −121.314 | −4.859 | yes |
| Ca 47 | 0.00 | −104.517 | −99.691 | −4.826 | yes |
| O 24 | 0.04 | −126.305 | −121.451 | −4.853 | yes |
| O 25 | 0.36 | −126.140 | −121.290 | −4.850 | yes |
| Ti 52 | 0.96 | −112.669 | −107.806 | −4.863 | yes |
| V 61 | 1.10 | −109.985 | −105.132 | −4.853 | yes |
| O 26 | 1.57 | −126.172 | −121.323 | −4.849 | yes |
| O 27 | 1.93 | −126.448 | −121.558 | −4.890 | yes |
| O 28 | 1.98 | −126.119 | −121.348 | −4.771 | yes |
| O 29 | 2.33 | −126.431 | −121.539 | −4.892 | yes |
| O 30 | 2.49 | −126.622 | −121.736 | −4.885 | yes |
| V 62 | 2.83 | −110.274 | −105.362 | −4.912 | yes |
| V 63 | 3.62 | −110.092 | −105.362 | −4.730 | yes |
| O 31 | 3.96 | −126.454 | −121.737 | −4.718 | yes |
| O 32 | 4.12 | −126.247 | −121.539 | −4.708 | yes |
| O 33 | 4.47 | −126.318 | −121.348 | −4.970 | yes |
| O 34 | 4.52 | −126.292 | −121.559 | −4.734 | yes |
| O 35 | 4.88 | −126.181 | −121.323 | −4.858 | yes |
| V 64 | 5.38 | −109.997 | −105.132 | −4.865 |  |
| Ti 53 | 5.48 | −112.577 | −107.806 | −4.771 |  |
| O 36 | 6.20 | −125.981 | −121.290 | −4.691 |  |
| O 37 | 6.29 | −126.105 | −121.451 | −4.654 |  |
| Ca 48 | 6.38 | −104.556 | −99.691 | −4.865 |  |
| O 39 | 6.50 | −126.201 | −121.451 | −4.749 |  |
| O 38 | 6.55 | −126.198 | −121.314 | −4.885 |  |
| O 40 | 6.78 | −125.881 | −121.290 | −4.591 |  |
| Ti 54 | 7.44 | −111.904 | −107.806 | −4.099 |  |
| V 65 | 7.49 | −109.718 | −105.132 | −4.585 |  |
| O 41 | 8.03 | −125.787 | −121.323 | −4.464 |  |
| O 42 | 8.43 | −125.740 | −121.558 | −4.181 |  |
| O 44 | 8.71 | −126.031 | −121.736 | −4.295 |  |
| O 43 | 8.87 | −125.679 | −121.539 | −4.140 |  |
| V 66 | 9.27 | −109.229 | −105.362 | −3.867 |  |
| O 45 | 10.82 | −125.444 | −121.348 | −4.096 |  |

The 34 inner atoms' mean shift is −4.834 eV, with a scatter of 0.073.

So the crystal's valence top lies at 0.974 + (−4.834) = −3.860 eV on the slab's zero. The ionisation energy is 5.371 − (−3.860) = 9.231 eV. The electron affinity is that less the gap, 9.231 − 2.857 = 6.374 eV.

To test the mesh, the slab's starting geometry is run on 4×2×1 and on 5×3×1. The cores' potentials and the planar averages, on each in turn:

```
 average (electrostatic) potential at core
       1-125.4658       2-126.0238       3-125.6489       4-125.7090       5-125.7829
       6-125.8615       7-126.2107       8-126.1925       9-126.1108      10-125.9913
      11-126.1960      12-126.2893      13-126.3436      14-126.2441      15-126.4554
      16-126.6363      17-126.4477      18-126.1221      19-126.4644      20-126.1825
      21-126.1516      22-126.3163      23-126.1857      24-126.3163      25-126.1516
      26-126.1825      27-126.4644      28-126.1221      29-126.4477      30-126.6363
      31-126.4554      32-126.2441      33-126.3436      34-126.2893      35-126.1960
      36-125.9913      37-126.1108      38-126.1925      39-126.2107      40-125.8615
      41-125.7829      42-125.7090      43-125.6489      44-126.0238      45-125.4658
      46-104.5824      47-104.5255      48-104.5824      49-111.8634      50-112.6010
      51-112.6821      52-112.6821      53-112.6010      54-111.8634      55-109.2450
      56-109.7186      57-110.0171      58-110.0913      59-110.2931      60-109.9963
      61-109.9963      62-110.2931      63-110.0913      64-110.0171      65-109.7186
      66-109.2450

−16.93 5.377; −15.43 5.378; −13.93 5.379; −12.43 5.371; −10.93 3.218; −9.43 0.530; −7.93 −3.725; −6.43 −10.484; −4.93 −4.371; −3.43 −1.805; −1.93 −4.507; −0.43 −6.894; 1.07 −5.001; 2.57 −3.636; 4.07 −4.214; 5.57 −5.148; 7.07 −5.344; 8.57 −3.104; 10.07 3.531; 11.57 5.146; 13.07 5.378; 14.57 5.378; 16.07 5.378; 17.57 5.377

 average (electrostatic) potential at core
       1-125.4501       2-126.0081       3-125.6339       4-125.6936       5-125.7673
       6-125.8464       7-126.1951       8-126.1784       9-126.0955      10-125.9757
      11-126.1808      12-126.2757      13-126.3299      14-126.2306      15-126.4412
      16-126.6234      17-126.4350      18-126.1098      19-126.4518      20-126.1695
      21-126.1388      22-126.3036      23-126.1728      24-126.3036      25-126.1388
      26-126.1695      27-126.4518      28-126.1098      29-126.4350      30-126.6234
      31-126.4412      32-126.2306      33-126.3299      34-126.2757      35-126.1808
      36-125.9757      37-126.0955      38-126.1784      39-126.1951      40-125.8464
      41-125.7673      42-125.6936      43-125.6339      44-126.0081      45-125.4501
      46-104.5672      47-104.5153      48-104.5672      49-111.8476      50-112.5865
      51-112.6689      52-112.6689      53-112.5865      54-111.8476      55-109.2298
      56-109.7027      57-110.0015      58-110.0775      59-110.2800      60-109.9838
      61-109.9838      62-110.2800      63-110.0774      64-110.0015      65-109.7027
      66-109.2298

−16.93 5.345; −15.43 5.351; −13.93 5.364; −12.43 5.372; −10.93 3.231; −9.43 0.544; −7.93 −3.713; −6.43 −10.472; −4.93 −4.360; −3.43 −1.795; −1.93 −4.498; −0.43 −6.885; 1.07 −4.992; 2.57 −3.626; 4.07 −4.203; 5.57 −5.137; 7.07 −5.333; 8.57 −3.091; 10.07 3.545; 11.57 5.155; 13.07 5.372; 14.57 5.358; 16.07 5.348; 17.57 5.344
```

The vacuum level less the inner cores' mean is 5.377 − (−122.016) = 127.393 eV on the first, and 5.345 − (−122.003) = 127.348 on the second.

At each point of the relaxation the driver returned the mean vacuum level and the held cores' mean potential, in eV.

| Point | Vacuum | Cores | Difference |
| --- | --- | --- | --- |
| 1 | 5.377 | −122.016 | 127.393 |
| 2 | 5.371 | −122.006 | 127.377 |

For both energies the error in eV is 0.073 for the inner cores' scatter, 0.016 for the last step of the relaxation and 0.045 for the mesh, which combine as √(0.073² + 0.016² + 0.045²) = 0.087. The slab's highest filled level lies 0.45 eV above the crystal's valence top. Within the atoms' spheres it is 96% O p, with 93% on the 15% of the atoms that lie within 2.5 Å of the outermost. The slab's lowest empty level lies 0.02 eV above the crystal's conduction bottom. Within the atoms' spheres it is 51% V d, 40% Ti d and 6% O p, with none on the 15% of the atoms that lie within 2.5 Å of the outermost.

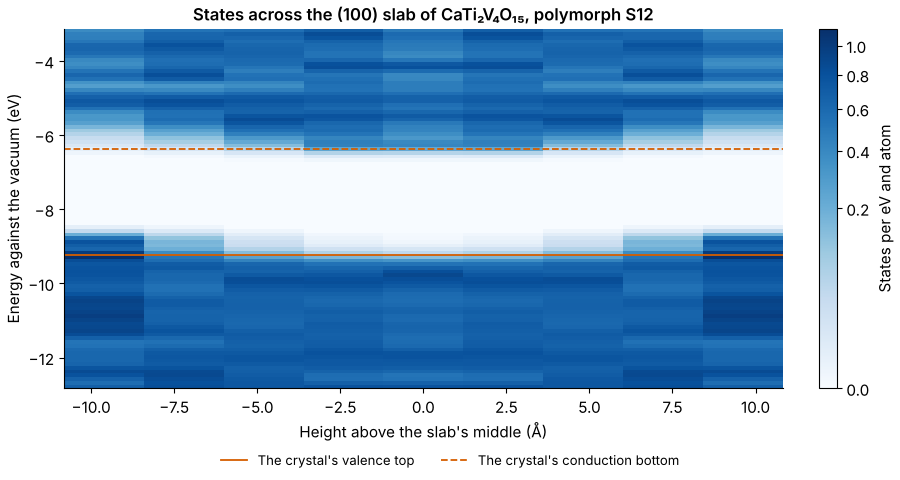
The density of states in slices across the (100) slab in r²SCAN+rVV10, counting only what lies within the atoms' spheres, with each atom shared between its two nearest slices. It comes from a 4×2×1 mesh with each level broadened by a Gaussian of 0.1 eV, so edges are blurred and a wide band can show false dips. The colour scale is stretched at its low end, so that faint states show.

These are the states per eV and atom near the edges, by slices of height in Å, for the upper half of the slab. Energies are in eV from the crystal's valence top.

| Energy | −1.2 to 1.2 | 1.2 to 3.6 | 3.6 to 6.0 | 6.0 to 8.4 | 8.4 to 10.8 |
| --- | --- | --- | --- | --- | --- |
| −2.35 | 0.584 | 0.704 | 0.675 | 0.542 | 0.524 |
| −2.15 | 0.600 | 0.665 | 0.718 | 0.724 | 0.849 |
| −1.95 | 0.644 | 0.701 | 0.630 | 0.735 | 0.888 |
| −1.75 | 0.593 | 0.664 | 0.618 | 0.650 | 0.925 |
| −1.55 | 0.651 | 0.688 | 0.654 | 0.642 | 0.931 |
| −1.35 | 0.597 | 0.619 | 0.668 | 0.719 | 0.909 |
| −1.15 | 0.579 | 0.621 | 0.651 | 0.662 | 0.901 |
| −0.95 | 0.647 | 0.716 | 0.709 | 0.546 | 0.680 |
| −0.75 | 0.781 | 0.832 | 0.834 | 0.596 | 0.712 |
| −0.55 | 0.882 | 0.748 | 0.722 | 0.620 | 0.788 |
| −0.35 | 0.672 | 0.618 | 0.669 | 0.734 | 0.782 |
| −0.15 | 0.332 | 0.356 | 0.434 | 0.576 | 0.843 |
| 0.05 | 0.044 | 0.064 | 0.142 | 0.380 | 0.996 |
| 0.25 | 0.002 | 0.005 | 0.030 | 0.158 | 0.694 |
| 0.45 | 0.000 | 0.001 | 0.014 | 0.116 | 0.532 |
| 0.65 | 0.000 | 0.000 | 0.001 | 0.008 | 0.037 |
| 0.85 | 0.000 | 0.000 | 0.000 | 0.000 | 0.000 |
| 1.45 | 0.000 | 0.000 | 0.000 | 0.000 | 0.000 |
| 1.65 | 0.000 | 0.000 | 0.000 | 0.000 | 0.000 |
| 1.85 | 0.000 | 0.000 | 0.000 | 0.000 | 0.000 |
| 2.05 | 0.000 | 0.000 | 0.000 | 0.000 | 0.000 |
| 2.25 | 0.000 | 0.000 | 0.000 | 0.000 | 0.000 |
| 2.45 | 0.000 | 0.000 | 0.000 | 0.000 | 0.000 |
| 2.65 | 0.006 | 0.007 | 0.001 | 0.000 | 0.000 |
| 2.85 | 0.224 | 0.239 | 0.057 | 0.013 | 0.003 |
| 3.05 | 0.395 | 0.459 | 0.225 | 0.081 | 0.021 |
| 3.25 | 0.366 | 0.523 | 0.450 | 0.198 | 0.058 |
| 3.45 | 0.436 | 0.573 | 0.632 | 0.366 | 0.169 |
| 3.65 | 0.647 | 0.753 | 0.851 | 0.583 | 0.318 |
| 3.85 | 0.616 | 0.672 | 0.654 | 0.549 | 0.376 |
| 4.05 | 0.563 | 0.647 | 0.709 | 0.785 | 0.699 |
| 4.25 | 0.659 | 0.696 | 0.725 | 0.704 | 0.669 |
| 4.45 | 0.470 | 0.535 | 0.459 | 0.398 | 0.408 |
| 4.65 | 0.472 | 0.582 | 0.422 | 0.440 | 0.341 |
| 4.85 | 0.403 | 0.520 | 0.537 | 0.823 | 0.625 |
| 5.05 | 0.807 | 0.834 | 0.519 | 0.620 | 0.416 |
| 5.25 | 0.511 | 0.630 | 0.608 | 0.560 | 0.398 |

### The (1 0 −1) face

The slab has 66 atoms in 3 repeats of the crystal, and as cut is 16.9 Å thick. No thicker one was run in DFT.

This is VASP's electrostatic energy of an electron, averaged over planes, on the slab's own zero. Each pair is a height above the slab's middle in Å and the energy in eV.

```
−15.45 4.178; −14.95 4.179; −14.45 4.179; −13.95 4.179; −13.45 4.179; −12.95 4.180; −12.45 4.180; −11.95 4.181; −11.45 4.181; −10.95 4.181; −10.45 4.180; −9.95 4.173; −9.45 4.126; −8.95 3.811; −8.45 2.490; −7.95 2.758; −7.45 0.904; −6.95 −1.497; −6.45 −1.667; −5.95 −3.727; −5.45 −4.489; −4.95 −2.874; −4.45 −4.767; −3.95 −4.974; −3.45 −5.898; −2.95 −5.379; −2.45 −7.128; −1.95 −6.666; −1.45 −5.423; −0.95 −5.584; −0.45 −4.322; 0.05 −4.725; 0.55 −4.374; 1.05 −5.809; 1.55 −5.356; 2.05 −7.085; 2.55 −6.728; 3.05 −5.436; 3.55 −5.712; 4.05 −5.005; 4.55 −4.426; 5.05 −2.879; 5.55 −4.802; 6.05 −3.088; 6.55 −1.630; 7.05 −1.253; 7.55 1.534; 8.05 2.694; 8.55 2.677; 9.05 3.934; 9.55 4.143; 10.05 4.175; 10.55 4.180; 11.05 4.181; 11.55 4.181; 12.05 4.181; 12.55 4.180; 13.05 4.180; 13.55 4.179; 14.05 4.179; 14.55 4.179; 15.05 4.178; 15.55 4.178
```

The vacuum level, read 1.5 Å from the cell's edge, is 4.179 eV. It changes by 0.000 eV over the next 0.7 Å inward.

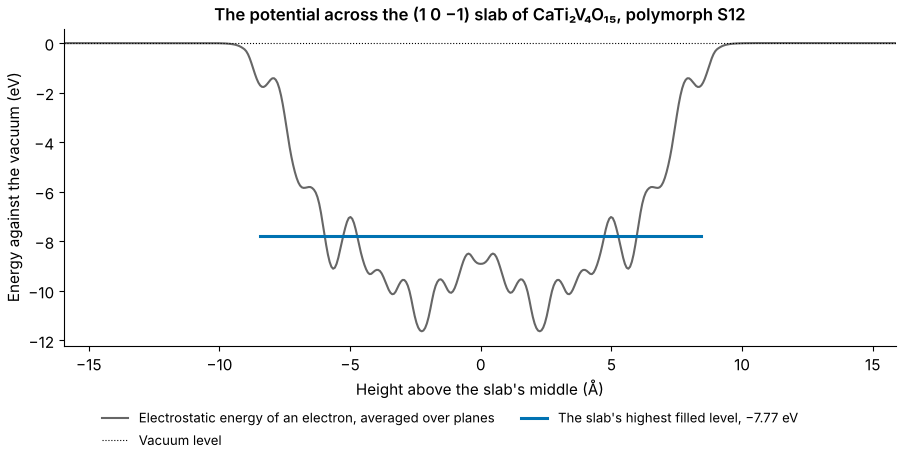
The potential across the (1 0 −1) slab in r²SCAN+rVV10, with the slab's own highest filled level.

VASP printed the potential at each atom's core, and the levels at the k-points of the slab's highest filled one and its lowest empty one:

```
 average (electrostatic) potential at core
       1-125.8673       2-125.9414       3-126.0188       4-126.0960       5-126.8367
       6-125.9405       7-126.1068       8-126.6173       9-127.2398      10-126.8758
      11-126.7354      12-126.4940      13-126.9008      14-127.2293      15-126.5785
      16-127.3898      17-126.3960      18-127.2012      19-127.4236      20-126.8493
      21-127.1704      22-126.4220      23-127.0258      24-126.4220      25-127.1704
      26-126.8494      27-127.4236      28-127.2012      29-126.3960      30-127.3898
      31-126.5785      32-127.2293      33-126.9008      34-126.4940      35-126.7354
      36-126.8758      37-127.2398      38-126.6173      39-126.1068      40-125.9405
      41-126.8367      42-126.0960      43-126.0188      44-125.9414      45-125.8673
      46-105.9323      47-104.9131      48-105.9324      49-112.3885      50-113.0393
      51-113.5221      52-113.5221      53-113.0393      54-112.3885      55-109.6308
      56-110.0248      57-110.6436      58-111.0378      59-110.2168      60-110.9641
      61-110.9642      62-110.2168      63-111.0378      64-110.6436      65-110.0248
      66-109.6308

 k-point     1 :       0.0000    0.0000    0.0000
  band No.  band energies     occupation 
    262      -3.9890      2.00000
    263      -3.5928      2.00000
    264      -3.5927      2.00000
    265      -1.8081      0.00000
    266      -1.7482      0.00000
    267      -1.6738      0.00000
```

The potential at each atom's core, in eV, is compared with that at the same site of the crystal. The atoms marked as inner give the shift between the two zeros, and the others show how far the face's influence reaches.

| Atom | Height (Å) | In the slab | In the crystal | Shift | Inner |
| --- | --- | --- | --- | --- | --- |
| O 1 | −8.40 | −125.867 | −121.323 | −4.544 |  |
| O 2 | −7.13 | −125.941 | −121.290 | −4.651 |  |
| V 55 | −7.01 | −109.631 | −105.132 | −4.499 |  |
| O 3 | −6.60 | −126.019 | −121.451 | −4.567 |  |
| Ti 49 | −6.04 | −112.388 | −107.806 | −4.583 |  |
| O 4 | −5.91 | −126.096 | −121.559 | −4.537 |  |
| O 5 | −5.71 | −126.837 | −121.736 | −5.100 |  |
| O 7 | −5.60 | −126.107 | −121.539 | −4.568 |  |
| O 6 | −5.36 | −125.941 | −121.348 | −4.592 |  |
| V 56 | −5.06 | −110.025 | −105.362 | −4.662 |  |
| O 8 | −4.45 | −126.617 | −121.314 | −5.304 |  |
| Ca 46 | −4.39 | −105.932 | −99.691 | −6.241 |  |
| V 57 | −4.02 | −110.644 | −105.362 | −5.281 |  |
| O 9 | −3.95 | −127.240 | −121.323 | −5.916 |  |
| O 10 | −3.56 | −126.876 | −121.539 | −5.337 | yes |
| O 11 | −3.51 | −126.735 | −121.348 | −5.387 | yes |
| O 12 | −3.28 | −126.494 | −121.737 | −4.757 | yes |
| O 13 | −3.19 | −126.901 | −121.558 | −5.342 | yes |
| Ti 50 | −2.92 | −113.039 | −107.806 | −5.233 | yes |
| O 14 | −2.64 | −127.229 | −121.290 | −5.939 | yes |
| V 58 | −2.48 | −111.038 | −105.132 | −5.906 | yes |
| O 15 | −2.33 | −126.579 | −121.451 | −5.127 | yes |
| O 16 | −2.18 | −127.390 | −121.451 | −5.938 | yes |
| V 59 | −2.03 | −110.217 | −105.132 | −5.085 | yes |
| O 17 | −1.87 | −126.396 | −121.290 | −5.106 | yes |
| Ti 51 | −1.59 | −113.522 | −107.806 | −5.716 | yes |
| O 18 | −1.32 | −127.201 | −121.559 | −5.642 | yes |
| O 19 | −1.23 | −127.424 | −121.736 | −5.687 | yes |
| O 20 | −1.00 | −126.849 | −121.348 | −5.501 | yes |
| O 21 | −0.95 | −127.170 | −121.539 | −5.631 | yes |
| O 22 | −0.58 | −126.422 | −121.323 | −5.099 | yes |
| V 60 | −0.51 | −110.964 | −105.362 | −5.602 | yes |
| O 23 | 0.00 | −127.026 | −121.314 | −5.712 | yes |
| Ca 47 | 0.00 | −104.913 | −99.691 | −5.222 | yes |
| V 61 | 0.51 | −110.964 | −105.362 | −5.602 | yes |
| O 24 | 0.58 | −126.422 | −121.323 | −5.099 | yes |
| O 25 | 0.95 | −127.170 | −121.539 | −5.631 | yes |
| O 26 | 1.00 | −126.849 | −121.348 | −5.501 | yes |
| O 27 | 1.23 | −127.424 | −121.737 | −5.687 | yes |
| O 28 | 1.32 | −127.201 | −121.558 | −5.643 | yes |
| Ti 52 | 1.59 | −113.522 | −107.806 | −5.716 | yes |
| O 29 | 1.87 | −126.396 | −121.290 | −5.106 | yes |
| V 62 | 2.03 | −110.217 | −105.132 | −5.085 | yes |
| O 30 | 2.18 | −127.390 | −121.451 | −5.938 | yes |
| O 31 | 2.33 | −126.579 | −121.451 | −5.127 | yes |
| V 63 | 2.48 | −111.038 | −105.132 | −5.906 | yes |
| O 32 | 2.64 | −127.229 | −121.290 | −5.939 | yes |
| Ti 53 | 2.92 | −113.039 | −107.806 | −5.233 | yes |
| O 33 | 3.19 | −126.901 | −121.559 | −5.342 | yes |
| O 34 | 3.28 | −126.494 | −121.736 | −4.758 | yes |
| O 35 | 3.51 | −126.735 | −121.348 | −5.387 | yes |
| O 36 | 3.56 | −126.876 | −121.539 | −5.337 | yes |
| O 37 | 3.95 | −127.240 | −121.323 | −5.916 |  |
| V 64 | 4.02 | −110.644 | −105.362 | −5.281 |  |
| Ca 48 | 4.39 | −105.932 | −99.691 | −6.241 |  |
| O 38 | 4.45 | −126.617 | −121.314 | −5.304 |  |
| V 65 | 5.06 | −110.025 | −105.362 | −4.663 |  |
| O 40 | 5.36 | −125.941 | −121.348 | −4.593 |  |
| O 39 | 5.60 | −126.107 | −121.539 | −4.568 |  |
| O 41 | 5.71 | −126.837 | −121.737 | −5.100 |  |
| O 42 | 5.91 | −126.096 | −121.558 | −4.538 |  |
| Ti 54 | 6.04 | −112.388 | −107.806 | −4.583 |  |
| O 43 | 6.60 | −126.019 | −121.451 | −4.567 |  |
| V 66 | 7.01 | −109.631 | −105.132 | −4.499 |  |
| O 44 | 7.13 | −125.941 | −121.290 | −4.651 |  |
| O 45 | 8.40 | −125.867 | −121.323 | −4.544 |  |

The 38 inner atoms' mean shift is −5.448 eV, with a scatter of 0.325.

No band edges are taken from this face, since the inner cores' shifts scatter by 0.32 eV, so its middle isn't like the crystal. Its own highest filled level lies 7.77 eV under the vacuum.

### The (110) face

The slab has 66 atoms in 3 repeats of the crystal, and as cut is 14.6 Å thick. No thicker one was run in DFT.

This is VASP's electrostatic energy of an electron, averaged over planes, on the slab's own zero. Each pair is a height above the slab's middle in Å and the energy in eV.

```
−14.30 5.008; −13.80 5.008; −13.30 5.008; −12.80 5.008; −12.30 5.008; −11.80 5.008; −11.30 5.008; −10.80 5.008; −10.30 5.008; −9.80 5.008; −9.30 5.002; −8.80 4.961; −8.30 4.694; −7.80 3.178; −7.30 2.748; −6.80 −1.087; −6.30 −8.417; −5.80 −4.525; −5.30 −3.667; −4.80 −3.901; −4.30 −2.401; −3.80 −4.475; −3.30 −4.137; −2.80 −4.971; −2.30 −4.451; −1.80 −4.122; −1.30 −6.822; −0.80 −2.427; −0.30 −3.290; 0.20 −3.441; 0.70 −3.634; 1.20 −5.704; 1.70 −4.915; 2.20 −5.903; 2.70 −5.614; 3.20 −5.356; 3.70 −5.573; 4.20 −3.601; 4.70 −4.726; 5.20 −5.133; 5.70 −6.153; 6.20 −6.797; 6.70 −2.693; 7.20 0.499; 7.70 2.474; 8.20 3.601; 8.70 3.764; 9.20 3.790; 9.70 3.794; 10.20 3.795; 10.70 3.795; 11.20 3.795; 11.70 3.795; 12.20 3.795; 12.70 3.794; 13.20 3.794; 13.70 3.794; 14.20 3.794
```

The vacuum level, read 1.5 Å from the cell's edge, is 5.008 eV below the slab and 3.794 above it. It changes by 0.000 eV over the next 0.7 Å inward.

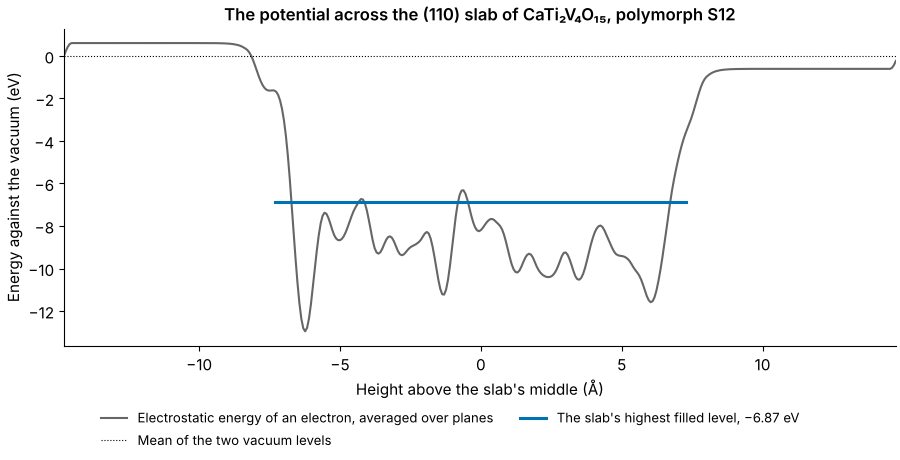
The potential across the (110) slab in r²SCAN+rVV10, with the slab's own highest filled level. The step at the cell's edge is the dipole correction.

VASP printed the potential at each atom's core, and the levels at the k-points of the slab's highest filled one and its lowest empty one:

```
 average (electrostatic) potential at core
       1-125.2968       2-125.6585       3-124.2704       4-124.3716       5-125.5586
       6-125.0889       7-125.7316       8-125.3714       9-125.7319      10-124.6871
      11-125.3494      12-125.4424      13-125.0700      14-125.2953      15-125.8045
      16-125.5434      17-125.8659      18-125.6516      19-125.5938      20-126.0101
      21-125.8298      22-125.9551      23-125.7556      24-126.2024      25-125.7247
      26-126.1579      27-125.7761      28-125.8691      29-126.0411      30-126.2982
      31-126.1437      32-126.1806      33-126.2877      34-126.1207      35-126.4836
      36-126.5183      37-126.3183      38-126.1774      39-126.5218      40-126.2664
      41-126.4694      42-126.2577      43-126.3645      44-126.0794      45-126.1827
      46-104.1074      47-103.8258      48-104.2400      49-111.9217      50-111.6602
      51-112.4627      52-112.6023      53-112.2275      54-111.7248      55-109.2308
      56-108.1365      57-109.3522      58-109.0409      59-109.6274      60-109.4064
      61-109.5638      62-109.8131      63-110.1128      64-109.9606      65-110.0033
      66-110.4197

 k-point     3 :       0.0000    0.3333    0.0000
  band No.  band energies     occupation 
    262      -3.0256      2.00000
    263      -2.9181      2.00000
    264      -2.4649      2.00000
    265      -0.8150      0.00000
    266      -0.7309      0.00000
    267      -0.6243      0.00000
```

The potential at each atom's core, in eV, is compared with that at the same site of the crystal. The atoms marked as inner give the shift between the two zeros, and the others show how far the face's influence reaches.

| Atom | Height (Å) | In the slab | In the crystal | Shift | Inner |
| --- | --- | --- | --- | --- | --- |
| O 1 | −7.67 | −125.297 | −121.348 | −3.949 |  |
| V 55 | −6.45 | −109.231 | −105.362 | −3.868 |  |
| O 3 | −6.42 | −124.270 | −121.451 | −2.819 |  |
| O 2 | −6.39 | −125.659 | −121.451 | −4.207 |  |
| O 4 | −6.31 | −124.372 | −121.323 | −3.048 |  |
| Ca 46 | −6.29 | −104.107 | −99.691 | −4.416 |  |
| O 5 | −6.16 | −125.559 | −121.737 | −3.822 |  |
| O 6 | −5.94 | −125.089 | −121.539 | −3.550 |  |
| V 56 | −5.71 | −108.136 | −105.132 | −3.004 |  |
| O 7 | −5.12 | −125.732 | −121.559 | −4.173 |  |
| O 8 | −5.09 | −125.371 | −121.323 | −4.048 |  |
| V 57 | −4.92 | −109.352 | −105.132 | −4.220 |  |
| O 9 | −4.49 | −125.732 | −121.736 | −3.995 |  |
| V 58 | −4.45 | −109.041 | −105.362 | −3.679 |  |
| O 10 | −3.91 | −124.687 | −121.290 | −3.397 |  |
| O 12 | −3.70 | −125.442 | −121.290 | −4.152 |  |
| O 13 | −3.65 | −125.070 | −121.348 | −3.722 |  |
| O 11 | −3.62 | −125.349 | −121.558 | −3.791 |  |
| Ti 49 | −3.29 | −111.922 | −107.806 | −4.116 |  |
| O 14 | −3.05 | −125.295 | −121.314 | −3.982 |  |
| O 15 | −2.83 | −125.805 | −121.539 | −4.266 |  |
| Ti 50 | −2.58 | −111.660 | −107.806 | −3.854 | yes |
| Ca 47 | −2.36 | −103.826 | −99.691 | −4.135 | yes |
| O 16 | −2.09 | −125.543 | −121.348 | −4.195 | yes |
| V 59 | −1.61 | −109.627 | −105.362 | −4.265 | yes |
| O 17 | −1.44 | −125.866 | −121.451 | −4.414 | yes |
| O 18 | −1.41 | −125.652 | −121.451 | −4.200 | yes |
| O 19 | −1.29 | −125.594 | −121.323 | −4.270 | yes |
| O 20 | −1.29 | −126.010 | −121.737 | −4.274 | yes |
| O 21 | −1.05 | −125.830 | −121.539 | −4.291 | yes |
| V 60 | −0.73 | −109.406 | −105.132 | −4.274 | yes |
| O 22 | −0.23 | −125.955 | −121.559 | −4.396 | yes |
| O 23 | −0.09 | −125.756 | −121.323 | −4.432 | yes |
| V 61 | 0.11 | −109.564 | −105.132 | −4.432 | yes |
| V 62 | 0.56 | −109.813 | −105.362 | −4.451 | yes |
| O 24 | 0.62 | −126.202 | −121.736 | −4.466 | yes |
| O 25 | 1.00 | −125.725 | −121.290 | −4.435 | yes |
| O 26 | 1.25 | −126.158 | −121.558 | −4.599 | yes |
| O 27 | 1.28 | −125.776 | −121.290 | −4.486 | yes |
| O 28 | 1.33 | −125.869 | −121.348 | −4.521 | yes |
| Ti 51 | 1.63 | −112.463 | −107.806 | −4.657 | yes |
| O 29 | 1.87 | −126.041 | −121.314 | −4.728 | yes |
| O 30 | 2.10 | −126.298 | −121.539 | −4.759 | yes |
| Ti 52 | 2.36 | −112.602 | −107.806 | −4.796 | yes |
| Ca 48 | 2.58 | −104.240 | −99.691 | −4.549 | yes |
| O 31 | 2.65 | −126.144 | −121.348 | −4.796 |  |
| V 63 | 3.20 | −110.113 | −105.362 | −4.750 |  |
| O 35 | 3.39 | −126.484 | −121.737 | −4.747 |  |
| O 33 | 3.46 | −126.288 | −121.451 | −4.836 |  |
| O 32 | 3.47 | −126.181 | −121.451 | −4.729 |  |
| O 34 | 3.83 | −126.121 | −121.323 | −4.797 |  |
| O 36 | 4.07 | −126.518 | −121.539 | −4.979 |  |
| V 64 | 4.14 | −109.961 | −105.132 | −4.828 |  |
| O 37 | 4.68 | −126.318 | −121.559 | −4.760 |  |
| O 38 | 4.69 | −126.177 | −121.323 | −4.854 |  |
| V 65 | 4.93 | −110.003 | −105.132 | −4.871 |  |
| O 44 | 5.17 | −126.079 | −121.314 | −4.766 |  |
| O 39 | 5.47 | −126.522 | −121.736 | −4.785 |  |
| V 66 | 5.62 | −110.420 | −105.362 | −5.058 |  |
| O 40 | 5.88 | −126.266 | −121.290 | −4.976 |  |
| Ti 53 | 6.04 | −112.228 | −107.806 | −4.422 |  |
| O 42 | 6.17 | −126.258 | −121.290 | −4.968 |  |
| O 43 | 6.23 | −126.365 | −121.348 | −5.017 |  |
| Ti 54 | 6.50 | −111.725 | −107.806 | −3.919 |  |
| O 41 | 6.74 | −126.469 | −121.558 | −4.911 |  |
| O 45 | 7.37 | −126.183 | −121.539 | −4.644 |  |

The 24 inner atoms' mean shift is −4.412 eV, with a scatter of 0.087 about a slope that, if it went on, would drop 0.91 eV from the middle to a side.

No band edges are taken from this face, since its two sides differ, and its middle holds a field of about 0.1 V/Å, in a slab 15 Å thick. Its own highest filled level lies 7.47 and 6.26 eV under the vacuum below and above.

### The hybrid's correction

A semilocal functional usually puts a crystal's filled levels too high and its gap too narrow. The effect of the hybrid HSE06 is found on a thin slab of 22 atoms cut on (100) and relaxed in PET-MAD, and on the crystal. Each is run in both functionals at one geometry, cutoff (500 eV) and mesh, so that those errors cancel. The slab gives the move of the valence top against the vacuum, and the crystal the change of the gap.

The thin slab in r²SCAN+rVV10, with its cycles, its levels at the two edges and its planar average:

```
       N       E                     dE             d eps       ncg     rms          rms(c)
DAV:   1    -0.251525442410E+03   -0.25153E+03   -0.48111E+00  1740   0.210E+01    0.372E+00
DAV:   2    -0.251225035114E+03    0.30041E+00   -0.41898E-01  1755   0.803E+00    0.184E+00
DAV:   3    -0.251175605440E+03    0.49430E-01   -0.31387E-01  1770   0.483E+00    0.109E+00
DAV:   4    -0.251173284486E+03    0.23210E-02   -0.43445E-02  1755   0.209E+00    0.723E-01
DAV:   5    -0.251170667899E+03    0.26166E-02   -0.35911E-02  1740   0.134E+00    0.378E-01
DAV:   6    -0.251168931093E+03    0.17368E-02   -0.78288E-03  1710   0.837E-01    0.206E-01
DAV:   7    -0.251169239090E+03   -0.30800E-03   -0.41358E-03  1800   0.485E-01    0.143E-01
DAV:   8    -0.251169075590E+03    0.16350E-03   -0.70156E-04  1785   0.238E-01    0.599E-02
DAV:   9    -0.251169073516E+03    0.20743E-05   -0.24553E-04  1635   0.110E-01    0.313E-02
DAV:  10    -0.251169053241E+03    0.20274E-04   -0.48675E-05  1485   0.787E-02    0.180E-02
DAV:  11    -0.251169057111E+03   -0.38699E-05   -0.16582E-05   990   0.393E-02
   1 F= -.25116906E+03 E0= -.25116906E+03  d E =-.332162E-46

 k-point     3 :       0.0000    0.5000    0.0000
  band No.  band energies     occupation 
     86      -6.3811      2.00000
     87      -5.9911      2.00000
     88      -5.9751      2.00000
     89      -2.9516      0.00000
     90      -2.6685      0.00000
     91      -2.6240      0.00000

 k-point     1 :       0.0000    0.0000    0.0000
  band No.  band energies     occupation 
     86      -6.3333      2.00000
     87      -5.9906      2.00000
     88      -5.9755      2.00000
     89      -2.9667      0.00000
     90      -2.7288      0.00000
     91      -2.5845      0.00000

−11.48 2.758; −10.98 2.758; −10.48 2.758; −9.98 2.757; −9.48 2.757; −8.98 2.756; −8.48 2.756; −7.98 2.755; −7.48 2.755; −6.98 2.755; −6.48 2.754; −5.98 2.749; −5.48 2.710; −4.98 2.440; −4.48 0.734; −3.98 0.931; −3.48 0.525; −2.98 −2.273; −2.48 −4.475; −1.98 −5.101; −1.48 −6.132; −0.98 −7.471; −0.48 −9.868; 0.02 −13.272; 0.52 −9.565; 1.02 −7.412; 1.52 −6.012; 2.02 −5.066; 2.52 −4.409; 3.02 −2.033; 3.52 0.660; 4.02 0.838; 4.52 0.859; 5.02 2.476; 5.52 2.716; 6.02 2.749; 6.52 2.754; 7.02 2.755; 7.52 2.755; 8.02 2.755; 8.52 2.756; 9.02 2.756; 9.52 2.757; 10.02 2.757; 10.52 2.758; 11.02 2.758; 11.52 2.758
```

The crystal in r²SCAN+rVV10:

```
       N       E                     dE             d eps       ncg     rms          rms(c)
DAV:   1    -0.254729478551E+03   -0.25473E+03   -0.50549E+00  5730   0.242E+01    0.435E+00
DAV:   2    -0.254577560869E+03    0.15192E+00   -0.23797E+00  5440   0.266E+01    0.406E+00
DAV:   3    -0.254344815177E+03    0.23275E+00   -0.52645E-01  5650   0.152E+01    0.940E-01
DAV:   4    -0.254344291418E+03    0.52376E-03   -0.83223E-02  5860   0.264E+00    0.455E-01
DAV:   5    -0.254344575051E+03   -0.28363E-03   -0.12277E-02  5860   0.106E+00    0.214E-01
DAV:   6    -0.254344865108E+03   -0.29006E-03   -0.25980E-03  5660   0.589E-01    0.107E-01
DAV:   7    -0.254344899309E+03   -0.34201E-04   -0.79023E-04  5900   0.380E-01    0.549E-02
DAV:   8    -0.254344898813E+03    0.49603E-06   -0.16080E-04  5510   0.183E-01    0.215E-02
DAV:   9    -0.254344906960E+03   -0.81472E-05   -0.38290E-05  4160   0.616E-02    0.111E-02
DAV:  10    -0.254344906847E+03    0.11275E-06   -0.57701E-06  2800   0.393E-02
   1 F= -.25434491E+03 E0= -.25434491E+03  d E =-.404049E-52

 k-point     4 :       0.0000    0.3333    0.0000
  band No.  band energies     occupation 
     86       0.6046      2.00000
     87       0.6684      2.00000
     88       0.9587      2.00000
     89       3.9062      0.00000
     90       3.9534      0.00000
     91       4.1624      0.00000

 k-point     8 :       0.0000    0.0000    0.5000
  band No.  band energies     occupation 
     86       0.6721      2.00000
     87       0.7632      2.00000
     88       0.8232      2.00000
     89       3.8349      0.00000
     90       3.9301      0.00000
     91       3.9719      0.00000
```

The thin slab in HSE06, with its cycles, its levels at the two edges and its planar average:

```
       N       E                     dE             d eps       ncg     rms          rms(c)
DAV:   1    -0.246803092376E+03   -0.24680E+03   -0.72054E+00  1740   0.453E+01    0.716E+00
DAV:   2    -0.245685037417E+03    0.11181E+01   -0.14692E+00  1760   0.178E+01    0.279E+00
DAV:   3    -0.245792136375E+03   -0.10710E+00   -0.11527E+00  1840   0.132E+01    0.334E+00
DAV:   4    -0.245786412897E+03    0.57235E-02   -0.87730E-02  1760   0.249E+00    0.311E+00
DAV:   5    -0.245923786034E+03   -0.13737E+00   -0.13006E+00  1840   0.149E+01    0.336E+00
DAV:   6    -0.246058822976E+03   -0.13504E+00   -0.36290E-01  1760   0.387E+00    0.466E+00
DAV:   7    -0.245788349462E+03    0.27047E+00   -0.73263E-02  1840   0.350E+00    0.329E+00
DAV:   8    -0.246042771011E+03   -0.25442E+00   -0.59340E-02  1820   0.363E+00    0.457E+00
DAV:   9    -0.245594977704E+03    0.44779E+00   -0.47865E-01  1840   0.852E+00    0.103E+00
DAV:  10    -0.245702650925E+03   -0.10767E+00   -0.20653E-01  1840   0.383E+00    0.597E-01
DAV:  11    -0.245724078620E+03   -0.21428E-01   -0.21753E-02  1840   0.125E+00    0.986E-01
DAV:  12    -0.245784288085E+03   -0.60209E-01   -0.63357E-02  1900   0.271E+00    0.219E+00
DAV:  13    -0.245739504104E+03    0.44784E-01   -0.67733E-03  1800   0.889E-01    0.190E+00
DAV:  14    -0.245694080835E+03    0.45423E-01   -0.25322E-01  1840   0.549E+00    0.648E-01
DAV:  15    -0.245757397579E+03   -0.63317E-01   -0.92667E-02  1860   0.243E+00    0.160E+00
DAV:  16    -0.245758194105E+03   -0.79653E-03   -0.78212E-03  1840   0.762E-01    0.183E+00
DAV:  17    -0.245725452146E+03    0.32742E-01   -0.63303E-03  1840   0.929E-01    0.142E+00
DAV:  18    -0.245727612991E+03   -0.21608E-02   -0.26550E-03  1680   0.309E-01    0.130E+00
DAV:  19    -0.245730720085E+03   -0.31071E-02   -0.23448E-04  1760   0.118E-01    0.131E+00
DAV:  20    -0.245716959973E+03    0.13760E-01   -0.40625E-03  1920   0.719E-01    0.100E+00
DAV:  21    -0.245711157626E+03    0.58023E-02   -0.73781E-03  1920   0.819E-01    0.629E-01
DAV:  22    -0.245712859688E+03   -0.17021E-02   -0.11973E-03  1760   0.338E-01    0.511E-01
DAV:  23    -0.245713398333E+03   -0.53865E-03   -0.31182E-04  1880   0.178E-01    0.474E-01
DAV:  24    -0.245711713170E+03    0.16852E-02   -0.72500E-04  1920   0.303E-01    0.344E-01
DAV:  25    -0.245710471930E+03    0.12412E-02   -0.36888E-03  1920   0.613E-01    0.631E-02
DAV:  26    -0.245711669940E+03   -0.11980E-02   -0.23006E-03  1920   0.452E-01    0.142E-01
DAV:  27    -0.245711697061E+03   -0.27121E-04   -0.10324E-04  1660   0.899E-02    0.147E-01
DAV:  28    -0.245711680698E+03    0.16362E-04   -0.11006E-05  1360   0.250E-02    0.150E-01
DAV:  29    -0.245711550089E+03    0.13061E-03   -0.32461E-05  1440   0.756E-02    0.121E-01
DAV:  30    -0.245711386004E+03    0.16409E-03   -0.51096E-04  1920   0.242E-01    0.134E-02
DAV:  31    -0.245711492746E+03   -0.10674E-03   -0.93342E-05  1620   0.670E-02    0.131E-02
DAV:  32    -0.245711502147E+03   -0.94011E-05   -0.32684E-06   780   0.266E-02    0.128E-02
DAV:  33    -0.245711509550E+03   -0.74024E-05   -0.92827E-06  1220   0.362E-02    0.144E-02
DAV:  34    -0.245711539442E+03   -0.29892E-04   -0.52260E-05  1420   0.619E-02    0.390E-02
DAV:  35    -0.245711561583E+03   -0.22140E-04   -0.23842E-05  1520   0.408E-02    0.550E-02
DAV:  36    -0.245711549686E+03    0.11897E-04   -0.16860E-06   760   0.133E-02    0.535E-02
DAV:  37    -0.245711522941E+03    0.26745E-04   -0.71912E-06  1000   0.394E-02    0.385E-02
DAV:  38    -0.245711520756E+03    0.21847E-05   -0.14602E-05  1160   0.270E-02
   1 F= -.24571152E+03 E0= -.24571152E+03  d E =-.169113E-12

 k-point     3 :       0.0000    0.5000    0.0000
  band No.  band energies     occupation 
     86      -7.1373      2.00000
     87      -6.7370      2.00000
     88      -6.7275      2.00000
     89      -2.5351      0.00000
     90      -2.2523      0.00000
     91      -2.1916      0.00000

 k-point     1 :       0.0000    0.0000    0.0000
  band No.  band energies     occupation 
     86      -7.0862      2.00000
     87      -6.7357      2.00000
     88      -6.7279      2.00000
     89      -2.5534      0.00000
     90      -2.3078      0.00000
     91      -2.1544      0.00000

−11.48 2.781; −10.98 2.781; −10.48 2.781; −9.98 2.781; −9.48 2.781; −8.98 2.781; −8.48 2.781; −7.98 2.781; −7.48 2.781; −6.98 2.781; −6.48 2.780; −5.98 2.774; −5.48 2.734; −4.98 2.460; −4.48 0.749; −3.98 0.941; −3.48 0.523; −2.98 −2.301; −2.48 −4.505; −1.98 −5.134; −1.48 −6.202; −0.98 −7.570; −0.48 −9.950; 0.02 −13.337; 0.52 −9.649; 1.02 −7.510; 1.52 −6.080; 2.02 −5.098; 2.52 −4.439; 3.02 −2.061; 3.52 0.660; 4.02 0.848; 4.52 0.874; 5.02 2.497; 5.52 2.740; 6.02 2.775; 6.52 2.780; 7.02 2.781; 7.52 2.781; 8.02 2.781; 8.52 2.781; 9.02 2.781; 9.52 2.781; 10.02 2.781; 10.52 2.781; 11.02 2.781; 11.52 2.781
```

The crystal in HSE06:

```
       N       E                     dE             d eps       ncg     rms          rms(c)
DAV:   1    -0.248478123429E+03   -0.24848E+03   -0.81474E+00  5730   0.479E+01    0.638E+00
DAV:   2    -0.247669830618E+03    0.80829E+00   -0.15213E+00  5620   0.185E+01    0.289E+00
DAV:   3    -0.247696493053E+03   -0.26662E-01   -0.16767E+00  5740   0.162E+01    0.330E+00
DAV:   4    -0.247652645088E+03    0.43848E-01   -0.18882E-01  5380   0.662E+00    0.255E+00
DAV:   5    -0.247651529015E+03    0.11161E-02   -0.56661E-01  5730   0.852E+00    0.146E+00
DAV:   6    -0.247634201180E+03    0.17328E-01   -0.63258E-02  5580   0.319E+00    0.105E+00
DAV:   7    -0.247615272870E+03    0.18928E-01   -0.78783E-02  5740   0.345E+00    0.437E-01
DAV:   8    -0.247623810713E+03   -0.85378E-02   -0.28052E-02  5580   0.136E+00    0.486E-01
DAV:   9    -0.247625753185E+03   -0.19425E-02   -0.69405E-03  5800   0.797E-01    0.573E-01
DAV:  10    -0.247619135823E+03    0.66174E-02   -0.79287E-03  5810   0.140E+00    0.183E-01
DAV:  11    -0.247620432561E+03   -0.12967E-02   -0.40874E-03  5470   0.545E-01    0.632E-02
DAV:  12    -0.247620942326E+03   -0.50976E-03   -0.23621E-03  5860   0.500E-01    0.126E-01
DAV:  13    -0.247620619162E+03    0.32316E-03   -0.11647E-03  5690   0.559E-01    0.377E-02
DAV:  14    -0.247621039827E+03   -0.42066E-03   -0.13340E-03  6010   0.291E-01    0.143E-01
DAV:  15    -0.247620657993E+03    0.38183E-03   -0.33882E-04  5740   0.246E-01    0.718E-02
DAV:  16    -0.247620642234E+03    0.15758E-04   -0.61230E-04  5860   0.243E-01    0.264E-02
DAV:  17    -0.247620698528E+03   -0.56294E-04   -0.14162E-04  5360   0.972E-02    0.374E-02
DAV:  18    -0.247620689662E+03    0.88659E-05   -0.13055E-05  3810   0.433E-02    0.330E-02
DAV:  19    -0.247620674150E+03    0.15512E-04   -0.18407E-05  4030   0.515E-02    0.173E-02
DAV:  20    -0.247620674470E+03   -0.31949E-06   -0.14320E-05  3580   0.436E-02
   1 F= -.24762067E+03 E0= -.24762067E+03  d E =-.393454E-67

 k-point     4 :       0.0000    0.3333    0.0000
  band No.  band energies     occupation 
     86      -0.0512      2.00000
     87       0.0230      2.00000
     88       0.3169      2.00000
     89       4.3904      0.00000
     90       4.4421      0.00000
     91       4.6482      0.00000

 k-point     8 :       0.0000    0.0000    0.5000
  band No.  band energies     occupation 
     86       0.0353      2.00000
     87       0.1116      2.00000
     88       0.1714      2.00000
     89       4.2948      0.00000
     90       4.4164      0.00000
     91       4.4580      0.00000
```

| eV | r²SCAN+rVV10 | HSE06 |
| --- | --- | --- |
| Slab (3×2×1): vacuum level | 2.758 | 2.781 |
| Slab: highest filled level | −5.975 | −6.728 |
| Slab: their difference | 8.733 | 9.509 |
| Crystal (4×3×2): highest filled level | 0.959 | 0.317 |
| Crystal: lowest empty level | 3.835 | 4.295 |
| Crystal: gap on that mesh | 2.876 | 3.978 |

HSE06 changes the ionisation energy by 9.509 − 8.733 = +0.776 eV, and the gap by +1.102 eV, to 3.96. The electron affinity therefore changes by −0.326 eV. These changes are applied to every face, which assumes that the thin slab's levels respond as the crystal's do. As a test, the thin slab's own gap goes from 3.008 to 4.175 eV, a change that differs from the crystal's by 0.065 eV. That is taken as the error of the shift, though it tests the gap and not the valence top alone.

### The alignment

| Face | Ionisation energy, r²SCAN+rVV10 (eV) | Electron affinity (eV) | Ionisation energy, shifted by HSE06 (eV) | Electron affinity (eV) |
| --- | --- | --- | --- | --- |
| (100) | 9.23 | 6.37 | 10.01 | 6.05 |

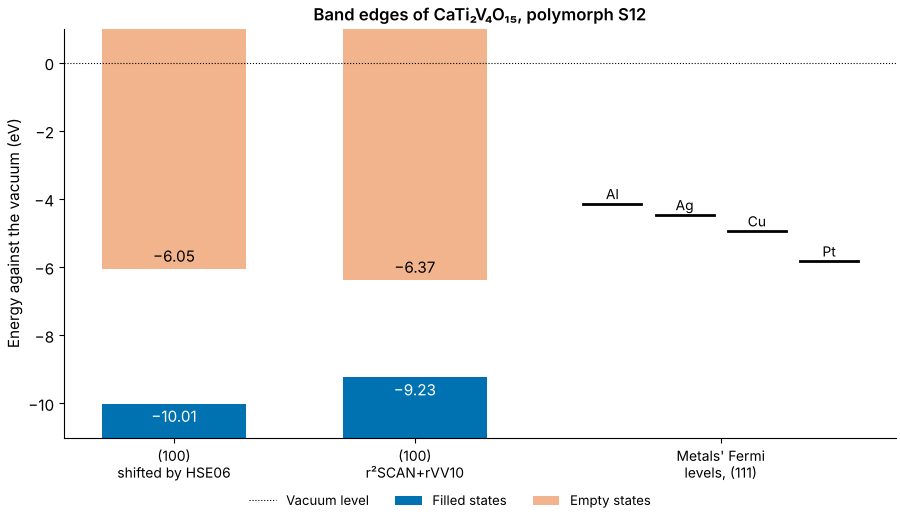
The band edges against the vacuum, face by face, beside the Fermi levels of metals as calculated in r²SCAN+rVV10.

In r²SCAN+rVV10 the (100) slab has a filled level 0.45 eV above the valence top, with 93% of it on the outer 15% of the atoms.

By the Schottky–Mott rule a metal of work function Φ has a barrier of Φ less the affinity for electrons, and of the ionisation energy less Φ for holes. A negative barrier means that carriers spill in. Real interfaces have states of their own, which draw the barriers toward a common value. The metals' work functions come from (111) slabs, calculated in r²SCAN+rVV10 by the same method. For each, the Fermi level and the planar average were:

```
Al, 9 layers, 20×20×1 mesh

 E-fermi :   4.0038     XC(G=0):  -7.6679     alpha+bet : -9.9940

−14.64 8.146; −13.14 8.146; −11.64 8.032; −10.14 3.371; −8.64 −3.695; −7.14 −11.490; −5.64 3.044; −4.14 −6.661; −2.64 −9.401; −1.14 3.188; 0.36 −9.142; 1.86 −6.858; 3.36 3.047; 4.86 −11.383; 6.36 −4.547; 7.86 2.814; 9.36 −13.411; 10.86 7.278; 12.36 8.130; 13.86 8.147; 15.36 8.145
```

So Al has 8.146 − (4.004) = 4.14 eV.

```
Ag, 9 layers, 20×20×1 mesh

 E-fermi :   3.0705     XC(G=0):  -8.9833     alpha+bet : -6.3007

−15.12 7.538; −13.62 7.537; −12.12 7.489; −10.62 5.384; −9.12 −10.134; −7.62 −4.396; −6.12 2.654; −4.62 −13.264; −3.12 0.235; −1.62 −0.237; −0.12 −13.071; 1.38 2.918; 2.88 −5.026; 4.38 −9.917; 5.88 3.656; 7.38 −9.875; 8.88 −4.741; 10.38 3.585; 11.88 7.450; 13.38 7.536; 14.88 7.538
```

So Ag has 7.538 − (3.070) = 4.47 eV.

```
Cu, 10 layers, 22×22×1 mesh

 E-fermi :   1.7365     XC(G=0):  -9.4817     alpha+bet : -7.3724

−14.81 6.679; −13.31 6.674; −11.81 6.627; −10.31 4.255; −8.81 −5.879; −7.31 −8.695; −5.81 −1.137; −4.31 0.255; −2.81 −7.567; −1.31 −7.301; 0.19 0.661; 1.69 −1.623; 3.19 −9.003; 4.69 −5.147; 6.19 1.355; 7.69 −3.765; 9.19 −9.046; 10.69 5.743; 12.19 6.656; 13.69 6.675; 15.19 6.680
```

So Cu has 6.679 − (1.736) = 4.94 eV.

```
Pt, 9 layers, 20×20×1 mesh

 E-fermi :   4.3449     XC(G=0): -10.1580     alpha+bet : -9.2344

−14.69 10.172; −13.19 10.170; −11.69 10.127; −10.19 6.765; −8.69 −10.223; −7.19 −10.721; −5.69 3.965; −4.19 −12.144; −2.69 −10.215; −1.19 3.995; 0.31 −12.902; 1.81 −9.117; 3.31 3.831; 4.81 −13.684; 6.31 −8.427; 7.81 4.113; 9.31 −14.334; 10.81 9.616; 12.31 10.164; 13.81 10.171; 15.31 10.172
```

So Pt has 10.172 − (4.345) = 5.83 eV.

The barriers are those on (100) in the HSE06-shifted levels, whose ionisation energy is 10.01 eV and affinity 6.05 eV.

| Metal | Φ on (111) (eV) | Barrier for electrons (eV) | Barrier for holes (eV) |
| --- | --- | --- | --- |
| Al | 4.14 | −1.91 | 5.86 |
| Ag | 4.47 | −1.58 | 5.54 |
| Cu | 4.94 | −1.10 | 5.06 |
| Pt | 5.83 | −0.22 | 4.18 |

### Result

On (100), the lowest of the faces that give band edges in DFT, the ionisation energy is 10.01 ± 0.11 eV and the electron affinity 6.05 ± 0.11 eV in the HSE06-shifted levels, with a gap of 3.96 eV. The error in eV is 0.073 for the inner cores' scatter, 0.016 for the last step of the relaxation, 0.045 for the mesh and 0.065 for the hybrid's shift, which combine as √(0.073² + 0.016² + 0.045² + 0.065²) = 0.109, and leaves out the functional's own. In r²SCAN+rVV10 they are 9.23 and 6.37 eV, which shows how much the functional matters.

By the Schottky–Mott rule, which ignores the interface's own states, the barrier for electrons from Al is none, and that for holes from Pt is 4.18 eV. Water's redox levels weren't simulated, so nothing is claimed about splitting it.

### Limits

The faces are clean and in vacuum. Water, adsorbates or another termination add dipoles, which would move these levels. Spin–orbit coupling is left out, and would move an edge that lies on a heavy element. (1 0 −1) gives no band edges, since the inner cores' shifts scatter by 0.32 eV, so its middle isn't like the crystal. (110) gives no band edges, since its two sides differ, and its middle holds a field of about 0.1 V/Å, in a slab 15 Å thick.

## Adsorption of small molecules on CaTi₂V₄O₁₅, polymorph S12

### Set-up

The slabs are cut from polymorph S12, as DFT relaxed it. Its indices are those of the surface energies.

The adsorption energy is E = E_both − E_slab − E_molecule, which is negative where the molecule binds. It bears on how the crystal takes to air, and on its use as a sensor or a catalyst.

The face is (−1 −1 0), on its best cut. It is the upper side of the (110) slab, whose other side differs and isn't searched. It is in a slab of 66 atoms whose surface cell is 8.02 by 8.65 Å at 65.7°, with one molecule in it. The sites are searched in PET-MAD, an open machine-learned potential trained on r²SCAN, with the D3 dispersion correction added. In each try the molecule is turned at random, lowered at a random place until it touches, and relaxed together with 19 of the slab's atoms. Those over 4 Å under the top are held. Water is also started split, as OH and H. A molecule counts as split if its own bonds have changed. After each try the molecule is taken away and the face relaxed again. If that lies over 0.05 eV under the clean face, the molecule has also set off a change of the face, and E_slab is the changed face's energy. A try doesn't count if it gains over 6 eV, if it only swaps an H with the slab, or if the molecule or a piece of it ends over 4.5 Å from the slab.

### The search

PET-MAD returned −598.5946 eV for the clean slab, and the following for the molecules alone.

| Molecule | Energy (eV) | Bonds (Å) |
| --- | --- | --- |
| H₂O | −15.3019 | O–H 0.96, O–H 0.96 |
| CO₂ | −24.7570 | C–O 1.16, C–O 1.16 |
| CO | −16.0395 | O–C 1.13 |
| NH₃ | −20.7768 | N–H 1.01, N–H 1.01, N–H 1.01 |

#### H₂O

The contacts are the shortest distance from each of the molecule's elements to the slab, and name the molecule's atom first. The height is its mean above the face's outermost atom.

| Started | Ended | Energy (eV) | E_slab (eV) | Adsorption energy (eV) | Its bonds (Å) | Closest contacts (Å) | Height (Å) | Face's largest move (Å) | Counts |
| --- | --- | --- | --- | --- | --- | --- | --- | --- | --- |
| whole | whole | −614.8403 | −598.5946 | −0.944 | O–H 0.97, O–H 0.97 | O–Ti 2.27, H–O 2.36 | 0.79 | 0.12 | yes |
| whole | whole | −614.8047 | −598.5946 | −0.908 | O–H 0.96, O–H 0.97 | H–O 2.19, O–Ti 2.24 | 1.17 | 0.12 | yes |
| split | whole | −614.8043 | −598.5946 | −0.908 | O–H 0.96, O–H 0.96 | O–Ti 2.25, H–O 2.59 | 1.09 | 0.12 | yes |
| split | whole | −614.8039 | −598.5946 | −0.907 | O–H 0.96, O–H 0.97 | O–Ti 2.25, H–O 2.44 | 1.12 | 0.13 | yes |
| whole | whole | −614.7986 | −598.5946 | −0.902 | O–H 0.96, O–H 0.96 | O–Ti 2.24, H–O 2.42 | 1.28 | 0.11 | yes |
| whole | whole | −614.7952 | −598.5946 | −0.899 | O–H 0.96, O–H 0.96 | O–Ti 2.23, H–O 2.36 | 1.32 | 0.11 | yes |
| split | split | −614.6990 | −598.5946 | −0.802 | O–H 0.96 | H–O 0.96, O–Ti 1.85 | 1.21 | 0.40 | yes |
| whole | whole | −614.6872 | −598.5946 | −0.791 | O–H 0.96, O–H 0.98 | H–O 1.73, O–Ti 2.14 | 0.15 | 0.41 | yes |
| split | split | −614.5405 | −598.5946 | −0.644 | O–H 0.96 | H–O 0.96, O–Ti 1.84 | 1.08 | 0.47 | yes |
| whole | whole | −614.2618 | −598.5946 | −0.365 | O–H 0.96, O–H 0.96 | H–O 1.96, O–O 2.85 | 0.51 | 0.06 | yes |
| whole | whole | −614.2271 | −598.5946 | −0.331 | O–H 0.96, O–H 0.96 | H–O 2.15, O–O 3.08 | 1.40 | 0.07 | yes |
| whole | whole | −614.2257 | −598.5946 | −0.329 | O–H 0.96, O–H 0.96 | H–O 2.14, O–O 3.07 | 1.44 | 0.07 | yes |
| split | whole | −614.2253 | −598.5946 | −0.329 | O–H 0.96, O–H 0.96 | H–O 2.16, O–O 3.10 | 1.32 | 0.06 | yes |
| whole | whole | −614.2211 | −598.5946 | −0.325 | O–H 0.96, O–H 0.96 | H–O 2.32, O–O 3.02 | 0.95 | 0.05 | yes |
| split | split | −614.2055 | −598.5946 | −0.309 | O–H 0.96 | H–O 1.03, O–Ti 1.81 | −0.08 | 0.48 | yes |
| whole | whole | −614.1703 | −598.5946 | −0.274 | O–H 0.96, O–H 0.96 | H–O 2.53, O–V 2.63 | 0.49 | 0.21 | yes |
| split | split | −614.1404 | −598.5946 | −0.244 | O–H 0.96 | H–O 1.00, O–Ti 1.97 | −0.97 | 0.89 | yes |
| split | split | −614.1251 | −598.5946 | −0.229 | O–H 0.96 | H–O 1.00, O–Ti 1.82 | −0.54 | 0.68 | yes |
| whole | whole | −614.1188 | −598.5946 | −0.222 | O–H 0.96, O–H 0.97 | H–O 2.00, O–O 2.95 | 2.52 | 0.07 | yes |
| whole | whole | −614.0728 | −598.5946 | −0.176 | O–H 0.96, O–H 0.96 | H–O 2.17, O–O 3.07 | 1.51 | 0.05 | yes |
| whole | whole | −614.0719 | −598.5946 | −0.175 | O–H 0.96, O–H 0.96 | H–O 2.45, O–O 3.04 | 0.89 | 0.05 | yes |
| split | split | −614.0712 | −598.5946 | −0.175 | O–H 0.96 | H–O 0.97, O–Ti 1.79 | 0.50 | 1.38 | yes |
| whole | whole | −614.0611 | −598.5946 | −0.165 | O–H 0.96, O–H 0.96 | H–O 2.03, O–O 2.93 | 1.46 | 0.03 | yes |
| split | whole | −614.0503 | −598.5946 | −0.154 | O–H 0.96, O–H 0.96 | H–O 2.37, O–O 3.20 | 1.28 | 0.06 | yes |
| split | split | −613.8224 | −598.5946 | 0.074 | O–H 0.96 | H–O 0.97, O–Ti 1.96 | −0.90 | 1.00 | yes |
| split | split | −613.3541 | −598.5946 | 0.542 | O–H 0.96 | H–O 0.96, O–V 1.77 | −1.56 | 1.21 | yes |
| split | split | −610.3490 | −598.5946 | 3.548 | H–H 0.74 | O–O 1.46, H–O 2.78 | −0.22 | 1.23 | yes |
| split | split | −609.6313 | −598.5946 | 4.265 | O–H 0.97 | O–O 1.46, H–Ti 1.69 | 0.23 | 0.78 | yes |

#### CO₂

| Started | Ended | Energy (eV) | E_slab (eV) | Adsorption energy (eV) | Its bonds (Å) | Closest contacts (Å) | Height (Å) | Face's largest move (Å) | Counts |
| --- | --- | --- | --- | --- | --- | --- | --- | --- | --- |
| whole | whole | −623.9961 | −598.5946 | −0.645 | C–O 1.15, C–O 1.17 | O–Ti 2.41, C–O 2.90 | 1.24 | 0.09 | yes |
| whole | whole | −623.9961 | −598.5946 | −0.644 | C–O 1.15, C–O 1.17 | O–Ti 2.40, C–O 2.96 | 1.33 | 0.09 | yes |
| whole | whole | −623.9950 | −598.5946 | −0.643 | C–O 1.15, C–O 1.17 | O–Ti 2.42, C–O 3.04 | 1.43 | 0.08 | yes |
| whole | whole | −623.9473 | −598.5946 | −0.596 | C–O 1.15, C–O 1.17 | O–Ti 2.41, C–O 2.86 | 1.98 | 0.10 | yes |
| whole | whole | −623.9264 | −598.5946 | −0.575 | C–O 1.15, C–O 1.17 | O–Ti 2.42, C–O 2.74 | 2.22 | 0.09 | yes |
| whole | whole | −623.9251 | −598.5946 | −0.574 | C–O 1.15, C–O 1.17 | O–Ti 2.41, C–O 2.67 | 2.16 | 0.08 | yes |
| whole | whole | −623.7229 | −598.5946 | −0.371 | C–O 1.16, C–O 1.16 | C–O 2.93, O–O 3.04 | 0.93 | 0.03 | yes |
| whole | whole | −623.6818 | −598.5946 | −0.330 | C–O 1.16, C–O 1.16 | C–O 2.97, O–O 3.17 | 1.80 | 0.03 | yes |
| whole | whole | −623.6793 | −598.5946 | −0.328 | C–O 1.16, C–O 1.16 | C–O 2.99, O–O 3.06 | 1.58 | 0.03 | yes |
| whole | whole | −623.6780 | −598.5946 | −0.326 | C–O 1.16, C–O 1.16 | C–O 2.88, O–O 3.08 | 1.50 | 0.06 | yes |
| whole | whole | −623.6711 | −598.5946 | −0.319 | C–O 1.16, C–O 1.16 | C–O 2.77, O–O 2.99 | 2.47 | 0.06 | yes |
| whole | whole | −623.6670 | −598.5946 | −0.315 | C–O 1.16, C–O 1.16 | C–O 2.99, O–O 3.13 | 1.93 | 0.06 | yes |
| whole | whole | −623.6604 | −598.5946 | −0.309 | C–O 1.16, C–O 1.16 | C–O 2.94, O–O 3.09 | 1.96 | 0.07 | yes |
| whole | whole | −623.6559 | −598.5946 | −0.304 | C–O 1.16, C–O 1.16 | C–O 3.12, O–O 3.16 | 1.65 | 0.07 | yes |

#### CO

| Started | Ended | Energy (eV) | E_slab (eV) | Adsorption energy (eV) | Its bonds (Å) | Closest contacts (Å) | Height (Å) | Face's largest move (Å) | Counts |
| --- | --- | --- | --- | --- | --- | --- | --- | --- | --- |
| whole | whole | −615.1338 | −598.5946 | −0.500 | O–C 1.12 | C–Ti 2.52, O–Ti 3.63 | 2.00 | 0.09 | yes |
| whole | whole | −615.1291 | −598.5946 | −0.495 | O–C 1.12 | C–Ti 2.54, O–Ti 3.65 | 1.89 | 0.09 | yes |
| whole | whole | −615.1202 | −598.5946 | −0.486 | O–C 1.12 | C–Ti 2.55, O–Ti 3.66 | 1.79 | 0.09 | yes |
| whole | whole | −615.1031 | −598.5946 | −0.469 | O–C 1.12 | C–Ti 2.56, O–O 3.45 | 1.43 | 0.12 | yes |
| whole | whole | −614.9643 | −598.5946 | −0.330 | O–C 1.13 | O–Ti 2.56, C–O 3.40 | 1.44 | 0.08 | yes |
| whole | whole | −614.9615 | −598.5946 | −0.327 | O–C 1.13 | O–Ti 2.57, C–O 3.41 | 1.49 | 0.08 | yes |
| whole | whole | −614.8102 | −598.5946 | −0.176 | O–C 1.13 | C–O 3.37, O–O 3.53 | 2.28 | 0.04 | yes |
| whole | whole | −614.8092 | −598.5946 | −0.175 | O–C 1.13 | C–O 3.17, O–O 3.45 | 2.10 | 0.04 | yes |
| whole | whole | −614.7960 | −598.5946 | −0.162 | O–C 1.13 | O–O 3.24, C–O 3.24 | 2.80 | 0.04 | yes |
| whole | whole | −614.7923 | −598.5946 | −0.158 | O–C 1.13 | C–O 3.32, O–O 3.36 | 1.69 | 0.05 | yes |
| whole | whole | −614.7907 | −598.5946 | −0.157 | O–C 1.13 | C–O 3.11, O–O 3.20 | 1.72 | 0.04 | yes |
| whole | whole | −614.7807 | −598.5946 | −0.147 | O–C 1.13 | C–O 3.20, O–O 3.46 | 1.94 | 0.05 | yes |
| whole | whole | −614.7731 | −598.5946 | −0.139 | O–C 1.13 | C–O 3.54, O–O 3.85 | 1.82 | 0.07 | yes |
| whole | whole | −614.7723 | −598.5946 | −0.138 | O–C 1.13 | C–O 3.27, O–O 3.48 | 1.87 | 0.04 | yes |

#### NH₃

| Started | Ended | Energy (eV) | E_slab (eV) | Adsorption energy (eV) | Its bonds (Å) | Closest contacts (Å) | Height (Å) | Face's largest move (Å) | Counts |
| --- | --- | --- | --- | --- | --- | --- | --- | --- | --- |
| whole | whole | −620.5130 | −598.5946 | −1.142 | N–H 1.01, N–H 1.01, N–H 1.02 | N–Ti 2.32, H–O 2.65 | 1.35 | 0.15 | yes |
| whole | whole | −620.5056 | −598.5946 | −1.134 | N–H 1.01, N–H 1.01, N–H 1.02 | N–Ti 2.30, H–Ti 2.78 | 1.36 | 0.12 | yes |
| whole | whole | −620.5054 | −598.5946 | −1.134 | N–H 1.01, N–H 1.01, N–H 1.01 | N–Ti 2.30, H–O 2.62 | 1.51 | 0.12 | yes |
| whole | whole | −620.5042 | −598.5946 | −1.133 | N–H 1.01, N–H 1.01, N–H 1.02 | N–Ti 2.31, H–Ti 2.77 | 1.33 | 0.13 | yes |
| whole | whole | −619.8320 | −598.5946 | −0.461 | N–H 1.01, N–H 1.01, N–H 1.02 | N–V 2.37, H–O 2.58 | 0.43 | 0.36 | yes |
| whole | whole | −619.8313 | −598.5946 | −0.460 | N–H 1.01, N–H 1.01, N–H 1.02 | N–V 2.38, H–O 2.60 | 0.44 | 0.35 | yes |
| whole | whole | −619.6819 | −598.5946 | −0.310 | N–H 1.01, N–H 1.01, N–H 1.01 | H–O 2.49, N–O 3.09 | 0.85 | 0.07 | yes |
| whole | whole | −619.6254 | −598.5946 | −0.254 | N–H 1.01, N–H 1.01, N–H 1.01 | H–O 2.37, N–O 3.25 | 1.85 | 0.08 | yes |
| whole | whole | −619.5851 | −598.5946 | −0.214 | N–H 1.01, N–H 1.01, N–H 1.01 | H–O 2.35, N–O 3.28 | 2.03 | 0.05 | yes |
| whole | whole | −619.5819 | −598.5946 | −0.210 | N–H 1.01, N–H 1.01, N–H 1.01 | H–O 2.30, N–O 3.30 | 2.25 | 0.04 | yes |
| whole | whole | −619.5583 | −598.5946 | −0.187 | N–H 1.01, N–H 1.01, N–H 1.01 | H–O 2.32, N–O 3.28 | 2.71 | 0.07 | yes |
| whole | whole | −619.5520 | −598.5946 | −0.181 | N–H 1.01, N–H 1.01, N–H 1.02 | H–O 2.20, N–O 3.20 | 2.96 | 0.07 | yes |
| whole | whole | −619.5119 | −598.5946 | −0.141 | N–H 1.01, N–H 1.01, N–H 1.01 | H–O 2.40, N–O 3.29 | 2.08 | 0.05 | yes |
| whole | whole | −619.5030 | −598.5946 | −0.132 | N–H 1.01, N–H 1.01, N–H 1.01 | H–O 2.34, N–O 3.29 | 1.98 | 0.07 | yes |

For the most strongly bound try, NH₃, E = −620.5130 − (−598.5946) − (−20.7768) = −1.142 eV.

### The check in DFT

These lowest tries are run as they are in r²SCAN+rVV10, with a dipole correction, a 600 eV cutoff and a 2×2×1 mesh. Forces remain, since DFT relaxes nothing here and the held atoms never moved. For the clean slab VASP printed:

```
       N       E                     dE             d eps       ncg     rms          rms(c)
DAV:   1    -0.759524695187E+03   -0.75952E+03   -0.15541E+01  4800   0.308E+01    0.825E+00
DAV:   2    -0.758970960457E+03    0.55373E+00   -0.81331E+00  4696   0.344E+01    0.753E+00
DAV:   3    -0.758138976132E+03    0.83198E+00   -0.17445E+00  4816   0.187E+01    0.174E+00
DAV:   4    -0.758162226104E+03   -0.23250E-01   -0.38753E-01  5136   0.437E+00    0.113E+00
DAV:   5    -0.758163577243E+03   -0.13511E-02   -0.58016E-02  5072   0.204E+00    0.811E-01
DAV:   6    -0.758163607569E+03   -0.30325E-04   -0.15795E-02  4872   0.119E+00    0.454E-01
DAV:   7    -0.758163560361E+03    0.47208E-04   -0.68288E-03  4880   0.802E-01    0.168E-01
DAV:   8    -0.758163668117E+03   -0.10776E-03   -0.24297E-03  4360   0.436E-01    0.994E-02
DAV:   9    -0.758163672776E+03   -0.46593E-05   -0.68552E-04  3744   0.239E-01    0.573E-02
DAV:  10    -0.758163715546E+03   -0.42770E-04   -0.92858E-05  2088   0.987E-02
   1 F= -.75816372E+03 E0= -.75816372E+03  d E =-.153466E-15

  FREE ENERGIE OF THE ION-ELECTRON SYSTEM (eV)
  ---------------------------------------------------
  free  energy   TOTEN  =      -758.16371555 eV

  energy  without entropy=     -758.16371555  energy(sigma->0) =     -758.16371555

 dipolmoment           0.000000      0.000000     -0.482055 electrons x Angstroem
```

With NH₃:

```
       N       E                     dE             d eps       ncg     rms          rms(c)
DAV:   1    -0.780845768269E+03   -0.78085E+03   -0.15291E+01  4864   0.301E+01    0.814E+00
DAV:   2    -0.780343660921E+03    0.50211E+00   -0.75511E+00  4800   0.331E+01    0.762E+00
DAV:   3    -0.779502486050E+03    0.84117E+00   -0.16686E+00  4896   0.182E+01    0.174E+00
DAV:   4    -0.779522798504E+03   -0.20312E-01   -0.37893E-01  5264   0.417E+00    0.111E+00
DAV:   5    -0.779523955247E+03   -0.11567E-02   -0.61509E-02  5200   0.203E+00    0.753E-01
DAV:   6    -0.779523232651E+03    0.72260E-03   -0.17405E-02  5016   0.123E+00    0.403E-01
DAV:   7    -0.779523074460E+03    0.15819E-03   -0.68762E-03  5032   0.758E-01    0.152E-01
DAV:   8    -0.779523249227E+03   -0.17477E-03   -0.24258E-03  4496   0.429E-01    0.929E-02
DAV:   9    -0.779523318841E+03   -0.69614E-04   -0.60199E-04  3584   0.232E-01
   1 F= -.77952332E+03 E0= -.77952332E+03  d E =-.484560E-43

  FREE ENERGIE OF THE ION-ELECTRON SYSTEM (eV)
  ---------------------------------------------------
  free  energy   TOTEN  =      -779.52331884 eV

  energy  without entropy=     -779.52331884  energy(sigma->0) =     -779.52331884

 dipolmoment           0.000000      0.000000     -1.067244 electrons x Angstroem

 POSITION                                       TOTAL-FORCE (eV/Angst)
 -----------------------------------------------------------------------------------
      3.34890      4.92645     23.50827        -0.036246      0.010523     -0.042363
      3.95111      6.29726     24.16805        -0.004366      0.024961     -0.007663
     10.41413      5.86076     24.46443        -0.022170     -0.020317      0.021348
      3.12019      5.88395     23.75990        -0.024135      0.084518     -0.032807
      7.75085      1.52614      7.52699         0.112142      0.017955      0.036088
      9.27230      3.77475      8.78789         0.117245      0.194497      0.120793
      7.68601      7.13984      8.76284        -0.003453      0.089849      0.033566
      5.22833      6.09162      8.90837        -0.038034     -0.017292     -0.026254
      2.02773      1.00976      8.94175         0.000947      0.055020      0.096705
      5.06956      2.42426      9.22541        -0.065994      0.018323      0.043263
      7.70178      1.78931     10.07258        -0.145429     -0.126957      0.174265
      9.87726      6.24614     10.05194         0.070828      0.022652      0.081034
      3.37676      4.12487     10.73785         0.026329      0.012077     -0.023598
      6.27040      7.05325     11.26976         0.011042      0.118458      0.216182
      4.08937      1.53574     11.51712        -0.037167     -0.079383      0.122664
      8.65938      4.20328     11.47255        -0.083032     -0.043621      0.130350
      6.12793      3.42814     11.53761         0.078279     -0.030631      0.074669
      1.42869      1.56325     12.12196         0.041599     -0.038267      0.051922
      6.80223      0.80602     12.33394        -0.089279     -0.109986      0.133215
      8.12263      7.29241     13.08226         0.544693     -0.026031      0.382970
      7.72829      3.01396     13.72817        -0.054355      0.221717      0.487145
      5.48153      7.12942     13.75756        -0.322446     -0.220701      0.486783
      4.85677      4.59252     13.88285        -0.023968      0.020738      0.115443
     10.71162      6.38772     13.88659        -0.059095      0.003768      0.070955
      3.24106      1.64445     14.11934         0.024890      0.419274      1.229395
      6.01542      0.85402     14.94145         0.000434      0.288191      0.618803
      7.81946      5.24898     15.08400         0.046681     -0.086386      0.091818
      1.70730      3.30821     15.79450         0.036891      0.004888      0.101706
      4.47968      5.98982     16.17183        -0.151273      0.231475      0.509248
      2.23835      0.61249     16.42123        -0.396299     -0.397426      0.686491
      6.88016      3.10694     16.44903        -0.025908     -0.084246     -0.020842
      4.33075      2.42301     16.50320         0.192884      0.047713      0.285606
      7.64887      0.45681     17.03768         0.498582     -0.181402      0.360249
      8.56204      7.70308     17.27114        -0.087662      0.126097      0.354558
      6.36511      6.23460     17.83326        -0.051844     -0.026070      0.039277
      6.00292      2.07669     18.63561        -0.053876     -0.021196      0.156045
      3.72020      6.03578     18.63284         0.032320      0.011963      0.050139
      3.12908      3.53078     18.98679         0.044025     -0.098580     -0.022098
      8.97732      5.25279     18.54206        -0.003212     -0.058484      0.049816
      1.45122      0.38752     19.23836         0.051259     -0.032602      0.021129
      7.62717      7.39786     19.88041        -0.000022      0.067056      0.112198
      6.44505      4.28731     19.87759        -0.000465      0.123400      0.004725
      8.30482      2.40134     20.67765         0.011874     -0.029687      0.093553
      2.45388      5.29509     21.04027        -0.016737      0.078361      0.006007
      4.21959      7.73243     21.91738         0.020521      0.090544     -0.055453
      5.40849      2.36234     21.38121        -0.019681     -0.043340      0.022530
      2.86795      1.31682     21.42682        -0.011236      0.054074      0.026917
      6.45841      0.16557     20.49420        -0.035384     -0.007490     -0.055008
      8.89344      7.50873     22.62493         0.071975      0.061404     -0.110252
      6.04926      0.38453      8.92735        -0.035809     -0.031956     -0.076207
      6.93894      5.26067     12.81569        -0.237080      0.208242     -0.484039
      5.16137      4.25501     17.74981         0.066113     -0.272654     -0.187447
      7.85971      2.33701     11.91242        -0.000411      0.161521     -0.410516
      2.87264      0.55512     12.59473        -0.042300     -0.465955     -1.622409
      6.09073      1.31285     16.79826        -0.091951      0.391639     -0.700912
      4.65442      7.43614     17.52885         0.015607     -0.199020     -0.935167
      4.71747      0.63382     21.26507         0.231284     -0.087862      0.004612
     10.51692      6.96398     21.80266        -0.081591     -0.129035      0.067970
      8.71990      2.06073      8.71965        -0.015569     -0.172119     -0.278053
      6.18772      7.23685      9.47486         0.111917     -0.070047     -0.164558
      9.79862      4.63771     10.25534        -0.105401     -0.037914     -0.241915
      4.68926      2.92789     10.72926         0.057598      0.014345     -0.016864
      9.66931      7.76855     13.56557        -0.179428     -0.366507     -0.400437
      4.36440      6.03151     14.44120         0.149170      0.138831     -0.615736
      8.03968      3.65602     15.28110         0.017258      0.150252     -0.085424
      2.88922      2.00636     15.72801         0.140588      0.169135     -1.019373
      7.88774      6.64290     18.38869        -0.014924     -0.159093     -0.213872
      2.54954      5.00586     19.29981        -0.175891      0.048915      0.054617
      6.58104      2.69917     20.12698         0.049324      0.023266     -0.039369
      1.32889      0.99815     20.79830        -0.031176     -0.033386      0.061867
 -----------------------------------------------------------------------------------
    total drift:                               -0.012114     -0.003638      0.029478
```

For NH₃ alone:

```
  FREE ENERGIE OF THE ION-ELECTRON SYSTEM (eV)
  ---------------------------------------------------
  free  energy   TOTEN  =       -20.19720939 eV

  energy  without entropy=      -20.19720939  energy(sigma->0) =      -20.19720939
```

So E = −779.5233 − (−758.1637) − (−20.1972) = −1.162 eV, against PET-MAD's −1.142. The largest force on the molecule's atoms is 0.09 eV/Å.

With H₂O:

```
       N       E                     dE             d eps       ncg     rms          rms(c)
DAV:   1    -0.775472116143E+03   -0.77547E+03   -0.15156E+01  4864   0.300E+01    0.811E+00
DAV:   2    -0.774985313333E+03    0.48680E+00   -0.74404E+00  4784   0.330E+01    0.762E+00
DAV:   3    -0.774145789060E+03    0.83952E+00   -0.16505E+00  4952   0.182E+01    0.175E+00
DAV:   4    -0.774165359699E+03   -0.19571E-01   -0.36911E-01  5280   0.413E+00    0.112E+00
DAV:   5    -0.774166998128E+03   -0.16384E-02   -0.58873E-02  5200   0.196E+00    0.765E-01
DAV:   6    -0.774166531332E+03    0.46680E-03   -0.17341E-02  5064   0.122E+00    0.413E-01
DAV:   7    -0.774166398843E+03    0.13249E-03   -0.65487E-03  5024   0.767E-01    0.147E-01
DAV:   8    -0.774166582569E+03   -0.18373E-03   -0.21886E-03  4512   0.408E-01    0.927E-02
DAV:   9    -0.774166599952E+03   -0.17383E-04   -0.59448E-04  3696   0.226E-01
   1 F= -.77416660E+03 E0= -.77416660E+03  d E =-.451898E-12

  FREE ENERGIE OF THE ION-ELECTRON SYSTEM (eV)
  ---------------------------------------------------
  free  energy   TOTEN  =      -774.16659995 eV

  energy  without entropy=     -774.16659995  energy(sigma->0) =     -774.16659995

 dipolmoment           0.000000      0.000000     -0.665542 electrons x Angstroem

 POSITION                                       TOTAL-FORCE (eV/Angst)
 -----------------------------------------------------------------------------------
      3.33886      4.85823     23.14966        -0.013560     -0.010020      0.020242
      4.27263      6.01178     23.55353        -0.022401      0.005961      0.039746
      7.75085      1.52614      7.52699         0.112782      0.018249      0.037768
      9.27230      3.77475      8.78789         0.117272      0.194476      0.121713
      7.68601      7.13984      8.76284        -0.002607      0.089887      0.034080
      5.22833      6.09162      8.90837        -0.039075     -0.018550     -0.026084
      2.02773      1.00976      8.94175         0.000155      0.056158      0.097053
      5.06956      2.42426      9.22541        -0.065939      0.018275      0.043342
      7.70178      1.78931     10.07258        -0.145549     -0.127127      0.174865
      9.87726      6.24614     10.05194         0.070924      0.022503      0.081342
      3.37676      4.12487     10.73785         0.025773      0.012280     -0.023156
      6.27040      7.05325     11.26976         0.011016      0.118157      0.217643
      4.08937      1.53574     11.51712        -0.037050     -0.079216      0.122883
      8.65938      4.20328     11.47255        -0.082702     -0.043754      0.130175
      6.12793      3.42814     11.53761         0.077975     -0.031070      0.074477
      1.42869      1.56325     12.12196         0.040910     -0.038224      0.051846
      6.80223      0.80602     12.33394        -0.090728     -0.112201      0.135397
      8.12263      7.29241     13.08226         0.547447     -0.025460      0.383757
      7.72829      3.01396     13.72817        -0.054625      0.220291      0.485172
      5.48153      7.12942     13.75756        -0.322571     -0.220095      0.486341
      4.85677      4.59252     13.88285        -0.024104      0.020927      0.115933
     10.71162      6.38772     13.88659        -0.063010      0.007016      0.070722
      3.24106      1.64445     14.11934         0.025115      0.418422      1.228137
      6.01542      0.85402     14.94145         0.001655      0.297127      0.641828
      7.81946      5.24898     15.08400         0.045946     -0.087753      0.090058
      1.70730      3.30821     15.79450         0.037187      0.003648      0.100201
      4.47968      5.98982     16.17183        -0.146660      0.239515      0.497204
      2.23835      0.61249     16.42123        -0.400457     -0.401659      0.690257
      6.88016      3.10694     16.44903        -0.024896     -0.090806     -0.028635
      4.33075      2.42301     16.50320         0.197669      0.038527      0.278874
      7.64887      0.45681     17.03768         0.484050     -0.165506      0.369834
      8.56204      7.70308     17.27114        -0.078677      0.152488      0.358376
      6.36511      6.23460     17.83326        -0.040006     -0.007777      0.037957
      6.00292      2.08989     18.63602        -0.054664     -0.049681      0.119265
      3.71686      6.03234     18.62887         0.063151      0.050814      0.036136
      3.12453      3.52691     18.97693         0.048589     -0.117985     -0.006514
      8.97130      5.24963     18.52832        -0.031997     -0.061998      0.018982
      1.45572      0.38310     19.24233         0.041636     -0.068369     -0.036464
      7.62652      7.40033     19.88232         0.013963      0.029014      0.039731
      6.44195      4.30366     19.88069        -0.003498      0.148896     -0.013997
      8.31557      2.41247     20.65605        -0.007294      0.001351      0.059405
      2.42469      5.29452     21.02222        -0.020734      0.031027     -0.045336
      4.21415      7.76988     21.92454         0.007543      0.061236     -0.089359
      5.42803      2.36333     21.38040        -0.005839     -0.068111     -0.037899
      2.88250      1.32964     21.42200        -0.065354      0.042867     -0.005030
      6.46672      0.15141     20.46951        -0.021115      0.019783     -0.104681
      8.91266      7.51551     22.60590         0.070794      0.052233     -0.139185
      3.34221      5.75972     23.49870         0.042289      0.031248     -0.001487
      6.04926      0.38453      8.92735        -0.036182     -0.032451     -0.076008
      6.93894      5.26067     12.81569        -0.237430      0.207471     -0.482575
      5.16137      4.25501     17.74981         0.045322     -0.255796     -0.198212
      7.85971      2.33701     11.91242         0.001230      0.162885     -0.409634
      2.87264      0.55512     12.59473        -0.043868     -0.465529     -1.621161
      6.09073      1.31285     16.79826        -0.095115      0.398250     -0.712007
      4.65442      7.43614     17.52885         0.017170     -0.220805     -0.886477
      4.71938      0.64359     21.25499         0.235503     -0.074690      0.070470
     10.51033      6.97571     21.78493        -0.099930     -0.075273      0.133108
      8.71990      2.06073      8.71965        -0.016259     -0.173787     -0.279669
      6.18772      7.23685      9.47486         0.112104     -0.069718     -0.165285
      9.79862      4.63771     10.25534        -0.106228     -0.032759     -0.240277
      4.68926      2.92789     10.72926         0.057728      0.013962     -0.017072
      9.66931      7.76855     13.56557        -0.177499     -0.372538     -0.404558
      4.36440      6.03151     14.44120         0.156104      0.135029     -0.614439
      8.03968      3.65602     15.28110         0.022024      0.154451     -0.081073
      2.88922      2.00636     15.72801         0.142909      0.174254     -1.014998
      7.88774      6.64290     18.38869        -0.064999     -0.135878     -0.195468
      2.54188      5.00180     19.28777        -0.176226      0.064120      0.087631
      6.58996      2.71591     20.12057         0.075672     -0.009041      0.042281
      1.33834      1.01047     20.79523        -0.030763      0.030828      0.132507
 -----------------------------------------------------------------------------------
    total drift:                               -0.007016     -0.000394      0.010866
```

For H₂O alone:

```
  FREE ENERGIE OF THE ION-ELECTRON SYSTEM (eV)
  ---------------------------------------------------
  free  energy   TOTEN  =       -15.06444121 eV

  energy  without entropy=      -15.06444121  energy(sigma->0) =      -15.06444121
```

So E = −774.1666 − (−758.1637) − (−15.0644) = −0.938 eV, against PET-MAD's −0.944. The largest force on the molecule's atoms is 0.05 eV/Å.

With H₂O, split:

```
       N       E                     dE             d eps       ncg     rms          rms(c)
DAV:   1    -0.775126156720E+03   -0.77513E+03   -0.15017E+01  4864   0.298E+01    0.801E+00
DAV:   2    -0.774636796371E+03    0.48936E+00   -0.72381E+00  4816   0.324E+01    0.747E+00
DAV:   3    -0.773830401819E+03    0.80639E+00   -0.16002E+00  4920   0.178E+01    0.172E+00
DAV:   4    -0.773849739091E+03   -0.19337E-01   -0.35901E-01  5280   0.402E+00    0.108E+00
DAV:   5    -0.773851442302E+03   -0.17032E-02   -0.54970E-02  5192   0.185E+00    0.716E-01
DAV:   6    -0.773851356815E+03    0.85487E-04   -0.16404E-02  5048   0.114E+00    0.375E-01
DAV:   7    -0.773851228488E+03    0.12833E-03   -0.62894E-03  4936   0.775E-01    0.137E-01
DAV:   8    -0.773851415281E+03   -0.18679E-03   -0.19923E-03  4400   0.387E-01    0.851E-02
DAV:   9    -0.773851436620E+03   -0.21339E-04   -0.55972E-04  3704   0.217E-01
   1 F= -.77385144E+03 E0= -.77385144E+03  d E =-.130256E-16

  FREE ENERGIE OF THE ION-ELECTRON SYSTEM (eV)
  ---------------------------------------------------
  free  energy   TOTEN  =      -773.85143662 eV

  energy  without entropy=     -773.85143662  energy(sigma->0) =     -773.85143662

 dipolmoment           0.000000      0.000000     -0.651393 electrons x Angstroem

 POSITION                                       TOTAL-FORCE (eV/Angst)
 -----------------------------------------------------------------------------------
      3.56337      6.43319     24.25018         0.070077     -0.053798     -0.030158
      8.33965      7.32309     23.60373         0.008795     -0.017867      0.161057
      7.75085      1.52614      7.52699         0.113544      0.018749      0.039552
      9.27230      3.77475      8.78789         0.117158      0.193579      0.123559
      7.68601      7.13984      8.76284        -0.001418      0.089864      0.031733
      5.22833      6.09162      8.90837        -0.039823     -0.019017     -0.025866
      2.02773      1.00976      8.94175        -0.001379      0.057957      0.097252
      5.06956      2.42426      9.22541        -0.065696      0.018191      0.043334
      7.70178      1.78931     10.07258        -0.144845     -0.126065      0.175926
      9.87726      6.24614     10.05194         0.071065      0.022608      0.082215
      3.37676      4.12487     10.73785         0.024462      0.012391     -0.023195
      6.27040      7.05325     11.26976         0.010793      0.116949      0.217257
      4.08937      1.53574     11.51712        -0.035941     -0.077307      0.121486
      8.65938      4.20328     11.47255        -0.083832     -0.044398      0.132407
      6.12793      3.42814     11.53761         0.079802     -0.030421      0.076356
      1.42869      1.56325     12.12196         0.036735     -0.035448      0.051945
      6.80223      0.80602     12.33394        -0.088048     -0.107454      0.133528
      8.12263      7.29241     13.08226         0.544209     -0.027942      0.382094
      7.72829      3.01396     13.72817        -0.054085      0.229644      0.504867
      5.48153      7.12942     13.75756        -0.321505     -0.222222      0.487631
      4.85677      4.59252     13.88285        -0.022570      0.020431      0.111932
     10.71162      6.38772     13.88659        -0.059129      0.003916      0.072886
      3.24106      1.64445     14.11934         0.027318      0.419213      1.219253
      6.01542      0.85402     14.94145        -0.003026      0.283652      0.618943
      7.81946      5.24898     15.08400         0.051308     -0.085661      0.103468
      1.70730      3.30821     15.79450         0.004602      0.023374      0.096359
      4.47968      5.98982     16.17183        -0.179489      0.176663      0.546398
      2.23835      0.61249     16.42123        -0.343677     -0.338643      0.593924
      6.88016      3.10694     16.44903        -0.084740     -0.115204      0.089027
      4.33075      2.42301     16.50320         0.248166      0.069679      0.359327
      7.64887      0.45681     17.03768         0.402642     -0.171405      0.281057
      8.56204      7.70308     17.27114        -0.098104     -0.067670      0.293892
      6.36511      6.23460     17.83326        -0.025670     -0.112769      0.040337
      6.00860      2.02940     18.66134        -0.069715     -0.050608     -0.002913
      3.72675      6.06106     18.67303         0.079573      0.030657     -0.030749
      3.13904      3.56187     19.02837         0.072746     -0.112120     -0.032309
      8.99108      5.28129     18.61847         0.004057     -0.041324      0.057163
      1.44315      0.44269     19.19938         0.075923     -0.034741     -0.123608
      7.59671      7.49962     19.82488         0.014942     -0.027210     -0.047144
      6.46105      4.27277     19.85772        -0.000115      0.123756     -0.061504
      8.22542      2.34030     20.75047        -0.038686     -0.020455      0.087670
      2.48600      5.30032     21.11842        -0.002073     -0.061266     -0.074421
      4.26436      7.56585     21.80799         0.006309      0.106027     -0.110158
      5.25113      2.42780     21.32458         0.042365     -0.009774     -0.076853
      2.79651      1.31762     21.43884        -0.009085      0.046112     -0.024675
      6.37779      0.19254     20.74966        -0.013301      0.003151     -0.024017
      8.60342      7.43446     22.69044         0.027742     -0.038419     -0.251598
     10.72375      6.55057     23.84284        -0.108266      0.132856      0.046343
      6.04926      0.38453      8.92735        -0.035993     -0.031893     -0.076073
      6.93894      5.26067     12.81569        -0.240496      0.211223     -0.487474
      5.16137      4.25501     17.74981        -0.012650     -0.241137     -0.126012
      7.85971      2.33701     11.91242         0.001608      0.154702     -0.417903
      2.87264      0.55512     12.59473        -0.041465     -0.465071     -1.612927
      6.09073      1.31285     16.79826        -0.013104      0.337830     -0.674374
      4.65442      7.43614     17.52885        -0.009493     -0.106097     -0.828108
      4.65169      0.68639     21.22432         0.160762      0.023341      0.190429
     10.55980      6.87419     22.02839        -0.055391      0.011970      0.049424
      8.71990      2.06073      8.71965        -0.016729     -0.175451     -0.279861
      6.18772      7.23685      9.47486         0.112916     -0.069191     -0.162822
      9.79862      4.63771     10.25534        -0.105929     -0.034222     -0.239385
      4.68926      2.92789     10.72926         0.057553      0.010955     -0.017533
      9.66931      7.76855     13.56557        -0.179649     -0.364797     -0.398019
      4.36440      6.03151     14.44120         0.150031      0.131400     -0.602384
      8.03968      3.65602     15.28110         0.047901      0.131632     -0.107769
      2.88922      2.00636     15.72801         0.088073      0.094482     -0.993904
      7.88774      6.64290     18.38869        -0.002417      0.190670     -0.233207
      2.57223      5.03505     19.37029        -0.169584      0.060311      0.145697
      6.53716      2.68799     20.15008         0.039465      0.026847      0.152644
      1.28095      0.95523     20.78989        -0.015524     -0.047712      0.178548
 -----------------------------------------------------------------------------------
    total drift:                               -0.003261     -0.006066     -0.014894
```

So E = −773.8514 − (−758.1637) − (−15.0644) = −0.623 eV, against PET-MAD's −0.802. The largest force on the molecule's atoms is 0.18 eV/Å.

With CO₂:

```
       N       E                     dE             d eps       ncg     rms          rms(c)
DAV:   1    -0.785125787175E+03   -0.78513E+03   -0.15468E+01  4928   0.301E+01    0.813E+00
DAV:   2    -0.784636107196E+03    0.48968E+00   -0.74536E+00  4872   0.329E+01    0.764E+00
DAV:   3    -0.783792589982E+03    0.84352E+00   -0.16502E+00  4976   0.181E+01    0.176E+00
DAV:   4    -0.783812815909E+03   -0.20226E-01   -0.37611E-01  5344   0.410E+00    0.111E+00
DAV:   5    -0.783814560989E+03   -0.17451E-02   -0.59375E-02  5272   0.197E+00    0.759E-01
DAV:   6    -0.783814030184E+03    0.53081E-03   -0.17310E-02  5152   0.121E+00    0.410E-01
DAV:   7    -0.783813858580E+03    0.17160E-03   -0.65043E-03  5048   0.765E-01    0.149E-01
DAV:   8    -0.783813977196E+03   -0.11862E-03   -0.22552E-03  4536   0.407E-01    0.930E-02
DAV:   9    -0.783813981059E+03   -0.38628E-05   -0.60699E-04  3792   0.225E-01
   1 F= -.78381398E+03 E0= -.78381398E+03  d E =-.288107E-34

  FREE ENERGIE OF THE ION-ELECTRON SYSTEM (eV)
  ---------------------------------------------------
  free  energy   TOTEN  =      -783.81398106 eV

  energy  without entropy=     -783.81398106  energy(sigma->0) =     -783.81398106

 dipolmoment           0.000000      0.000000     -0.683181 electrons x Angstroem

 POSITION                                       TOTAL-FORCE (eV/Angst)
 -----------------------------------------------------------------------------------
      2.81398      4.55704     23.82486         0.007790      0.107899     -0.060455
      7.75085      1.52614      7.52699         0.113177      0.018479      0.037773
      9.27230      3.77475      8.78789         0.117447      0.194122      0.120585
      7.68601      7.13984      8.76284        -0.002217      0.089944      0.034399
      5.22833      6.09162      8.90837        -0.039013     -0.018369     -0.026207
      2.02773      1.00976      8.94175        -0.000205      0.056677      0.097281
      5.06956      2.42426      9.22541        -0.066038      0.018504      0.043827
      7.70178      1.78931     10.07258        -0.145286     -0.126917      0.174676
      9.87726      6.24614     10.05194         0.071067      0.022560      0.081323
      3.37676      4.12487     10.73785         0.025973      0.011876     -0.023546
      6.27040      7.05325     11.26976         0.011076      0.118628      0.217341
      4.08937      1.53574     11.51712        -0.036969     -0.079166      0.122595
      8.65938      4.20328     11.47255        -0.082817     -0.043572      0.129596
      6.12793      3.42814     11.53761         0.078072     -0.030779      0.073677
      1.42869      1.56325     12.12196         0.041561     -0.038230      0.052034
      6.80223      0.80602     12.33394        -0.089590     -0.110576      0.133924
      8.12263      7.29241     13.08226         0.545563     -0.025602      0.383066
      7.72829      3.01396     13.72817        -0.054123      0.221474      0.485666
      5.48153      7.12942     13.75756        -0.322047     -0.219995      0.486306
      4.85677      4.59252     13.88285        -0.023972      0.021015      0.115183
     10.71162      6.38772     13.88659        -0.060488      0.005266      0.070694
      3.24106      1.64445     14.11934         0.024934      0.419491      1.230773
      6.01542      0.85402     14.94145         0.000434      0.290813      0.622067
      7.81946      5.24898     15.08400         0.046689     -0.084136      0.093395
      1.70730      3.30821     15.79450         0.038502      0.004417      0.103348
      4.47968      5.98982     16.17183        -0.147723      0.236084      0.499405
      2.23835      0.61249     16.42123        -0.394042     -0.398305      0.689202
      6.88016      3.10694     16.44903        -0.014879     -0.074569     -0.043992
      4.33075      2.42301     16.50320         0.190861      0.044853      0.286230
      7.64887      0.45681     17.03768         0.494730     -0.179612      0.358445
      8.56204      7.70308     17.27114        -0.086629      0.129874      0.370021
      6.36511      6.23460     17.83326        -0.019113     -0.035161      0.022756
      6.00744      2.08610     18.63042        -0.054056     -0.030036      0.155735
      3.71989      6.03569     18.62971         0.023511      0.001300      0.079994
      3.13061      3.53104     18.98990         0.032945     -0.090302     -0.010083
      8.97556      5.25401     18.54970        -0.017845     -0.063634      0.036659
      1.44640      0.39073     19.24022         0.044210     -0.053984      0.014413
      7.60851      7.39792     19.87878        -0.004183      0.051713      0.067110
      6.43407      4.29643     19.88642        -0.000744      0.131371     -0.024452
      8.29784      2.39941     20.67883         0.027162     -0.029367      0.063096
      2.45121      5.29554     21.04083        -0.000482      0.016973      0.048489
      4.19464      7.73673     21.91332         0.058856      0.053426      0.017940
      5.41011      2.34323     21.36612        -0.015502     -0.079784     -0.004144
      2.86137      1.31177     21.43322        -0.082020      0.029906     -0.025496
      6.44535      0.13253     20.44121        -0.012721     -0.054651     -0.028621
      8.90545      7.51681     22.59986         0.113430      0.047270     -0.116118
      2.63084      3.42997     23.95507        -0.027510     -0.261446      0.013812
      3.00158      5.70688     23.72727         0.011769      0.166553      0.035075
      6.04926      0.38453      8.92735        -0.036290     -0.032256     -0.075649
      6.93894      5.26067     12.81569        -0.237406      0.208190     -0.483916
      5.16137      4.25501     17.74981         0.046174     -0.256129     -0.194985
      7.85971      2.33701     11.91242         0.000115      0.161845     -0.410276
      2.87264      0.55512     12.59473        -0.043140     -0.466555     -1.622913
      6.09073      1.31285     16.79826        -0.079155      0.393540     -0.725033
      4.65442      7.43614     17.52885         0.001041     -0.200636     -0.918123
      4.69020      0.63232     21.25781         0.118981      0.060012      0.064655
     10.50357      6.99328     21.75831        -0.126425     -0.042157      0.015796
      8.71990      2.06073      8.71965        -0.015935     -0.173874     -0.279577
      6.18772      7.23685      9.47486         0.111316     -0.069537     -0.164957
      9.79862      4.63771     10.25534        -0.106390     -0.033036     -0.239781
      4.68926      2.92789     10.72926         0.057863      0.014138     -0.017368
      9.66931      7.76855     13.56557        -0.179264     -0.367636     -0.402840
      4.36440      6.03151     14.44120         0.154613      0.135809     -0.615583
      8.03968      3.65602     15.28110         0.013841      0.144861     -0.086120
      2.88922      2.00636     15.72801         0.141622      0.172406     -1.022595
      7.88774      6.64290     18.38869        -0.063353     -0.171584     -0.211500
      2.55071      5.00630     19.30377        -0.150882      0.022038      0.002153
      6.58062      2.70861     20.12241         0.061504      0.043038     -0.013491
      1.32089      0.99531     20.80216         0.011622      0.075228      0.097307
 -----------------------------------------------------------------------------------
    total drift:                               -0.015663     -0.009087      0.030548
```

For CO₂ alone:

```
  FREE ENERGIE OF THE ION-ELECTRON SYSTEM (eV)
  ---------------------------------------------------
  free  energy   TOTEN  =       -25.19075556 eV

  energy  without entropy=      -25.19075556  energy(sigma->0) =      -25.19075556
```

So E = −783.8140 − (−758.1637) − (−25.1908) = −0.460 eV, against PET-MAD's −0.645. The largest force on the molecule's atoms is 0.26 eV/Å.

### Result

| Molecule | PET-MAD (eV) | DFT at that geometry, where checked (eV) | Closest contacts (Å) |
| --- | --- | --- | --- |
| NH₃ | −1.14 | −1.16 | N–Ti 2.32, H–O 2.65 |
| H₂O | −0.94 | −0.94 | O–Ti 2.27, H–O 2.36 |
| H₂O, split | −0.80 | −0.62 | H–O 0.96, O–Ti 1.85 |
| CO₂ | −0.64 | −0.46 | O–Ti 2.41, C–O 2.90 |
| CO | −0.50 |  | C–Ti 2.52, O–Ti 3.63 |

DFT differs from PET-MAD by −0.02, +0.01, +0.18 and +0.19 eV. The largest in size, 0.19 eV, is taken as PET-MAD's error bar for the molecules that were checked.

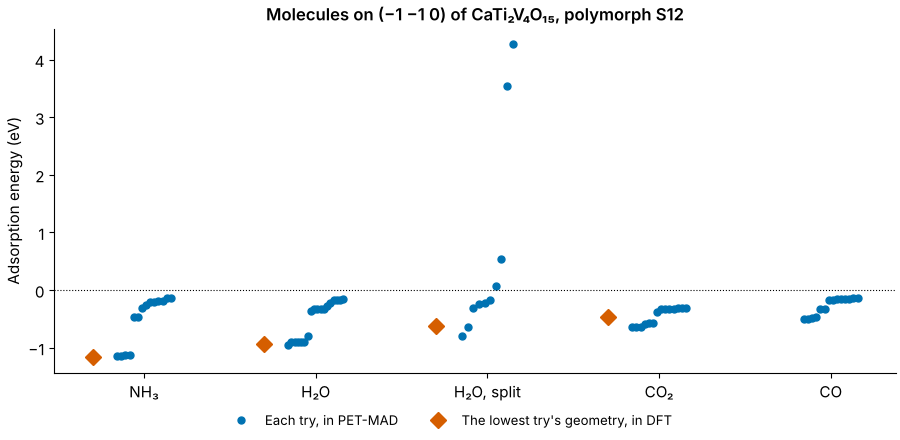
The adsorption energy at the end of each try that counts. Below zero the molecule is bound.

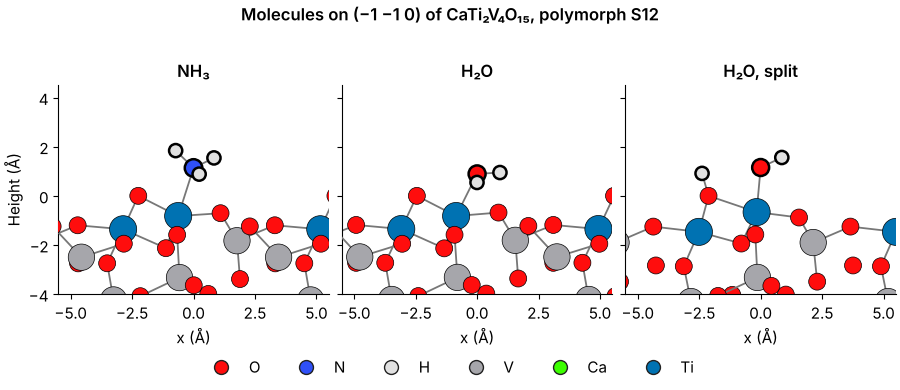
The geometries of the most strongly bound molecules in PET-MAD, seen along y, with a slice of the slab 7.2 Å deep. The molecule's atoms have heavy outlines and are drawn in front, and heights are from the face's outermost atom, which can lie outside the slice.

### Limits

These are static energies at 0 K for one molecule in each cell, with no zero-point energy or entropy. No barrier to splitting was calculated, and a search from random starts can miss the lowest site. Molecules with a spin, such as O₂, were left out, as PET-MAD has none. CO₂ was only started straight, and its lowest try stayed nearly so. Bent and bonded to the face, it might bind far more strongly.
